# Simulated properties of NaZn2AsSe, polymorph F2 (part 1 of 3)

The nominal charges in NaZn2AsSe are Na +1, Zn +2, As -3 and Se -2. A structure search gave the polymorphs and their orderings their names. “The learned potential” is the interatomic potential of that search. Our DFT code, like VASP, is a plane-wave DFT code. These logs supplement a report on the compound, whose other calculations supply the inputs that aren't derived here.

F2-56, an ordering of polymorph F2, as relaxed in r²SCAN+rVV10 with no U, in fractional coordinates:
Cm; a 7.078, b 4.086, c 43.722, α 90.0, β 93.1, γ 90.0
Na 2a 0.927 0.000 0.774
Na 2a 0.868 0.000 0.608
Na 2a 0.703 0.000 0.110
Na 2a 0.149 0.500 0.945
Na 2a 0.812 0.000 0.442
Na 2a 0.757 0.000 0.276
Zn 2a 0.127 0.500 0.876
Zn 2a 0.277 0.000 0.823
Zn 2a 0.071 0.500 0.709
Zn 2a 0.221 0.000 0.661
Zn 2a 0.906 0.500 0.223
Zn 2a 0.057 0.000 0.176
Zn 2a 0.852 0.500 0.057
Zn 2a 0.004 0.000 0.010
Zn 2a 0.013 0.500 0.543
Zn 2a 0.164 0.000 0.495
Zn 2a 0.957 0.500 0.377
Zn 2a 0.108 0.000 0.329
As 2a 0.109 0.500 0.820
As 2a 0.051 0.500 0.652
As 2a 0.076 0.000 0.232
As 2a 0.022 0.000 0.066
As 2a 0.994 0.500 0.487
As 2a 0.939 0.500 0.321
Se 2a 0.968 0.000 0.899
Se 2a 0.246 0.000 0.731
Se 2a 0.883 0.500 0.153
Se 2a 0.330 0.000 0.988
Se 2a 0.187 0.000 0.565
Se 2a 0.131 0.000 0.399
Na has 6 As/Se at 2.99–3.10 Å; Zn has 3 or 4 As/Se at 2.37–2.56 Å.
By those neighbours, the Na polyhedra share edges with one another and form sheets; the Zn polyhedra share corners with one another and form sheets. All the bonds between cations and anions together form a three-dimensional network.

F2-17, an ordering of polymorph F2, as relaxed in r²SCAN+rVV10 with no U, in fractional coordinates:
P1; a 4.097, b 4.098, c 43.817, α 87.3, β 87.3, γ 60.0
Na 0.927 0.922 0.226
Na 0.870 0.867 0.392
Na 0.707 0.703 0.889
Na 0.651 0.650 0.055
Na 0.815 0.812 0.558
Na 0.757 0.758 0.723
Zn 0.627 0.626 0.123
Zn 0.277 0.274 0.175
Zn 0.571 0.568 0.291
Zn 0.221 0.218 0.339
Zn 0.404 0.404 0.788
Zn 0.057 0.054 0.836
Zn 0.352 0.349 0.954
Zn 0.002 0.000 0.002
Zn 0.515 0.513 0.457
Zn 0.166 0.163 0.505
Zn 0.463 0.462 0.610
Zn 0.113 0.113 0.658
As 0.609 0.605 0.180
As 0.552 0.549 0.347
As 0.387 0.385 0.844
As 0.332 0.331 0.010
As 0.497 0.494 0.513
As 0.133 0.131 0.602
Se 0.968 0.967 0.101
Se 0.246 0.242 0.268
Se 0.078 0.078 0.766
Se 0.026 0.023 0.931
Se 0.189 0.187 0.434
Se 0.439 0.439 0.680
Na has 6 As/Se at 3.00–3.11 Å; Zn has 3 or 4 As/Se at 2.37–2.56 Å.
By those neighbours, the Na polyhedra share edges with one another and form sheets; the Zn polyhedra share corners with one another and form sheets. All the bonds between cations and anions together form a three-dimensional network.

F2-37, an ordering of polymorph F2, as relaxed in r²SCAN+rVV10 with no U, in fractional coordinates:
Cm; a 7.093, b 4.096, c 43.722, α 90.0, β 93.1, γ 90.0
Na 2a 0.924 0.000 0.773
Na 2a 0.867 0.000 0.607
Na 2a 0.705 0.000 0.110
Na 2a 0.652 0.000 0.944
Na 2a 0.811 0.000 0.441
Na 2a 0.757 0.000 0.275
Zn 2a 0.627 0.000 0.876
Zn 2a 0.275 0.000 0.822
Zn 2a 0.573 0.000 0.720
Zn 2a 0.223 0.000 0.672
Zn 2a 0.407 0.000 0.222
Zn 2a 0.059 0.000 0.175
Zn 2a 0.354 0.000 0.057
Zn 2a 0.006 0.000 0.009
Zn 2a 0.512 0.000 0.542
Zn 2a 0.162 0.000 0.494
Zn 2a 0.457 0.000 0.376
Zn 2a 0.108 0.000 0.328
As 2a 0.607 0.000 0.819
As 2a 0.243 0.000 0.729
As 2a 0.077 0.000 0.231
As 2a 0.024 0.000 0.066
As 2a 0.493 0.000 0.486
As 2a 0.438 0.000 0.320
Se 2a 0.968 0.000 0.898
Se 2a 0.549 0.000 0.650
Se 2a 0.385 0.000 0.153
Se 2a 0.332 0.000 0.987
Se 2a 0.186 0.000 0.565
Se 2a 0.131 0.000 0.399
Na has 6 As/Se at 3.00–3.11 Å; Zn has 3 or 4 As/Se at 2.37–2.56 Å.
By those neighbours, the Na polyhedra share edges with one another and form sheets; the Zn polyhedra share corners with one another and form sheets. All the bonds between cations and anions together form a three-dimensional network.

F2-32, an ordering of polymorph F2, as relaxed in r²SCAN+rVV10 with no U, in fractional coordinates:
R3m; a 4.097, b 4.097, c 131.111, α 90.0, β 90.0, γ 120.0
Na 3a 0.000 0.000 0.075
Na 3a 0.000 0.000 0.130
Na 3a 0.000 0.000 0.296
Na 3a 0.333 0.667 0.018
Na 3a 0.000 0.000 0.185
Na 3a 0.000 0.000 0.241
Zn 3a 0.333 0.667 0.041
Zn 3a 0.667 0.333 0.058
Zn 3a 0.333 0.667 0.097
Zn 3a 0.667 0.333 0.113
Zn 3a 0.333 0.667 0.262
Zn 3a 0.667 0.333 0.278
Zn 3a 0.333 0.667 0.318
Zn 3a 0.000 0.000 0.000
Zn 3a 0.333 0.667 0.148
Zn 3a 0.667 0.333 0.164
Zn 3a 0.333 0.667 0.207
Zn 3a 0.667 0.333 0.223
As 3a 0.333 0.667 0.060
As 3a 0.333 0.667 0.115
As 3a 0.333 0.667 0.281
As 3a 0.667 0.333 0.003
As 3a 0.667 0.333 0.145
As 3a 0.333 0.667 0.226
Se 3a 0.000 0.000 0.033
Se 3a 0.667 0.333 0.089
Se 3a 0.667 0.333 0.255
Se 3a 0.667 0.333 0.310
Se 3a 0.333 0.667 0.171
Se 3a 0.667 0.333 0.200
Na has 6 As/Se at 3.00–3.11 Å; Zn has 3 or 4 As/Se at 2.37–2.56 Å.
By those neighbours, the Na polyhedra share edges with one another and form sheets; the Zn polyhedra share corners with one another and form sheets. All the bonds between cations and anions together form a three-dimensional network.

A calculation below may use another cell or other axes, or relax the structure again.

## Charges and bonding of NaZn2AsSe in polymorph F2

Values are weighted means over 4 orderings of this polymorph, ordering F2-56 (Cm) (45%), ordering F2-17 (P1) (23%), ordering F2-37 (Cm) (18%) and ordering F2-32 (R3m) (14%), which together stand for 100% of its weight at 300 K. Each one's share includes the orderings that it stands for, which have no DFT of their own.

Bader's analysis divides space at the surfaces across which the electron density has no gradient, so that each nucleus has a basin. The basins were found in the density of all electrons, rebuilt from the projector-augmented waves, with the weights of Yu and Trinkle in critic2. The smooth valence density was then added up in them, since a grid can't resolve the cusps at the nuclei.

### Ordering F2-56 (Cm)

The cell has 30 atoms, and these vectors in Å, which fix the axes x, y and z and all fractional coordinates: a₁ = (3.5391, -2.0430, -0.0001); a₂ = (3.5391, 2.0430, -0.0001); a₃ = (-2.3604, 0.0000, 43.6582). The density is that of r²SCAN+rVV10 in VASP at 600 eV, on a 7×7×1 mesh of k-points, and is tabulated on a grid of 72×72×750 points.

```
       N       E                     dE             d eps       ncg     rms          rms(c)
DAV:   1    -0.313020596978E+03   -0.31302E+03   -0.88743E+00  8480   0.279E+01    0.323E+00
DAV:   2    -0.312744785596E+03    0.27581E+00   -0.19708E+00  8288   0.240E+01    0.118E+00
DAV:   3    -0.312753155702E+03   -0.83701E-02   -0.46883E-01  8832   0.116E+01    0.520E-01
DAV:   4    -0.312749525633E+03    0.36301E-02   -0.76747E-02  8656   0.650E+00    0.222E-01
DAV:   5    -0.312750035580E+03   -0.50995E-03   -0.25187E-02  9424   0.203E+00    0.129E-01
DAV:   6    -0.312749805591E+03    0.22999E-03   -0.65258E-03  8024   0.135E+00    0.753E-02
DAV:   7    -0.312749266652E+03    0.53894E-03   -0.12900E-03  7984   0.466E-01    0.347E-02
DAV:   8    -0.312749058736E+03    0.20792E-03   -0.60799E-04  7464   0.439E-01    0.140E-02
DAV:   9    -0.312749038490E+03    0.20246E-04   -0.17643E-04  7128   0.134E-01    0.127E-02
DAV:  10    -0.312749001264E+03    0.37227E-04   -0.42496E-05  5400   0.128E-01    0.488E-03
DAV:  11    -0.312748978500E+03    0.22763E-04   -0.10280E-05  4544   0.405E-02    0.309E-03
DAV:  12    -0.312748977961E+03    0.53947E-06   -0.46207E-06  3528   0.382E-02
   1 F= -.31274898E+03 E0= -.31274898E+03  d E =-.946913E-11
```

This is critic2's table, with the atoms in order of atomic number. Volumes are in bohr³, each of 0.14818 Å³. The last column has the valence electrons in each basin, and the columns cp, ncp and mult, which label the sites, aren't used. Nor are Pop and Lap, the sums of the whole density and its Laplacian, which the cusps spoil.

```
* Integrated atomic properties
# Integrable properties 1 to 4
# Id   cp   ncp   Name  Z   mult     Volume            Pop             Lap          electrons
  1    1    1      Na   11  --   6.35239425E+01  1.01317327E+01 -3.73463000E-02  6.15410305E+00
  2    2    2      Na   11  --   6.36932153E+01  1.01386654E+01 -7.92496955E-02  6.15230132E+00
  3    3    3      Na   11  --   6.37409304E+01  1.01194769E+01 -1.24854354E-01  6.15231397E+00
  4    4    4      Na   11  --   6.60736602E+01  1.00705416E+01 -5.64151253E-04  6.14640269E+00
  5    5    5      Na   11  --   6.36397593E+01  1.00765923E+01 -6.51755750E-02  6.15244731E+00
  6    6    6      Na   11  --   6.24906573E+01  1.01621295E+01 -2.53573065E-01  6.15823609E+00
  7    7    7      Zn   30  --   1.01130874E+02  2.99549283E+01  4.39810581E-01  1.12959707E+01
  8    8    8      Zn   30  --   1.14485619E+02  2.93578558E+01 -1.64054963E-01  1.15238367E+01
  9    9    9      Zn   30  --   1.02200563E+02  2.84657121E+01 -8.85569400E-02  1.12684797E+01
  10   10   10     Zn   30  --   1.07541258E+02  2.88676484E+01 -5.97880022E-01  1.14788826E+01
  11   11   11     Zn   30  --   1.07383644E+02  2.85719227E+01  1.53206027E-02  1.14775938E+01
  12   12   12     Zn   30  --   1.01751179E+02  2.96020764E+01  3.63975702E-01  1.12667303E+01
  13   13   13     Zn   30  --   1.07080055E+02  2.89104005E+01 -1.12646186E-01  1.14756651E+01
  14   14   14     Zn   30  --   1.01815814E+02  2.80676478E+01 -4.33121021E-02  1.12658079E+01
  15   15   15     Zn   30  --   1.02169271E+02  3.58037226E+01  1.26146131E+00  1.12679288E+01
  16   16   16     Zn   30  --   1.07543779E+02  2.96023122E+01  3.72167832E-01  1.14790785E+01
  17   17   17     Zn   30  --   1.02206506E+02  2.92653165E+01  1.65154075E-01  1.12687230E+01
  18   18   18     Zn   30  --   1.07903034E+02  2.84762099E+01  6.23434818E-02  1.14806874E+01
  19   19   19     As   33  --   2.00131276E+02  3.33659193E+01 -2.69996027E-01  1.59981164E+01
  20   20   20     As   33  --   2.03749074E+02  3.27925873E+01  2.70248026E-01  1.60284328E+01
  21   21   21     As   33  --   2.01955571E+02  3.34291601E+01 -4.59459919E-01  1.60371930E+01
  22   22   22     As   33  --   2.04406809E+02  3.30850603E+01  1.95338451E-01  1.60416022E+01
  23   23   23     As   33  --   2.03553650E+02  3.33098767E+01 -2.05886604E+00  1.60283631E+01
  24   24   24     As   33  --   2.01614830E+02  3.26845497E+01 -6.71443845E-02  1.60246867E+01
  25   25   25     Se   34  --   2.45455983E+02  3.42267809E+01  1.84977556E-01  7.02729312E+00
  26   26   26     Se   34  --   2.29202503E+02  3.36765063E+01  9.90738180E-03  7.07249067E+00
  27   27   27     Se   34  --   2.29299632E+02  3.42986148E+01  2.50091931E-01  7.06408702E+00
  28   28   28     Se   34  --   2.34826712E+02  3.41762712E+01 -9.81589105E-02  7.06833741E+00
  29   29   29     Se   34  --   2.29918111E+02  3.45143596E+01  6.71639238E-01  7.07225245E+00
  30   30   30     Se   34  --   2.29919405E+02  3.37246620E+01  2.58402468E-01  7.07195704E+00
------------------------------------------------------------------------------------------------
  Sum                            4.26040732E+03  8.18929240E+02 -7.39769357E-12  3.12000001E+02
```

critic2 took 18.3 s, reading the grids included, with 16 threads (Intel(R) Xeon(R) Processor).

The basins hold 312.000 of the cell's 312 valence electrons, and fill 631.33 of its 631.33 Å³. An atom's charge is the valence count that the calculation gives it, less the electrons N in its basin. Its radius is that of a sphere of the basin's volume.

| Site | Atoms | Fractional position | Valence | N | Charge (e) | Volume (Å³) | Radius (Å) |
| --- | --- | --- | --- | --- | --- | --- | --- |
| Na1 | 1 | 0.073 0.073 0.226 | 7 | 6.154 | +0.846 | 9.41 | 1.31 |
| Na2 | 1 | 0.132 0.132 0.392 | 7 | 6.152 | +0.848 | 9.44 | 1.31 |
| Na3 | 1 | 0.297 0.297 0.890 | 7 | 6.152 | +0.848 | 9.45 | 1.31 |
| Na4 | 1 | 0.351 0.350 0.055 | 7 | 6.146 | +0.854 | 9.79 | 1.33 |
| Na5 | 1 | 0.188 0.188 0.558 | 7 | 6.152 | +0.848 | 9.43 | 1.31 |
| Na6 | 1 | 0.243 0.243 0.724 | 7 | 6.158 | +0.842 | 9.26 | 1.30 |
| Zn1 | 1 | 0.373 0.373 0.124 | 12 | 11.296 | +0.704 | 14.99 | 1.53 |
| Zn2 | 1 | 0.723 0.723 0.177 | 12 | 11.524 | +0.476 | 16.97 | 1.59 |
| Zn3 | 1 | 0.429 0.429 0.291 | 12 | 11.268 | +0.732 | 15.14 | 1.53 |
| Zn4 | 1 | 0.779 0.779 0.339 | 12 | 11.479 | +0.521 | 15.94 | 1.56 |
| Zn5 | 1 | 0.594 0.594 0.777 | 12 | 11.478 | +0.522 | 15.91 | 1.56 |
| Zn6 | 1 | 0.943 0.943 0.824 | 12 | 11.267 | +0.733 | 15.08 | 1.53 |
| Zn7 | 1 | 0.648 0.648 0.943 | 12 | 11.476 | +0.524 | 15.87 | 1.56 |
| Zn8 | 1 | 0.996 0.996 0.990 | 12 | 11.266 | +0.734 | 15.09 | 1.53 |
| Zn9 | 1 | 0.487 0.487 0.457 | 12 | 11.268 | +0.732 | 15.14 | 1.53 |
| Zn10 | 1 | 0.836 0.836 0.505 | 12 | 11.479 | +0.521 | 15.94 | 1.56 |
| Zn11 | 1 | 0.543 0.543 0.623 | 12 | 11.269 | +0.731 | 15.15 | 1.53 |
| Zn12 | 1 | 0.892 0.892 0.671 | 12 | 11.481 | +0.519 | 15.99 | 1.56 |
| As1 | 1 | 0.391 0.391 0.180 | 15 | 15.998 | -0.998 | 29.66 | 1.92 |
| As2 | 1 | 0.449 0.449 0.348 | 15 | 16.028 | -1.028 | 30.19 | 1.93 |
| As3 | 1 | 0.924 0.924 0.768 | 15 | 16.037 | -1.037 | 29.93 | 1.93 |
| As4 | 1 | 0.978 0.978 0.934 | 15 | 16.042 | -1.042 | 30.29 | 1.93 |
| As5 | 1 | 0.506 0.506 0.513 | 15 | 16.028 | -1.028 | 30.16 | 1.93 |
| As6 | 1 | 0.561 0.561 0.679 | 15 | 16.025 | -1.025 | 29.88 | 1.92 |
| Se1 | 1 | 0.032 0.032 0.101 | 6 | 7.027 | -1.027 | 36.37 | 2.06 |
| Se2 | 1 | 0.754 0.754 0.269 | 6 | 7.072 | -1.072 | 33.96 | 2.01 |
| Se3 | 1 | 0.617 0.617 0.847 | 6 | 7.064 | -1.064 | 33.98 | 2.01 |
| Se4 | 1 | 0.670 0.670 0.012 | 6 | 7.068 | -1.068 | 34.80 | 2.03 |
| Se5 | 1 | 0.813 0.813 0.435 | 6 | 7.072 | -1.072 | 34.07 | 2.01 |
| Se6 | 1 | 0.869 0.869 0.601 | 6 | 7.072 | -1.072 | 34.07 | 2.01 |

For an error bar the charges were found again in r²SCAN with lighter settings: 500 eV, a 3×3×1 mesh, a grid of 60×60×640 points and no rVV10.

```
* Integrated atomic properties
# Integrable properties 1 to 4
# Id   cp   ncp   Name  Z   mult     Volume            Pop             Lap          electrons
  1    1    1      Na   11  --   6.36336616E+01  1.01066440E+01  1.23726399E-01  6.14971921E+00
  2    2    2      Na   11  --   6.37803447E+01  1.04983878E+01  6.74805555E-01  6.14744801E+00
  3    3    3      Na   11  --   6.38288322E+01  1.00981847E+01  2.51811929E-01  6.14746621E+00
  4    4    4      Na   11  --   6.62272313E+01  1.01269311E+01 -1.33511262E-01  6.14237170E+00
  5    5    5      Na   11  --   6.37285457E+01  1.01085332E+01  2.41159026E-01  6.14761740E+00
  6    6    6      Na   11  --   6.25983844E+01  1.00278399E+01  2.26845714E-01  6.15354805E+00
  7    7    7      Zn   30  --   1.00395761E+02  2.80902013E+01 -1.50034853E-02  1.12718891E+01
  8    8    8      Zn   30  --   1.11484499E+02  2.85754840E+01 -1.06718799E+00  1.14550772E+01
  9    9    9      Zn   30  --   1.01474641E+02  2.78352276E+01  7.98625885E-02  1.12474375E+01
  10   10   10     Zn   30  --   1.04690093E+02  2.89605492E+01  4.00767760E-01  1.14121250E+01
  11   11   11     Zn   30  --   1.04505888E+02  2.82947299E+01 -1.08921515E-01  1.14106956E+01
  12   12   12     Zn   30  --   1.00988447E+02  2.78462904E+01  9.75174717E-02  1.12447628E+01
  13   13   13     Zn   30  --   1.04243956E+02  2.87412513E+01 -8.91483021E-01  1.14090755E+01
  14   14   14     Zn   30  --   1.01037610E+02  2.80106574E+01 -2.28892458E-01  1.12436958E+01
  15   15   15     Zn   30  --   1.01437800E+02  2.80036781E+01 -1.10229726E-01  1.12466050E+01
  16   16   16     Zn   30  --   1.04689897E+02  2.84578029E+01 -6.97427531E-01  1.14122419E+01
  17   17   17     Zn   30  --   1.01475227E+02  2.82379185E+01 -3.71133500E-01  1.12472951E+01
  18   18   18     Zn   30  --   1.04989718E+02  2.80281896E+01 -5.36483833E-01  1.14135436E+01
  19   19   19     As   33  --   2.02651814E+02  3.25497491E+01  1.06214149E+00  1.60623275E+01
  20   20   20     As   33  --   2.06196499E+02  3.32657360E+01 -7.84522286E-01  1.60909970E+01
  21   21   21     As   33  --   2.04454530E+02  3.25952952E+01 -2.76351734E-01  1.61011563E+01
  22   22   22     As   33  --   2.06890430E+02  3.25557056E+01  1.07285685E+00  1.61049090E+01
  23   23   23     As   33  --   2.05997604E+02  3.25920884E+01  7.24165704E-01  1.60909223E+01
  24   24   24     As   33  --   2.04077362E+02  3.27722298E+01  6.87560301E-01  1.60882528E+01
  25   25   25     Se   34  --   2.46491105E+02  3.85673379E+01  1.37416670E-01  7.05939062E+00
  26   26   26     Se   34  --   2.30267935E+02  3.42101941E+01 -1.37056102E-01  7.10295251E+00
  27   27   27     Se   34  --   2.30336546E+02  4.11051578E+01 -2.89164925E-01  7.09432113E+00
  28   28   28     Se   34  --   2.35906237E+02  3.51206329E+01  1.67855410E-01  7.09733614E+00
  29   29   29     Se   34  --   2.30963490E+02  3.39714912E+01 -2.73908727E-01  7.10263789E+00
  30   30   30     Se   34  --   2.30963228E+02  3.44337370E+01 -2.72147708E-02  7.10218267E+00
------------------------------------------------------------------------------------------------
  Sum                            4.26040732E+03  8.13787856E+02  2.10454223E-12  3.12000001E+02
```

critic2 took 5.7 s, reading the grids included, with 16 threads (Intel(R) Xeon(R) Processor).

Then they were found with those settings in the hybrid HSE06.

```
       N       E                     dE             d eps       ncg     rms          rms(c)
DAV:   1    -0.101429224508E+03   -0.10143E+03   -0.94470E+00  2175   0.325E+01    0.476E+00
DAV:   2    -0.101546604397E+03   -0.11738E+00   -0.13844E+00  2235   0.596E+00    0.390E+00
DAV:   3    -0.101524254428E+03    0.22350E-01   -0.65032E-02  1980   0.281E+00    0.288E+00
DAV:   4    -0.101515285340E+03    0.89691E-02   -0.17783E-02  1875   0.129E+00    0.207E+00
DAV:   5    -0.101511175710E+03    0.41096E-02   -0.36859E-03  1365   0.436E-01    0.146E+00
DAV:   6    -0.101508904738E+03    0.22710E-02   -0.13767E-03  1005   0.230E-01    0.108E+00
DAV:   7    -0.101507633068E+03    0.12717E-02   -0.89237E-04   945   0.205E-01    0.759E-01
DAV:   8    -0.101506940019E+03    0.69305E-03   -0.58488E-04   915   0.200E-01    0.550E-01
DAV:   9    -0.101506569356E+03    0.37066E-03   -0.48369E-04   900   0.156E-01    0.403E-01
DAV:  10    -0.101506372312E+03    0.19704E-03   -0.38156E-04   900   0.172E-01    0.291E-01
DAV:  11    -0.101506272967E+03    0.99345E-04   -0.30790E-04   900   0.121E-01    0.209E-01
DAV:  12    -0.101506224005E+03    0.48962E-04   -0.23118E-04   900   0.132E-01    0.147E-01
DAV:  13    -0.101506200571E+03    0.23434E-04   -0.16638E-04   900   0.977E-02    0.103E-01
DAV:  14    -0.101506189966E+03    0.10605E-04   -0.11832E-04   900   0.911E-02
   1 F= -.10150619E+03 E0= -.10150619E+03  d E =-.911767E-28
```

```
* Integrated atomic properties
# Integrable properties 1 to 4
# Id   cp   ncp   Name  Z   mult     Volume            Pop             Lap          electrons
  1    1    1      Na   11  --   6.38233150E+01  1.01139380E+01  2.60033243E-01  6.15680448E+00
  2    2    2      Na   11  --   6.39561676E+01  1.05055190E+01  1.06883193E+00  6.15427620E+00
  3    3    3      Na   11  --   6.40033905E+01  1.01053313E+01  4.39495413E-01  6.15425187E+00
  4    4    4      Na   11  --   6.64852738E+01  1.01328795E+01 -1.37520885E-01  6.14818289E+00
  5    5    5      Na   11  --   6.38988254E+01  1.01156225E+01  3.61665167E-01  6.15434188E+00
  6    6    6      Na   11  --   6.27199347E+01  1.00362088E+01  4.39716655E-01  6.16138231E+00
  7    7    7      Zn   30  --   9.94179500E+01  2.80723086E+01 -4.22616451E-02  1.12544593E+01
  8    8    8      Zn   30  --   1.09687173E+02  2.85491105E+01 -1.05902586E+00  1.14294068E+01
  9    9    9      Zn   30  --   1.00204627E+02  2.78164862E+01  6.21353451E-02  1.12291091E+01
  10   10   10     Zn   30  --   1.03230191E+02  2.89399104E+01  4.04598523E-01  1.13919995E+01
  11   11   11     Zn   30  --   1.03036125E+02  2.82744585E+01 -2.38285960E-01  1.13906660E+01
  12   12   12     Zn   30  --   9.97426537E+01  2.78282396E+01  8.21855422E-02  1.12268681E+01
  13   13   13     Zn   30  --   1.02804229E+02  2.87210137E+01 -8.49664342E-01  1.13891878E+01
  14   14   14     Zn   30  --   9.97897794E+01  2.79923810E+01 -2.38857698E-01  1.12257437E+01
  15   15   15     Zn   30  --   1.00177829E+02  2.79853228E+01 -1.03403900E-01  1.12285017E+01
  16   16   16     Zn   30  --   1.03234866E+02  2.84374922E+01 -5.89530314E-01  1.13922664E+01
  17   17   17     Zn   30  --   1.00217611E+02  2.82196877E+01 -3.42636909E-01  1.12291790E+01
  18   18   18     Zn   30  --   1.03501785E+02  2.80078782E+01 -5.12149210E-01  1.13934145E+01
  19   19   19     As   33  --   2.04442493E+02  3.25735211E+01  1.00347731E+00  1.60856305E+01
  20   20   20     As   33  --   2.07920810E+02  3.32876883E+01 -9.30435713E-01  1.61123063E+01
  21   21   21     As   33  --   2.06150519E+02  3.26173559E+01 -3.70574307E-01  1.61220571E+01
  22   22   22     As   33  --   2.08575546E+02  3.25771474E+01  8.72681195E-01  1.61254033E+01
  23   23   23     As   33  --   2.07707566E+02  3.26139715E+01  5.39641064E-01  1.61118307E+01
  24   24   24     As   33  --   2.05773243E+02  3.27944772E+01  5.95128364E-01  1.61091884E+01
  25   25   25     Se   34  --   2.47300494E+02  3.85800593E+01  1.76964427E-01  7.07233779E+00
  26   26   26     Se   34  --   2.31135123E+02  3.42208853E+01 -2.19626205E-01  7.11383374E+00
  27   27   27     Se   34  --   2.31160776E+02  4.11158010E+01 -2.42626105E-01  7.10471536E+00
  28   28   28     Se   34  --   2.36725767E+02  3.51304433E+01  1.78446530E-01  7.10716666E+00
  29   29   29     Se   34  --   2.31786638E+02  3.39819202E+01 -4.95369664E-01  7.11286591E+00
  30   30   30     Se   34  --   2.31796617E+02  3.44446306E+01 -1.13031997E-01  7.11262331E+00
------------------------------------------------------------------------------------------------
  Sum                            4.26040732E+03  8.13791689E+02  7.08508252E-12  3.12000001E+02
```

The error bar is the root of the sum of the squares of the two changes in each element's mean. It covers the settings and the choice between these two functionals, and not the choice of how to divide space.

| Element | First run (e) | Lighter settings (e) | HSE06 (e) | ± |
| --- | --- | --- | --- | --- |
| Na | +0.847 | +0.852 | +0.845 | 0.008 |
| Zn | +0.621 | +0.665 | +0.685 | 0.049 |
| As | -1.026 | -1.090 | -1.111 | 0.067 |
| Se | -1.063 | -1.093 | -1.104 | 0.032 |

Hirshfeld's rule divides space otherwise. It shares the density at each point among the atoms in proportion to their free, neutral densities, and usually gives smaller charges. Here it was applied to the smooth valence density of the first run.

```
* Integrated atomic properties
# Integrable properties 1 to 4
# Id   cp   ncp   Name  Z   mult     Volume            Pop             Lap          electrons
  1    1    1      Na   11  --   1.26637857E+02  1.08434692E+01  1.04650428E+00  6.86195919E+00
  2    2    2      Na   11  --   1.27570270E+02  1.08492515E+01  1.04709346E+00  6.85966691E+00
  3    3    3      Na   11  --   1.27727975E+02  1.08298295E+01  1.03972654E+00  6.85987781E+00
  4    4    4      Na   11  --   1.42378957E+02  1.07817844E+01  1.11805462E+00  6.83972564E+00
  5    5    5      Na   11  --   1.27404124E+02  1.07873097E+01  1.04256738E+00  6.85993149E+00
  6    6    6      Na   11  --   1.19804409E+02  1.08663969E+01  9.47988062E-01  6.87557448E+00
  7    7    7      Zn   30  --   1.29099383E+02  3.04555702E+01 -1.83669166E-02  1.17924931E+01
  8    8    8      Zn   30  --   1.28323679E+02  2.96551966E+01 -5.02790171E-01  1.18539681E+01
  9    9    9      Zn   30  --   1.28296368E+02  2.89715510E+01 -4.57434463E-02  1.17707323E+01
  10   10   10     Zn   30  --   1.23894682E+02  2.92189167E+01 -4.30936612E-01  1.18602509E+01
  11   11   11     Zn   30  --   1.23228359E+02  2.89234642E+01 -4.23268585E-01  1.18589098E+01
  12   12   12     Zn   30  --   1.27874130E+02  3.01096285E+01 -5.19680659E-02  1.17703574E+01
  13   13   13     Zn   30  --   1.23487686E+02  2.92662306E+01 -4.20278962E-01  1.18610634E+01
  14   14   14     Zn   30  --   1.28141691E+02  2.85763138E+01 -3.75194380E-02  1.17705540E+01
  15   15   15     Zn   30  --   1.28343420E+02  3.63103344E+01 -9.74114607E-02  1.17709739E+01
  16   16   16     Zn   30  --   1.23887093E+02  2.99530121E+01 -4.32797779E-01  1.18599675E+01
  17   17   17     Zn   30  --   1.28360401E+02  2.97713755E+01 -5.16158918E-02  1.17713124E+01
  18   18   18     Zn   30  --   1.23704525E+02  2.88231681E+01 -4.36406009E-01  1.18579945E+01
  19   19   19     As   33  --   1.56358779E+02  3.26402305E+01  1.77118651E-01  1.52248138E+01
  20   20   20     As   33  --   1.57645383E+02  3.20458104E+01  1.37768729E-01  1.52349850E+01
  21   21   21     As   33  --   1.56257455E+02  3.26723558E+01  1.14022421E-01  1.52340802E+01
  22   22   22     As   33  --   1.57764533E+02  3.23301202E+01  1.21358821E-01  1.52403438E+01
  23   23   23     As   33  --   1.57522390E+02  3.25631823E+01  1.58632135E-01  1.52348823E+01
  24   24   24     As   33  --   1.56280040E+02  3.19359262E+01  1.32499575E-01  1.52293527E+01
  25   25   25     Se   34  --   1.80664409E+02  3.34612068E+01 -6.68171922E-01  6.28305259E+00
  26   26   26     Se   34  --   1.69240028E+02  3.28542505E+01 -6.99449030E-01  6.27368073E+00
  27   27   27     Se   34  --   1.69403338E+02  3.34794708E+01 -6.94309597E-01  6.26841556E+00
  28   28   28     Se   34  --   1.71809637E+02  3.33570971E+01 -6.94369895E-01  6.27237210E+00
  29   29   29     Se   34  --   1.69626548E+02  3.36930583E+01 -6.79062476E-01  6.27432804E+00
  30   30   30     Se   34  --   1.69669767E+02  3.29037281E+01 -6.98868410E-01  6.27438131E+00
------------------------------------------------------------------------------------------------
  Sum                            4.26040732E+03  8.18929240E+02  4.59008609E-10  3.12000001E+02
```

critic2 took 54.7 s, reading the grids included, with 16 threads (Intel(R) Xeon(R) Processor).

| Element | Valence | Mean N | Hirshfeld charge (e) | Bader charge (e) |
| --- | --- | --- | --- | --- |
| Na | 7 | 6.859 | +0.141 | +0.847 |
| Zn | 12 | 11.817 | +0.183 | +0.621 |
| As | 15 | 15.233 | -0.233 | -1.026 |
| Se | 6 | 6.274 | -0.274 | -1.063 |

The nominal charges are oxidation states that were assumed with the composition, and not calculated, so they need not be this structure's. Against them the mean Bader charges are Na +0.85 for +1 (85%), Zn +0.62 for +2 (31%), As -1.03 for -3 (34%) and Se -1.06 for -2 (53%).

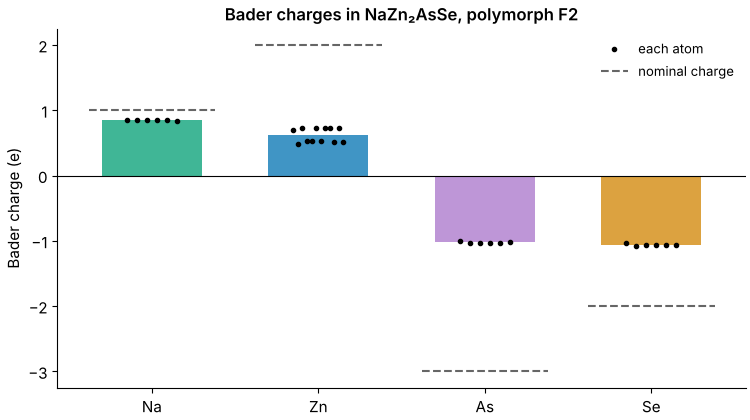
Ordering F2-56 (Cm). The Bader charge of each atom (dots) and each element's mean (bars), with the assumed nominal charges (dashed).

Neighbours are pairs with no third atom in the sphere that they span, and within 1.2 times either atom's nearest distance, with each distance scaled by the two covalent radii. A contact with under a fifth of the density of the densest one between the same elements is left out, as is one whose line dips twice. Along each pair's straight line the density of all electrons was interpolated, and its least value found. That lies close to the bond critical point of an unbent bond. It is low where closed shells touch, and higher where electrons are shared. Its place divides the distance into two radii.

| Pair | Distance (Å) | In the cell | Least density (e/Å³) | First radius (Å) | Second radius (Å) |
| --- | --- | --- | --- | --- | --- |
| Zn2–As1 | 2.365 | 3 | 0.496 | 1.09 | 1.28 |
| Zn10–As5 | 2.386 | 3 | 0.477 | 1.10 | 1.29 |
| Zn12–As6 | 2.386 | 3 | 0.477 | 1.10 | 1.29 |
| Zn4–As2 | 2.387 | 3 | 0.476 | 1.10 | 1.29 |
| Zn5–As3 | 2.391 | 3 | 0.473 | 1.10 | 1.29 |
| Zn7–As4 | 2.392 | 2 | 0.472 | 1.10 | 1.29 |
| Zn7–As4 | 2.393 | 1 | 0.471 | 1.10 | 1.29 |
| Zn11–As6 | 2.454 | 1 | 0.419 | 1.13 | 1.33 |
| Zn9–As5 | 2.457 | 1 | 0.417 | 1.13 | 1.33 |
| Zn3–As2 | 2.458 | 1 | 0.416 | 1.13 | 1.33 |
| Zn6–As3 | 2.464 | 1 | 0.411 | 1.13 | 1.33 |
| Zn8–As4 | 2.465 | 1 | 0.411 | 1.13 | 1.33 |
| Zn1–As1 | 2.475 | 1 | 0.401 | 1.14 | 1.34 |
| Zn6–Se3 | 2.550 | 2 | 0.352 | 1.12 | 1.43 |
| Zn6–Se3 | 2.551 | 1 | 0.351 | 1.12 | 1.43 |
| Zn8–Se4 | 2.552 | 3 | 0.351 | 1.12 | 1.43 |
| Zn3–Se2 | 2.555 | 1 | 0.349 | 1.12 | 1.43 |
| Zn9–Se5 | 2.555 | 1 | 0.349 | 1.12 | 1.43 |
| Zn1–Se1 | 2.556 | 3 | 0.355 | 1.12 | 1.43 |
| Zn3–Se2 | 2.556 | 2 | 0.348 | 1.12 | 1.43 |
| Zn9–Se5 | 2.556 | 2 | 0.348 | 1.12 | 1.43 |
| Zn11–Se6 | 2.556 | 1 | 0.348 | 1.12 | 1.43 |
| Zn11–Se6 | 2.557 | 2 | 0.348 | 1.13 | 1.43 |
| Zn7–Se4 | 3.040 | 1 | 0.138 | 1.34 | 1.70 |
| Zn5–Se3 | 3.043 | 1 | 0.137 | 1.34 | 1.70 |
| Na1–Se2 | 2.993 | 1 | 0.072 | 1.17 | 1.83 |
| Na1–Se2 | 3.000 | 2 | 0.071 | 1.17 | 1.83 |
| Na2–Se5 | 3.001 | 1 | 0.071 | 1.17 | 1.83 |
| Na5–Se6 | 3.001 | 1 | 0.071 | 1.17 | 1.83 |
| Na2–Se5 | 3.002 | 2 | 0.071 | 1.17 | 1.83 |
| Na5–Se6 | 3.002 | 2 | 0.071 | 1.17 | 1.83 |
| Na4–Se4 | 3.014 | 2 | 0.069 | 1.18 | 1.84 |
| Na3–Se3 | 3.015 | 2 | 0.069 | 1.18 | 1.84 |
| Na3–Se3 | 3.018 | 1 | 0.068 | 1.18 | 1.84 |
| Na4–Se4 | 3.018 | 1 | 0.068 | 1.18 | 1.84 |
| Na4–Se1 | 3.093 | 2 | 0.065 | 1.21 | 1.89 |
| Na4–Se1 | 3.099 | 1 | 0.064 | 1.21 | 1.89 |
| Na6–As3 | 3.039 | 3 | 0.070 | 1.19 | 1.85 |
| Na3–As4 | 3.040 | 2 | 0.070 | 1.19 | 1.85 |
| Na3–As4 | 3.048 | 1 | 0.069 | 1.19 | 1.86 |
| Na2–As2 | 3.054 | 1 | 0.069 | 1.19 | 1.86 |
| Na5–As5 | 3.058 | 1 | 0.068 | 1.19 | 1.87 |
| Na5–As5 | 3.060 | 2 | 0.068 | 1.19 | 1.87 |
| Na6–As6 | 3.061 | 1 | 0.068 | 1.19 | 1.87 |
| Na6–As6 | 3.062 | 2 | 0.068 | 1.19 | 1.87 |
| Na2–As2 | 3.063 | 2 | 0.067 | 1.19 | 1.87 |
| Na1–As1 | 3.095 | 2 | 0.066 | 1.21 | 1.89 |
| Na1–As1 | 3.098 | 1 | 0.066 | 1.21 | 1.89 |
| Na4–Zn1 | 2.987 | 1 | 0.056 | 1.25 | 1.73 |
| Na1–Zn2 | 3.208 | 1 | 0.049 | 1.28 | 1.92 |
| Na1–Zn2 | 3.211 | 2 | 0.049 | 1.28 | 1.93 |
| Na5–Zn10 | 3.298 | 2 | 0.046 | 1.29 | 2.01 |
| Na6–Zn5 | 3.299 | 3 | 0.047 | 1.29 | 2.01 |
| Na6–Zn12 | 3.299 | 2 | 0.046 | 1.29 | 2.01 |
| Na6–Zn12 | 3.300 | 1 | 0.046 | 1.29 | 2.01 |
| Na2–Zn4 | 3.301 | 2 | 0.046 | 1.29 | 2.01 |
| Na5–Zn10 | 3.301 | 1 | 0.046 | 1.29 | 2.01 |
| Na3–Zn7 | 3.304 | 1 | 0.046 | 1.29 | 2.02 |
| Na2–Zn4 | 3.309 | 1 | 0.045 | 1.29 | 2.02 |
| Na3–Zn7 | 3.310 | 2 | 0.046 | 1.29 | 2.02 |

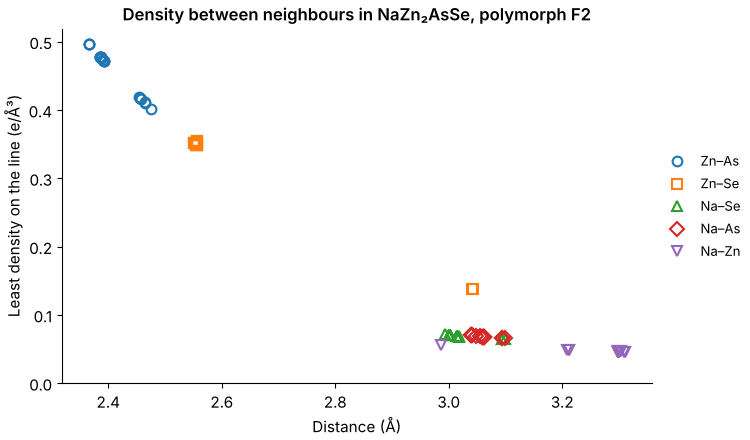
Ordering F2-56 (Cm). The least electron density on the straight line between each pair of neighbours, against their distance.

This is the density in e/Å³ along the densest contact of each pair of elements, against the share of the way from the first atom to the second.

| Share | Zn–As, 2.37 Å | Zn–Se, 2.56 Å | Na–Se, 2.99 Å | Na–As, 3.04 Å | Na–Zn, 2.99 Å |
| --- | --- | --- | --- | --- | --- |
| 0.15 | 27.7 | 21.9 | 5.25 | 4.97 | 5.29 |
| 0.20 | 9.89 | 7.07 | 1.61 | 1.5 | 1.63 |
| 0.25 | 3.52 | 2.4 | 0.512 | 0.471 | 0.517 |
| 0.30 | 1.46 | 0.977 | 0.182 | 0.168 | 0.181 |
| 0.35 | 0.779 | 0.525 | 0.0876 | 0.0832 | 0.0811 |
| 0.40 | 0.556 | 0.382 | 0.0724 | 0.071 | 0.0567 |
| 0.45 | 0.498 | 0.356 | 0.0902 | 0.0877 | 0.059 |
| 0.50 | 0.515 | 0.394 | 0.131 | 0.123 | 0.0741 |
| 0.55 | 0.586 | 0.478 | 0.2 | 0.18 | 0.101 |
| 0.60 | 0.691 | 0.616 | 0.308 | 0.267 | 0.149 |
| 0.65 | 0.877 | 0.82 | 0.477 | 0.402 | 0.246 |
| 0.70 | 1.3 | 1.14 | 0.734 | 0.6 | 0.467 |
| 0.75 | 2.68 | 1.89 | 1.16 | 0.989 | 1.11 |
| 0.80 | 8.08 | 4.99 | 2.42 | 2.35 | 3.38 |
| 0.85 | 28.6 | 20.1 | 9.57 | 9.7 | 12.3 |

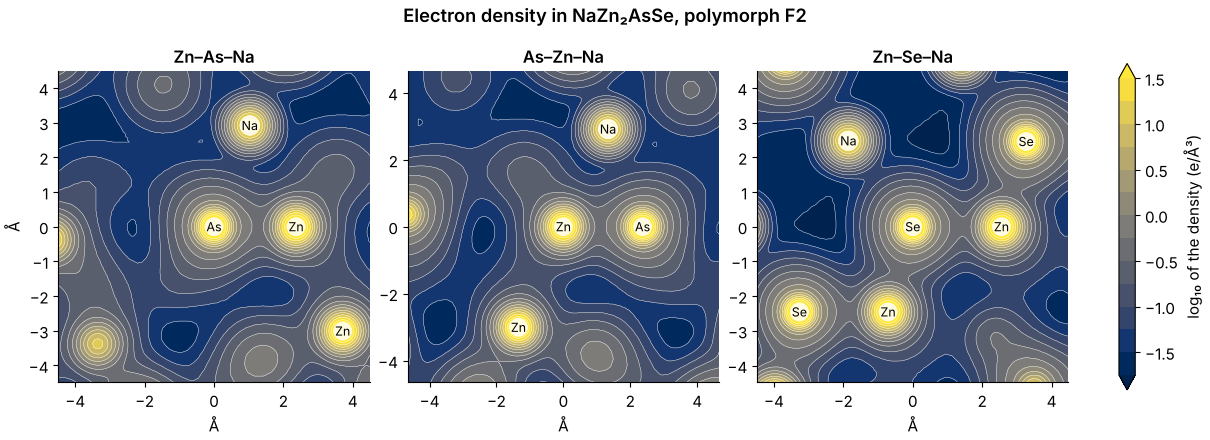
Ordering F2-56 (Cm). The density of all electrons in planes through Zn–As–Na, As–Zn–Na and Zn–Se–Na, with contours a quarter of a decade apart. Atoms within 0.35 Å of a plane are labelled.

The electron localisation function, ELF, is near 1 where electrons pair, 0.5 in a uniform gas, and near 0 between closed shells. It was found from the smooth valence orbitals on a grid of 24×24×270 points, so it is only qualitative near a nucleus, and means nothing inside the cores. These are its values along the same lines.

| Share | Zn–As | Zn–Se | Na–Se | Na–As | Na–Zn |
| --- | --- | --- | --- | --- | --- |
| 0.25 | 0.11 | 0.12 | 0.29 | 0.28 | 0.29 |
| 0.30 | 0.19 | 0.17 | 0.09 | 0.07 | 0.11 |
| 0.35 | 0.24 | 0.17 | 0.02 | 0.02 | 0.01 |
| 0.40 | 0.28 | 0.20 | 0.03 | 0.04 | 0.02 |
| 0.45 | 0.42 | 0.36 | 0.21 | 0.21 | 0.05 |
| 0.50 | 0.61 | 0.62 | 0.55 | 0.52 | 0.11 |
| 0.55 | 0.73 | 0.79 | 0.75 | 0.69 | 0.17 |
| 0.60 | 0.77 | 0.85 | 0.82 | 0.72 | 0.17 |
| 0.65 | 0.77 | 0.88 | 0.85 | 0.72 | 0.17 |
| 0.70 | 0.72 | 0.87 | 0.87 | 0.73 | 0.20 |
| 0.75 | 0.62 | 0.83 | 0.86 | 0.71 | 0.19 |

| Pair | Mean ELF where the density is least |
| --- | --- |
| Zn–As | 0.44 |
| Zn–Se | 0.28 |
| Na–Se | 0.02 |
| Na–As | 0.03 |
| Na–Zn | 0.02 |

Its maxima above 0.6 that lie over 0.45 Å from every nucleus mark bonding pairs, lone pairs, or the closed outer shell of an anion or a cation. One this close to a heavy atom can lie inside its core. In a void with almost no density the function is unreliable. Those over 0.5 Å beyond the nearest atom's covalent radius aren't listed. This is the highest beside each site.

| Nearest site | ELF | Fractional position | Distance (Å) | Next nearest | Its distance (Å) |
| --- | --- | --- | --- | --- | --- |
| Se1 | 0.91 | 0.000 0.042 0.081 | 0.87 | Na4 | 2.54 |
| Se4 | 0.90 | 0.667 0.667 0.033 | 0.92 | Na4 | 2.48 |
| Se3 | 0.90 | 0.625 0.625 0.867 | 0.88 | Na3 | 2.56 |
| Se2 | 0.90 | 0.750 0.750 0.248 | 0.90 | Na1 | 2.52 |
| Se5 | 0.90 | 0.833 0.792 0.415 | 0.87 | Na2 | 2.51 |
| Se6 | 0.90 | 0.875 0.875 0.581 | 0.84 | Na5 | 2.49 |
| As4 | 0.77 | 0.958 0.000 0.904 | 1.31 | Na3 | 2.37 |
| As2 | 0.77 | 0.208 0.583 0.352 | 0.88 | Zn4 | 1.60 |
| As5 | 0.77 | 0.250 0.625 0.515 | 0.91 | Zn10 | 1.51 |
| As6 | 0.77 | 0.667 0.708 0.681 | 0.90 | Zn12 | 1.54 |
| As1 | 0.77 | 0.500 0.542 0.185 | 0.93 | Zn2 | 1.50 |
| As3 | 0.77 | 0.167 0.792 0.763 | 0.89 | Zn5 | 1.61 |

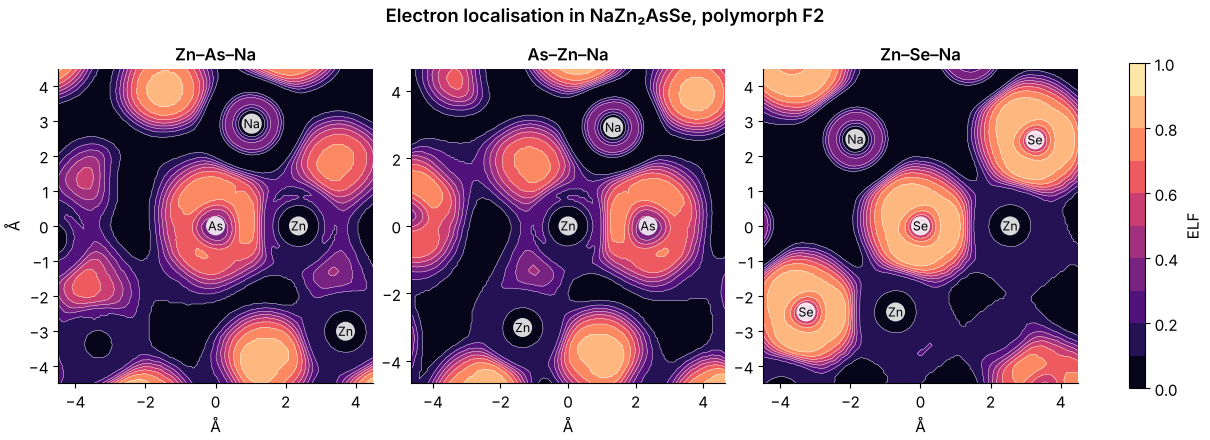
Ordering F2-56 (Cm). The electron localisation function of the valence electrons in planes through Zn–As–Na, As–Zn–Na and Zn–Se–Na. Atoms within 0.35 Å of a plane are labelled, and values inside their cores mean nothing. Any specks or ragged edges where the density is low are numerical noise.

VASP averages an electron's electrostatic energy in the smooth density over a small sphere round each nucleus. Between atoms of one element, a lower energy tends to bind the core electrons more tightly. It isn't a core level, which also feels exchange and correlation, and the true shape of the atom's own shells inside its sphere. So calculated core levels can split by more or less. These are VASP's values in eV, with the atoms in order of atomic number.

```
 average (electrostatic) potential at core
       1 -51.6378       2 -51.6053       3 -51.4382       4 -51.4227       5 -51.5415
       6 -51.3891       7 -70.9670       8 -71.1616       9 -71.4331      10 -71.1897
      11 -71.0366      12 -71.2817      13 -70.9533      14 -71.2060      15 -71.3623
      16 -71.1299      17 -71.3033      18 -71.0809      19 -37.8656      20 -37.9068
      21 -37.7499      22 -37.6661      23 -37.8451      24 -37.7987      25 -59.0963
      26 -59.6981      27 -59.5476      28 -59.4661      29 -59.6255      30 -59.5639
```

| Site | Energy at the core (eV) | Below the element's mean (eV) | Madelung potential of the Bader charges (V) | Of the nominal charges (V) |
| --- | --- | --- | --- | --- |
| Na1 | -51.638 | +0.13 | -8.61 | -5.21 |
| Na2 | -51.605 | +0.10 | -6.61 | -9.87 |
| Na3 | -51.438 | -0.07 | -6.41 | -11.75 |
| Na4 | -51.423 | -0.08 | -10.19 | -4.18 |
| Na5 | -51.541 | +0.04 | -4.62 | -14.60 |
| Na6 | -51.389 | -0.12 | -2.58 | -19.11 |
| Zn1 | -70.967 | -0.21 | -11.25 | -12.31 |
| Zn2 | -71.162 | -0.01 | -8.36 | -15.63 |
| Zn3 | -71.433 | +0.26 | -8.82 | -12.45 |
| Zn4 | -71.190 | +0.01 | -6.27 | -17.32 |
| Zn5 | -71.037 | -0.14 | -2.80 | -25.56 |
| Zn6 | -71.282 | +0.11 | -5.85 | -20.02 |
| Zn7 | -70.953 | -0.22 | -6.71 | -18.10 |
| Zn8 | -71.206 | +0.03 | -9.72 | -12.53 |
| Zn9 | -71.362 | +0.19 | -6.86 | -17.32 |
| Zn10 | -71.130 | -0.05 | -4.29 | -22.13 |
| Zn11 | -71.303 | +0.13 | -4.84 | -22.00 |
| Zn12 | -71.081 | -0.09 | -2.23 | -26.77 |
| As1 | -37.866 | +0.06 | +6.00 | +31.95 |
| As2 | -37.907 | +0.10 | +8.93 | +29.36 |
| As3 | -37.750 | -0.06 | +12.59 | +20.86 |
| As4 | -37.666 | -0.14 | +8.75 | +28.23 |
| As5 | -37.845 | +0.04 | +10.91 | +24.60 |
| As6 | -37.799 | -0.01 | +12.93 | +20.02 |
| Se1 | -59.096 | -0.40 | +4.76 | +23.53 |
| Se2 | -59.698 | +0.20 | +7.85 | +23.95 |
| Se3 | -59.548 | +0.05 | +10.51 | +16.70 |
| Se4 | -59.466 | -0.03 | +6.67 | +24.11 |
| Se5 | -59.626 | +0.13 | +9.81 | +19.09 |
| Se6 | -59.564 | +0.06 | +11.80 | +14.38 |

The Madelung potentials are Ewald sums over point charges at the other nuclei. A higher one binds electrons more tightly, but it leaves out the atom's own charge and the shapes of its neighbours, so it need not follow small shifts. Their energy, E = ½ Σ qV, is -3.33 eV per atom with the Bader charges and -20.29 with the nominal ones.

### Ordering F2-17 (P1)

The cell has 30 atoms, and these vectors in Å, which fix the axes x, y and z and all fractional coordinates: a₁ = (4.0974, 0.0000, 0.0001); a₂ = (2.0487, 3.5487, 0.0001); a₃ = (2.0464, 1.1811, 43.7532). The density is that of r²SCAN+rVV10 in VASP at 600 eV, on a 7×7×1 mesh of k-points, and is tabulated on a grid of 72×72×750 points.

```
       N       E                     dE             d eps       ncg     rms          rms(c)
DAV:   1    -0.313049585271E+03   -0.31305E+03   -0.88427E+00 13336   0.238E+01    0.324E+00
DAV:   2    -0.312761697457E+03    0.28789E+00   -0.20637E+00 12496   0.231E+01    0.122E+00
DAV:   3    -0.312747284980E+03    0.14412E-01   -0.34878E-01 13840   0.986E+00    0.514E-01
DAV:   4    -0.312746317578E+03    0.96740E-03   -0.89798E-02 13696   0.468E+00    0.205E-01
DAV:   5    -0.312747101487E+03   -0.78391E-03   -0.17211E-02 14632   0.148E+00    0.122E-01
DAV:   6    -0.312746695497E+03    0.40599E-03   -0.36867E-03 12336   0.735E-01    0.674E-02
DAV:   7    -0.312746186413E+03    0.50908E-03   -0.72363E-04 13248   0.436E-01    0.275E-02
DAV:   8    -0.312745986229E+03    0.20018E-03   -0.21031E-04 11568   0.229E-01    0.124E-02
DAV:   9    -0.312745925792E+03    0.60437E-04   -0.69883E-05 10176   0.125E-01    0.487E-03
DAV:  10    -0.312745913116E+03    0.12677E-04   -0.14959E-05  6968   0.591E-02    0.259E-03
DAV:  11    -0.312745907146E+03    0.59701E-05   -0.34024E-06  5800   0.385E-02
   1 F= -.31274591E+03 E0= -.31274591E+03  d E =-.612795E-25
```

This is critic2's table, with the atoms in order of atomic number. Volumes are in bohr³, each of 0.14818 Å³. The last column has the valence electrons in each basin, and the columns cp, ncp and mult, which label the sites, aren't used. Nor are Pop and Lap, the sums of the whole density and its Laplacian, which the cusps spoil.

```
* Integrated atomic properties
# Integrable properties 1 to 4
# Id   cp   ncp   Name  Z   mult     Volume            Pop             Lap          electrons
  1    1    1      Na   11  --   6.41278725E+01  1.01144684E+01 -1.03680038E-01  6.15272552E+00
  2    2    2      Na   11  --   6.41225549E+01  1.01215480E+01 -6.74983989E-02  6.15147896E+00
  3    3    3      Na   11  --   6.40982323E+01  1.01068776E+01  1.02680484E-02  6.15150197E+00
  4    4    4      Na   11  --   6.56101230E+01  1.02139484E+01  2.54576649E-01  6.15106915E+00
  5    5    5      Na   11  --   6.30037820E+01  1.01463830E+01 -2.67309416E-01  6.15721339E+00
  6    6    6      Na   11  --   6.50476584E+01  1.00706523E+01 -1.27598113E-01  6.14592539E+00
  7    7    7      Zn   30  --   1.01422036E+02  2.85840725E+01 -2.51627823E-01  1.12978765E+01
  8    8    8      Zn   30  --   1.15043620E+02  2.85004444E+01  1.99988674E-01  1.15183255E+01
  9    9    9      Zn   30  --   1.02808544E+02  3.62231471E+01  1.53770332E+00  1.12677854E+01
  10   10   10     Zn   30  --   1.08321042E+02  2.99693073E+01 -3.76094783E-01  1.14778119E+01
  11   11   11     Zn   30  --   1.02755263E+02  3.83949119E+01  1.67293090E+00  1.12668895E+01
  12   12   12     Zn   30  --   1.08421095E+02  3.24275124E+01 -3.63177641E+00  1.14783130E+01
  13   13   13     Zn   30  --   1.02795132E+02  2.82521075E+01  3.20250627E-01  1.12677467E+01
  14   14   14     Zn   30  --   1.09150910E+02  2.88803251E+01 -5.85627179E-01  1.14790796E+01
  15   15   15     Zn   30  --   1.02861962E+02  2.88351619E+01  1.55424813E-01  1.12678090E+01
  16   16   16     Zn   30  --   1.08793065E+02  2.90082878E+01 -3.05173888E-02  1.14800158E+01
  17   17   17     Zn   30  --   1.08094670E+02  2.86515542E+01  2.45472793E-02  1.14754153E+01
  18   18   18     Zn   30  --   1.02204778E+02  2.85727231E+01  3.11980493E-02  1.12657337E+01
  19   19   19     As   33  --   2.01873430E+02  3.32840392E+01 -3.41750712E-01  1.60004233E+01
  20   20   20     As   33  --   2.05154901E+02  3.33273859E+01 -1.53022456E+00  1.60288191E+01
  21   21   21     As   33  --   2.05131302E+02  3.45584859E+01  1.60124116E+00  1.60289655E+01
  22   22   22     As   33  --   2.08607141E+02  3.31586604E+01  4.95447366E-01  1.60300671E+01
  23   23   23     As   33  --   2.03265190E+02  3.26741421E+01  4.17377558E-01  1.60254520E+01
  24   24   24     As   33  --   2.03628006E+02  3.32654504E+01 -3.38666043E-01  1.60398633E+01
  25   25   25     Se   34  --   2.46065923E+02  3.36941928E+01 -1.70942660E-02  7.02776673E+00
  26   26   26     Se   34  --   2.31600198E+02  3.43860965E+01  5.63248318E-01  7.07485220E+00
  27   27   27     Se   34  --   2.33143093E+02  3.42300944E+01  1.68716796E-01  7.07621507E+00
  28   28   28     Se   34  --   2.31645801E+02  3.37191272E+01 -7.45262563E-02  7.07425150E+00
  29   29   29     Se   34  --   2.31807972E+02  3.38689415E+01 -2.51011990E-02  7.07387961E+00
  30   30   30     Se   34  --   2.32669260E+02  3.42822276E+01  3.16173029E-01  7.06673136E+00
------------------------------------------------------------------------------------------------
  Sum                            4.29327456E+03  8.31522277E+02 -1.57813207E-11  3.12000003E+02
```

critic2 took 13.3 s, reading the grids included, with 16 threads (AMD EPYC).

The basins hold 312.000 of the cell's 312 valence electrons, and fill 636.20 of its 636.20 Å³. An atom's charge is the valence count that the calculation gives it, less the electrons N in its basin. Its radius is that of a sphere of the basin's volume.

| Site | Atoms | Fractional position | Valence | N | Charge (e) | Volume (Å³) | Radius (Å) |
| --- | --- | --- | --- | --- | --- | --- | --- |
| Na1 | 1 | 0.927 0.922 0.226 | 7 | 6.153 | +0.847 | 9.50 | 1.31 |
| Na2 | 1 | 0.870 0.867 0.392 | 7 | 6.152 | +0.848 | 9.50 | 1.31 |
| Na3 | 1 | 0.707 0.703 0.889 | 7 | 6.152 | +0.848 | 9.50 | 1.31 |
| Na4 | 1 | 0.651 0.650 0.055 | 7 | 6.151 | +0.849 | 9.72 | 1.32 |
| Na5 | 1 | 0.815 0.812 0.558 | 7 | 6.157 | +0.843 | 9.34 | 1.31 |
| Na6 | 1 | 0.757 0.758 0.723 | 7 | 6.146 | +0.854 | 9.64 | 1.32 |
| Zn1 | 1 | 0.627 0.626 0.123 | 12 | 11.298 | +0.702 | 15.03 | 1.53 |
| Zn2 | 1 | 0.277 0.274 0.175 | 12 | 11.518 | +0.482 | 17.05 | 1.60 |
| Zn3 | 1 | 0.571 0.568 0.291 | 12 | 11.268 | +0.732 | 15.23 | 1.54 |
| Zn4 | 1 | 0.221 0.218 0.339 | 12 | 11.478 | +0.522 | 16.05 | 1.56 |
| Zn5 | 1 | 0.404 0.404 0.788 | 12 | 11.267 | +0.733 | 15.23 | 1.54 |
| Zn6 | 1 | 0.057 0.054 0.836 | 12 | 11.478 | +0.522 | 16.07 | 1.57 |
| Zn7 | 1 | 0.352 0.349 0.954 | 12 | 11.268 | +0.732 | 15.23 | 1.54 |
| Zn8 | 1 | 0.002 0.000 0.002 | 12 | 11.479 | +0.521 | 16.17 | 1.57 |
| Zn9 | 1 | 0.515 0.513 0.457 | 12 | 11.268 | +0.732 | 15.24 | 1.54 |
| Zn10 | 1 | 0.166 0.163 0.505 | 12 | 11.480 | +0.520 | 16.12 | 1.57 |
| Zn11 | 1 | 0.463 0.462 0.610 | 12 | 11.475 | +0.525 | 16.02 | 1.56 |
| Zn12 | 1 | 0.113 0.113 0.658 | 12 | 11.266 | +0.734 | 15.15 | 1.53 |
| As1 | 1 | 0.609 0.605 0.180 | 15 | 16.000 | -1.000 | 29.91 | 1.93 |
| As2 | 1 | 0.552 0.549 0.347 | 15 | 16.029 | -1.029 | 30.40 | 1.94 |
| As3 | 1 | 0.387 0.385 0.844 | 15 | 16.029 | -1.029 | 30.40 | 1.94 |
| As4 | 1 | 0.332 0.331 0.010 | 15 | 16.030 | -1.030 | 30.91 | 1.95 |
| As5 | 1 | 0.497 0.494 0.513 | 15 | 16.026 | -1.026 | 30.12 | 1.93 |
| As6 | 1 | 0.133 0.131 0.602 | 15 | 16.040 | -1.040 | 30.17 | 1.93 |
| Se1 | 1 | 0.968 0.967 0.101 | 6 | 7.028 | -1.028 | 36.46 | 2.06 |
| Se2 | 1 | 0.246 0.242 0.268 | 6 | 7.075 | -1.075 | 34.32 | 2.02 |
| Se3 | 1 | 0.078 0.078 0.765 | 6 | 7.076 | -1.076 | 34.55 | 2.02 |
| Se4 | 1 | 0.026 0.023 0.931 | 6 | 7.074 | -1.074 | 34.33 | 2.02 |
| Se5 | 1 | 0.189 0.187 0.434 | 6 | 7.074 | -1.074 | 34.35 | 2.02 |
| Se6 | 1 | 0.439 0.439 0.680 | 6 | 7.067 | -1.067 | 34.48 | 2.02 |

For an error bar the charges were found again in r²SCAN with lighter settings: 500 eV, a 3×3×1 mesh, a grid of 60×60×640 points and no rVV10.

```
* Integrated atomic properties
# Integrable properties 1 to 4
# Id   cp   ncp   Name  Z   mult     Volume            Pop             Lap          electrons
  1    1    1      Na   11  --   6.42445160E+01  1.00324567E+01  2.19403373E-01  6.14839711E+00
  2    2    2      Na   11  --   6.42073818E+01  1.01481302E+01  2.40514256E-01  6.14662162E+00
  3    3    3      Na   11  --   6.41859637E+01  1.01305583E+01  2.21692149E-01  6.14669185E+00
  4    4    4      Na   11  --   6.57948760E+01  1.08427760E+01 -1.04304964E+00  6.14728945E+00
  5    5    5      Na   11  --   6.31056590E+01  1.01641373E+01  3.66015081E-01  6.15251567E+00
  6    6    6      Na   11  --   6.51195763E+01  1.01096485E+01  2.22412169E-01  6.14102413E+00
  7    7    7      Zn   30  --   1.00661863E+02  2.84595345E+01 -8.64752832E-03  1.12734782E+01
  8    8    8      Zn   30  --   1.12004506E+02  2.85255193E+01 -1.12736212E+00  1.14494188E+01
  9    9    9      Zn   30  --   1.02054079E+02  2.99219879E+01 -1.72613365E+00  1.12461963E+01
  10   10   10     Zn   30  --   1.05435906E+02  2.96246578E+01  3.90467817E+00  1.14109046E+01
  11   11   11     Zn   30  --   1.02029636E+02  2.82319375E+01  8.73172012E-02  1.12455556E+01
  12   12   12     Zn   30  --   1.05545360E+02  2.82606837E+01 -8.77072089E-01  1.14115698E+01
  13   13   13     Zn   30  --   1.02047901E+02  2.85276316E+01  2.16187678E-01  1.12462535E+01
  14   14   14     Zn   30  --   1.06214204E+02  3.03550593E+01 -1.11446256E+00  1.14121763E+01
  15   15   15     Zn   30  --   1.02115058E+02  2.92569905E+01  4.39865402E-01  1.12462487E+01
  16   16   16     Zn   30  --   1.05838600E+02  3.16921868E+01 -4.58113508E+00  1.14126840E+01
  17   17   17     Zn   30  --   1.05190149E+02  2.81413562E+01  4.82509553E+00  1.14086689E+01
  18   18   18     Zn   30  --   1.01440619E+02  2.95088465E+01 -1.82185059E+00  1.12435476E+01
  19   19   19     As   33  --   2.04413131E+02  3.33172895E+01  1.59784957E+00  1.60646617E+01
  20   20   20     As   33  --   2.07635451E+02  5.10185366E+01 -2.79504285E+00  1.60917541E+01
  21   21   21     As   33  --   2.07608377E+02  3.40760933E+01  1.10477341E+00  1.60915887E+01
  22   22   22     As   33  --   2.11129798E+02  3.36696003E+01  1.91610977E+00  1.60918634E+01
  23   23   23     As   33  --   2.05753696E+02  3.30117973E+01  4.47065324E+00  1.60890005E+01
  24   24   24     As   33  --   2.06177707E+02  4.81492627E+01 -2.09480959E+00  1.61043502E+01
  25   25   25     Se   34  --   2.47095374E+02  3.41580812E+01  1.09604901E-01  7.06070537E+00
  26   26   26     Se   34  --   2.32692872E+02  3.37965226E+01 -1.03316265E+00  7.10556310E+00
  27   27   27     Se   34  --   2.34220516E+02  3.38682047E+01 -4.48258061E-01  7.10594971E+00
  28   28   28     Se   34  --   2.32706672E+02  3.44174396E+01 -6.83958638E-01  7.10480158E+00
  29   29   29     Se   34  --   2.32878730E+02  3.40107007E+01  1.88525957E-02  7.10440280E+00
  30   30   30     Se   34  --   2.33726378E+02  3.37360452E+01 -6.06079443E-01  7.09611309E+00
------------------------------------------------------------------------------------------------
  Sum                            4.29327456E+03  8.49163673E+02 -1.68537406E-11  3.11999996E+02
```

critic2 took 5.4 s, reading the grids included, with 16 threads (Intel(R) Xeon(R) Processor).

Then they were found with those settings in the hybrid HSE06.

```
       N       E                     dE             d eps       ncg     rms          rms(c)
DAV:   1    -0.101498913870E+03   -0.10150E+03   -0.94368E+00  2724   0.323E+01    0.475E+00
DAV:   2    -0.101616701732E+03   -0.11779E+00   -0.13878E+00  2820   0.598E+00    0.389E+00
DAV:   3    -0.101594560423E+03    0.22141E-01   -0.65182E-02  2460   0.280E+00    0.288E+00
DAV:   4    -0.101585693925E+03    0.88665E-02   -0.17958E-02  2328   0.127E+00    0.205E+00
DAV:   5    -0.101581611222E+03    0.40827E-02   -0.34796E-03  1584   0.439E-01    0.147E+00
DAV:   6    -0.101579341946E+03    0.22693E-02   -0.13402E-03  1284   0.222E-01    0.108E+00
DAV:   7    -0.101578071639E+03    0.12703E-02   -0.84870E-04  1128   0.200E-01    0.762E-01
DAV:   8    -0.101577373964E+03    0.69767E-03   -0.53892E-04  1092   0.201E-01    0.553E-01
DAV:   9    -0.101577005336E+03    0.36863E-03   -0.48487E-04  1080   0.152E-01    0.404E-01
DAV:  10    -0.101576809179E+03    0.19616E-03   -0.36973E-04  1080   0.176E-01    0.293E-01
DAV:  11    -0.101576710890E+03    0.98290E-04   -0.30429E-04  1080   0.121E-01    0.209E-01
DAV:  12    -0.101576662782E+03    0.48108E-04   -0.22755E-04  1080   0.133E-01    0.148E-01
DAV:  13    -0.101576640577E+03    0.22205E-04   -0.16113E-04  1080   0.999E-02    0.103E-01
DAV:  14    -0.101576631851E+03    0.87258E-05   -0.11864E-04  1008   0.869E-02
   1 F= -.10157663E+03 E0= -.10157663E+03  d E =-.207070E-27
```

```
* Integrated atomic properties
# Integrable properties 1 to 4
# Id   cp   ncp   Name  Z   mult     Volume            Pop             Lap          electrons
  1    1    1      Na   11  --   6.44292712E+01  1.00396310E+01  3.59972313E-01  6.15531347E+00
  2    2    2      Na   11  --   6.43849144E+01  1.01552460E+01  4.55214842E-01  6.15337728E+00
  3    3    3      Na   11  --   6.43619127E+01  1.01376012E+01  3.36069256E-01  6.15342884E+00
  4    4    4      Na   11  --   6.60053458E+01  1.08500335E+01 -1.02845912E+00  6.15415918E+00
  5    5    5      Na   11  --   6.32366633E+01  1.01725228E+01  5.72668137E-01  6.16041496E+00
  6    6    6      Na   11  --   6.53420441E+01  1.01154547E+01  3.66185300E-01  6.14667478E+00
  7    7    7      Zn   30  --   9.96921721E+01  2.84418912E+01  8.04998632E-03  1.12561104E+01
  8    8    8      Zn   30  --   1.10196018E+02  2.84990133E+01 -1.04706446E+00  1.14235422E+01
  9    9    9      Zn   30  --   1.00772274E+02  2.99033978E+01 -1.86442805E+00  1.12279507E+01
  10   10   10     Zn   30  --   1.03942310E+02  2.96036991E+01  5.20584679E+00  1.13903288E+01
  11   11   11     Zn   30  --   1.00749543E+02  2.82131298E+01  5.52214463E-02  1.12271292E+01
  12   12   12     Zn   30  --   1.04049863E+02  2.82396459E+01 -6.90396508E-01  1.13909828E+01
  13   13   13     Zn   30  --   1.00768190E+02  2.85090341E+01  1.77012584E-01  1.12279301E+01
  14   14   14     Zn   30  --   1.04688683E+02  3.03339556E+01 -1.33414438E+00  1.13915053E+01
  15   15   15     Zn   30  --   1.00836713E+02  2.92384720E+01  2.85925677E-01  1.12279299E+01
  16   16   16     Zn   30  --   1.04310502E+02  3.16711420E+01 -4.46852892E+00  1.13920411E+01
  17   17   17     Zn   30  --   1.03689268E+02  2.81205652E+01  5.78413558E+00  1.13882180E+01
  18   18   18     Zn   30  --   1.00184880E+02  2.94905539E+01 -2.05130402E+00  1.12255849E+01
  19   19   19     As   33  --   2.06225645E+02  3.33415425E+01  1.34871411E+00  1.60882562E+01
  20   20   20     As   33  --   2.09372991E+02  5.10405241E+01 -3.88038853E+00  1.61130280E+01
  21   21   21     As   33  --   2.09352863E+02  3.40982399E+01  9.55572719E-01  1.61130006E+01
  22   22   22     As   33  --   2.12912599E+02  3.36918787E+01  2.08890538E+00  1.61132685E+01
  23   23   23     As   33  --   2.07499242E+02  3.30346106E+01  4.18249069E+00  1.61107450E+01
  24   24   24     As   33  --   2.07888842E+02  4.81710518E+01 -2.67563507E+00  1.61253274E+01
  25   25   25     Se   34  --   2.47840708E+02  3.41712024E+01  1.24560727E-01  7.07353519E+00
  26   26   26     Se   34  --   2.33548413E+02  3.38074028E+01 -1.05008890E+00  7.11629235E+00
  27   27   27     Se   34  --   2.35089819E+02  3.38786610E+01 -5.76863267E-01  7.11643232E+00
  28   28   28     Se   34  --   2.33562098E+02  3.44283765E+01 -7.70503628E-01  7.11559521E+00
  29   29   29     Se   34  --   2.33730716E+02  3.40216922E+01 -2.05217011E-01  7.11506146E+00
  30   30   30     Se   34  --   2.34610051E+02  3.37468303E+01 -6.63523702E-01  7.10683223E+00
------------------------------------------------------------------------------------------------
  Sum                            4.29327456E+03  8.49167002E+02  4.64539518E-12  3.11999996E+02
```

The error bar is the root of the sum of the squares of the two changes in each element's mean. It covers the settings and the choice between these two functionals, and not the choice of how to divide space.

| Element | First run (e) | Lighter settings (e) | HSE06 (e) | ± |
| --- | --- | --- | --- | --- |
| Na | +0.848 | +0.853 | +0.846 | 0.008 |
| Zn | +0.621 | +0.666 | +0.686 | 0.049 |
| As | -1.026 | -1.089 | -1.111 | 0.067 |
| Se | -1.066 | -1.096 | -1.107 | 0.033 |

Hirshfeld's rule divides space otherwise. It shares the density at each point among the atoms in proportion to their free, neutral densities, and usually gives smaller charges. Here it was applied to the smooth valence density of the first run.

```
* Integrated atomic properties
# Integrable properties 1 to 4
# Id   cp   ncp   Name  Z   mult     Volume            Pop             Lap          electrons
  1    1    1      Na   11  --   1.28692648E+02  1.08259820E+01  1.05642238E+00  6.86050456E+00
  2    2    2      Na   11  --   1.29022225E+02  1.08323547E+01  1.04729068E+00  6.85901454E+00
  3    3    3      Na   11  --   1.28939408E+02  1.08177567E+01  1.05445646E+00  6.85903927E+00
  4    4    4      Na   11  --   1.36324045E+02  1.09172746E+01  1.02495887E+00  6.85239173E+00
  5    5    5      Na   11  --   1.21430071E+02  1.08508223E+01  9.53855030E-01  6.87442211E+00
  6    6    6      Na   11  --   1.36416778E+02  1.07890756E+01  1.14700171E+00  6.84545022E+00
  7    7    7      Zn   30  --   1.29375918E+02  2.90829159E+01 -7.17402401E-03  1.17928728E+01
  8    8    8      Zn   30  --   1.29092397E+02  2.88010988E+01 -4.80508314E-01  1.18510470E+01
  9    9    9      Zn   30  --   1.29228222E+02  3.67295481E+01 -9.52550833E-02  1.17708477E+01
  10   10   10     Zn   30  --   1.24809492E+02  3.03202432E+01 -4.29007266E-01  1.18585591E+01
  11   11   11     Zn   30  --   1.29334492E+02  3.89024652E+01 -1.07338250E-01  1.17711421E+01
  12   12   12     Zn   30  --   1.24899534E+02  3.27775784E+01 -4.47956386E-01  1.18583114E+01
  13   13   13     Zn   30  --   1.29209834E+02  2.87584258E+01 -3.75932159E-02  1.17707601E+01
  14   14   14     Zn   30  --   1.25363547E+02  2.92287433E+01 -4.25595809E-01  1.18573445E+01
  15   15   15     Zn   30  --   1.29311700E+02  2.93415141E+01 -4.13772446E-02  1.17708138E+01
  16   16   16     Zn   30  --   1.24709882E+02  2.93548002E+01 -4.36335800E-01  1.18565637E+01
  17   17   17     Zn   30  --   1.24079448E+02  2.90040546E+01 -4.16123072E-01  1.18572714E+01
  18   18   18     Zn   30  --   1.28755923E+02  2.90816822E+01 -3.54027745E-02  1.17710527E+01
  19   19   19     As   33  --   1.57383546E+02  3.25562104E+01  1.55543920E-01  1.52257258E+01
  20   20   20     As   33  --   1.58472769E+02  3.25804782E+01  1.52873403E-01  1.52356455E+01
  21   21   21     As   33  --   1.58427584E+02  3.38116605E+01  1.66319110E-01  1.52357945E+01
  22   22   22     As   33  --   1.59624790E+02  3.24077305E+01  1.19810132E-01  1.52328991E+01
  23   23   23     As   33  --   1.57268567E+02  3.19252517E+01  1.26880862E-01  1.52303932E+01
  24   24   24     As   33  --   1.57194211E+02  3.25071540E+01  1.03300394E-01  1.52357217E+01
  25   25   25     Se   34  --   1.80702159E+02  3.29254093E+01 -6.87286058E-01  6.28006608E+00
  26   26   26     Se   34  --   1.70517914E+02  3.35643214E+01 -6.84157570E-01  6.27610820E+00
  27   27   27     Se   34  --   1.71762954E+02  3.34133475E+01 -6.63287359E-01  6.28233227E+00
  28   28   28     Se   34  --   1.70575262E+02  3.28978283E+01 -7.09296000E-01  6.27601930E+00
  29   29   29     Se   34  --   1.70670833E+02  3.30481585E+01 -7.08637922E-01  6.27614005E+00
  30   30   30     Se   34  --   1.71678403E+02  3.34683908E+01 -6.96380802E-01  6.27574866E+00
------------------------------------------------------------------------------------------------
  Sum                            4.29327456E+03  8.31522277E+02 -6.71605660E-10  3.12000003E+02
```

critic2 took 31.0 s, reading the grids included, with 16 threads (AMD EPYC).

| Element | Valence | Mean N | Hirshfeld charge (e) | Bader charge (e) |
| --- | --- | --- | --- | --- |
| Na | 7 | 6.858 | +0.142 | +0.848 |
| Zn | 12 | 11.816 | +0.184 | +0.621 |
| As | 15 | 15.233 | -0.233 | -1.026 |
| Se | 6 | 6.278 | -0.278 | -1.066 |

The nominal charges are oxidation states that were assumed with the composition, and not calculated, so they need not be this structure's. Against them the mean Bader charges are Na +0.85 for +1 (85%), Zn +0.62 for +2 (31%), As -1.03 for -3 (34%) and Se -1.07 for -2 (53%).

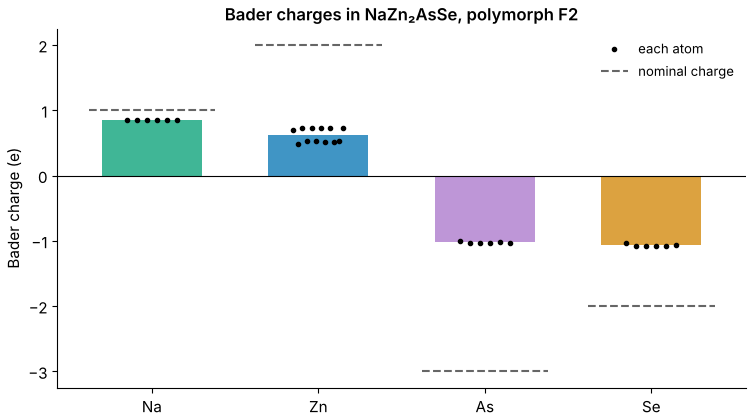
Ordering F2-17 (P1). The Bader charge of each atom (dots) and each element's mean (bars), with the assumed nominal charges (dashed).

Neighbours are pairs with no third atom in the sphere that they span, and within 1.2 times either atom's nearest distance, with each distance scaled by the two covalent radii. A contact with under a fifth of the density of the densest one between the same elements is left out, as is one whose line dips twice. Along each pair's straight line the density of all electrons was interpolated, and its least value found. That lies close to the bond critical point of an unbent bond. It is low where closed shells touch, and higher where electrons are shared. Its place divides the distance into two radii.

| Pair | Distance (Å) | In the cell | Least density (e/Å³) | First radius (Å) | Second radius (Å) |
| --- | --- | --- | --- | --- | --- |
| Zn2–As1 | 2.374 | 3 | 0.489 | 1.09 | 1.28 |
| Zn6–As3 | 2.390 | 3 | 0.474 | 1.10 | 1.29 |
| Zn10–As5 | 2.390 | 3 | 0.474 | 1.10 | 1.29 |
| Zn4–As2 | 2.391 | 3 | 0.473 | 1.10 | 1.29 |
| Zn8–As4 | 2.391 | 3 | 0.473 | 1.10 | 1.29 |
| Zn11–As6 | 2.397 | 3 | 0.468 | 1.10 | 1.29 |
| Zn5–As3 | 2.454 | 1 | 0.419 | 1.13 | 1.33 |
| Zn7–As4 | 2.454 | 1 | 0.419 | 1.13 | 1.33 |
| Zn3–As2 | 2.455 | 1 | 0.419 | 1.13 | 1.33 |
| Zn9–As5 | 2.455 | 1 | 0.418 | 1.13 | 1.33 |
| Zn12–As6 | 2.460 | 1 | 0.414 | 1.13 | 1.33 |
| Zn1–As1 | 2.473 | 1 | 0.403 | 1.14 | 1.34 |
| Zn12–Se6 | 2.557 | 3 | 0.348 | 1.13 | 1.43 |
| Zn3–Se2 | 2.561 | 3 | 0.345 | 1.13 | 1.43 |
| Zn5–Se3 | 2.561 | 1 | 0.345 | 1.13 | 1.43 |
| Zn7–Se4 | 2.561 | 1 | 0.345 | 1.13 | 1.43 |
| Zn9–Se5 | 2.561 | 3 | 0.345 | 1.13 | 1.43 |
| Zn1–Se1 | 2.562 | 2 | 0.351 | 1.13 | 1.43 |
| Zn5–Se3 | 2.562 | 2 | 0.345 | 1.13 | 1.43 |
| Zn7–Se4 | 2.562 | 2 | 0.345 | 1.13 | 1.43 |
| Zn1–Se1 | 2.563 | 1 | 0.351 | 1.13 | 1.44 |
| Zn11–Se6 | 3.046 | 1 | 0.137 | 1.34 | 1.71 |
| Na6–Se3 | 2.999 | 1 | 0.071 | 1.17 | 1.83 |
| Na6–Se3 | 3.002 | 1 | 0.071 | 1.17 | 1.83 |
| Na3–Se4 | 3.005 | 1 | 0.071 | 1.17 | 1.83 |
| Na3–Se4 | 3.007 | 1 | 0.070 | 1.17 | 1.83 |
| Na2–Se5 | 3.008 | 1 | 0.070 | 1.17 | 1.83 |
| Na6–Se3 | 3.009 | 1 | 0.070 | 1.17 | 1.84 |
| Na1–Se2 | 3.010 | 2 | 0.070 | 1.17 | 1.84 |
| Na2–Se5 | 3.010 | 1 | 0.070 | 1.17 | 1.84 |
| Na3–Se4 | 3.010 | 1 | 0.070 | 1.17 | 1.84 |
| Na2–Se5 | 3.011 | 1 | 0.070 | 1.17 | 1.84 |
| Na1–Se2 | 3.013 | 1 | 0.069 | 1.18 | 1.84 |
| Na6–Se6 | 3.025 | 1 | 0.068 | 1.18 | 1.85 |
| Na6–Se6 | 3.030 | 1 | 0.067 | 1.18 | 1.85 |
| Na6–Se6 | 3.031 | 1 | 0.067 | 1.18 | 1.85 |
| Na4–Se1 | 3.103 | 1 | 0.064 | 1.21 | 1.89 |
| Na4–Se1 | 3.111 | 2 | 0.063 | 1.21 | 1.90 |
| Na5–As6 | 3.048 | 1 | 0.069 | 1.19 | 1.86 |
| Na5–As6 | 3.052 | 1 | 0.069 | 1.19 | 1.86 |
| Na5–As6 | 3.053 | 1 | 0.069 | 1.19 | 1.86 |
| Na2–As2 | 3.070 | 1 | 0.067 | 1.20 | 1.87 |
| Na3–As3 | 3.071 | 1 | 0.067 | 1.20 | 1.87 |
| Na4–As4 | 3.072 | 2 | 0.066 | 1.20 | 1.87 |
| Na5–As5 | 3.073 | 1 | 0.066 | 1.20 | 1.87 |
| Na2–As2 | 3.074 | 1 | 0.066 | 1.20 | 1.88 |
| Na4–As4 | 3.074 | 1 | 0.066 | 1.20 | 1.88 |
| Na2–As2 | 3.075 | 1 | 0.066 | 1.20 | 1.88 |
| Na5–As5 | 3.075 | 1 | 0.066 | 1.20 | 1.88 |
| Na5–As5 | 3.077 | 1 | 0.066 | 1.20 | 1.88 |
| Na3–As3 | 3.078 | 2 | 0.066 | 1.20 | 1.88 |
| Na1–As1 | 3.100 | 1 | 0.065 | 1.21 | 1.89 |
| Na1–As1 | 3.101 | 1 | 0.065 | 1.21 | 1.89 |
| Na1–As1 | 3.106 | 1 | 0.065 | 1.21 | 1.89 |
| Na4–Zn1 | 3.001 | 1 | 0.054 | 1.26 | 1.74 |
| Na1–Zn2 | 3.229 | 1 | 0.048 | 1.29 | 1.94 |
| Na1–Zn2 | 3.233 | 1 | 0.047 | 1.29 | 1.94 |
| Na1–Zn2 | 3.234 | 1 | 0.047 | 1.29 | 1.94 |
| Na3–Zn6 | 3.301 | 2 | 0.045 | 1.29 | 2.01 |
| Na5–Zn10 | 3.301 | 1 | 0.045 | 1.29 | 2.01 |
| Na4–Zn8 | 3.303 | 1 | 0.045 | 1.29 | 2.01 |
| Na5–Zn10 | 3.303 | 1 | 0.045 | 1.29 | 2.01 |
| Na2–Zn4 | 3.304 | 1 | 0.045 | 1.29 | 2.02 |
| Na2–Zn4 | 3.305 | 1 | 0.045 | 1.29 | 2.02 |
| Na4–Zn8 | 3.305 | 1 | 0.045 | 1.29 | 2.02 |
| Na5–Zn10 | 3.305 | 1 | 0.045 | 1.29 | 2.02 |
| Na5–Zn11 | 3.305 | 2 | 0.046 | 1.29 | 2.02 |
| Na4–Zn8 | 3.306 | 1 | 0.045 | 1.29 | 2.02 |
| Na3–Zn6 | 3.308 | 1 | 0.045 | 1.29 | 2.02 |
| Na2–Zn4 | 3.309 | 1 | 0.045 | 1.29 | 2.02 |
| Na5–Zn11 | 3.310 | 1 | 0.046 | 1.29 | 2.02 |

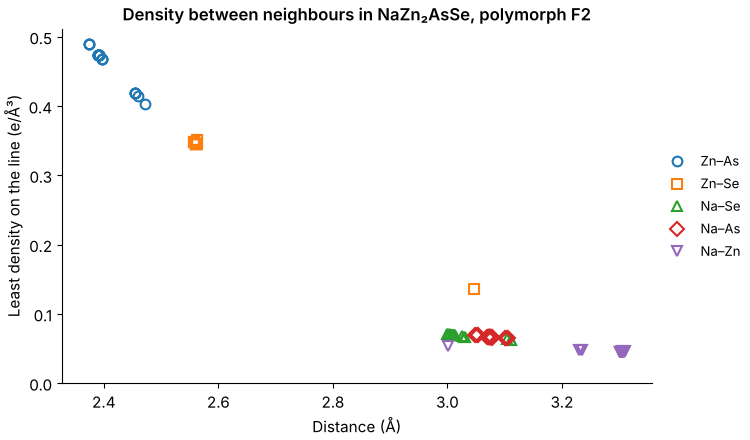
Ordering F2-17 (P1). The least electron density on the straight line between each pair of neighbours, against their distance.

This is the density in e/Å³ along the densest contact of each pair of elements, against the share of the way from the first atom to the second.

| Share | Zn–As, 2.37 Å | Zn–Se, 2.56 Å | Na–Se, 3.00 Å | Na–As, 3.05 Å | Na–Zn, 3.00 Å |
| --- | --- | --- | --- | --- | --- |
| 0.15 | 27.4 | 21.7 | 5.21 | 4.92 | 5.2 |
| 0.20 | 9.74 | 6.99 | 1.6 | 1.48 | 1.59 |
| 0.25 | 3.46 | 2.37 | 0.506 | 0.463 | 0.504 |
| 0.30 | 1.43 | 0.966 | 0.179 | 0.165 | 0.176 |
| 0.35 | 0.766 | 0.519 | 0.0865 | 0.0818 | 0.0786 |
| 0.40 | 0.548 | 0.378 | 0.0718 | 0.0701 | 0.0552 |
| 0.45 | 0.491 | 0.352 | 0.0896 | 0.0866 | 0.0575 |
| 0.50 | 0.508 | 0.39 | 0.13 | 0.122 | 0.0723 |
| 0.55 | 0.578 | 0.474 | 0.198 | 0.178 | 0.0992 |
| 0.60 | 0.684 | 0.611 | 0.306 | 0.264 | 0.146 |
| 0.65 | 0.867 | 0.814 | 0.475 | 0.398 | 0.24 |
| 0.70 | 1.28 | 1.13 | 0.73 | 0.595 | 0.457 |
| 0.75 | 2.64 | 1.87 | 1.15 | 0.979 | 1.08 |
| 0.80 | 7.95 | 4.93 | 2.39 | 2.31 | 3.3 |
| 0.85 | 28.2 | 19.9 | 9.48 | 9.56 | 12.1 |

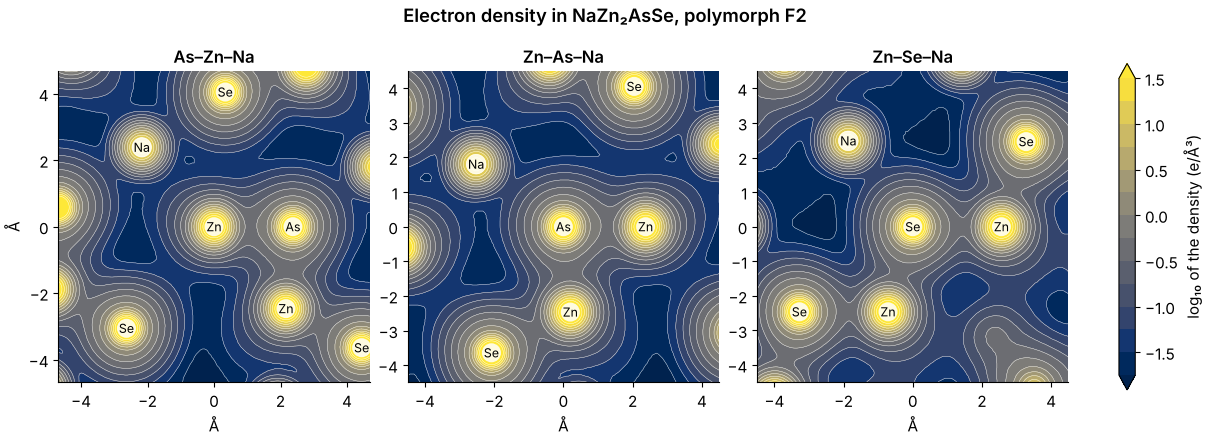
Ordering F2-17 (P1). The density of all electrons in planes through As–Zn–Na, Zn–As–Na and Zn–Se–Na, with contours a quarter of a decade apart. Atoms within 0.35 Å of a plane are labelled.

The electron localisation function, ELF, is near 1 where electrons pair, 0.5 in a uniform gas, and near 0 between closed shells. It was found from the smooth valence orbitals on a grid of 28×28×270 points, so it is only qualitative near a nucleus, and means nothing inside the cores. These are its values along the same lines.

| Share | Zn–As | Zn–Se | Na–Se | Na–As | Na–Zn |
| --- | --- | --- | --- | --- | --- |
| 0.25 | 0.11 | 0.12 | 0.29 | 0.28 | 0.29 |
| 0.30 | 0.19 | 0.17 | 0.08 | 0.07 | 0.10 |
| 0.35 | 0.24 | 0.17 | 0.02 | 0.02 | 0.01 |
| 0.40 | 0.28 | 0.19 | 0.03 | 0.04 | 0.02 |
| 0.45 | 0.41 | 0.36 | 0.21 | 0.21 | 0.05 |
| 0.50 | 0.61 | 0.62 | 0.56 | 0.52 | 0.11 |
| 0.55 | 0.73 | 0.79 | 0.75 | 0.69 | 0.17 |
| 0.60 | 0.76 | 0.85 | 0.82 | 0.73 | 0.17 |
| 0.65 | 0.76 | 0.88 | 0.85 | 0.72 | 0.17 |
| 0.70 | 0.72 | 0.87 | 0.87 | 0.73 | 0.20 |
| 0.75 | 0.62 | 0.83 | 0.86 | 0.71 | 0.19 |

| Pair | Mean ELF where the density is least |
| --- | --- |
| Zn–As | 0.44 |
| Zn–Se | 0.29 |
| Na–Se | 0.02 |
| Na–As | 0.03 |
| Na–Zn | 0.02 |

Its maxima above 0.6 that lie over 0.45 Å from every nucleus mark bonding pairs, lone pairs, or the closed outer shell of an anion or a cation. One this close to a heavy atom can lie inside its core. In a void with almost no density the function is unreliable. Those over 0.5 Å beyond the nearest atom's covalent radius aren't listed. This is the highest beside each site.

| Nearest site | ELF | Fractional position | Distance (Å) | Next nearest | Its distance (Å) |
| --- | --- | --- | --- | --- | --- |
| Se1 | 0.91 | 0.964 0.964 0.081 | 0.85 | Na4 | 2.57 |
| Se6 | 0.90 | 0.429 0.429 0.700 | 0.88 | Na6 | 2.56 |
| Se3 | 0.90 | 0.107 0.071 0.744 | 0.92 | Na6 | 2.46 |
| Se4 | 0.90 | 0.036 0.036 0.911 | 0.89 | Na3 | 2.53 |
| Se2 | 0.90 | 0.250 0.250 0.248 | 0.88 | Na1 | 2.55 |
| Se5 | 0.90 | 0.214 0.179 0.415 | 0.85 | Na2 | 2.51 |
| As1 | 0.77 | 0.857 0.464 0.181 | 0.89 | Zn2 | 1.51 |
| As5 | 0.77 | 0.750 0.357 0.515 | 0.91 | Zn10 | 1.53 |
| As4 | 0.77 | 0.214 0.571 0.015 | 0.89 | Zn8 | 1.61 |
| As2 | 0.77 | 0.429 0.429 0.352 | 0.88 | Zn4 | 1.61 |
| As3 | 0.77 | 0.643 0.250 0.848 | 0.93 | Zn6 | 1.54 |
| As6 | 0.77 | 0.893 0.250 0.596 | 0.89 | Zn11 | 1.63 |

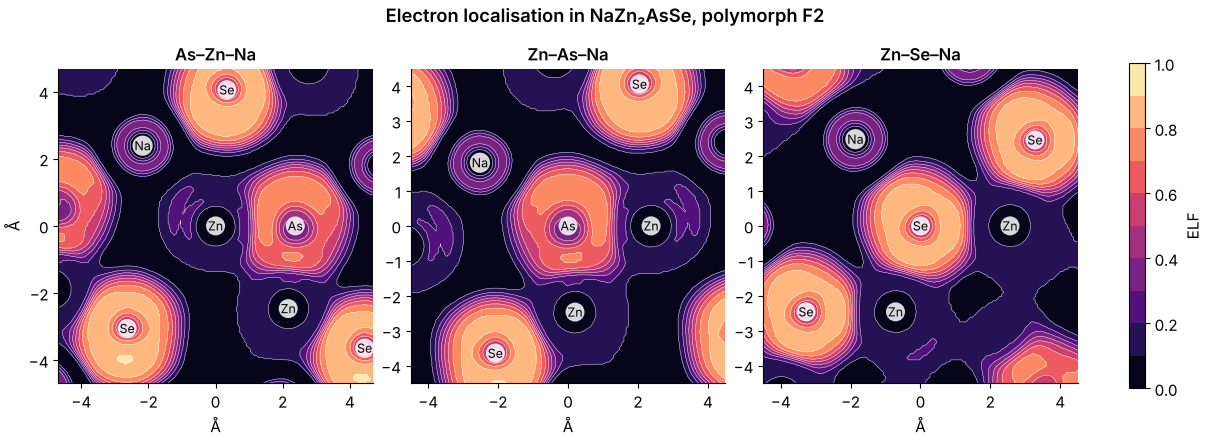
Ordering F2-17 (P1). The electron localisation function of the valence electrons in planes through As–Zn–Na, Zn–As–Na and Zn–Se–Na. Atoms within 0.35 Å of a plane are labelled, and values inside their cores mean nothing. Any specks or ragged edges where the density is low are numerical noise.

VASP averages an electron's electrostatic energy in the smooth density over a small sphere round each nucleus. Between atoms of one element, a lower energy tends to bind the core electrons more tightly. It isn't a core level, which also feels exchange and correlation, and the true shape of the atom's own shells inside its sphere. So calculated core levels can split by more or less. These are VASP's values in eV, with the atoms in order of atomic number.

```
 average (electrostatic) potential at core
       1 -51.6981       2 -51.6633       3 -51.5117       4 -51.4201       5 -51.5179
       6 -51.6352       7 -71.0400       8 -71.2220       9 -71.4545      10 -71.2312
      11 -71.2849      12 -71.0731      13 -71.2614      14 -71.0418      15 -71.4059
      16 -71.1925      17 -71.1342      18 -71.3611      19 -37.9337      20 -37.9530
      21 -37.7934      22 -37.7623      23 -37.9153      24 -37.8522      25 -59.1692
      26 -59.7146      27 -59.5354      28 -59.5190      29 -59.6639      30 -59.6152
```

| Site | Energy at the core (eV) | Below the element's mean (eV) | Madelung potential of the Bader charges (V) | Of the nominal charges (V) |
| --- | --- | --- | --- | --- |
| Na1 | -51.698 | +0.12 | -6.19 | -10.42 |
| Na2 | -51.663 | +0.09 | -5.14 | -12.84 |
| Na3 | -51.512 | -0.06 | -7.85 | -8.43 |
| Na4 | -51.420 | -0.15 | -6.68 | -10.71 |
| Na5 | -51.518 | -0.06 | -4.07 | -15.16 |
| Na6 | -51.635 | +0.06 | -8.96 | -6.22 |
| Zn1 | -71.040 | -0.19 | -8.12 | -18.16 |
| Zn2 | -71.222 | 0.00 | -5.62 | -21.03 |
| Zn3 | -71.454 | +0.23 | -6.87 | -17.05 |
| Zn4 | -71.231 | +0.01 | -4.55 | -21.18 |
| Zn5 | -71.285 | +0.06 | -9.64 | -12.87 |
| Zn6 | -71.073 | -0.15 | -7.29 | -16.92 |
| Zn7 | -71.261 | +0.04 | -8.49 | -15.13 |
| Zn8 | -71.042 | -0.18 | -6.14 | -19.24 |
| Zn9 | -71.406 | +0.18 | -5.81 | -19.59 |
| Zn10 | -71.192 | -0.03 | -3.46 | -23.68 |
| Zn11 | -71.134 | -0.09 | -4.69 | -21.16 |
| Zn12 | -71.361 | +0.14 | -8.06 | -15.24 |
| As1 | -37.934 | +0.07 | +8.76 | +26.38 |
| As2 | -37.953 | +0.08 | +10.59 | +25.62 |
| As3 | -37.793 | -0.07 | +7.85 | +29.93 |
| As4 | -37.762 | -0.11 | +9.00 | +27.55 |
| As5 | -37.915 | +0.05 | +11.64 | +23.21 |
| As6 | -37.852 | -0.02 | +10.78 | +25.12 |
| Se1 | -59.169 | -0.37 | +7.98 | +17.39 |
| Se2 | -59.715 | +0.18 | +9.95 | +19.07 |
| Se3 | -59.535 | 0.00 | +7.18 | +23.17 |
| Se4 | -59.519 | -0.02 | +8.30 | +20.96 |
| Se5 | -59.664 | +0.13 | +10.98 | +16.51 |
| Se6 | -59.615 | +0.08 | +8.15 | +21.65 |

The Madelung potentials are Ewald sums over point charges at the other nuclei. A higher one binds electrons more tightly, but it leaves out the atom's own charge and the shapes of its neighbours, so it need not follow small shifts. Their energy, E = ½ Σ qV, is -3.33 eV per atom with the Bader charges and -20.29 with the nominal ones.

### Ordering F2-37 (Cm)

The cell has 30 atoms, and these vectors in Å, which fix the axes x, y and z and all fractional coordinates: a₁ = (3.5467, -2.0479, 0.0003); a₂ = (3.5467, 2.0479, 0.0003); a₃ = (1.1822, 2.0479, 43.6580). The density is that of r²SCAN+rVV10 in VASP at 600 eV, on a 7×7×1 mesh of k-points, and is tabulated on a grid of 72×72×750 points.

```
       N       E                     dE             d eps       ncg     rms          rms(c)
DAV:   1    -0.313067297812E+03   -0.31307E+03   -0.88773E+00 13312   0.239E+01    0.326E+00
DAV:   2    -0.312769856246E+03    0.29744E+00   -0.22550E+00 12408   0.232E+01    0.121E+00
DAV:   3    -0.312751490113E+03    0.18366E-01   -0.33270E-01 13712   0.100E+01    0.519E-01
DAV:   4    -0.312751831313E+03   -0.34120E-03   -0.10405E-01 13856   0.440E+00    0.212E-01
DAV:   5    -0.312752449542E+03   -0.61823E-03   -0.17678E-02 14576   0.169E+00    0.130E-01
DAV:   6    -0.312751890197E+03    0.55934E-03   -0.36805E-03 12968   0.740E-01    0.630E-02
DAV:   7    -0.312751369394E+03    0.52080E-03   -0.83009E-04 13664   0.473E-01    0.276E-02
DAV:   8    -0.312751203187E+03    0.16621E-03   -0.24615E-04 11928   0.182E-01    0.147E-02
DAV:   9    -0.312751122435E+03    0.80752E-04   -0.71682E-05  9920   0.115E-01    0.534E-03
DAV:  10    -0.312751106099E+03    0.16336E-04   -0.14658E-05  6808   0.712E-02    0.251E-03
DAV:  11    -0.312751103618E+03    0.24807E-05   -0.48616E-06  5976   0.302E-02
   1 F= -.31275110E+03 E0= -.31275110E+03  d E =-.362621E-25
```

This is critic2's table, with the atoms in order of atomic number. Volumes are in bohr³, each of 0.14818 Å³. The last column has the valence electrons in each basin, and the columns cp, ncp and mult, which label the sites, aren't used. Nor are Pop and Lap, the sums of the whole density and its Laplacian, which the cusps spoil.

```
* Integrated atomic properties
# Integrable properties 1 to 4
# Id   cp   ncp   Name  Z   mult     Volume            Pop             Lap          electrons
  1    1    1      Na   11  --   6.26948370E+01  1.00870202E+01 -9.74112006E-02  6.15939252E+00
  2    2    2      Na   11  --   6.49104677E+01  1.01170640E+01 -1.20194593E-01  6.14623688E+00
  3    3    3      Na   11  --   6.38750042E+01  1.01255473E+01 -1.14321116E-01  6.15203776E+00
  4    4    4      Na   11  --   6.62804655E+01  1.02705574E+01 -2.42651874E-01  6.14590761E+00
  5    5    5      Na   11  --   6.39009235E+01  1.01394464E+01 -8.60732012E-02  6.15186294E+00
  6    6    6      Na   11  --   6.27254046E+01  1.00825975E+01 -1.42949473E-01  6.15781630E+00
  7    7    7      Zn   30  --   1.01908743E+02  3.10074825E+01  1.82002752E-01  1.12941718E+01
  8    8    8      Zn   30  --   1.15950455E+02  2.84012806E+01 -1.88186802E-01  1.15293534E+01
  9    9    9      Zn   30  --   1.08076913E+02  2.88852858E+01 -2.16242991E-01  1.14750052E+01
  10   10   10     Zn   30  --   1.02130230E+02  2.87135311E+01  1.27929989E-01  1.12671281E+01
  11   11   11     Zn   30  --   1.07831770E+02  2.87662629E+01  1.08593033E-01  1.14755435E+01
  12   12   12     Zn   30  --   1.02146038E+02  2.94589247E+01  2.27189447E-01  1.12670151E+01
  13   13   13     Zn   30  --   1.07456654E+02  2.83726517E+01  2.58010673E-01  1.14737671E+01
  14   14   14     Zn   30  --   1.02174253E+02  2.93936785E+01  5.76639170E-01  1.12662330E+01
  15   15   15     Zn   30  --   1.02548634E+02  2.85478514E+01 -1.22395252E-01  1.12672104E+01
  16   16   16     Zn   30  --   1.08072748E+02  2.85833206E+01 -3.39175895E-01  1.14771338E+01
  17   17   17     Zn   30  --   1.02607101E+02  3.01624883E+01  3.62369056E-01  1.12684901E+01
  18   18   18     Zn   30  --   1.08366696E+02  3.28112861E+01 -3.59241852E+00  1.14788506E+01
  19   19   19     As   33  --   1.99317881E+02  3.28982651E+01 -3.65149907E-02  1.59933915E+01
  20   20   20     As   33  --   2.02623243E+02  3.27558029E+01  2.00148517E-01  1.60387113E+01
  21   21   21     As   33  --   2.02882227E+02  3.27348812E+01 -3.57064991E-01  1.60379339E+01
  22   22   22     As   33  --   2.05018316E+02  3.40559619E+01 -1.01910109E+00  1.60419170E+01
  23   23   23     As   33  --   2.04839832E+02  3.27792083E+01  2.90373137E-01  1.60305080E+01
  24   24   24     As   33  --   2.02688969E+02  3.34925367E+01  3.69123632E+00  1.60265856E+01
  25   25   25     Se   34  --   2.47147923E+02  3.39816850E+01  4.11109624E-01  7.02721739E+00
  26   26   26     Se   34  --   2.32095715E+02  3.37695386E+01 -1.80265162E-02  7.06717800E+00
  27   27   27     Se   34  --   2.30270733E+02  3.37102880E+01  1.22814519E-02  7.06552230E+00
  28   28   28     Se   34  --   2.35786465E+02  3.47881175E+01  2.22512116E-01  7.06990019E+00
  29   29   29     Se   34  --   2.32570253E+02  3.38340003E+01  1.39644424E-01  7.07524399E+00
  30   30   30     Se   34  --   2.30762558E+02  3.52117319E+01 -1.17311209E-01  7.07273437E+00
------------------------------------------------------------------------------------------------
  Sum                            4.27966145E+03  8.17938294E+02  5.15740228E-12  3.12000000E+02
```

critic2 took 13.2 s, reading the grids included, with 16 threads (AMD EPYC).

The basins hold 312.000 of the cell's 312 valence electrons, and fill 634.18 of its 634.18 Å³. An atom's charge is the valence count that the calculation gives it, less the electrons N in its basin. Its radius is that of a sphere of the basin's volume.

| Site | Atoms | Fractional position | Valence | N | Charge (e) | Volume (Å³) | Radius (Å) |
| --- | --- | --- | --- | --- | --- | --- | --- |
| Na1 | 1 | 0.924 0.152 0.773 | 7 | 6.159 | +0.841 | 9.29 | 1.30 |
| Na2 | 1 | 0.867 0.260 0.607 | 7 | 6.146 | +0.854 | 9.62 | 1.32 |
| Na3 | 1 | 0.705 0.595 0.110 | 7 | 6.152 | +0.848 | 9.47 | 1.31 |
| Na4 | 1 | 0.652 0.707 0.944 | 7 | 6.146 | +0.854 | 9.82 | 1.33 |
| Na5 | 1 | 0.811 0.370 0.441 | 7 | 6.152 | +0.848 | 9.47 | 1.31 |
| Na6 | 1 | 0.757 0.481 0.275 | 7 | 6.158 | +0.842 | 9.29 | 1.30 |
| Zn1 | 1 | 0.627 0.751 0.876 | 12 | 11.294 | +0.706 | 15.10 | 1.53 |
| Zn2 | 1 | 0.275 0.452 0.822 | 12 | 11.529 | +0.471 | 17.18 | 1.60 |
| Zn3 | 1 | 0.573 0.853 0.720 | 12 | 11.475 | +0.525 | 16.02 | 1.56 |
| Zn4 | 1 | 0.223 0.551 0.672 | 12 | 11.267 | +0.733 | 15.13 | 1.53 |
| Zn5 | 1 | 0.407 0.185 0.222 | 12 | 11.476 | +0.524 | 15.98 | 1.56 |
| Zn6 | 1 | 0.059 0.884 0.175 | 12 | 11.267 | +0.733 | 15.14 | 1.53 |
| Zn7 | 1 | 0.354 0.298 0.057 | 12 | 11.474 | +0.526 | 15.92 | 1.56 |
| Zn8 | 1 | 0.006 0.997 0.009 | 12 | 11.266 | +0.734 | 15.14 | 1.53 |
| Zn9 | 1 | 0.512 0.970 0.542 | 12 | 11.267 | +0.733 | 15.20 | 1.54 |
| Zn10 | 1 | 0.162 0.668 0.494 | 12 | 11.477 | +0.523 | 16.01 | 1.56 |
| Zn11 | 1 | 0.457 0.081 0.376 | 12 | 11.268 | +0.732 | 15.20 | 1.54 |
| Zn12 | 1 | 0.108 0.780 0.328 | 12 | 11.479 | +0.521 | 16.06 | 1.57 |
| As1 | 1 | 0.607 0.788 0.819 | 15 | 15.993 | -0.993 | 29.54 | 1.92 |
| As2 | 1 | 0.243 0.514 0.729 | 15 | 16.039 | -1.039 | 30.03 | 1.93 |
| As3 | 1 | 0.077 0.845 0.231 | 15 | 16.038 | -1.038 | 30.06 | 1.93 |
| As4 | 1 | 0.024 0.958 0.066 | 15 | 16.042 | -1.042 | 30.38 | 1.94 |
| As5 | 1 | 0.493 0.007 0.486 | 15 | 16.030 | -1.030 | 30.35 | 1.94 |
| As6 | 1 | 0.438 0.118 0.320 | 15 | 16.027 | -1.027 | 30.04 | 1.93 |
| Se1 | 1 | 0.968 0.069 0.898 | 6 | 7.027 | -1.027 | 36.62 | 2.06 |
| Se2 | 1 | 0.549 0.899 0.650 | 6 | 7.067 | -1.067 | 34.39 | 2.02 |
| Se3 | 1 | 0.385 0.233 0.153 | 6 | 7.066 | -1.066 | 34.12 | 2.01 |
| Se4 | 1 | 0.332 0.345 0.987 | 6 | 7.070 | -1.070 | 34.94 | 2.03 |
| Se5 | 1 | 0.186 0.622 0.565 | 6 | 7.075 | -1.075 | 34.46 | 2.02 |
| Se6 | 1 | 0.131 0.732 0.399 | 6 | 7.073 | -1.073 | 34.20 | 2.01 |

For an error bar the charges were found again in r²SCAN with lighter settings: 500 eV, a 3×3×1 mesh, a grid of 60×60×640 points and no rVV10.

```
* Integrated atomic properties
# Integrable properties 1 to 4
# Id   cp   ncp   Name  Z   mult     Volume            Pop             Lap          electrons
  1    1    1      Na   11  --   6.28251319E+01  1.00282602E+01  2.54554041E-01  6.15528049E+00
  2    2    2      Na   11  --   6.49839039E+01  1.00160198E+01  1.27161558E-01  6.14136029E+00
  3    3    3      Na   11  --   6.39610633E+01  1.01799632E+01  2.98405417E-01  6.14716480E+00
  4    4    4      Na   11  --   6.64489615E+01  1.00405261E+01 -2.84228223E-01  6.14202326E+00
  5    5    5      Na   11  --   6.39889812E+01  1.01268607E+01  3.24427662E-01  6.14706556E+00
  6    6    6      Na   11  --   6.28211358E+01  1.01658548E+01  3.32994643E-01  6.15299914E+00
  7    7    7      Zn   30  --   1.01169526E+02  2.79502210E+01 -3.32622910E-03  1.12702294E+01
  8    8    8      Zn   30  --   1.12873248E+02  2.85160983E+01  2.54085826E-01  1.14606749E+01
  9    9    9      Zn   30  --   1.05139153E+02  2.81996411E+01 -1.69573701E-01  1.14080693E+01
  10   10   10     Zn   30  --   1.01384708E+02  2.80930045E+01 -7.13688170E-03  1.12455047E+01
  11   11   11     Zn   30  --   1.04929914E+02  2.80969271E+01  2.81292840E-01  1.14085537E+01
  12   12   12     Zn   30  --   1.01383300E+02  2.89152549E+01  9.23509904E-02  1.12452206E+01
  13   13   13     Zn   30  --   1.04608196E+02  2.89644692E+01 -9.18946483E-01  1.14071320E+01
  14   14   14     Zn   30  --   1.01394243E+02  3.02251430E+01 -9.40248866E-01  1.12441437E+01
  15   15   15     Zn   30  --   1.01820322E+02  3.23388402E+01 -1.00255449E+00  1.12457490E+01
  16   16   16     Zn   30  --   1.05207295E+02  3.15623047E+01 -4.28830825E+00  1.14104045E+01
  17   17   17     Zn   30  --   1.01865685E+02  2.86638754E+01  4.21870926E-01  1.12470373E+01
  18   18   18     Zn   30  --   1.05435796E+02  2.90686681E+01 -1.26450015E+00  1.14116194E+01
  19   19   19     As   33  --   2.01874950E+02  3.28177631E+01 -1.52638592E-01  1.60577902E+01
  20   20   20     As   33  --   2.05164764E+02  3.26170187E+01 -1.81426593E-01  1.61026791E+01
  21   21   21     As   33  --   2.05390749E+02  3.30212861E+01  2.47740369E-01  1.61019086E+01
  22   22   22     As   33  --   2.07512582E+02  3.32684021E+01  1.18341006E+00  1.61052718E+01
  23   23   23     As   33  --   2.07328265E+02  3.34900109E+01  4.72391402E+00  1.60936960E+01
  24   24   24     As   33  --   2.05183892E+02  3.32890211E+01  1.08675917E+00  1.60903541E+01
  25   25   25     Se   34  --   2.48188424E+02  3.77953205E+01 -9.61004294E-03  7.05913048E+00
  26   26   26     Se   34  --   2.33182147E+02  4.53979542E+01  7.05962041E-02  7.09691315E+00
  27   27   27     Se   34  --   2.31315803E+02  3.68407883E+01 -4.99552836E-01  7.09573887E+00
  28   28   28     Se   34  --   2.36868836E+02  3.41355492E+01  1.87704591E-01  7.09883749E+00
  29   29   29     Se   34  --   2.33609304E+02  3.36912763E+01  1.75841790E-01  7.10462138E+00
  30   30   30     Se   34  --   2.31801172E+02  3.95685614E+01 -3.41058767E-01  7.10282921E+00
------------------------------------------------------------------------------------------------
  Sum                            4.27966145E+03  8.37084884E+02 -6.06714678E-12  3.12000002E+02
```

critic2 took 5.7 s, reading the grids included, with 16 threads (Intel(R) Xeon(R) Processor).

Then they were found with those settings in the hybrid HSE06.

```
       N       E                     dE             d eps       ncg     rms          rms(c)
DAV:   1    -0.101485636026E+03   -0.10149E+03   -0.94325E+00  2736   0.324E+01    0.475E+00
DAV:   2    -0.101603642831E+03   -0.11801E+00   -0.13901E+00  2808   0.598E+00    0.389E+00
DAV:   3    -0.101581450756E+03    0.22192E-01   -0.64524E-02  2544   0.280E+00    0.288E+00
DAV:   4    -0.101572526712E+03    0.89240E-02   -0.17953E-02  2280   0.127E+00    0.205E+00
DAV:   5    -0.101568444810E+03    0.40819E-02   -0.35141E-03  1608   0.438E-01    0.146E+00
DAV:   6    -0.101566171198E+03    0.22736E-02   -0.13462E-03  1260   0.220E-01    0.108E+00
DAV:   7    -0.101564897563E+03    0.12736E-02   -0.84324E-04  1128   0.204E-01    0.761E-01
DAV:   8    -0.101564200348E+03    0.69722E-03   -0.55437E-04  1092   0.202E-01    0.552E-01
DAV:   9    -0.101563831440E+03    0.36891E-03   -0.48234E-04  1080   0.154E-01    0.404E-01
DAV:  10    -0.101563634373E+03    0.19707E-03   -0.37932E-04  1080   0.174E-01    0.292E-01
DAV:  11    -0.101563535365E+03    0.99008E-04   -0.30087E-04  1080   0.123E-01    0.209E-01
DAV:  12    -0.101563486713E+03    0.48652E-04   -0.22993E-04  1080   0.130E-01    0.147E-01
DAV:  13    -0.101563463737E+03    0.22976E-04   -0.16152E-04  1080   0.998E-02    0.103E-01
DAV:  14    -0.101563454146E+03    0.95910E-05   -0.11929E-04  1044   0.879E-02
   1 F= -.10156345E+03 E0= -.10156345E+03  d E =-.214048E-17
```

```
* Integrated atomic properties
# Integrable properties 1 to 4
# Id   cp   ncp   Name  Z   mult     Volume            Pop             Lap          electrons
  1    1    1      Na   11  --   6.29655302E+01  1.00367268E+01  3.88943800E-01  6.16337348E+00
  2    2    2      Na   11  --   6.52035877E+01  1.00218082E+01  2.35483965E-01  6.14703561E+00
  3    3    3      Na   11  --   6.41344948E+01  1.01870978E+01  6.18471869E-01  6.15394566E+00
  4    4    4      Na   11  --   6.66964082E+01  1.00463920E+01 -2.97642656E-01  6.14768583E+00
  5    5    5      Na   11  --   6.41625642E+01  1.01339297E+01  5.13344537E-01  6.15382288E+00
  6    6    6      Na   11  --   6.29501969E+01  1.01742964E+01  6.56576666E-01  6.16090008E+00
  7    7    7      Zn   30  --   1.00162433E+02  2.79321922E+01  5.25369916E-02  1.12525295E+01
  8    8    8      Zn   30  --   1.11001864E+02  2.84889960E+01  3.01193658E-01  1.14341825E+01
  9    9    9      Zn   30  --   1.03627859E+02  2.81790059E+01 -2.17732918E-01  1.13878687E+01
  10   10   10     Zn   30  --   1.00119739E+02  2.80742851E+01 -3.73023634E-02  1.12272320E+01
  11   11   11     Zn   30  --   1.03444957E+02  2.80765194E+01  2.50227278E-01  1.13883646E+01
  12   12   12     Zn   30  --   1.00121603E+02  2.88970038E+01  1.03749214E-02  1.12271010E+01
  13   13   13     Zn   30  --   1.03153355E+02  2.89439572E+01 -9.94160733E-01  1.13869576E+01
  14   14   14     Zn   30  --   1.00128267E+02  3.02066227E+01 -9.55475548E-01  1.12259283E+01
  15   15   15     Zn   30  --   1.00547138E+02  3.23200644E+01 -9.52857129E-01  1.12274324E+01
  16   16   16     Zn   30  --   1.03723625E+02  3.15414716E+01 -3.90148384E+00  1.13900568E+01
  17   17   17     Zn   30  --   1.00594449E+02  2.86454319E+01  3.62257784E-01  1.12287670E+01
  18   18   18     Zn   30  --   1.03920913E+02  2.90478979E+01 -1.41797629E+00  1.13911008E+01
  19   19   19     As   33  --   2.03728165E+02  3.28429496E+01 -3.96670369E-01  1.60822841E+01
  20   20   20     As   33  --   2.06930129E+02  3.26392955E+01 -2.22501939E-01  1.61243231E+01
  21   21   21     As   33  --   2.07097751E+02  3.30434914E+01  1.39803864E-01  1.61228775E+01
  22   22   22     As   33  --   2.09219861E+02  3.32902396E+01  1.03042477E+00  1.61260682E+01
  23   23   23     As   33  --   2.09043227E+02  3.35117804E+01  4.44717186E+00  1.61145797E+01
  24   24   24     As   33  --   2.06905101E+02  3.33115542E+01  1.04680069E+00  1.61117414E+01
  25   25   25     Se   34  --   2.49032452E+02  3.78085919E+01  1.05887971E-02  7.07244899E+00
  26   26   26     Se   34  --   2.34065023E+02  4.54083033E+01  1.37025486E-01  7.10759656E+00
  27   27   27     Se   34  --   2.32149050E+02  3.68516666E+01 -4.98824757E-01  7.10633412E+00
  28   28   28     Se   34  --   2.37685678E+02  3.41456149E+01  1.79115691E-01  7.10865495E+00
  29   29   29     Se   34  --   2.34480939E+02  3.37017386E+01 -3.73382588E-02  7.11510744E+00
  30   30   30     Se   34  --   2.32665095E+02  3.95795486E+01 -4.50375834E-01  7.11370157E+00
------------------------------------------------------------------------------------------------
  Sum                            4.27966145E+03  8.37088474E+02 -1.66522351E-12  3.12000002E+02
```

The error bar is the root of the sum of the squares of the two changes in each element's mean. It covers the settings and the choice between these two functionals, and not the choice of how to divide space.

| Element | First run (e) | Lighter settings (e) | HSE06 (e) | ± |
| --- | --- | --- | --- | --- |
| Na | +0.848 | +0.852 | +0.846 | 0.008 |
| Zn | +0.622 | +0.666 | +0.686 | 0.049 |
| As | -1.028 | -1.092 | -1.114 | 0.067 |
| Se | -1.063 | -1.093 | -1.104 | 0.032 |

Hirshfeld's rule divides space otherwise. It shares the density at each point among the atoms in proportion to their free, neutral densities, and usually gives smaller charges. Here it was applied to the smooth valence density of the first run.

```
* Integrated atomic properties
# Integrable properties 1 to 4
# Id   cp   ncp   Name  Z   mult     Volume            Pop             Lap          electrons
  1    1    1      Na   11  --   1.20089722E+02  1.07928124E+01  9.57052782E-01  6.87740864E+00
  2    2    2      Na   11  --   1.35916792E+02  1.08355903E+01  1.13556402E+00  6.84578385E+00
  3    3    3      Na   11  --   1.28231148E+02  1.08364607E+01  1.04287499E+00  6.86012412E+00
  4    4    4      Na   11  --   1.43246130E+02  1.09820221E+01  1.12368578E+00  6.83957270E+00
  5    5    5      Na   11  --   1.28291988E+02  1.08504842E+01  1.04752267E+00  6.85959218E+00
  6    6    6      Na   11  --   1.20572650E+02  1.07872725E+01  9.59312706E-01  6.87543050E+00
  7    7    7      Zn   30  --   1.30271537E+02  3.15089175E+01 -2.22109490E-02  1.17916229E+01
  8    8    8      Zn   30  --   1.29033116E+02  2.86908942E+01 -5.05746949E-01  1.18517123E+01
  9    9    9      Zn   30  --   1.23959947E+02  2.92378294E+01 -4.23687887E-01  1.18569352E+01
  10   10   10     Zn   30  --   1.28544333E+02  2.92213931E+01 -4.10310425E-02  1.17713271E+01
  11   11   11     Zn   30  --   1.23802687E+02  2.91186173E+01 -4.23068265E-01  1.18573348E+01
  12   12   12     Zn   30  --   1.28389627E+02  2.99658882E+01 -5.11034052E-02  1.17703750E+01
  13   13   13     Zn   30  --   1.23979585E+02  2.87289051E+01 -4.00642426E-01  1.18592967E+01
  14   14   14     Zn   30  --   1.28591656E+02  2.99015614E+01 -4.17626793E-02  1.17705361E+01
  15   15   15     Zn   30  --   1.29028447E+02  2.90552265E+01 -3.83105697E-02  1.17711808E+01
  16   16   16     Zn   30  --   1.24581623E+02  2.89351205E+01 -4.20649789E-01  1.18587497E+01
  17   17   17     Zn   30  --   1.28883501E+02  3.06680652E+01 -4.61507613E-02  1.17706359E+01
  18   18   18     Zn   30  --   1.24305499E+02  3.31593069E+01 -4.69335973E-01  1.18568113E+01
  19   19   19     As   33  --   1.56027890E+02  3.21721474E+01  1.65891115E-01  1.52201813E+01
  20   20   20     As   33  --   1.56730333E+02  3.19979155E+01  1.14245206E-01  1.52348786E+01
  21   21   21     As   33  --   1.56832162E+02  3.19775748E+01  1.16642474E-01  1.52346233E+01
  22   22   22     As   33  --   1.58163098E+02  3.33007509E+01  1.03777985E-01  1.52406053E+01
  23   23   23     As   33  --   1.58279914E+02  3.20313298E+01  1.27159739E-01  1.52363229E+01
  24   24   24     As   33  --   1.56952502E+02  3.27426911E+01  1.51935243E-01  1.52305287E+01
  25   25   25     Se   34  --   1.81700534E+02  3.32173286E+01 -6.67202148E-01  6.28395186E+00
  26   26   26     Se   34  --   1.71352948E+02  3.29551256E+01 -6.91010737E-01  6.27573002E+00
  27   27   27     Se   34  --   1.69988482E+02  3.28910697E+01 -6.96984270E-01  6.26954085E+00
  28   28   28     Se   34  --   1.72338456E+02  3.39684458E+01 -7.00685930E-01  6.27323685E+00
  29   29   29     Se   34  --   1.71461378E+02  3.30171268E+01 -6.96815231E-01  6.28131237E+00
  30   30   30     Se   34  --   1.70113767E+02  3.43904210E+01 -7.09265691E-01  6.27465798E+00
------------------------------------------------------------------------------------------------
  Sum                            4.27966145E+03  8.17938294E+02 -2.31857311E-10  3.12000000E+02
```

critic2 took 29.0 s, reading the grids included, with 16 threads (AMD EPYC).

| Element | Valence | Mean N | Hirshfeld charge (e) | Bader charge (e) |
| --- | --- | --- | --- | --- |
| Na | 7 | 6.860 | +0.140 | +0.848 |
| Zn | 12 | 11.816 | +0.184 | +0.622 |
| As | 15 | 15.233 | -0.233 | -1.028 |
| Se | 6 | 6.276 | -0.276 | -1.063 |

The nominal charges are oxidation states that were assumed with the composition, and not calculated, so they need not be this structure's. Against them the mean Bader charges are Na +0.85 for +1 (85%), Zn +0.62 for +2 (31%), As -1.03 for -3 (34%) and Se -1.06 for -2 (53%).

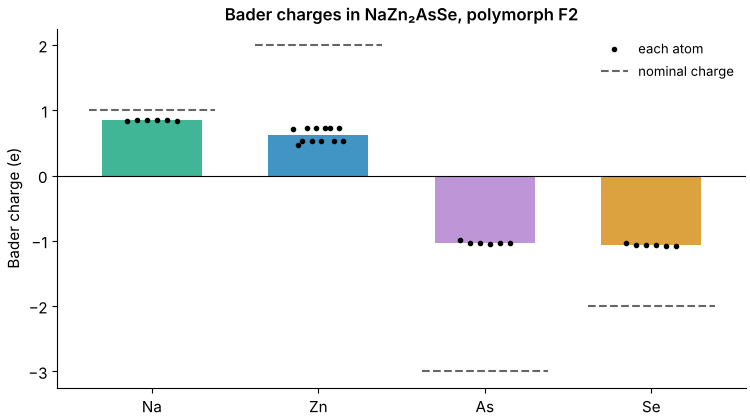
Ordering F2-37 (Cm). The Bader charge of each atom (dots) and each element's mean (bars), with the assumed nominal charges (dashed).

Neighbours are pairs with no third atom in the sphere that they span, and within 1.2 times either atom's nearest distance, with each distance scaled by the two covalent radii. A contact with under a fifth of the density of the densest one between the same elements is left out, as is one whose line dips twice. Along each pair's straight line the density of all electrons was interpolated, and its least value found. That lies close to the bond critical point of an unbent bond. It is low where closed shells touch, and higher where electrons are shared. Its place divides the distance into two radii.

| Pair | Distance (Å) | In the cell | Least density (e/Å³) | First radius (Å) | Second radius (Å) |
| --- | --- | --- | --- | --- | --- |
| Zn2–As1 | 2.368 | 2 | 0.494 | 1.09 | 1.28 |
| Zn2–As1 | 2.369 | 1 | 0.494 | 1.09 | 1.28 |
| Zn10–As5 | 2.391 | 3 | 0.473 | 1.10 | 1.29 |
| Zn12–As6 | 2.391 | 3 | 0.473 | 1.10 | 1.29 |
| Zn3–As2 | 2.396 | 3 | 0.469 | 1.10 | 1.29 |
| Zn5–As3 | 2.396 | 3 | 0.469 | 1.10 | 1.29 |
| Zn7–As4 | 2.396 | 3 | 0.469 | 1.10 | 1.29 |
| Zn9–As5 | 2.456 | 1 | 0.418 | 1.13 | 1.33 |
| Zn11–As6 | 2.456 | 1 | 0.417 | 1.13 | 1.33 |
| Zn8–As4 | 2.458 | 1 | 0.415 | 1.13 | 1.33 |
| Zn6–As3 | 2.459 | 1 | 0.415 | 1.13 | 1.33 |
| Zn4–As2 | 2.460 | 1 | 0.414 | 1.13 | 1.33 |
| Zn1–As1 | 2.474 | 1 | 0.402 | 1.14 | 1.34 |
| Zn4–Se2 | 2.556 | 1 | 0.348 | 1.12 | 1.43 |
| Zn6–Se3 | 2.556 | 2 | 0.348 | 1.12 | 1.43 |
| Zn4–Se2 | 2.557 | 2 | 0.348 | 1.13 | 1.43 |
| Zn6–Se3 | 2.557 | 1 | 0.348 | 1.13 | 1.43 |
| Zn8–Se4 | 2.557 | 3 | 0.348 | 1.13 | 1.43 |
| Zn1–Se1 | 2.559 | 2 | 0.353 | 1.13 | 1.43 |
| Zn11–Se6 | 2.559 | 3 | 0.346 | 1.13 | 1.43 |
| Zn9–Se5 | 2.560 | 3 | 0.346 | 1.13 | 1.43 |
| Zn1–Se1 | 2.561 | 1 | 0.352 | 1.13 | 1.43 |
| Zn7–Se4 | 3.042 | 1 | 0.138 | 1.34 | 1.70 |
| Zn3–Se2 | 3.044 | 1 | 0.137 | 1.34 | 1.70 |
| Zn5–Se3 | 3.045 | 1 | 0.137 | 1.34 | 1.71 |
| Na5–Se6 | 3.002 | 2 | 0.071 | 1.17 | 1.83 |
| Na2–Se5 | 3.003 | 2 | 0.071 | 1.17 | 1.83 |
| Na2–Se5 | 3.004 | 1 | 0.071 | 1.17 | 1.83 |
| Na5–Se6 | 3.007 | 1 | 0.070 | 1.17 | 1.83 |
| Na4–Se4 | 3.014 | 2 | 0.069 | 1.18 | 1.84 |
| Na3–Se3 | 3.017 | 2 | 0.069 | 1.18 | 1.84 |
| Na2–Se2 | 3.018 | 1 | 0.069 | 1.18 | 1.84 |
| Na4–Se4 | 3.018 | 1 | 0.068 | 1.18 | 1.84 |
| Na3–Se3 | 3.022 | 1 | 0.068 | 1.18 | 1.84 |
| Na2–Se2 | 3.025 | 2 | 0.068 | 1.18 | 1.85 |
| Na4–Se1 | 3.094 | 1 | 0.065 | 1.21 | 1.89 |
| Na4–Se1 | 3.110 | 2 | 0.063 | 1.21 | 1.90 |
| Na6–As3 | 3.043 | 2 | 0.070 | 1.19 | 1.86 |
| Na1–As2 | 3.045 | 1 | 0.070 | 1.19 | 1.86 |
| Na3–As4 | 3.047 | 2 | 0.070 | 1.19 | 1.86 |
| Na1–As2 | 3.049 | 2 | 0.069 | 1.19 | 1.86 |
| Na3–As4 | 3.050 | 1 | 0.069 | 1.19 | 1.86 |
| Na6–As3 | 3.053 | 1 | 0.069 | 1.19 | 1.86 |
| Na6–As6 | 3.064 | 1 | 0.067 | 1.19 | 1.87 |
| Na5–As5 | 3.066 | 1 | 0.067 | 1.20 | 1.87 |
| Na6–As6 | 3.066 | 2 | 0.067 | 1.20 | 1.87 |
| Na5–As5 | 3.071 | 2 | 0.067 | 1.20 | 1.87 |
| Na1–As1 | 3.107 | 1 | 0.066 | 1.21 | 1.90 |
| Na1–As1 | 3.110 | 2 | 0.065 | 1.21 | 1.90 |
| Na4–Zn1 | 2.993 | 1 | 0.055 | 1.26 | 1.74 |
| Na1–Zn2 | 3.198 | 2 | 0.049 | 1.28 | 1.92 |
| Na1–Zn2 | 3.200 | 1 | 0.049 | 1.28 | 1.92 |
| Na6–Zn5 | 3.296 | 1 | 0.046 | 1.29 | 2.01 |
| Na6–Zn12 | 3.301 | 2 | 0.045 | 1.29 | 2.01 |
| Na6–Zn12 | 3.303 | 1 | 0.045 | 1.29 | 2.01 |
| Na1–Zn3 | 3.305 | 2 | 0.046 | 1.29 | 2.02 |
| Na3–Zn7 | 3.305 | 1 | 0.046 | 1.29 | 2.02 |
| Na5–Zn10 | 3.305 | 2 | 0.045 | 1.29 | 2.02 |
| Na6–Zn5 | 3.306 | 2 | 0.046 | 1.29 | 2.02 |
| Na3–Zn7 | 3.308 | 2 | 0.046 | 1.29 | 2.02 |
| Na1–Zn3 | 3.309 | 1 | 0.046 | 1.29 | 2.02 |
| Na5–Zn10 | 3.309 | 1 | 0.045 | 1.29 | 2.02 |

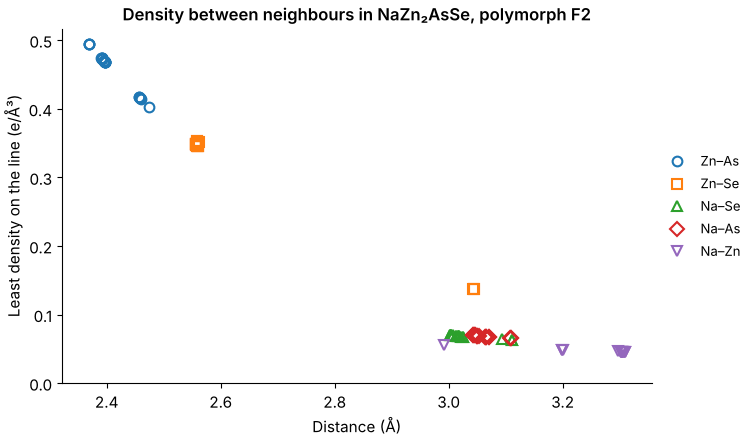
Ordering F2-37 (Cm). The least electron density on the straight line between each pair of neighbours, against their distance.

This is the density in e/Å³ along the densest contact of each pair of elements, against the share of the way from the first atom to the second.

| Share | Zn–As, 2.37 Å | Zn–Se, 2.56 Å | Na–Se, 3.00 Å | Na–As, 3.04 Å | Na–Zn, 2.99 Å |
| --- | --- | --- | --- | --- | --- |
| 0.15 | 27.6 | 21.8 | 5.19 | 4.95 | 5.25 |
| 0.20 | 9.84 | 7.03 | 1.59 | 1.49 | 1.61 |
| 0.25 | 3.5 | 2.38 | 0.504 | 0.467 | 0.511 |
| 0.30 | 1.45 | 0.971 | 0.179 | 0.166 | 0.179 |
| 0.35 | 0.774 | 0.522 | 0.086 | 0.0826 | 0.0799 |
| 0.40 | 0.554 | 0.38 | 0.0713 | 0.0706 | 0.0559 |
| 0.45 | 0.496 | 0.354 | 0.0889 | 0.0872 | 0.0582 |
| 0.50 | 0.512 | 0.392 | 0.129 | 0.123 | 0.0732 |
| 0.55 | 0.582 | 0.476 | 0.197 | 0.179 | 0.1 |
| 0.60 | 0.688 | 0.614 | 0.305 | 0.266 | 0.148 |
| 0.65 | 0.874 | 0.817 | 0.473 | 0.4 | 0.244 |
| 0.70 | 1.29 | 1.13 | 0.728 | 0.598 | 0.463 |
| 0.75 | 2.67 | 1.88 | 1.15 | 0.984 | 1.09 |
| 0.80 | 8.04 | 4.96 | 2.39 | 2.33 | 3.34 |
| 0.85 | 28.4 | 20 | 9.44 | 9.64 | 12.3 |

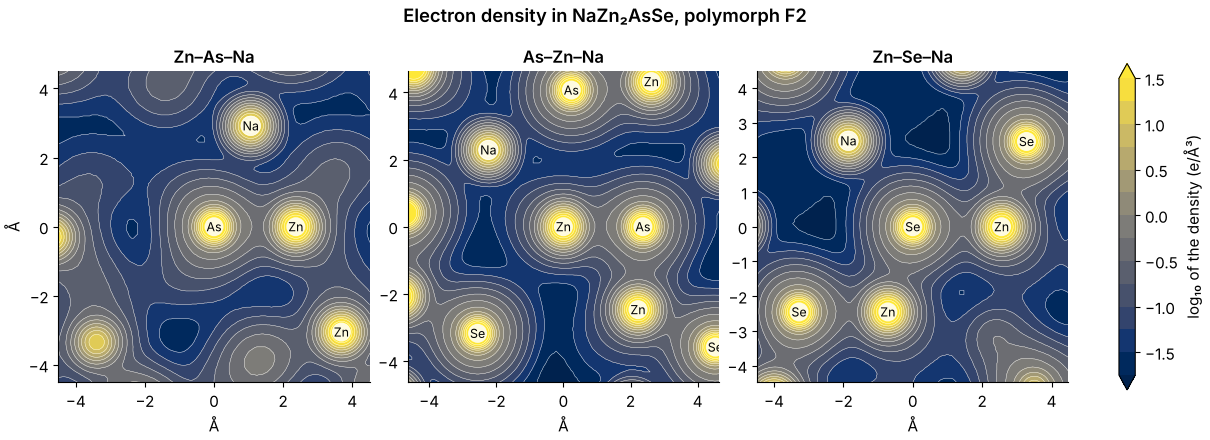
Ordering F2-37 (Cm). The density of all electrons in planes through Zn–As–Na, As–Zn–Na and Zn–Se–Na, with contours a quarter of a decade apart. Atoms within 0.35 Å of a plane are labelled.

The electron localisation function, ELF, is near 1 where electrons pair, 0.5 in a uniform gas, and near 0 between closed shells. It was found from the smooth valence orbitals on a grid of 28×28×270 points, so it is only qualitative near a nucleus, and means nothing inside the cores. These are its values along the same lines.

| Share | Zn–As | Zn–Se | Na–Se | Na–As | Na–Zn |
| --- | --- | --- | --- | --- | --- |
| 0.25 | 0.11 | 0.12 | 0.30 | 0.28 | 0.30 |
| 0.30 | 0.19 | 0.17 | 0.08 | 0.07 | 0.10 |
| 0.35 | 0.24 | 0.17 | 0.02 | 0.02 | 0.01 |
| 0.40 | 0.28 | 0.19 | 0.03 | 0.04 | 0.02 |
| 0.45 | 0.42 | 0.36 | 0.20 | 0.21 | 0.05 |
| 0.50 | 0.61 | 0.62 | 0.55 | 0.52 | 0.11 |
| 0.55 | 0.73 | 0.79 | 0.74 | 0.69 | 0.17 |
| 0.60 | 0.77 | 0.85 | 0.82 | 0.73 | 0.18 |
| 0.65 | 0.77 | 0.88 | 0.85 | 0.72 | 0.17 |
| 0.70 | 0.72 | 0.87 | 0.87 | 0.73 | 0.20 |
| 0.75 | 0.62 | 0.83 | 0.86 | 0.71 | 0.19 |

| Pair | Mean ELF where the density is least |
| --- | --- |
| Zn–As | 0.44 |
| Zn–Se | 0.27 |
| Na–Se | 0.02 |
| Na–As | 0.03 |
| Na–Zn | 0.02 |

Its maxima above 0.6 that lie over 0.45 Å from every nucleus mark bonding pairs, lone pairs, or the closed outer shell of an anion or a cation. One this close to a heavy atom can lie inside its core. In a void with almost no density the function is unreliable. Those over 0.5 Å beyond the nearest atom's covalent radius aren't listed. This is the highest beside each site.

| Nearest site | ELF | Fractional position | Distance (Å) | Next nearest | Its distance (Å) |
| --- | --- | --- | --- | --- | --- |
| Se1 | 0.91 | 0.964 0.071 0.919 | 0.89 | Na4 | 2.57 |
| Se4 | 0.90 | 0.321 0.357 0.967 | 0.89 | Na4 | 2.55 |
| Se2 | 0.90 | 0.536 0.929 0.630 | 0.90 | Na2 | 2.52 |
| Se5 | 0.90 | 0.179 0.607 0.585 | 0.90 | Na2 | 2.50 |
| Se6 | 0.90 | 0.143 0.714 0.419 | 0.87 | Na5 | 2.54 |
| Se3 | 0.90 | 0.393 0.250 0.133 | 0.85 | Na3 | 2.52 |
| As1 | 0.77 | 0.857 0.679 0.815 | 0.91 | Zn2 | 1.51 |
| As4 | 0.77 | 0.000 0.036 0.093 | 1.22 | Na3 | 2.16 |
| As6 | 0.77 | 0.679 0.000 0.315 | 0.89 | Zn12 | 1.61 |
| As5 | 0.77 | 0.357 0.893 0.481 | 0.91 | Zn10 | 1.57 |
| As3 | 0.77 | 0.821 0.964 0.233 | 0.91 | Zn5 | 1.53 |
| As2 | 0.77 | 0.357 0.643 0.733 | 0.89 | Zn3 | 1.61 |

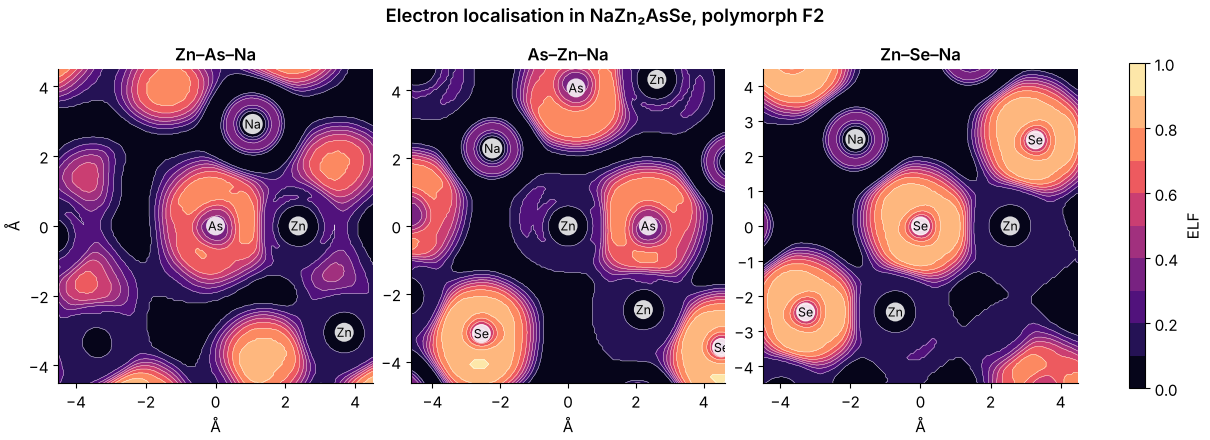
Ordering F2-37 (Cm). The electron localisation function of the valence electrons in planes through Zn–As–Na, As–Zn–Na and Zn–Se–Na. Atoms within 0.35 Å of a plane are labelled, and values inside their cores mean nothing. Any specks or ragged edges where the density is low are numerical noise.

VASP averages an electron's electrostatic energy in the smooth density over a small sphere round each nucleus. Between atoms of one element, a lower energy tends to bind the core electrons more tightly. It isn't a core level, which also feels exchange and correlation, and the true shape of the atom's own shells inside its sphere. So calculated core levels can split by more or less. These are VASP's values in eV, with the atoms in order of atomic number.

```
 average (electrostatic) potential at core
       1 -51.5589       2 -51.7359       3 -51.4756       4 -51.4282       5 -51.6014
       6 -51.4533       7 -70.9493       8 -71.1674       9 -71.2262      10 -71.4600
      11 -71.0908      12 -71.3230      13 -70.9886      14 -71.2242      15 -71.3909
      16 -71.1625      17 -71.3683      18 -71.1390      19 -37.8769      20 -37.9428
      21 -37.8074      22 -37.7038      23 -37.8821      24 -37.8595      25 -59.0808
      26 -59.7178      27 -59.5806      28 -59.4761      29 -59.6459      30 -59.6291
```

| Site | Energy at the core (eV) | Below the element's mean (eV) | Madelung potential of the Bader charges (V) | Of the nominal charges (V) |
| --- | --- | --- | --- | --- |
| Na1 | -51.559 | +0.02 | -6.15 | -9.93 |
| Na2 | -51.736 | +0.19 | -9.02 | -4.67 |
| Na3 | -51.476 | -0.07 | -5.94 | -12.83 |
| Na4 | -51.428 | -0.11 | -8.86 | -7.66 |
| Na5 | -51.601 | +0.06 | -6.00 | -11.23 |
| Na6 | -51.453 | -0.09 | -2.99 | -17.85 |
| Zn1 | -70.949 | -0.26 | -9.59 | -16.73 |
| Zn2 | -71.167 | -0.04 | -6.21 | -20.33 |
| Zn3 | -71.226 | +0.02 | -6.08 | -16.92 |
| Zn4 | -71.460 | +0.25 | -8.87 | -12.08 |
| Zn5 | -71.091 | -0.12 | -2.94 | -25.07 |
| Zn6 | -71.323 | +0.12 | -5.74 | -20.27 |
| Zn7 | -70.989 | -0.22 | -5.96 | -19.99 |
| Zn8 | -71.224 | +0.02 | -8.74 | -15.18 |
| Zn9 | -71.391 | +0.18 | -8.91 | -12.87 |
| Zn10 | -71.162 | -0.05 | -6.04 | -18.20 |
| Zn11 | -71.368 | +0.16 | -5.84 | -19.50 |
| Zn12 | -71.139 | -0.07 | -2.96 | -24.85 |
| As1 | -37.877 | +0.03 | +8.02 | +27.28 |
| As2 | -37.943 | +0.10 | +9.27 | +29.56 |
| As3 | -37.807 | -0.04 | +12.41 | +21.43 |
| As4 | -37.704 | -0.14 | +9.44 | +26.45 |
| As5 | -37.882 | +0.04 | +9.23 | +28.37 |
| As6 | -37.859 | +0.01 | +12.25 | +21.76 |
| Se1 | -59.081 | -0.44 | +6.30 | +19.35 |
| Se2 | -59.718 | +0.20 | +7.60 | +24.28 |
| Se3 | -59.581 | +0.06 | +10.72 | +16.12 |
| Se4 | -59.476 | -0.05 | +7.77 | +21.15 |
| Se5 | -59.646 | +0.12 | +7.64 | +23.73 |
| Se6 | -59.629 | +0.11 | +10.67 | +17.16 |

The Madelung potentials are Ewald sums over point charges at the other nuclei. A higher one binds electrons more tightly, but it leaves out the atom's own charge and the shapes of its neighbours, so it need not follow small shifts. Their energy, E = ½ Σ qV, is -3.33 eV per atom with the Bader charges and -20.27 with the nominal ones.

### Ordering F2-32 (R3m)

The cell has 30 atoms, and these vectors in Å, which fix the axes x, y and z and all fractional coordinates: a₁ = (-2.0483, 3.5478, 0.0000); a₂ = (2.0483, 3.5478, 0.0000); a₃ = (-2.0483, -1.1826, -43.7037). The density is that of r²SCAN+rVV10 in VASP at 600 eV, on a 7×7×1 mesh of k-points, and is tabulated on a grid of 108×108×1152 points.

```
       N       E                     dE             d eps       ncg     rms          rms(c)
DAV:   1    -0.313044900435E+03   -0.31304E+03   -0.87987E+00  8520   0.242E+01    0.321E+00
DAV:   2    -0.312761896835E+03    0.28300E+00   -0.20144E+00  7952   0.234E+01    0.119E+00
DAV:   3    -0.312750106845E+03    0.11790E-01   -0.32709E-01  8656   0.909E+00    0.499E-01
DAV:   4    -0.312749001715E+03    0.11051E-02   -0.80153E-02  8864   0.444E+00    0.203E-01
DAV:   5    -0.312749570001E+03   -0.56829E-03   -0.15286E-02  9168   0.147E+00    0.120E-01
DAV:   6    -0.312749059793E+03    0.51021E-03   -0.28117E-03  8288   0.633E-01    0.597E-02
DAV:   7    -0.312748571042E+03    0.48875E-03   -0.68590E-04  8664   0.364E-01    0.235E-02
DAV:   8    -0.312748412882E+03    0.15816E-03   -0.15877E-04  7464   0.213E-01    0.123E-02
DAV:   9    -0.312748357778E+03    0.55104E-04   -0.48833E-05  5936   0.982E-02    0.464E-03
DAV:  10    -0.312748339906E+03    0.17872E-04   -0.80373E-06  3912   0.479E-02    0.197E-03
DAV:  11    -0.312748334502E+03    0.54043E-05   -0.38633E-06  3696   0.263E-02
   1 F= -.31274833E+03 E0= -.31274833E+03  d E =-.141355E-22
```

This is critic2's table, with the atoms in order of atomic number. Volumes are in bohr³, each of 0.14818 Å³. The last column has the valence electrons in each basin, and the columns cp, ncp and mult, which label the sites, aren't used. Nor are Pop and Lap, the sums of the whole density and its Laplacian, which the cusps spoil.

```
* Integrated atomic properties
# Integrable properties 1 to 4
# Id   cp   ncp   Name  Z   mult     Volume            Pop             Lap          electrons
  1    1    1      Na   11  --   6.38068842E+01  1.01559165E+01  5.29221544E-02  6.15255434E+00
  2    2    2      Na   11  --   6.26959433E+01  1.01768794E+01  6.63254300E-02  6.15690187E+00
  3    3    3      Na   11  --   6.38322336E+01  1.02136402E+01  4.33018606E-02  6.15103291E+00
  4    4    4      Na   11  --   6.53169630E+01  1.02053458E+01 -5.97879758E-02  6.15085113E+00
  5    5    5      Na   11  --   6.48151618E+01  1.02227606E+01  1.15975645E-01  6.14536878E+00
  6    6    6      Na   11  --   6.38088449E+01  1.02356285E+01  7.05642221E-02  6.15106738E+00
  7    7    7      Zn   30  --   1.01621706E+02  2.90974906E+01  4.14078476E-02  1.12930925E+01
  8    8    8      Zn   30  --   1.14819975E+02  2.91729857E+01  4.38272631E-01  1.15161401E+01
  9    9    9      Zn   30  --   1.02551420E+02  2.91452473E+01  1.41512850E-01  1.12659844E+01
  10   10   10     Zn   30  --   1.08088388E+02  2.91060889E+01  1.37465725E-01  1.14730001E+01
  11   11   11     Zn   30  --   1.02458201E+02  2.87638701E+01  1.45099923E-01  1.12651607E+01
  12   12   12     Zn   30  --   1.07707694E+02  3.18159277E+01  1.98547716E+00  1.14709739E+01
  13   13   13     Zn   30  --   1.02474389E+02  2.88205062E+01  1.31003813E-01  1.12652731E+01
  14   14   14     Zn   30  --   1.08483682E+02  3.18037077E+01  2.12129273E+00  1.14721768E+01
  15   15   15     Zn   30  --   1.07425986E+02  3.21338833E+01  1.46488600E+00  1.14685982E+01
  16   16   16     Zn   30  --   1.01883709E+02  2.87943851E+01 -1.18085210E-02  1.12633888E+01
  17   17   17     Zn   30  --   1.02444952E+02  2.87465220E+01  1.85114149E-01  1.12644709E+01
  18   18   18     Zn   30  --   1.07776424E+02  3.05508541E+01  1.12128154E+00  1.14712966E+01
  19   19   19     As   33  --   2.02134710E+02  3.38130692E+01 -7.15657839E-01  1.60054304E+01
  20   20   20     As   33  --   2.03362104E+02  3.34868917E+01  9.20583635E-02  1.60317927E+01
  21   21   21     As   33  --   2.05310173E+02  3.33963439E+01 -1.96435231E+00  1.60354373E+01
  22   22   22     As   33  --   2.08772494E+02  3.33543966E+01 -2.11870265E+00  1.60365836E+01
  23   23   23     As   33  --   2.03717097E+02  3.36231520E+01 -1.31414175E+00  1.60462384E+01
  24   24   24     As   33  --   2.05300853E+02  3.34603414E+01 -1.16315971E+00  1.60356349E+01
  25   25   25     Se   34  --   2.46038815E+02  3.48126884E+01  1.20075250E-01  7.02971402E+00
  26   26   26     Se   34  --   2.31128751E+02  3.47858293E+01  1.75991659E-01  7.07754075E+00
  27   27   27     Se   34  --   2.31399843E+02  3.47051849E+01 -2.14107507E-01  7.07736214E+00
  28   28   28     Se   34  --   2.31563419E+02  3.47983128E+01 -2.52137627E-01  7.07743969E+00
  29   29   29     Se   34  --   2.32574626E+02  3.46510600E+01 -6.14335986E-01  7.06999285E+00
  30   30   30     Se   34  --   2.33120858E+02  3.45570038E+01 -2.21837062E-01  7.07950177E+00
------------------------------------------------------------------------------------------------
  Sum                            4.28643630E+03  8.28605914E+02 -1.01081615E-10  3.12000001E+02
```

The basins hold 312.000 of the cell's 312 valence electrons, and fill 635.18 of its 635.18 Å³. An atom's charge is the valence count that the calculation gives it, less the electrons N in its basin. Its radius is that of a sphere of the basin's volume.

| Site | Atoms | Fractional position | Valence | N | Charge (e) | Volume (Å³) | Radius (Å) |
| --- | --- | --- | --- | --- | --- | --- | --- |
| Na1 | 1 | 0.075 0.850 0.775 | 7 | 6.153 | +0.847 | 9.46 | 1.31 |
| Na2 | 1 | 0.130 0.739 0.609 | 7 | 6.157 | +0.843 | 9.29 | 1.30 |
| Na3 | 1 | 0.296 0.408 0.112 | 7 | 6.151 | +0.849 | 9.46 | 1.31 |
| Na4 | 1 | 0.351 0.297 0.946 | 7 | 6.151 | +0.849 | 9.68 | 1.32 |
| Na5 | 1 | 0.185 0.629 0.444 | 7 | 6.145 | +0.855 | 9.60 | 1.32 |
| Na6 | 1 | 0.241 0.519 0.278 | 7 | 6.151 | +0.849 | 9.46 | 1.31 |
| Zn1 | 1 | 0.374 0.252 0.878 | 12 | 11.293 | +0.707 | 15.06 | 1.53 |
| Zn2 | 1 | 0.725 0.550 0.825 | 12 | 11.516 | +0.484 | 17.01 | 1.60 |
| Zn3 | 1 | 0.430 0.140 0.710 | 12 | 11.266 | +0.734 | 15.20 | 1.54 |
| Zn4 | 1 | 0.779 0.441 0.662 | 12 | 11.473 | +0.527 | 16.02 | 1.56 |
| Zn5 | 1 | 0.596 0.809 0.213 | 12 | 11.265 | +0.735 | 15.18 | 1.54 |
| Zn6 | 1 | 0.945 0.110 0.165 | 12 | 11.471 | +0.529 | 15.96 | 1.56 |
| Zn7 | 1 | 0.651 0.698 0.047 | 12 | 11.265 | +0.735 | 15.19 | 1.54 |
| Zn8 | 1 | 0.000 0.999 0.999 | 12 | 11.472 | +0.528 | 16.08 | 1.57 |
| Zn9 | 1 | 0.481 0.038 0.556 | 12 | 11.469 | +0.531 | 15.92 | 1.56 |
| Zn10 | 1 | 0.830 0.339 0.509 | 12 | 11.263 | +0.737 | 15.10 | 1.53 |
| Zn11 | 1 | 0.540 0.919 0.379 | 12 | 11.264 | +0.736 | 15.18 | 1.54 |
| Zn12 | 1 | 0.890 0.220 0.331 | 12 | 11.471 | +0.529 | 15.97 | 1.56 |
| As1 | 1 | 0.393 0.214 0.821 | 15 | 16.005 | -1.005 | 29.95 | 1.93 |
| As2 | 1 | 0.449 0.103 0.654 | 15 | 16.032 | -1.032 | 30.14 | 1.93 |
| As3 | 1 | 0.614 0.771 0.157 | 15 | 16.035 | -1.035 | 30.42 | 1.94 |
| As4 | 1 | 0.670 0.661 0.991 | 15 | 16.037 | -1.037 | 30.94 | 1.95 |
| As5 | 1 | 0.812 0.377 0.565 | 15 | 16.046 | -1.046 | 30.19 | 1.93 |
| As6 | 1 | 0.559 0.882 0.323 | 15 | 16.036 | -1.036 | 30.42 | 1.94 |
| Se1 | 1 | 0.033 0.933 0.900 | 6 | 7.030 | -1.030 | 36.46 | 2.06 |
| Se2 | 1 | 0.756 0.488 0.733 | 6 | 7.077 | -1.077 | 34.25 | 2.01 |
| Se3 | 1 | 0.922 0.157 0.235 | 6 | 7.077 | -1.077 | 34.29 | 2.02 |
| Se4 | 1 | 0.977 0.046 0.070 | 6 | 7.077 | -1.077 | 34.31 | 2.02 |
| Se5 | 1 | 0.504 0.991 0.487 | 6 | 7.070 | -1.070 | 34.46 | 2.02 |
| Se6 | 1 | 0.866 0.268 0.401 | 6 | 7.080 | -1.080 | 34.54 | 2.02 |

For an error bar the charges were found again in r²SCAN with lighter settings: 500 eV, a 3×3×1 mesh, a grid of 60×60×640 points and no rVV10.

```
* Integrated atomic properties
# Integrable properties 1 to 4
# Id   cp   ncp   Name  Z   mult     Volume            Pop             Lap          electrons
  1    1    1      Na   11  --   6.40368388E+01  1.01429116E+01 -5.83212730E-03  6.14891560E+00
  2    2    2      Na   11  --   6.29040381E+01  1.02141994E+01  4.31948699E-01  6.15284936E+00
  3    3    3      Na   11  --   6.40411677E+01  1.00638990E+01  2.67250105E-01  6.14694639E+00
  4    4    4      Na   11  --   6.55908440E+01  1.01303988E+01  1.14060048E-02  6.14759942E+00
  5    5    5      Na   11  --   6.50191954E+01  1.03678331E+01  4.86844224E-01  6.14124611E+00
  6    6    6      Na   11  --   6.40169213E+01  1.00913970E+01  1.53074255E-01  6.14700357E+00
  7    7    7      Zn   30  --   1.00958995E+02  2.81223105E+01  3.61595928E-02  1.12712478E+01
  8    8    8      Zn   30  --   1.12279439E+02  2.87131396E+01  2.74122311E-01  1.14541582E+01
  9    9    9      Zn   30  --   1.02056800E+02  2.79580610E+01 -8.22599528E-02  1.12478221E+01
  10   10   10     Zn   30  --   1.05593606E+02  2.81256170E+01 -1.78652034E-01  1.14120139E+01
  11   11   11     Zn   30  --   1.01967831E+02  2.80415134E+01 -3.75311880E-01  1.12469672E+01
  12   12   12     Zn   30  --   1.05278033E+02  2.79507815E+01  3.76551578E-01  1.14105211E+01
  13   13   13     Zn   30  --   1.01963263E+02  3.41952532E+01 -1.40576015E+00  1.12463722E+01
  14   14   14     Zn   30  --   1.06013404E+02  2.93328179E+01 -1.39397036E+00  1.14116146E+01
  15   15   15     Zn   30  --   1.04977520E+02  3.34407519E+01 -2.83794875E+00  1.14081188E+01
  16   16   16     Zn   30  --   1.01370078E+02  2.87394909E+01 -2.27806107E-01  1.12443730E+01
  17   17   17     Zn   30  --   1.01954859E+02  2.78256767E+01  1.39555177E-01  1.12461411E+01
  18   18   18     Zn   30  --   1.05346436E+02  2.79795826E+01 -7.31192254E-01  1.14107375E+01
  19   19   19     As   33  --   2.04190534E+02  3.25346932E+01  8.91600468E-02  1.60626797E+01
  20   20   20     As   33  --   2.05368461E+02  3.30983511E+01 -1.72995577E-01  1.60884950E+01
  21   21   21     As   33  --   2.07317545E+02  3.35337409E+01 -5.59121960E-01  1.60911999E+01
  22   22   22     As   33  --   2.10846107E+02  3.38398621E+01  3.67393279E+00  1.60922378E+01
  23   23   23     As   33  --   2.05774810E+02  3.27845472E+01  4.09780760E+00  1.61039119E+01
  24   24   24     As   33  --   2.07327779E+02  3.25748813E+01 -5.14393382E-03  1.60917875E+01
  25   25   25     Se   34  --   2.46870632E+02  4.91266630E+01 -6.77174511E-01  7.05964512E+00
  26   26   26     Se   34  --   2.31851386E+02  3.37930809E+01 -1.45428144E-01  7.10472553E+00
  27   27   27     Se   34  --   2.32095642E+02  3.36454027E+01 -2.07623755E-01  7.10421784E+00
  28   28   28     Se   34  --   2.32267870E+02  3.35438117E+01 -2.25663325E-01  7.10451211E+00
  29   29   29     Se   34  --   2.33292439E+02  3.35582715E+01 -1.75425648E+00  7.09599166E+00
  30   30   30     Se   34  --   2.33863826E+02  4.32353251E+01  9.48328917E-01  7.10595055E+00
------------------------------------------------------------------------------------------------
  Sum                            4.28643630E+03  8.36704266E+02  1.32517330E-11  3.12000003E+02
```

critic2 took 5.5 s, reading the grids included, with 16 threads (Intel(R) Xeon(R) Processor).

Then they were found with those settings in the hybrid HSE06.

```
       N       E                     dE             d eps       ncg     rms          rms(c)
DAV:   1    -0.101478501789E+03   -0.10148E+03   -0.94620E+00  2175   0.323E+01    0.475E+00
DAV:   2    -0.101594272620E+03   -0.11577E+00   -0.13686E+00  2235   0.592E+00    0.389E+00
DAV:   3    -0.101571942641E+03    0.22330E-01   -0.64884E-02  1995   0.280E+00    0.288E+00
DAV:   4    -0.101562994015E+03    0.89486E-02   -0.17230E-02  1845   0.128E+00    0.211E+00
DAV:   5    -0.101558917060E+03    0.40770E-02   -0.45018E-03  1365   0.435E-01    0.146E+00
DAV:   6    -0.101556674072E+03    0.22430E-02   -0.13989E-03   990   0.228E-01    0.107E+00
DAV:   7    -0.101555417177E+03    0.12569E-02   -0.89670E-04   975   0.210E-01    0.750E-01
DAV:   8    -0.101554733028E+03    0.68415E-03   -0.59607E-04   915   0.193E-01    0.544E-01
DAV:   9    -0.101554367963E+03    0.36507E-03   -0.46243E-04   900   0.153E-01    0.399E-01
DAV:  10    -0.101554175063E+03    0.19290E-03   -0.37723E-04   900   0.164E-01    0.288E-01
DAV:  11    -0.101554077522E+03    0.97541E-04   -0.29425E-04   900   0.119E-01    0.207E-01
DAV:  12    -0.101554030108E+03    0.47414E-04   -0.22314E-04   900   0.122E-01    0.145E-01
DAV:  13    -0.101554008302E+03    0.21806E-04   -0.15636E-04   900   0.933E-02    0.101E-01
DAV:  14    -0.101553999069E+03    0.92333E-05   -0.11233E-04   810   0.848E-02
   1 F= -.10155400E+03 E0= -.10155400E+03  d E =-.128213E-20
```

```
* Integrated atomic properties
# Integrable properties 1 to 4
# Id   cp   ncp   Name  Z   mult     Volume            Pop             Lap          electrons
  1    1    1      Na   11  --   6.42261560E+01  1.01502322E+01  9.91807643E-02  6.15591159E+00
  2    2    2      Na   11  --   6.30336683E+01  1.02225893E+01  7.97955534E-01  6.16077463E+00
  3    3    3      Na   11  --   6.42130516E+01  1.00709663E+01  4.00431582E-01  6.15365465E+00
  4    4    4      Na   11  --   6.58031564E+01  1.01376652E+01  3.89324921E-02  6.15449392E+00
  5    5    5      Na   11  --   6.52398984E+01  1.03736408E+01  8.80466953E-01  6.14690924E+00
  6    6    6      Na   11  --   6.41933833E+01  1.00984482E+01  2.72803703E-01  6.15379664E+00
  7    7    7      Zn   30  --   9.99682670E+01  2.81044731E+01 -1.73448425E-02  1.12536025E+01
  8    8    8      Zn   30  --   1.10451061E+02  2.86864462E+01  2.63410261E-01  1.14279473E+01
  9    9    9      Zn   30  --   1.00772815E+02  2.79393550E+01 -8.25036845E-02  1.12293512E+01
  10   10   10     Zn   30  --   1.04080044E+02  2.81047767E+01 -1.21026058E-01  1.13915101E+01
  11   11   11     Zn   30  --   1.00683702E+02  2.80227236E+01 -3.42054368E-01  1.12284784E+01
  12   12   12     Zn   30  --   1.03798185E+02  2.79299357E+01  4.40768639E-01  1.13900831E+01
  13   13   13     Zn   30  --   1.00683589E+02  3.41766446E+01 -1.07945102E+00  1.12280840E+01
  14   14   14     Zn   30  --   1.04493237E+02  2.93119136E+01 -1.05148031E+00  1.13910674E+01
  15   15   15     Zn   30  --   1.03489702E+02  3.34199804E+01 -3.64805476E+00  1.13878113E+01
  16   16   16     Zn   30  --   1.00112932E+02  2.87211913E+01 -1.49453330E-01  1.12263881E+01
  17   17   17     Zn   30  --   1.00680218E+02  2.78069583E+01  1.28202711E-01  1.12277853E+01
  18   18   18     Zn   30  --   1.03871269E+02  2.79589627E+01 -5.87221780E-01  1.13905443E+01
  19   19   19     As   33  --   2.06016075E+02  3.25593623E+01  4.40477623E-02  1.60864493E+01
  20   20   20     As   33  --   2.07108627E+02  3.31210655E+01 -2.42958054E-01  1.61102808E+01
  21   21   21     As   33  --   2.09067269E+02  3.35561879E+01 -7.83348190E-01  1.61128222E+01
  22   22   22     As   33  --   2.12616490E+02  3.38620233E+01  3.45482543E+00  1.61134074E+01
  23   23   23     As   33  --   2.07477539E+02  3.28064050E+01  4.42289020E+00  1.61248669E+01
  24   24   24     As   33  --   2.09060794E+02  3.25967568E+01 -8.05565129E-02  1.61129647E+01
  25   25   25     Se   34  --   2.47620043E+02  4.91397652E+01 -8.75458566E-01  7.07249261E+00
  26   26   26     Se   34  --   2.32719789E+02  3.38041269E+01 -1.95581798E-01  7.11559755E+00
  27   27   27     Se   34  --   2.32946295E+02  3.36560444E+01 -3.06618796E-01  7.11499281E+00
  28   28   28     Se   34  --   2.33108048E+02  3.35546609E+01 -4.48874259E-01  7.11501111E+00
  29   29   29     Se   34  --   2.34180604E+02  3.35689251E+01 -1.84016753E+00  7.10673877E+00
  30   30   30     Se   34  --   2.34720395E+02  4.32454283E+01  6.08237831E-01  7.11618471E+00
------------------------------------------------------------------------------------------------
  Sum                            4.28643630E+03  8.36707655E+02 -1.48091539E-11  3.12000003E+02
```

The error bar is the root of the sum of the squares of the two changes in each element's mean. It covers the settings and the choice between these two functionals, and not the choice of how to divide space.

| Element | First run (e) | Lighter settings (e) | HSE06 (e) | ± |
| --- | --- | --- | --- | --- |
| Na | +0.849 | +0.853 | +0.846 | 0.008 |
| Zn | +0.626 | +0.666 | +0.686 | 0.045 |
| As | -1.032 | -1.088 | -1.110 | 0.061 |
| Se | -1.069 | -1.096 | -1.107 | 0.029 |

Hirshfeld's rule divides space otherwise. It shares the density at each point among the atoms in proportion to their free, neutral densities, and usually gives smaller charges. Here it was applied to the smooth valence density of the first run.

```
* Integrated atomic properties
# Integrable properties 1 to 4
# Id   cp   ncp   Name  Z   mult     Volume            Pop             Lap          electrons
  1    1    1      Na   11  --   1.27999926E+02  1.08686515E+01  1.05273136E+00  6.86134533E+00
  2    2    2      Na   11  --   1.20837287E+02  1.08822718E+01  9.60536988E-01  6.87520794E+00
  3    3    3      Na   11  --   1.28481376E+02  1.09254227E+01  1.05072903E+00  6.85956140E+00
  4    4    4      Na   11  --   1.35705264E+02  1.09094955E+01  1.03172357E+00  6.85301713E+00
  5    5    5      Na   11  --   1.36057646E+02  1.09421014E+01  1.13852843E+00  6.84575905E+00
  6    6    6      Na   11  --   1.28396268E+02  1.09474931E+01  1.04830232E+00  6.85961265E+00
  7    7    7      Zn   30  --   1.29870644E+02  2.95999698E+01 -5.85303515E-03  1.17916486E+01
  8    8    8      Zn   30  --   1.29261199E+02  2.94773871E+01 -4.93789660E-01  1.18528922E+01
  9    9    9      Zn   30  --   1.29085346E+02  2.96532131E+01 -4.40765205E-02  1.17705734E+01
  10   10   10     Zn   30  --   1.24480043E+02  2.94598374E+01 -4.33676225E-01  1.18567206E+01
  11   11   11     Zn   30  --   1.29026630E+02  2.92725845E+01 -3.78741050E-02  1.17704873E+01
  12   12   12     Zn   30  --   1.24655558E+02  3.21736749E+01 -4.59014122E-01  1.18585132E+01
  13   13   13     Zn   30  --   1.29059167E+02  2.93292492E+01 -3.78392668E-02  1.17706332E+01
  14   14   14     Zn   30  --   1.25187129E+02  3.21592050E+01 -4.62618456E-01  1.18574674E+01
  15   15   15     Zn   30  --   1.23878981E+02  3.24932559E+01 -4.59248389E-01  1.18572711E+01
  16   16   16     Zn   30  --   1.28590285E+02  2.93056365E+01 -3.48831814E-02  1.17709661E+01
  17   17   17     Zn   30  --   1.29188546E+02  2.92564798E+01 -3.57735751E-02  1.17710735E+01
  18   18   18     Zn   30  --   1.24721289E+02  3.09080837E+01 -4.44339684E-01  1.18583995E+01
  19   19   19     As   33  --   1.57307838E+02  3.30803679E+01  1.63286546E-01  1.52257062E+01
  20   20   20     As   33  --   1.57099095E+02  3.27314431E+01  1.23699998E-01  1.52301649E+01
  21   21   21     As   33  --   1.58344201E+02  3.26428147E+01  1.55583547E-01  1.52356416E+01
  22   22   22     As   33  --   1.59523913E+02  3.25968794E+01  1.50853354E-01  1.52328521E+01
  23   23   23     As   33  --   1.57017937E+02  3.28582765E+01  1.36927721E-01  1.52355077E+01
  24   24   24     As   33  --   1.58319873E+02  3.27068513E+01  1.44120094E-01  1.52358095E+01
  25   25   25     Se   34  --   1.80648538E+02  3.40412702E+01 -6.87876513E-01  6.27945618E+00
  26   26   26     Se   34  --   1.70084569E+02  3.39602608E+01 -7.08239083E-01  6.27514653E+00
  27   27   27     Se   34  --   1.70253116E+02  3.38801699E+01 -7.09183044E-01  6.27551372E+00
  28   28   28     Se   34  --   1.70339631E+02  3.39734074E+01 -7.09933817E-01  6.27563880E+00
  29   29   29     Se   34  --   1.71445160E+02  3.38334997E+01 -6.93697272E-01  6.27535691E+00
  30   30   30     Se   34  --   1.71569844E+02  3.37366600E+01 -6.99107011E-01  6.28205713E+00
------------------------------------------------------------------------------------------------
  Sum                            4.28643630E+03  8.28605914E+02 -4.88494256E-09  3.12000001E+02
```

| Element | Valence | Mean N | Hirshfeld charge (e) | Bader charge (e) |
| --- | --- | --- | --- | --- |
| Na | 7 | 6.859 | +0.141 | +0.849 |
| Zn | 12 | 11.816 | +0.184 | +0.626 |
| As | 15 | 15.233 | -0.233 | -1.032 |
| Se | 6 | 6.277 | -0.277 | -1.069 |

The nominal charges are oxidation states that were assumed with the composition, and not calculated, so they need not be this structure's. Against them the mean Bader charges are Na +0.85 for +1 (85%), Zn +0.63 for +2 (31%), As -1.03 for -3 (34%) and Se -1.07 for -2 (53%).

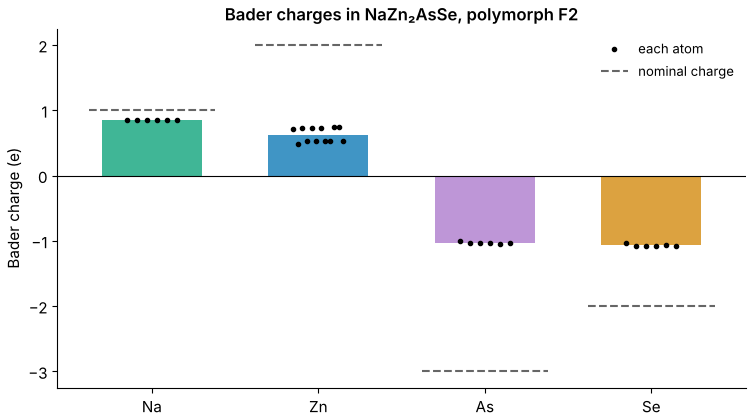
Ordering F2-32 (R3m). The Bader charge of each atom (dots) and each element's mean (bars), with the assumed nominal charges (dashed).

Neighbours are pairs with no third atom in the sphere that they span, and within 1.2 times either atom's nearest distance, with each distance scaled by the two covalent radii. A contact with under a fifth of the density of the densest one between the same elements is left out, as is one whose line dips twice. Along each pair's straight line the density of all electrons was interpolated, and its least value found. That lies close to the bond critical point of an unbent bond. It is low where closed shells touch, and higher where electrons are shared. Its place divides the distance into two radii.

| Pair | Distance (Å) | In the cell | Least density (e/Å³) | First radius (Å) | Second radius (Å) |
| --- | --- | --- | --- | --- | --- |
| Zn2–As1 | 2.371 | 3 | 0.492 | 1.09 | 1.28 |
| Zn4–As2 | 2.391 | 3 | 0.473 | 1.10 | 1.29 |
| Zn6–As3 | 2.391 | 3 | 0.473 | 1.10 | 1.29 |
| Zn12–As6 | 2.391 | 3 | 0.473 | 1.10 | 1.29 |
| Zn8–As4 | 2.392 | 3 | 0.473 | 1.10 | 1.29 |
| Zn9–As5 | 2.397 | 3 | 0.468 | 1.10 | 1.29 |
| Zn3–As2 | 2.456 | 1 | 0.418 | 1.13 | 1.33 |
| Zn11–As6 | 2.456 | 1 | 0.418 | 1.13 | 1.33 |
| Zn5–As3 | 2.457 | 1 | 0.417 | 1.13 | 1.33 |
| Zn7–As4 | 2.457 | 1 | 0.417 | 1.13 | 1.33 |
| Zn10–As5 | 2.461 | 1 | 0.413 | 1.13 | 1.33 |
| Zn1–As1 | 2.475 | 1 | 0.402 | 1.14 | 1.34 |
| Zn10–Se5 | 2.557 | 3 | 0.348 | 1.13 | 1.43 |
| Zn3–Se2 | 2.560 | 3 | 0.346 | 1.13 | 1.43 |
| Zn5–Se3 | 2.560 | 3 | 0.345 | 1.13 | 1.43 |
| Zn1–Se1 | 2.561 | 3 | 0.352 | 1.13 | 1.43 |
| Zn7–Se4 | 2.561 | 3 | 0.345 | 1.13 | 1.43 |
| Zn11–Se6 | 2.561 | 3 | 0.345 | 1.13 | 1.43 |
| Zn9–Se5 | 3.041 | 1 | 0.138 | 1.34 | 1.70 |
| Na5–Se6 | 3.002 | 3 | 0.071 | 1.17 | 1.83 |
| Na1–Se2 | 3.003 | 3 | 0.071 | 1.17 | 1.83 |
| Na6–Se3 | 3.004 | 3 | 0.071 | 1.17 | 1.83 |
| Na3–Se4 | 3.006 | 3 | 0.070 | 1.17 | 1.83 |
| Na5–Se5 | 3.026 | 3 | 0.067 | 1.18 | 1.85 |
| Na4–Se1 | 3.105 | 3 | 0.064 | 1.21 | 1.89 |
| Na2–As5 | 3.045 | 3 | 0.070 | 1.19 | 1.86 |
| Na4–As4 | 3.068 | 3 | 0.067 | 1.20 | 1.87 |
| Na3–As3 | 3.069 | 3 | 0.067 | 1.20 | 1.87 |
| Na2–As2 | 3.070 | 3 | 0.067 | 1.20 | 1.87 |
| Na6–As6 | 3.071 | 3 | 0.067 | 1.20 | 1.87 |
| Na1–As1 | 3.109 | 3 | 0.065 | 1.21 | 1.90 |
| Na4–Zn1 | 2.994 | 1 | 0.055 | 1.26 | 1.74 |
| Na1–Zn2 | 3.218 | 3 | 0.048 | 1.29 | 1.93 |
| Na2–Zn4 | 3.303 | 3 | 0.045 | 1.29 | 2.01 |
| Na4–Zn8 | 3.304 | 3 | 0.045 | 1.29 | 2.02 |
| Na6–Zn12 | 3.304 | 3 | 0.045 | 1.29 | 2.02 |
| Na2–Zn9 | 3.305 | 3 | 0.046 | 1.29 | 2.02 |
| Na3–Zn6 | 3.305 | 3 | 0.045 | 1.29 | 2.02 |

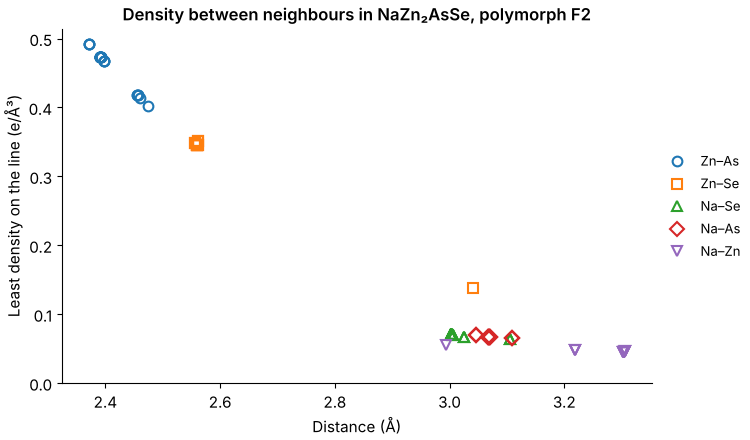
Ordering F2-32 (R3m). The least electron density on the straight line between each pair of neighbours, against their distance.

This is the density in e/Å³ along the densest contact of each pair of elements, against the share of the way from the first atom to the second.

| Share | Zn–As, 2.37 Å | Zn–Se, 2.56 Å | Na–Se, 3.00 Å | Na–As, 3.05 Å | Na–Zn, 2.99 Å |
| --- | --- | --- | --- | --- | --- |
| 0.15 | 27.6 | 21.7 | 5.19 | 4.94 | 5.24 |
| 0.20 | 9.8 | 7 | 1.59 | 1.49 | 1.61 |
| 0.25 | 3.48 | 2.37 | 0.503 | 0.465 | 0.51 |
| 0.30 | 1.44 | 0.967 | 0.178 | 0.166 | 0.178 |
| 0.35 | 0.77 | 0.52 | 0.0859 | 0.0822 | 0.0797 |
| 0.40 | 0.551 | 0.379 | 0.0714 | 0.0703 | 0.0558 |
| 0.45 | 0.494 | 0.353 | 0.0891 | 0.0868 | 0.058 |
| 0.50 | 0.51 | 0.39 | 0.129 | 0.122 | 0.073 |
| 0.55 | 0.58 | 0.475 | 0.197 | 0.179 | 0.1 |
| 0.60 | 0.685 | 0.612 | 0.305 | 0.265 | 0.147 |
| 0.65 | 0.871 | 0.815 | 0.473 | 0.399 | 0.243 |
| 0.70 | 1.29 | 1.13 | 0.728 | 0.596 | 0.461 |
| 0.75 | 2.65 | 1.88 | 1.15 | 0.982 | 1.09 |
| 0.80 | 8 | 4.94 | 2.38 | 2.32 | 3.33 |
| 0.85 | 28.3 | 19.9 | 9.44 | 9.61 | 12.2 |

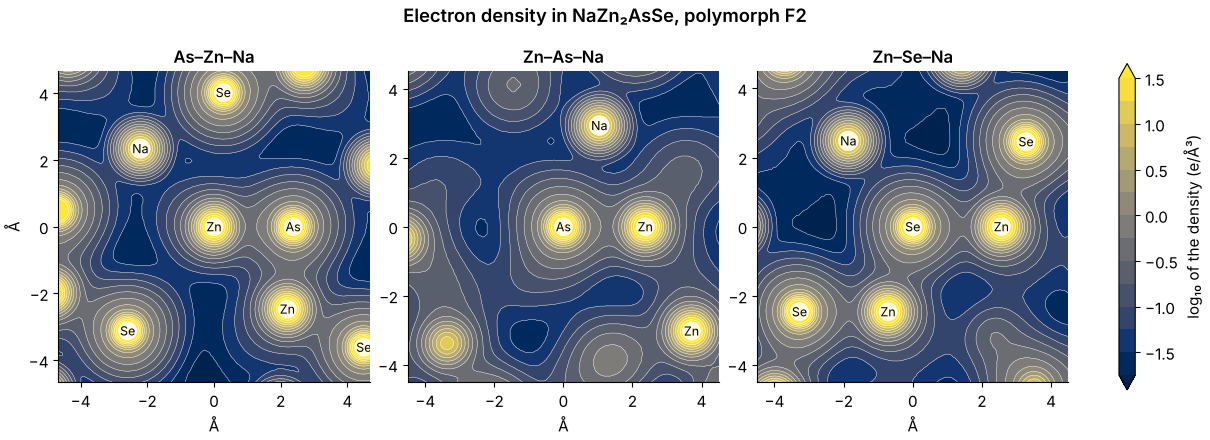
Ordering F2-32 (R3m). The density of all electrons in planes through As–Zn–Na, Zn–As–Na and Zn–Se–Na, with contours a quarter of a decade apart. Atoms within 0.35 Å of a plane are labelled.

The electron localisation function, ELF, is near 1 where electrons pair, 0.5 in a uniform gas, and near 0 between closed shells. It was found from the smooth valence orbitals on a grid of 28×28×270 points, so it is only qualitative near a nucleus, and means nothing inside the cores. These are its values along the same lines.

| Share | Zn–As | Zn–Se | Na–Se | Na–As | Na–Zn |
| --- | --- | --- | --- | --- | --- |
| 0.25 | 0.11 | 0.12 | 0.29 | 0.28 | 0.30 |
| 0.30 | 0.19 | 0.17 | 0.08 | 0.07 | 0.09 |
| 0.35 | 0.24 | 0.17 | 0.02 | 0.02 | 0.02 |
| 0.40 | 0.28 | 0.19 | 0.03 | 0.04 | 0.02 |
| 0.45 | 0.42 | 0.36 | 0.21 | 0.21 | 0.05 |
| 0.50 | 0.61 | 0.62 | 0.56 | 0.52 | 0.11 |
| 0.55 | 0.73 | 0.79 | 0.75 | 0.69 | 0.17 |
| 0.60 | 0.76 | 0.85 | 0.82 | 0.73 | 0.17 |
| 0.65 | 0.77 | 0.88 | 0.85 | 0.72 | 0.17 |
| 0.70 | 0.72 | 0.87 | 0.87 | 0.73 | 0.20 |
| 0.75 | 0.62 | 0.83 | 0.86 | 0.71 | 0.19 |

| Pair | Mean ELF where the density is least |
| --- | --- |
| Zn–As | 0.44 |
| Zn–Se | 0.29 |
| Na–Se | 0.02 |
| Na–As | 0.03 |
| Na–Zn | 0.02 |

Its maxima above 0.6 that lie over 0.45 Å from every nucleus mark bonding pairs, lone pairs, or the closed outer shell of an anion or a cation. One this close to a heavy atom can lie inside its core. In a void with almost no density the function is unreliable. Those over 0.5 Å beyond the nearest atom's covalent radius aren't listed. This is the highest beside each site.

| Nearest site | ELF | Fractional position | Distance (Å) | Next nearest | Its distance (Å) |
| --- | --- | --- | --- | --- | --- |
| Se1 | 0.91 | 0.036 0.929 0.922 | 0.96 | Na4 | 2.52 |
| Se5 | 0.90 | 0.500 0.000 0.467 | 0.88 | Na5 | 2.50 |
| Se6 | 0.90 | 0.857 0.286 0.422 | 0.91 | Na5 | 2.54 |
| Se3 | 0.90 | 0.893 0.179 0.256 | 0.88 | Na6 | 2.49 |
| Se4 | 0.90 | 0.964 0.071 0.089 | 0.84 | Na3 | 2.55 |
| Se2 | 0.90 | 0.750 0.500 0.752 | 0.84 | Na1 | 2.57 |
| As1 | 0.77 | 0.143 0.321 0.819 | 0.90 | Zn2 | 1.50 |
| As4 | 0.77 | 0.643 0.607 0.963 | 1.25 | Na4 | 2.24 |
| As2 | 0.77 | 0.571 0.857 0.652 | 0.87 | Zn4 | 1.56 |
| As6 | 0.77 | 0.321 0.000 0.319 | 0.87 | Zn12 | 1.61 |
| As3 | 0.77 | 0.750 0.893 0.156 | 0.92 | Zn6 | 1.51 |
| As5 | 0.77 | 0.071 0.250 0.567 | 0.93 | Zn9 | 1.51 |

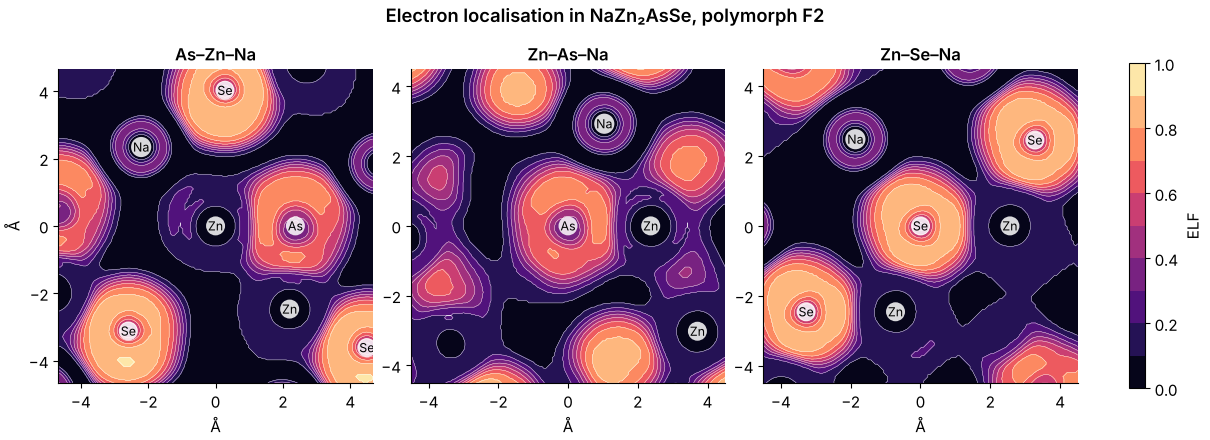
Ordering F2-32 (R3m). The electron localisation function of the valence electrons in planes through As–Zn–Na, Zn–As–Na and Zn–Se–Na. Atoms within 0.35 Å of a plane are labelled, and values inside their cores mean nothing. Any specks or ragged edges where the density is low are numerical noise.

VASP averages an electron's electrostatic energy in the smooth density over a small sphere round each nucleus. Between atoms of one element, a lower energy tends to bind the core electrons more tightly. It isn't a core level, which also feels exchange and correlation, and the true shape of the atom's own shells inside its sphere. So calculated core levels can split by more or less. These are VASP's values in eV, with the atoms in order of atomic number.

```
 average (electrostatic) potential at core
       1 -51.6868       2 -51.5590       3 -51.4901       4 -51.3703       5 -51.6934
       6 -51.5466       7 -70.9936       8 -71.1887       9 -71.4730      10 -71.2455
      11 -71.3008      12 -71.0685      13 -71.2359      14 -71.0038      15 -71.1892
      16 -71.4249      17 -71.3415      18 -71.1182      19 -37.8997      20 -37.9679
      21 -37.7889      22 -37.7233      23 -37.9058      24 -37.8377      25 -59.1265
      26 -59.7341      27 -59.5611      28 -59.4979      29 -59.6811      30 -59.5953
```

| Site | Energy at the core (eV) | Below the element's mean (eV) | Madelung potential of the Bader charges (V) | Of the nominal charges (V) |
| --- | --- | --- | --- | --- |
| Na1 | -51.687 | +0.13 | -5.19 | -12.14 |
| Na2 | -51.559 | 0.00 | -4.15 | -14.53 |
| Na3 | -51.490 | -0.07 | -6.93 | -10.63 |
| Na4 | -51.370 | -0.19 | -5.83 | -13.19 |
| Na5 | -51.693 | +0.14 | -9.01 | -5.42 |
| Na6 | -51.547 | -0.01 | -7.96 | -7.92 |
| Zn1 | -70.994 | -0.22 | -7.31 | -20.64 |
| Zn2 | -71.189 | -0.03 | -4.74 | -23.25 |
| Zn3 | -71.473 | +0.26 | -5.81 | -18.70 |
| Zn4 | -71.246 | +0.03 | -3.53 | -22.88 |
| Zn5 | -71.301 | +0.09 | -8.60 | -14.64 |
| Zn6 | -71.069 | -0.15 | -6.34 | -18.84 |
| Zn7 | -71.236 | +0.02 | -7.58 | -17.37 |
| Zn8 | -71.004 | -0.21 | -5.30 | -21.57 |
| Zn9 | -71.189 | -0.03 | -4.77 | -20.40 |
| Zn10 | -71.425 | +0.21 | -8.09 | -14.42 |
| Zn11 | -71.341 | +0.13 | -9.69 | -12.09 |
| Zn12 | -71.118 | -0.10 | -7.41 | -16.24 |
| As1 | -37.900 | +0.05 | +9.70 | +24.29 |
| As2 | -37.968 | +0.11 | +11.68 | +23.95 |
| As3 | -37.789 | -0.06 | +8.92 | +27.92 |
| As4 | -37.723 | -0.13 | +9.96 | +25.17 |
| As5 | -37.906 | +0.05 | +10.82 | +25.83 |
| As6 | -37.838 | -0.02 | +7.86 | +30.56 |
| Se1 | -59.127 | -0.41 | +8.86 | +14.91 |
| Se2 | -59.734 | +0.20 | +11.03 | +17.43 |
| Se3 | -59.561 | +0.03 | +8.24 | +21.48 |
| Se4 | -59.498 | -0.03 | +9.26 | +18.75 |
| Se5 | -59.681 | +0.15 | +8.17 | +22.48 |
| Se6 | -59.595 | +0.06 | +7.19 | +23.98 |

The Madelung potentials are Ewald sums over point charges at the other nuclei. A higher one binds electrons more tightly, but it leaves out the atom's own charge and the shapes of its neighbours, so it need not follow small shifts. Their energy, E = ½ Σ qV, is -3.36 eV per atom with the Bader charges and -20.28 with the nominal ones.

### Means over the orderings

The weights are scaled to add to one: 0.449, 0.233, 0.182 and 0.137. The spread is the weighted standard deviation.

| Element | Bader charge (e) | Spread between orderings (e) | Volume (Å³) |
| --- | --- | --- | --- |
| Na | +0.848 | 0.001 | 9.49 |
| Zn | +0.622 | 0.002 | 15.65 |
| As | -1.027 | 0.002 | 30.14 |
| Se | -1.064 | 0.002 | 34.66 |

| Pair | Distance (Å) | Least density (e/Å³) | Orderings that have it |
| --- | --- | --- | --- |
| Zn–As | 2.406 | 0.461 | F2-56 (Cm), F2-17 (P1), F2-37 (Cm) and F2-32 (R3m) |
| Zn–Se | 2.601 | 0.330 | F2-56 (Cm), F2-17 (P1), F2-37 (Cm) and F2-32 (R3m) |
| Na–Se | 3.024 | 0.069 | F2-56 (Cm), F2-17 (P1), F2-37 (Cm) and F2-32 (R3m) |
| Na–As | 3.066 | 0.068 | F2-56 (Cm), F2-17 (P1), F2-37 (Cm) and F2-32 (R3m) |
| Na–Zn | 3.273 | 0.047 | F2-56 (Cm), F2-17 (P1), F2-37 (Cm) and F2-32 (R3m) |

## Vibrations at the zone centre, in DFT: polymorph F2 of NaZn2AsSe

Polymorph F2 of NaZn2AsSe has several orderings, and each that is calculated stands for those nearest to it. At 300 K, ordering F2-56 (Cm) stands for 45%, ordering F2-17 (R3m) stands for 23% and ordering F2-37 (R3m) stands for 18% of the polymorph. Orderings that stand for the other 14% weren't taken further.

### Ordering F2-56 (Cm)

#### The relaxed cell

Frequencies are curvatures of the energy at its minimum, and a low one moves a lot with a small error in the structure. So the cell and the atoms were relaxed again with the settings that give the forces: r²SCAN+rVV10 in our DFT code, with projector-augmented waves up to 500 eV and a mesh of 8×8×1 k-points through Γ. All the runs here are without spin polarisation or spin–orbit coupling. Our DFT code's steps follow, between which the energy can also shift slightly as the basis follows the cell. The aim was forces under 0.004 eV/Å and stresses under 0.01 GPa.

| Step | Energy above the lowest (meV/atom) | Largest force component (eV/Å) | Pressure (GPa) |
| --- | --- | --- | --- |
| 1 | 0.170 | 0.0462 | 0.206 |
| 2 | 0.027 | 0.0151 | 0.044 |
| 3 | 0.023 | 0.0056 | -0.008 |
| 4 | 0.022 | 0.0031 | -0.003 |
| 5 | 0.000 | 0.0031 | -0.002 |

The volume went from 21.044 to 21.180 Å³ per atom. The total energy at rest is -3696.1671 eV per atom, which compares only with runs of the same build and settings. The space group is Cm and the point group m. The gap on this mesh is 0.75 eV. The primitive cell that it returned, averaged over that symmetry, has these vectors, as rows in Å. They fix the Cartesian axes x, y and z of every tensor below:

```
  0.0000   -4.0887    0.0000
 -3.5409    2.0443    0.0000
 -1.1781    2.0443  -43.8886
```

The conventional cell, to whose axes a, b and c the modes' labels refer, is:

```
 -7.0818    0.0000   -0.0001
  0.0000    4.0887    0.0000
  2.3628    0.0000  -43.8886
```

| Atom | Fractional coordinates in the primitive cell |
| --- | --- |
| Se1 | 0.03324 0.96507 0.10140 |
| Se2 | 0.75595 0.24286 0.26904 |
| Se3 | 0.61596 0.38544 0.84647 |
| Se4 | 0.67065 0.32909 0.01221 |
| Se5 | 0.81188 0.18885 0.43491 |
| Se6 | 0.86760 0.13442 0.60079 |
| Na1 | 0.07490 0.92340 0.22639 |
| Na2 | 0.13085 0.86941 0.39229 |
| Na3 | 0.29686 0.70405 0.88966 |
| Na4 | 0.35152 0.64776 0.05528 |
| Na5 | 0.18666 0.81515 0.55817 |
| Na6 | 0.24205 0.76010 0.72399 |
| As1 | 0.39278 0.60539 0.18017 |
| As2 | 0.44901 0.55063 0.34739 |
| As3 | 0.92339 0.07857 0.76821 |
| As4 | 0.97812 0.02232 0.93393 |
| As5 | 0.50491 0.49656 0.51326 |
| As6 | 0.56045 0.44175 0.67914 |
| Zn1 | 0.37396 0.62423 0.12370 |
| Zn2 | 0.72479 0.27337 0.17622 |
| Zn3 | 0.43006 0.56878 0.29134 |
| Zn4 | 0.77960 0.22002 0.33919 |
| Zn5 | 0.59300 0.40897 0.77703 |
| Zn6 | 0.94193 0.05951 0.82436 |
| Zn7 | 0.64776 0.35268 0.94284 |
| Zn8 | 0.99659 0.00313 0.99006 |
| Zn9 | 0.48602 0.51483 0.45720 |
| Zn10 | 0.83553 0.16594 0.50511 |
| Zn11 | 0.54172 0.46036 0.62307 |
| Zn12 | 0.89108 0.11111 0.67106 |

Within 0.02 Å the structure has the symmetry R3m, so a line or a tensor's entry that only Cm allows may be a remnant of the relaxation.

#### Displaced cells and force constants

Each atom that symmetry doesn't relate to an earlier one was moved by 0.015 Å, in as many directions as its site's symmetry needs, and in both senses unless symmetry turns one into the other. That takes 120 cells, where there would be 180 without symmetry. Our DFT code returned these energies in eV (at zero smearing) and forces along x, y and z in eV/Å, with the shifts in Å:

```
at rest; energy -110885.012776
Se1 -0.00039 0.00000 0.00025
Se2 0.00017 0.00000 -0.00063
Se3 0.00000 0.00000 -0.00038
Se4 0.00027 0.00000 -0.00027
Se5 -0.00026 0.00000 -0.00027
Se6 0.00003 0.00000 -0.00018
Na1 -0.00055 0.00000 0.00038
Na2 0.00027 0.00001 0.00065
Na3 0.00013 0.00001 -0.00009
Na4 -0.00004 0.00000 0.00032
Na5 0.00020 0.00000 0.00059
Na6 0.00020 -0.00001 0.00026
As1 -0.00017 0.00000 -0.00309
As2 0.00011 0.00000 -0.00041
As3 0.00021 0.00000 -0.00056
As4 0.00014 0.00000 -0.00105
As5 0.00010 0.00000 -0.00152
As6 0.00015 0.00000 -0.00080
Zn1 -0.00030 0.00000 0.00056
Zn2 -0.00023 0.00000 0.00219
Zn3 -0.00035 0.00000 0.00101
Zn4 -0.00031 0.00000 -0.00072
Zn5 0.00010 0.00000 0.00109
Zn6 0.00020 0.00000 -0.00024
Zn7 -0.00022 0.00000 0.00246
Zn8 -0.00037 0.00000 -0.00121
Zn9 0.00035 0.00000 0.00002
Zn10 0.00010 0.00000 0.00114
Zn11 0.00027 0.00000 0.00008
Zn12 0.00017 0.00000 0.00042

Se1 moved by -0.01299 0.00750 0.00000; energy -110885.012384
Se1 0.04599 -0.02545 0.00105
Se2 0.00002 0.00008 -0.00063
Se3 0.00000 0.00000 -0.00038
Se4 -0.00064 0.00053 -0.00027
Se5 -0.00026 0.00000 -0.00027
Se6 0.00003 0.00000 -0.00018
Na1 -0.00065 0.00006 0.00037
Na2 0.00027 0.00000 0.00065
Na3 0.00014 0.00001 -0.00010
Na4 -0.00562 0.00314 0.00043
Na5 0.00020 0.00000 0.00059
Na6 0.00020 -0.00001 0.00026
As1 -0.00479 0.00261 -0.00313
As2 0.00010 0.00001 -0.00040
As3 0.00020 0.00000 -0.00056
As4 0.00007 0.00004 -0.00105
As5 0.00010 0.00000 -0.00152
As6 0.00015 0.00000 -0.00080
Zn1 -0.03672 0.01981 -0.00033
Zn2 0.00135 -0.00090 0.00222
Zn3 -0.00034 0.00000 0.00101
Zn4 -0.00032 0.00001 -0.00072
Zn5 0.00010 0.00000 0.00109
Zn6 0.00020 0.00000 -0.00024
Zn7 -0.00025 0.00002 0.00246
Zn8 -0.00045 0.00004 -0.00120
Zn9 0.00035 0.00000 0.00002
Zn10 0.00010 0.00000 0.00114
Zn11 0.00027 0.00000 0.00008
Zn12 0.00017 0.00000 0.00042

Se1 moved by 0.01299 -0.00750 0.00000; energy -110885.012374
Se1 -0.04564 0.02741 0.00088
Se2 0.00031 -0.00009 -0.00063
Se3 0.00000 0.00000 -0.00038
Se4 0.00118 -0.00051 -0.00026
Se5 -0.00026 0.00000 -0.00027
Se6 0.00003 0.00000 -0.00018
Na1 -0.00045 -0.00005 0.00037
Na2 0.00027 0.00001 0.00065
Na3 0.00013 0.00001 -0.00010
Na4 0.00545 -0.00330 0.00051
Na5 0.00020 0.00000 0.00059
Na6 0.00020 -0.00001 0.00026
As1 0.00441 -0.00270 -0.00313
As2 0.00012 0.00000 -0.00041
As3 0.00021 0.00000 -0.00056
As4 0.00021 -0.00004 -0.00105
As5 0.00010 0.00000 -0.00152
As6 0.00015 0.00000 -0.00080
Zn1 0.03510 -0.02156 -0.00027
Zn2 -0.00180 0.00092 0.00221
Zn3 -0.00035 0.00000 0.00101
Zn4 -0.00029 -0.00001 -0.00072
Zn5 0.00010 0.00000 0.00109
Zn6 0.00020 0.00000 -0.00024
Zn7 -0.00018 -0.00002 0.00246
Zn8 -0.00030 -0.00005 -0.00120
Zn9 0.00035 0.00000 0.00002
Zn10 0.00010 0.00000 0.00114
Zn11 0.00027 0.00000 0.00008
Zn12 0.00017 0.00000 0.00042

Se1 moved by -0.00040 0.00070 -0.01498; energy -110885.012205
Se1 0.00115 -0.00252 0.07573
Se2 0.00016 0.00001 -0.00363
Se3 0.00000 0.00000 -0.00331
Se4 0.00024 0.00005 -0.00392
Se5 -0.00026 0.00000 -0.00321
Se6 0.00003 0.00000 -0.00312
Na1 -0.00055 0.00001 0.00222
Na2 0.00027 0.00001 0.00311
Na3 0.00013 0.00001 0.00239
Na4 -0.00025 0.00028 -0.01248
Na5 0.00020 0.00000 0.00304
Na6 0.00020 -0.00001 0.00250
As1 -0.00031 0.00025 -0.01357
As2 0.00011 0.00000 -0.00286
As3 0.00021 0.00000 -0.00302
As4 0.00014 0.00000 -0.00356
As5 0.00010 0.00000 -0.00397
As6 0.00015 0.00000 -0.00323
Zn1 -0.00150 0.00200 -0.04437
Zn2 -0.00018 -0.00008 -0.00379
Zn3 -0.00034 0.00000 0.00287
Zn4 -0.00030 0.00000 0.00040
Zn5 0.00010 0.00000 0.00219
Zn6 0.00020 0.00000 0.00158
Zn7 -0.00022 0.00000 0.00369
Zn8 -0.00038 0.00000 0.00081
Zn9 0.00035 0.00000 0.00186
Zn10 0.00010 0.00000 0.00224
Zn11 0.00027 0.00000 0.00191
Zn12 0.00017 0.00000 0.00150

Se1 moved by 0.00040 -0.00070 0.01498; energy -110885.012210
Se1 -0.00187 0.00240 -0.07564
Se2 0.00017 -0.00001 0.00237
Se3 0.00000 0.00000 0.00257
Se4 0.00030 -0.00005 0.00343
Se5 -0.00026 0.00000 0.00268
Se6 0.00003 0.00000 0.00276
Na1 -0.00055 0.00000 -0.00148
Na2 0.00027 0.00001 -0.00181
Na3 0.00014 0.00001 -0.00259
Na4 0.00019 -0.00032 0.01342
Na5 0.00020 0.00000 -0.00186
Na6 0.00020 -0.00001 -0.00199
As1 -0.00003 -0.00024 0.00719
As2 0.00011 0.00000 0.00205
As3 0.00020 0.00000 0.00191
As4 0.00014 0.00000 0.00147
As5 0.00010 0.00000 0.00094
As6 0.00015 0.00000 0.00163
Zn1 0.00080 -0.00185 0.04590
Zn2 -0.00028 0.00008 0.00804
Zn3 -0.00035 0.00000 -0.00086
Zn4 -0.00031 0.00000 -0.00185
Zn5 0.00010 0.00000 -0.00002
Zn6 0.00020 0.00000 -0.00208
Zn7 -0.00021 0.00000 0.00123
Zn8 -0.00037 0.00000 -0.00322
Zn9 0.00035 0.00000 -0.00182
Zn10 0.00010 0.00000 0.00003
Zn11 0.00027 0.00000 -0.00175
Zn12 0.00017 0.00000 -0.00067

Se2 moved by -0.01299 0.00750 0.00000; energy -110885.012399
Se1 -0.00054 0.00009 0.00025
Se2 0.04300 -0.02569 -0.00005
Se3 0.00000 0.00000 -0.00038
Se4 0.00027 0.00000 -0.00027
Se5 -0.00038 0.00007 -0.00027
Se6 0.00003 0.00000 -0.00018
Na1 -0.00766 0.00387 0.00061
Na2 0.00049 -0.00012 0.00064
Na3 0.00013 0.00001 -0.00010
Na4 -0.00004 0.00000 0.00032
Na5 0.00020 0.00000 0.00059
Na6 0.00020 -0.00001 0.00026
As1 -0.00039 0.00014 -0.00309
As2 -0.00356 0.00216 -0.00042
As3 0.00021 0.00000 -0.00056
As4 0.00014 0.00000 -0.00105
As5 0.00009 0.00001 -0.00152
As6 0.00015 0.00000 -0.00080
Zn1 -0.00047 0.00010 0.00056
Zn2 -0.00041 0.00010 0.00220
Zn3 -0.03212 0.01948 0.00018
Zn4 0.00007 -0.00022 -0.00069
Zn5 0.00010 0.00000 0.00109
Zn6 0.00020 0.00000 -0.00024
Zn7 -0.00022 0.00000 0.00246
Zn8 -0.00037 0.00000 -0.00121
Zn9 0.00033 0.00001 0.00002
Zn10 0.00010 0.00000 0.00114
Zn11 0.00027 0.00000 0.00008
Zn12 0.00017 0.00000 0.00042

Se2 moved by 0.01299 -0.00750 0.00000; energy -110885.012403
Se1 -0.00025 -0.00008 0.00026
Se2 -0.04353 0.02419 0.00000
Se3 0.00000 0.00000 -0.00037
Se4 0.00027 0.00000 -0.00027
Se5 -0.00013 -0.00007 -0.00027
Se6 0.00003 0.00000 -0.00018
Na1 0.00638 -0.00418 0.00055
Na2 0.00005 0.00013 0.00063
Na3 0.00013 0.00001 -0.00010
Na4 -0.00004 0.00000 0.00032
Na5 0.00020 0.00000 0.00059
Na6 0.00020 -0.00001 0.00026
As1 0.00006 -0.00012 -0.00309
As2 0.00382 -0.00208 -0.00044
As3 0.00021 0.00000 -0.00056
As4 0.00014 0.00000 -0.00105
As5 0.00011 0.00000 -0.00152
As6 0.00015 0.00000 -0.00080
Zn1 -0.00013 -0.00010 0.00056
Zn2 -0.00005 -0.00010 0.00220
Zn3 0.03241 -0.01776 0.00020
Zn4 -0.00069 0.00021 -0.00067
Zn5 0.00010 0.00000 0.00109
Zn6 0.00020 0.00000 -0.00024
Zn7 -0.00022 0.00000 0.00246
Zn8 -0.00037 0.00000 -0.00121
Zn9 0.00037 -0.00001 0.00002
Zn10 0.00010 0.00000 0.00114
Zn11 0.00027 0.00000 0.00008
Zn12 0.00017 0.00000 0.00042

Se2 moved by -0.00040 0.00070 -0.01498; energy -110885.012148
Se1 -0.00040 0.00001 -0.00274
Se2 0.00151 -0.00238 0.08421
Se3 0.00000 0.00000 -0.00355
Se4 0.00027 0.00000 -0.00348
Se5 -0.00026 0.00001 -0.00349
Se6 0.00003 0.00000 -0.00337
Na1 -0.00072 0.00035 -0.01525
Na2 0.00028 -0.00001 0.00320
Na3 0.00013 0.00001 0.00258
Na4 -0.00004 0.00000 0.00339
Na5 0.00020 0.00000 0.00325
Na6 0.00020 -0.00001 0.00269
As1 -0.00018 0.00001 -0.00681
As2 -0.00001 0.00020 -0.01270
As3 0.00021 0.00000 -0.00323
As4 0.00014 0.00000 -0.00375
As5 0.00010 0.00000 -0.00419
As6 0.00015 0.00000 -0.00343
Zn1 -0.00031 0.00001 0.00310
Zn2 -0.00024 0.00001 0.00231
Zn3 -0.00139 0.00181 -0.04432
Zn4 -0.00030 -0.00002 -0.01102
Zn5 0.00010 0.00000 0.00228
Zn6 0.00020 0.00000 0.00173
Zn7 -0.00022 0.00000 0.00369
Zn8 -0.00038 0.00000 0.00082
Zn9 0.00035 0.00000 0.00207
Zn10 0.00010 0.00000 0.00236
Zn11 0.00027 0.00000 0.00207
Zn12 0.00017 0.00000 0.00159

Se2 moved by 0.00040 -0.00070 0.01498; energy -110885.012128
Se1 -0.00039 -0.00001 0.00325
Se2 -0.00111 0.00226 -0.08570
Se3 0.00000 0.00000 0.00280
Se4 0.00027 0.00000 0.00294
Se5 -0.00025 -0.00001 0.00295
Se6 0.00003 0.00000 0.00301
Na1 -0.00035 -0.00039 0.01628
Na2 0.00026 0.00002 -0.00189
Na3 0.00014 0.00001 -0.00277
Na4 -0.00004 0.00000 -0.00275
Na5 0.00020 0.00000 -0.00207
Na6 0.00020 -0.00001 -0.00217
As1 -0.00016 -0.00001 0.00068
As2 0.00023 -0.00019 0.01166
As3 0.00020 0.00000 0.00211
As4 0.00014 0.00000 0.00165
As5 0.00010 0.00000 0.00115
As6 0.00015 0.00000 0.00183
Zn1 -0.00030 -0.00001 -0.00198
Zn2 -0.00023 -0.00001 0.00209
Zn3 0.00060 -0.00165 0.04684
Zn4 -0.00031 0.00002 0.00920
Zn5 0.00010 0.00000 -0.00010
Zn6 0.00020 0.00000 -0.00222
Zn7 -0.00022 0.00000 0.00123
Zn8 -0.00037 0.00000 -0.00323
Zn9 0.00035 0.00000 -0.00202
Zn10 0.00010 0.00000 -0.00008
Zn11 0.00027 0.00000 -0.00190
Zn12 0.00017 0.00000 -0.00076

Se3 moved by -0.01299 0.00750 0.00000; energy -110885.012400
Se1 -0.00040 0.00000 0.00025
Se2 0.00017 0.00000 -0.00063
Se3 0.04376 -0.02428 -0.00096
Se4 0.00015 0.00007 -0.00027
Se5 -0.00026 0.00000 -0.00027
Se6 0.00001 0.00001 -0.00018
Na1 -0.00055 0.00000 0.00038
Na2 0.00027 0.00001 0.00065
Na3 -0.00616 0.00386 -0.00031
Na4 -0.00004 -0.00001 0.00032
Na5 0.00020 0.00000 0.00059
Na6 0.00041 -0.00013 0.00027
As1 -0.00017 0.00000 -0.00309
As2 0.00011 0.00000 -0.00041
As3 -0.00344 0.00206 -0.00054
As4 -0.00001 0.00008 -0.00106
As5 0.00010 0.00000 -0.00152
As6 0.00012 0.00002 -0.00080
Zn1 -0.00030 0.00000 0.00056
Zn2 -0.00023 0.00000 0.00219
Zn3 -0.00035 0.00000 0.00101
Zn4 -0.00031 0.00000 -0.00072
Zn5 0.00048 -0.00021 0.00105
Zn6 -0.03341 0.01826 0.00058
Zn7 -0.00040 0.00011 0.00246
Zn8 -0.00059 0.00012 -0.00120
Zn9 0.00035 0.00000 0.00003
Zn10 0.00010 0.00000 0.00114
Zn11 0.00023 0.00002 0.00008
Zn12 0.00013 0.00002 0.00042

Se3 moved by 0.01299 -0.00750 0.00000; energy -110885.012400
Se1 -0.00039 0.00000 0.00025
Se2 0.00017 0.00000 -0.00063
Se3 -0.04286 0.02583 -0.00105
Se4 0.00039 -0.00007 -0.00028
Se5 -0.00026 0.00000 -0.00027
Se6 0.00006 -0.00001 -0.00019
Na1 -0.00055 0.00000 0.00038
Na2 0.00027 0.00001 0.00065
Na3 0.00660 -0.00356 -0.00026
Na4 -0.00004 0.00000 0.00032
Na5 0.00020 0.00000 0.00059
Na6 -0.00001 0.00012 0.00028
As1 -0.00017 0.00000 -0.00309
As2 0.00011 0.00000 -0.00041
As3 0.00381 -0.00214 -0.00053
As4 0.00028 -0.00009 -0.00106
As5 0.00010 0.00000 -0.00152
As6 0.00018 -0.00002 -0.00080
Zn1 -0.00030 0.00000 0.00056
Zn2 -0.00023 0.00000 0.00219
Zn3 -0.00035 0.00000 0.00101
Zn4 -0.00031 0.00000 -0.00072
Zn5 -0.00028 0.00022 0.00104
Zn6 0.03280 -0.02001 0.00059
Zn7 -0.00003 -0.00011 0.00246
Zn8 -0.00017 -0.00012 -0.00120
Zn9 0.00035 0.00000 0.00003
Zn10 0.00010 0.00000 0.00114
Zn11 0.00030 -0.00002 0.00009
Zn12 0.00020 -0.00002 0.00042

Se3 moved by -0.00040 0.00070 -0.01498; energy -110885.012142
Se1 -0.00039 0.00000 -0.00269
Se2 0.00017 0.00000 -0.00380
Se3 0.00135 -0.00227 0.08488
Se4 0.00026 0.00001 -0.00349
Se5 -0.00026 0.00000 -0.00343
Se6 0.00003 0.00000 -0.00336
Na1 -0.00055 0.00000 0.00290
Na2 0.00027 0.00001 0.00329
Na3 -0.00010 0.00037 -0.01509
Na4 -0.00004 0.00000 0.00337
Na5 0.00020 0.00000 0.00324
Na6 0.00020 -0.00002 0.00254
As1 -0.00017 0.00000 -0.00566
As2 0.00011 0.00000 -0.00304
As3 0.00010 0.00019 -0.01274
As4 0.00013 0.00001 -0.00491
As5 0.00010 0.00000 -0.00416
As6 0.00015 0.00000 -0.00343
Zn1 -0.00030 0.00000 0.00288
Zn2 -0.00023 0.00000 0.00273
Zn3 -0.00034 0.00000 0.00295
Zn4 -0.00030 0.00000 0.00047
Zn5 0.00011 -0.00002 -0.00949
Zn6 -0.00080 0.00170 -0.04624
Zn7 -0.00022 0.00001 0.00327
Zn8 -0.00038 0.00001 0.00094
Zn9 0.00035 0.00000 0.00200
Zn10 0.00010 0.00000 0.00233
Zn11 0.00027 0.00000 0.00208
Zn12 0.00016 0.00000 0.00165

Se3 moved by 0.00040 -0.00070 0.01498; energy -110885.012131
Se1 -0.00039 0.00000 0.00319
Se2 0.00017 0.00000 0.00254
Se3 -0.00142 0.00240 -0.08543
Se4 0.00027 -0.00001 0.00294
Se5 -0.00026 0.00000 0.00290
Se6 0.00003 0.00000 0.00300
Na1 -0.00055 0.00000 -0.00214
Na2 0.00027 0.00001 -0.00199
Na3 0.00035 -0.00031 0.01465
Na4 -0.00004 0.00000 -0.00273
Na5 0.00020 0.00000 -0.00205
Na6 0.00019 0.00001 -0.00203
As1 -0.00017 0.00000 -0.00052
As2 0.00011 0.00000 0.00223
As3 0.00031 -0.00020 0.01185
As4 0.00014 -0.00001 0.00276
As5 0.00010 0.00000 0.00112
As6 0.00015 0.00000 0.00183
Zn1 -0.00030 0.00000 -0.00177
Zn2 -0.00023 0.00000 0.00165
Zn3 -0.00035 0.00000 -0.00093
Zn4 -0.00031 0.00000 -0.00192
Zn5 0.00008 0.00002 0.01209
Zn6 0.00129 -0.00186 0.04523
Zn7 -0.00021 -0.00001 0.00163
Zn8 -0.00037 -0.00001 -0.00336
Zn9 0.00035 0.00000 -0.00195
Zn10 0.00010 0.00000 -0.00006
Zn11 0.00027 0.00000 -0.00191
Zn12 0.00017 0.00000 -0.00082

Se4 moved by -0.01299 0.00750 0.00000; energy -110885.012397
Se1 -0.00131 0.00051 0.00024
Se2 0.00016 0.00000 -0.00063
Se3 -0.00012 0.00007 -0.00038
Se4 0.04398 -0.02424 -0.00087
Se5 -0.00026 0.00000 -0.00027
Se6 0.00003 0.00000 -0.00018
Na1 -0.00055 0.00000 0.00038
Na2 0.00027 0.00001 0.00065
Na3 0.00035 -0.00012 -0.00008
Na4 -0.00646 0.00393 0.00009
Na5 0.00020 0.00000 0.00059
Na6 0.00020 -0.00001 0.00026
As1 -0.00026 0.00005 -0.00309
As2 0.00011 0.00000 -0.00041
As3 0.00020 0.00000 -0.00056
As4 -0.00350 0.00206 -0.00104
As5 0.00010 0.00000 -0.00152
As6 0.00015 0.00000 -0.00080
Zn1 0.00001 -0.00018 0.00056
Zn2 -0.00021 -0.00001 0.00219
Zn3 -0.00035 0.00000 0.00101
Zn4 -0.00031 0.00000 -0.00072
Zn5 0.00010 0.00000 0.00109
Zn6 0.00017 0.00001 -0.00024
Zn7 0.00014 -0.00020 0.00243
Zn8 -0.03377 0.01812 -0.00037
Zn9 0.00035 0.00000 0.00003
Zn10 0.00010 0.00000 0.00114
Zn11 0.00027 0.00000 0.00008
Zn12 0.00017 0.00000 0.00042

Se4 moved by 0.01299 -0.00750 0.00000; energy -110885.012404
Se1 0.00051 -0.00053 0.00025
Se2 0.00017 0.00000 -0.00063
Se3 0.00012 -0.00007 -0.00038
Se4 -0.04256 0.02578 -0.00092
Se5 -0.00026 0.00000 -0.00027
Se6 0.00003 0.00000 -0.00019
Na1 -0.00055 0.00000 0.00038
Na2 0.00027 0.00001 0.00065
Na3 -0.00009 0.00014 -0.00007
Na4 0.00654 -0.00364 0.00016
Na5 0.00020 0.00000 0.00059
Na6 0.00020 0.00000 0.00026
As1 -0.00007 -0.00005 -0.00309
As2 0.00011 0.00000 -0.00041
As3 0.00021 -0.00001 -0.00056
As4 0.00374 -0.00213 -0.00102
As5 0.00010 0.00000 -0.00152
As6 0.00015 0.00000 -0.00080
Zn1 -0.00061 0.00018 0.00056
Zn2 -0.00025 0.00001 0.00219
Zn3 -0.00035 0.00000 0.00101
Zn4 -0.00030 0.00000 -0.00072
Zn5 0.00010 0.00000 0.00109
Zn6 0.00022 -0.00002 -0.00024
Zn7 -0.00056 0.00021 0.00241
Zn8 0.03202 -0.01986 -0.00039
Zn9 0.00035 0.00000 0.00003
Zn10 0.00010 0.00000 0.00114
Zn11 0.00027 0.00000 0.00009
Zn12 0.00017 0.00000 0.00042

Se4 moved by -0.00040 0.00070 -0.01498; energy -110885.012141
Se1 -0.00043 0.00005 -0.00344
Se2 0.00017 0.00000 -0.00384
Se3 -0.00001 0.00001 -0.00359
Se4 0.00160 -0.00226 0.08490
Se5 -0.00026 0.00000 -0.00346
Se6 0.00003 0.00000 -0.00338
Na1 -0.00055 0.00000 0.00294
Na2 0.00027 0.00001 0.00332
Na3 0.00014 0.00000 0.00247
Na4 -0.00029 0.00038 -0.01450
Na5 0.00020 0.00000 0.00325
Na6 0.00020 -0.00001 0.00270
As1 -0.00017 0.00001 -0.00569
As2 0.00011 0.00000 -0.00307
As3 0.00021 0.00000 -0.00324
As4 0.00003 0.00019 -0.01330
As5 0.00010 0.00000 -0.00419
As6 0.00015 0.00000 -0.00344
Zn1 -0.00029 -0.00002 0.00306
Zn2 -0.00023 0.00000 0.00276
Zn3 -0.00034 0.00000 0.00297
Zn4 -0.00030 0.00000 0.00049
Zn5 0.00010 0.00000 0.00230
Zn6 0.00019 0.00000 0.00180
Zn7 -0.00020 -0.00002 -0.00822
Zn8 -0.00135 0.00168 -0.04764
Zn9 0.00035 0.00000 0.00202
Zn10 0.00010 0.00000 0.00234
Zn11 0.00027 0.00000 0.00207
Zn12 0.00017 0.00000 0.00160

Se4 moved by 0.00040 -0.00070 0.01498; energy -110885.012134
Se1 -0.00036 -0.00005 0.00391
Se2 0.00017 0.00000 0.00258
Se3 0.00000 0.00000 0.00284
Se4 -0.00113 0.00238 -0.08527
Se5 -0.00026 0.00000 0.00293
Se6 0.00003 0.00000 0.00301
Na1 -0.00055 0.00000 -0.00219
Na2 0.00027 0.00001 -0.00201
Na3 0.00013 0.00002 -0.00266
Na4 0.00018 -0.00034 0.01487
Na5 0.00020 0.00000 -0.00207
Na6 0.00020 -0.00001 -0.00219
As1 -0.00017 0.00000 -0.00049
As2 0.00011 0.00000 0.00225
As3 0.00020 0.00000 0.00213
As4 0.00025 -0.00020 0.01142
As5 0.00010 0.00000 0.00115
As6 0.00015 0.00000 0.00184
Zn1 -0.00031 0.00002 -0.00194
Zn2 -0.00023 0.00000 0.00162
Zn3 -0.00035 0.00000 -0.00095
Zn4 -0.00031 0.00000 -0.00194
Zn5 0.00010 0.00000 -0.00013
Zn6 0.00020 0.00000 -0.00229
Zn7 -0.00023 0.00002 0.01357
Zn8 0.00069 -0.00185 0.04470
Zn9 0.00035 0.00000 -0.00197
Zn10 0.00010 0.00000 -0.00007
Zn11 0.00027 0.00000 -0.00191
Zn12 0.00017 0.00000 -0.00076

Se5 moved by -0.01299 0.00750 0.00000; energy -110885.012405
Se1 -0.00039 0.00000 0.00025
Se2 0.00004 0.00007 -0.00063
Se3 0.00000 0.00000 -0.00038
Se4 0.00027 0.00000 -0.00027
Se5 0.04257 -0.02566 0.00030
Se6 -0.00009 0.00007 -0.00018
Na1 -0.00055 0.00000 0.00038
Na2 -0.00689 0.00390 0.00089
Na3 0.00013 0.00001 -0.00010
Na4 -0.00004 0.00000 0.00032
Na5 0.00042 -0.00012 0.00058
Na6 0.00020 -0.00001 0.00026
As1 -0.00017 0.00000 -0.00309
As2 -0.00004 0.00010 -0.00040
As3 0.00020 0.00000 -0.00056
As4 0.00014 0.00000 -0.00105
As5 -0.00355 0.00215 -0.00154
As6 0.00014 0.00001 -0.00080
Zn1 -0.00030 0.00000 0.00056
Zn2 -0.00023 0.00000 0.00219
Zn3 -0.00057 0.00013 0.00101
Zn4 -0.00050 0.00011 -0.00072
Zn5 0.00010 0.00000 0.00109
Zn6 0.00020 0.00000 -0.00024
Zn7 -0.00022 0.00000 0.00246
Zn8 -0.00037 0.00000 -0.00121
Zn9 -0.03141 0.01945 -0.00078
Zn10 0.00046 -0.00022 0.00117
Zn11 0.00024 0.00001 0.00008
Zn12 0.00017 0.00000 0.00042

Se5 moved by 0.01299 -0.00750 0.00000; energy -110885.012398
Se1 -0.00039 0.00000 0.00026
Se2 0.00029 -0.00007 -0.00063
Se3 0.00000 0.00000 -0.00037
Se4 0.00027 0.00000 -0.00027
Se5 -0.04395 0.02417 0.00039
Se6 0.00016 -0.00007 -0.00018
Na1 -0.00055 0.00000 0.00038
Na2 0.00725 -0.00421 0.00083
Na3 0.00013 0.00001 -0.00010
Na4 -0.00004 0.00000 0.00032
Na5 -0.00002 0.00013 0.00057
Na6 0.00020 0.00000 0.00026
As1 -0.00017 0.00000 -0.00309
As2 0.00026 -0.00008 -0.00040
As3 0.00021 0.00000 -0.00056
As4 0.00014 0.00000 -0.00105
As5 0.00380 -0.00207 -0.00155
As6 0.00016 0.00000 -0.00080
Zn1 -0.00030 0.00000 0.00055
Zn2 -0.00023 0.00000 0.00219
Zn3 -0.00012 -0.00013 0.00101
Zn4 -0.00011 -0.00011 -0.00072
Zn5 0.00010 0.00000 0.00109
Zn6 0.00020 0.00000 -0.00024
Zn7 -0.00022 0.00000 0.00246
Zn8 -0.00037 0.00000 -0.00121
Zn9 0.03310 -0.01773 -0.00081
Zn10 -0.00027 0.00020 0.00118
Zn11 0.00029 -0.00001 0.00008
Zn12 0.00017 0.00000 0.00042

Se5 moved by -0.00040 0.00070 -0.01498; energy -110885.012142
Se1 -0.00039 0.00000 -0.00269
Se2 0.00016 0.00001 -0.00385
Se3 0.00000 0.00000 -0.00354
Se4 0.00027 0.00000 -0.00347
Se5 0.00106 -0.00238 0.08462
Se6 0.00003 0.00001 -0.00339
Na1 -0.00055 0.00000 0.00294
Na2 0.00010 0.00036 -0.01486
Na3 0.00013 0.00001 0.00257
Na4 -0.00004 0.00000 0.00335
Na5 0.00021 -0.00001 0.00313
Na6 0.00020 -0.00001 0.00268
As1 -0.00017 0.00000 -0.00567
As2 0.00011 0.00001 -0.00422
As3 0.00021 0.00000 -0.00322
As4 0.00014 0.00000 -0.00374
As5 -0.00001 0.00020 -0.01378
As6 0.00015 0.00000 -0.00343
Zn1 -0.00030 0.00000 0.00289
Zn2 -0.00023 0.00000 0.00274
Zn3 -0.00035 0.00001 0.00312
Zn4 -0.00031 0.00001 0.00009
Zn5 0.00010 0.00000 0.00228
Zn6 0.00020 0.00000 0.00173
Zn7 -0.00022 0.00000 0.00369
Zn8 -0.00038 0.00000 0.00081
Zn9 -0.00067 0.00181 -0.04539
Zn10 0.00011 -0.00002 -0.00909
Zn11 0.00027 0.00000 0.00212
Zn12 0.00017 0.00000 0.00161

Se5 moved by 0.00040 -0.00070 0.01498; energy -110885.012133
Se1 -0.00039 0.00000 0.00320
Se2 0.00017 -0.00001 0.00259
Se3 0.00000 0.00000 0.00279
Se4 0.00027 0.00000 0.00292
Se5 -0.00151 0.00226 -0.08539
Se6 0.00004 -0.00001 0.00303
Na1 -0.00055 0.00000 -0.00218
Na2 0.00047 -0.00039 0.01644
Na3 0.00014 0.00001 -0.00276
Na4 -0.00004 0.00000 -0.00272
Na5 0.00019 0.00002 -0.00194
Na6 0.00020 -0.00001 -0.00217
As1 -0.00017 0.00000 -0.00051
As2 0.00011 -0.00001 0.00344
As3 0.00020 0.00000 0.00210
As4 0.00014 0.00000 0.00164
As5 0.00022 -0.00019 0.01051
As6 0.00015 0.00000 0.00183
Zn1 -0.00030 0.00000 -0.00178
Zn2 -0.00023 0.00000 0.00165
Zn3 -0.00034 -0.00001 -0.00109
Zn4 -0.00030 -0.00001 -0.00152
Zn5 0.00010 0.00000 -0.00010
Zn6 0.00020 0.00000 -0.00222
Zn7 -0.00022 0.00000 0.00124
Zn8 -0.00037 0.00000 -0.00322
Zn9 0.00127 -0.00165 0.04595
Zn10 0.00009 0.00002 0.01100
Zn11 0.00027 0.00000 -0.00195
Zn12 0.00017 0.00000 -0.00077

Se6 moved by -0.01299 0.00750 0.00000; energy -110885.012401
Se1 -0.00039 0.00000 0.00025
Se2 0.00017 0.00000 -0.00063
Se3 -0.00003 0.00002 -0.00037
Se4 0.00027 0.00000 -0.00027
Se5 -0.00038 0.00007 -0.00026
Se6 0.04288 -0.02572 0.00041
Na1 -0.00055 0.00000 0.00038
Na2 0.00027 0.00000 0.00065
Na3 0.00014 0.00001 -0.00010
Na4 -0.00004 0.00000 0.00032
Na5 -0.00695 0.00391 0.00081
Na6 0.00041 -0.00013 0.00024
As1 -0.00017 0.00000 -0.00309
As2 0.00011 0.00000 -0.00040
As3 0.00017 0.00001 -0.00056
As4 0.00014 0.00000 -0.00105
As5 -0.00005 0.00010 -0.00151
As6 -0.00352 0.00217 -0.00082
Zn1 -0.00030 0.00000 0.00056
Zn2 -0.00023 0.00000 0.00219
Zn3 -0.00035 0.00000 0.00101
Zn4 -0.00031 0.00000 -0.00072
Zn5 0.00006 0.00002 0.00109
Zn6 0.00016 0.00002 -0.00024
Zn7 -0.00022 0.00000 0.00246
Zn8 -0.00037 0.00000 -0.00121
Zn9 0.00013 0.00013 0.00002
Zn10 -0.00010 0.00011 0.00114
Zn11 -0.03154 0.01949 -0.00073
Zn12 0.00055 -0.00023 0.00046

Se6 moved by 0.01299 -0.00750 0.00000; energy -110885.012401
Se1 -0.00039 0.00000 0.00025
Se2 0.00017 0.00000 -0.00063
Se3 0.00002 -0.00001 -0.00037
Se4 0.00027 0.00000 -0.00027
Se5 -0.00013 -0.00007 -0.00026
Se6 -0.04368 0.02422 0.00044
Na1 -0.00055 0.00000 0.00038
Na2 0.00027 0.00001 0.00065
Na3 0.00013 0.00001 -0.00010
Na4 -0.00004 0.00000 0.00032
Na5 0.00717 -0.00422 0.00078
Na6 -0.00001 0.00012 0.00024
As1 -0.00017 0.00000 -0.00309
As2 0.00011 0.00000 -0.00040
As3 0.00024 -0.00002 -0.00056
As4 0.00014 0.00000 -0.00105
As5 0.00026 -0.00008 -0.00152
As6 0.00387 -0.00209 -0.00083
Zn1 -0.00030 0.00000 0.00056
Zn2 -0.00023 0.00000 0.00219
Zn3 -0.00035 0.00000 0.00101
Zn4 -0.00030 0.00000 -0.00072
Zn5 0.00013 -0.00002 0.00109
Zn6 0.00023 -0.00002 -0.00024
Zn7 -0.00022 0.00000 0.00246
Zn8 -0.00037 0.00000 -0.00121
Zn9 0.00057 -0.00013 0.00002
Zn10 0.00030 -0.00011 0.00114
Zn11 0.03306 -0.01778 -0.00074
Zn12 -0.00022 0.00022 0.00046

Se6 moved by -0.00040 0.00070 -0.01498; energy -110885.012142
Se1 -0.00039 0.00000 -0.00269
Se2 0.00017 0.00000 -0.00382
Se3 0.00000 0.00000 -0.00356
Se4 0.00027 0.00000 -0.00347
Se5 -0.00026 0.00001 -0.00347
Se6 0.00139 -0.00239 0.08456
Na1 -0.00055 0.00000 0.00291
Na2 0.00027 0.00000 0.00333
Na3 0.00013 0.00001 0.00257
Na4 -0.00004 0.00000 0.00335
Na5 0.00001 0.00035 -0.01492
Na6 0.00020 -0.00002 0.00255
As1 -0.00017 0.00000 -0.00566
As2 0.00011 0.00000 -0.00305
As3 0.00020 0.00000 -0.00323
As4 0.00014 0.00000 -0.00374
As5 0.00010 0.00001 -0.00533
As6 0.00004 0.00020 -0.01302
Zn1 -0.00030 0.00000 0.00289
Zn2 -0.00023 0.00000 0.00273
Zn3 -0.00034 0.00000 0.00296
Zn4 -0.00030 0.00000 0.00048
Zn5 0.00010 0.00000 0.00234
Zn6 0.00019 0.00000 0.00175
Zn7 -0.00022 0.00000 0.00369
Zn8 -0.00038 0.00000 0.00081
Zn9 0.00034 0.00001 0.00217
Zn10 0.00009 0.00001 0.00194
Zn11 -0.00077 0.00181 -0.04529
Zn12 0.00018 -0.00002 -0.00977

Se6 moved by 0.00040 -0.00070 0.01498; energy -110885.012136
Se1 -0.00039 0.00000 0.00320
Se2 0.00017 0.00000 0.00256
Se3 0.00000 0.00000 0.00281
Se4 0.00027 0.00000 0.00292
Se5 -0.00025 -0.00001 0.00294
Se6 -0.00125 0.00227 -0.08517
Na1 -0.00055 0.00000 -0.00215
Na2 0.00027 0.00001 -0.00202
Na3 0.00014 0.00001 -0.00277
Na4 -0.00004 0.00000 -0.00271
Na5 0.00042 -0.00039 0.01637
Na6 0.00019 0.00001 -0.00203
As1 -0.00017 0.00000 -0.00051
As2 0.00011 0.00000 0.00224
As3 0.00021 -0.00001 0.00212
As4 0.00014 0.00000 0.00164
As5 0.00011 -0.00001 0.00233
As6 0.00027 -0.00020 0.01118
Zn1 -0.00030 0.00000 -0.00177
Zn2 -0.00023 0.00000 0.00165
Zn3 -0.00035 0.00000 -0.00094
Zn4 -0.00031 0.00000 -0.00193
Zn5 0.00010 0.00000 -0.00016
Zn6 0.00020 0.00000 -0.00223
Zn7 -0.00022 0.00000 0.00124
Zn8 -0.00037 0.00000 -0.00322
Zn9 0.00035 -0.00001 -0.00211
Zn10 0.00011 -0.00001 0.00035
Zn11 0.00121 -0.00165 0.04596
Zn12 0.00016 0.00002 0.01023

Na1 moved by -0.01299 0.00750 0.00000; energy -110885.012630
Se1 -0.00049 0.00006 0.00025
Se2 -0.00676 0.00417 -0.00081
Se3 0.00000 0.00000 -0.00038
Se4 0.00027 0.00000 -0.00027
Se5 -0.00025 0.00000 -0.00027
Se6 0.00003 0.00000 -0.00018
Na1 0.01702 -0.01024 0.00034
Na2 0.00027 0.00001 0.00065
Na3 0.00013 0.00001 -0.00009
Na4 -0.00004 -0.00001 0.00032
Na5 0.00020 0.00000 0.00059
Na6 0.00020 -0.00001 0.00026
As1 -0.00581 0.00311 -0.00294
As2 0.00028 -0.00009 -0.00041
As3 0.00021 0.00000 -0.00056
As4 0.00014 0.00000 -0.00105
As5 0.00010 0.00000 -0.00152
As6 0.00015 0.00000 -0.00080
Zn1 -0.00016 -0.00008 0.00055
Zn2 -0.00398 0.00224 0.00228
Zn3 -0.00185 0.00085 0.00100
Zn4 -0.00026 -0.00003 -0.00073
Zn5 0.00010 0.00000 0.00109
Zn6 0.00020 0.00000 -0.00024
Zn7 -0.00022 0.00000 0.00246
Zn8 -0.00037 0.00000 -0.00121
Zn9 0.00035 0.00000 0.00002
Zn10 0.00010 0.00000 0.00114
Zn11 0.00027 0.00000 0.00008
Zn12 0.00017 0.00000 0.00042

Na1 moved by 0.01299 -0.00750 0.00000; energy -110885.012616
Se1 -0.00030 -0.00006 0.00025
Se2 0.00728 -0.00388 -0.00087
Se3 0.00000 0.00000 -0.00038
Se4 0.00027 0.00000 -0.00027
Se5 -0.00026 0.00000 -0.00027
Se6 0.00003 0.00000 -0.00018
Na1 -0.01821 0.01005 0.00041
Na2 0.00027 0.00000 0.00065
Na3 0.00013 0.00001 -0.00009
Na4 -0.00004 0.00000 0.00032
Na5 0.00020 0.00000 0.00059
Na6 0.00020 -0.00001 0.00026
As1 0.00535 -0.00332 -0.00294
As2 -0.00006 0.00010 -0.00041
As3 0.00021 0.00000 -0.00056
As4 0.00014 0.00000 -0.00105
As5 0.00010 0.00000 -0.00152
As6 0.00015 0.00000 -0.00080
Zn1 -0.00045 0.00008 0.00055
Zn2 0.00358 -0.00213 0.00228
Zn3 0.00114 -0.00088 0.00100
Zn4 -0.00035 0.00003 -0.00073
Zn5 0.00010 0.00000 0.00109
Zn6 0.00020 0.00000 -0.00024
Zn7 -0.00022 0.00000 0.00246
Zn8 -0.00037 0.00000 -0.00121
Zn9 0.00035 0.00000 0.00003
Zn10 0.00010 0.00000 0.00114
Zn11 0.00027 0.00000 0.00008
Zn12 0.00017 0.00000 0.00042

Na1 moved by -0.00040 0.00070 -0.01498; energy -110885.012413
Se1 -0.00040 0.00000 0.00211
Se2 -0.00003 0.00039 -0.01654
Se3 0.00000 0.00000 0.00215
Se4 0.00027 0.00000 0.00229
Se5 -0.00026 0.00000 0.00230
Se6 0.00003 0.00000 0.00235
Na1 -0.00004 -0.00095 0.04802
Na2 0.00027 0.00001 -0.00144
Na3 0.00014 0.00001 -0.00222
Na4 -0.00004 0.00000 -0.00213
Na5 0.00020 0.00000 -0.00152
Na6 0.00020 -0.00001 -0.00167
As1 -0.00033 0.00029 -0.01844
As2 0.00012 -0.00001 0.00156
As3 0.00020 0.00000 0.00156
As4 0.00014 0.00000 0.00110
As5 0.00010 0.00000 0.00059
As6 0.00015 0.00000 0.00129
Zn1 -0.00030 -0.00001 -0.00155
Zn2 -0.00034 0.00020 -0.00439
Zn3 -0.00039 0.00008 -0.00759
Zn4 -0.00030 0.00000 -0.00137
Zn5 0.00010 0.00000 0.00014
Zn6 0.00020 0.00000 -0.00182
Zn7 -0.00022 0.00000 0.00148
Zn8 -0.00037 0.00000 -0.00282
Zn9 0.00035 0.00000 -0.00156
Zn10 0.00010 0.00000 0.00017
Zn11 0.00027 0.00000 -0.00149
Zn12 0.00017 0.00000 -0.00052

Na1 moved by 0.00040 -0.00070 0.01498; energy -110885.012423
Se1 -0.00039 -0.00001 -0.00159
Se2 0.00035 -0.00035 0.01499
Se3 0.00000 0.00000 -0.00290
Se4 0.00027 0.00000 -0.00284
Se5 -0.00026 0.00000 -0.00283
Se6 0.00003 0.00000 -0.00271
Na1 -0.00104 0.00095 -0.04732
Na2 0.00027 0.00001 0.00274
Na3 0.00013 0.00001 0.00203
Na4 -0.00004 0.00000 0.00277
Na5 0.00020 0.00000 0.00270
Na6 0.00020 -0.00001 0.00219
As1 0.00001 -0.00031 0.01258
As2 0.00010 0.00001 -0.00239
As3 0.00021 0.00000 -0.00268
As4 0.00014 0.00000 -0.00320
As5 0.00010 0.00000 -0.00363
As6 0.00015 0.00000 -0.00289
Zn1 -0.00031 0.00001 0.00268
Zn2 -0.00011 -0.00021 0.00892
Zn3 -0.00030 -0.00008 0.00952
Zn4 -0.00031 0.00000 -0.00008
Zn5 0.00010 0.00000 0.00203
Zn6 0.00020 0.00000 0.00133
Zn7 -0.00022 0.00000 0.00344
Zn8 -0.00038 0.00000 0.00040
Zn9 0.00035 0.00000 0.00161
Zn10 0.00010 0.00000 0.00210
Zn11 0.00027 0.00000 0.00166
Zn12 0.00017 0.00000 0.00135

Na2 moved by -0.01299 0.00750 0.00000; energy -110885.012620
Se1 -0.00039 0.00000 0.00025
Se2 0.00039 -0.00013 -0.00063
Se3 0.00000 0.00000 -0.00038
Se4 0.00027 0.00000 -0.00027
Se5 -0.00724 0.00421 -0.00045
Se6 0.00004 0.00000 -0.00018
Na1 -0.00055 0.00000 0.00038
Na2 0.01778 -0.01015 0.00059
Na3 0.00013 0.00001 -0.00009
Na4 -0.00004 0.00000 0.00032
Na5 0.00020 0.00000 0.00059
Na6 0.00020 -0.00001 0.00026
As1 -0.00017 0.00000 -0.00309
As2 -0.00669 0.00374 -0.00020
As3 0.00021 0.00000 -0.00056
As4 0.00014 0.00000 -0.00105
As5 0.00027 -0.00009 -0.00152
As6 0.00015 0.00000 -0.00080
Zn1 -0.00030 0.00000 0.00056
Zn2 -0.00023 0.00000 0.00219
Zn3 -0.00029 -0.00003 0.00100
Zn4 -0.00300 0.00162 -0.00065
Zn5 0.00010 0.00000 0.00109
Zn6 0.00020 0.00000 -0.00024
Zn7 -0.00022 0.00000 0.00246
Zn8 -0.00037 0.00000 -0.00121
Zn9 -0.00116 0.00085 0.00002
Zn10 0.00015 -0.00003 0.00113
Zn11 0.00027 0.00000 0.00008
Zn12 0.00017 0.00000 0.00042

Na2 moved by 0.01299 -0.00750 0.00000; energy -110885.012627
Se1 -0.00039 0.00000 0.00025
Se2 -0.00005 0.00013 -0.00063
Se3 0.00000 0.00000 -0.00038
Se4 0.00027 0.00000 -0.00027
Se5 0.00690 -0.00391 -0.00051
Se6 0.00003 0.00000 -0.00018
Na1 -0.00055 0.00000 0.00038
Na2 -0.01729 0.01003 0.00071
Na3 0.00013 0.00001 -0.00009
Na4 -0.00004 0.00000 0.00032
Na5 0.00020 0.00000 0.00059
Na6 0.00020 -0.00001 0.00026
As1 -0.00017 0.00000 -0.00309
As2 0.00677 -0.00398 -0.00026
As3 0.00021 0.00000 -0.00056
As4 0.00014 0.00000 -0.00105
As5 -0.00006 0.00010 -0.00152
As6 0.00015 0.00000 -0.00080
Zn1 -0.00030 0.00000 0.00056
Zn2 -0.00023 0.00000 0.00219
Zn3 -0.00040 0.00003 0.00101
Zn4 0.00244 -0.00154 -0.00067
Zn5 0.00010 0.00000 0.00109
Zn6 0.00020 0.00000 -0.00024
Zn7 -0.00022 0.00000 0.00246
Zn8 -0.00037 0.00000 -0.00120
Zn9 0.00184 -0.00088 0.00001
Zn10 0.00005 0.00003 0.00113
Zn11 0.00027 0.00000 0.00008
Zn12 0.00017 0.00000 0.00042

Na2 moved by -0.00040 0.00070 -0.01498; energy -110885.012407
Se1 -0.00039 0.00000 0.00271
Se2 0.00018 -0.00001 0.00192
Se3 0.00000 0.00000 0.00226
Se4 0.00027 0.00000 0.00239
Se5 -0.00046 0.00040 -0.01606
Se6 0.00003 0.00000 0.00250
Na1 -0.00055 0.00000 -0.00172
Na2 0.00074 -0.00094 0.04848
Na3 0.00014 0.00001 -0.00232
Na4 -0.00004 0.00000 -0.00221
Na5 0.00020 0.00000 -0.00160
Na6 0.00020 -0.00001 -0.00176
As1 -0.00017 0.00000 -0.00092
As2 -0.00006 0.00034 -0.01594
As3 0.00020 0.00000 0.00166
As4 0.00014 0.00000 0.00119
As5 0.00011 -0.00001 0.00053
As6 0.00015 0.00000 0.00139
Zn1 -0.00030 0.00000 -0.00139
Zn2 -0.00023 0.00000 0.00173
Zn3 -0.00034 0.00000 -0.00119
Zn4 -0.00038 0.00014 -0.00817
Zn5 0.00010 0.00000 0.00010
Zn6 0.00020 0.00000 -0.00189
Zn7 -0.00022 0.00000 0.00144
Zn8 -0.00037 0.00000 -0.00289
Zn9 0.00030 0.00008 -0.00852
Zn10 0.00010 0.00000 0.00044
Zn11 0.00027 0.00000 -0.00157
Zn12 0.00017 0.00000 -0.00057

Na2 moved by 0.00040 -0.00070 0.01498; energy -110885.012426
Se1 -0.00039 0.00000 -0.00220
Se2 0.00016 0.00001 -0.00317
Se3 0.00000 0.00000 -0.00301
Se4 0.00027 0.00000 -0.00294
Se5 -0.00008 -0.00036 0.01524
Se6 0.00003 0.00000 -0.00286
Na1 -0.00055 0.00000 0.00247
Na2 -0.00020 0.00094 -0.04722
Na3 0.00013 0.00001 0.00212
Na4 -0.00004 0.00000 0.00285
Na5 0.00020 0.00000 0.00278
Na6 0.00020 -0.00001 0.00228
As1 -0.00017 0.00000 -0.00525
As2 0.00030 -0.00038 0.01542
As3 0.00021 0.00000 -0.00278
As4 0.00014 0.00000 -0.00329
As5 0.00009 0.00001 -0.00358
As6 0.00015 0.00000 -0.00299
Zn1 -0.00030 0.00000 0.00251
Zn2 -0.00023 0.00000 0.00265
Zn3 -0.00035 0.00000 0.00324
Zn4 -0.00023 -0.00015 0.00686
Zn5 0.00010 0.00000 0.00208
Zn6 0.00020 0.00000 0.00140
Zn7 -0.00022 0.00000 0.00348
Zn8 -0.00038 0.00000 0.00047
Zn9 0.00039 -0.00008 0.00848
Zn10 0.00010 0.00000 0.00184
Zn11 0.00027 0.00000 0.00174
Zn12 0.00017 0.00000 0.00140

Na3 moved by -0.01299 0.00750 0.00000; energy -110885.012623
Se1 -0.00039 0.00000 0.00025
Se2 0.00017 0.00000 -0.00063
Se3 -0.00646 0.00356 -0.00020
Se4 0.00049 -0.00013 -0.00027
Se5 -0.00026 0.00000 -0.00027
Se6 0.00003 0.00000 -0.00018
Na1 -0.00055 0.00000 0.00038
Na2 0.00027 0.00001 0.00065
Na3 0.01753 -0.01004 0.00002
Na4 -0.00004 0.00000 0.00032
Na5 0.00020 0.00000 0.00059
Na6 0.00020 0.00000 0.00026
As1 -0.00017 0.00000 -0.00309
As2 0.00011 0.00000 -0.00041
As3 0.00038 -0.00011 -0.00056
As4 -0.00708 0.00437 -0.00127
As5 0.00010 0.00000 -0.00152
As6 0.00015 0.00000 -0.00080
Zn1 -0.00030 0.00000 0.00056
Zn2 -0.00023 0.00000 0.00219
Zn3 -0.00035 0.00000 0.00101
Zn4 -0.00031 0.00000 -0.00072
Zn5 0.00015 -0.00003 0.00109
Zn6 -0.00130 0.00088 -0.00023
Zn7 -0.00292 0.00150 0.00239
Zn8 -0.00033 -0.00002 -0.00120
Zn9 0.00035 0.00000 0.00002
Zn10 0.00010 0.00000 0.00114
Zn11 0.00027 0.00000 0.00008
Zn12 0.00017 0.00000 0.00042

Na3 moved by 0.01299 -0.00750 0.00000; energy -110885.012627
Se1 -0.00040 0.00000 0.00025
Se2 0.00017 0.00000 -0.00063
Se3 0.00630 -0.00385 -0.00015
Se4 0.00005 0.00013 -0.00027
Se5 -0.00026 0.00000 -0.00027
Se6 0.00003 0.00000 -0.00018
Na1 -0.00055 0.00000 0.00038
Na2 0.00027 0.00001 0.00065
Na3 -0.01720 0.01010 -0.00012
Na4 -0.00004 0.00000 0.00032
Na5 0.00020 0.00000 0.00059
Na6 0.00020 -0.00001 0.00026
As1 -0.00017 0.00000 -0.00309
As2 0.00011 0.00000 -0.00041
As3 0.00003 0.00010 -0.00056
As4 0.00752 -0.00411 -0.00121
As5 0.00010 0.00000 -0.00152
As6 0.00015 0.00000 -0.00080
Zn1 -0.00030 0.00000 0.00056
Zn2 -0.00023 0.00000 0.00219
Zn3 -0.00035 0.00000 0.00101
Zn4 -0.00031 0.00000 -0.00072
Zn5 0.00004 0.00003 0.00109
Zn6 0.00171 -0.00085 -0.00023
Zn7 0.00244 -0.00158 0.00241
Zn8 -0.00042 0.00002 -0.00120
Zn9 0.00035 0.00000 0.00002
Zn10 0.00010 0.00000 0.00114
Zn11 0.00026 0.00000 0.00008
Zn12 0.00016 0.00000 0.00042

Na3 moved by -0.00040 0.00070 -0.01498; energy -110885.012418
Se1 -0.00039 0.00000 0.00274
Se2 0.00017 0.00000 0.00204
Se3 -0.00021 0.00032 -0.01510
Se4 0.00027 -0.00001 0.00228
Se5 -0.00026 0.00000 0.00240
Se6 0.00003 0.00000 0.00249
Na1 -0.00055 0.00000 -0.00174
Na2 0.00027 0.00001 -0.00157
Na3 0.00076 -0.00095 0.04781
Na4 -0.00004 0.00000 -0.00221
Na5 0.00020 0.00000 -0.00163
Na6 0.00020 -0.00001 -0.00175
As1 -0.00017 0.00000 -0.00093
As2 0.00011 0.00000 0.00181
As3 0.00021 -0.00001 0.00152
As4 -0.00012 0.00041 -0.01753
As5 0.00010 0.00000 0.00070
As6 0.00015 0.00000 0.00141
Zn1 -0.00030 0.00000 -0.00140
Zn2 -0.00023 0.00000 0.00174
Zn3 -0.00035 0.00000 -0.00062
Zn4 -0.00031 0.00000 -0.00173
Zn5 0.00010 0.00000 0.00043
Zn6 0.00015 0.00008 -0.00846
Zn7 -0.00031 0.00015 -0.00556
Zn8 -0.00038 0.00000 -0.00347
Zn9 0.00035 0.00000 -0.00164
Zn10 0.00010 0.00000 0.00013
Zn11 0.00027 0.00000 -0.00158
Zn12 0.00017 0.00000 -0.00057

Na3 moved by 0.00040 -0.00070 0.01498; energy -110885.012416
Se1 -0.00039 0.00000 -0.00223
Se2 0.00017 0.00000 -0.00330
Se3 0.00024 -0.00036 0.01465
Se4 0.00027 0.00001 -0.00284
Se5 -0.00026 0.00000 -0.00293
Se6 0.00003 0.00000 -0.00285
Na1 -0.00055 0.00000 0.00250
Na2 0.00027 0.00001 0.00287
Na3 -0.00047 0.00093 -0.04791
Na4 -0.00004 0.00000 0.00285
Na5 0.00020 0.00000 0.00281
Na6 0.00020 -0.00001 0.00227
As1 -0.00017 0.00000 -0.00525
As2 0.00011 0.00000 -0.00262
As3 0.00020 0.00001 -0.00263
As4 0.00038 -0.00038 0.01512
As5 0.00010 0.00000 -0.00374
As6 0.00015 0.00000 -0.00302
Zn1 -0.00030 0.00000 0.00252
Zn2 -0.00023 0.00000 0.00265
Zn3 -0.00034 0.00000 0.00264
Zn4 -0.00030 0.00000 0.00028
Zn5 0.00010 0.00000 0.00175
Zn6 0.00024 -0.00008 0.00807
Zn7 -0.00013 -0.00014 0.01034
Zn8 -0.00037 0.00000 0.00103
Zn9 0.00035 0.00000 0.00169
Zn10 0.00010 0.00000 0.00214
Zn11 0.00027 0.00000 0.00175
Zn12 0.00017 0.00000 0.00140

Na4 moved by -0.01299 0.00750 0.00000; energy -110885.012678
Se1 -0.00588 0.00331 0.00006
Se2 0.00017 0.00000 -0.00063
Se3 0.00000 0.00000 -0.00038
Se4 -0.00632 0.00364 -0.00010
Se5 -0.00026 0.00000 -0.00027
Se6 0.00003 0.00000 -0.00018
Na1 -0.00055 0.00000 0.00038
Na2 0.00027 0.00001 0.00065
Na3 0.00013 0.00001 -0.00009
Na4 0.01132 -0.00655 0.00026
Na5 0.00020 0.00000 0.00059
Na6 0.00020 -0.00001 0.00026
As1 -0.00022 0.00003 -0.00309
As2 0.00011 0.00000 -0.00041
As3 0.00021 0.00000 -0.00056
As4 0.00032 -0.00010 -0.00105
As5 0.00010 0.00000 -0.00152
As6 0.00015 0.00000 -0.00080
Zn1 0.00174 -0.00117 0.00061
Zn2 -0.00025 0.00001 0.00219
Zn3 -0.00035 0.00000 0.00101
Zn4 -0.00030 0.00000 -0.00072
Zn5 0.00010 0.00000 0.00109
Zn6 0.00020 0.00000 -0.00024
Zn7 -0.00016 -0.00003 0.00247
Zn8 -0.00187 0.00088 -0.00120
Zn9 0.00035 0.00000 0.00003
Zn10 0.00010 0.00000 0.00114
Zn11 0.00027 0.00000 0.00008
Zn12 0.00017 0.00000 0.00042

Na4 moved by 0.01299 -0.00750 0.00000; energy -110885.012677
Se1 0.00519 -0.00314 0.00014
Se2 0.00017 0.00000 -0.00063
Se3 -0.00001 0.00000 -0.00038
Se4 0.00669 -0.00392 -0.00004
Se5 -0.00026 0.00000 -0.00027
Se6 0.00003 0.00000 -0.00018
Na1 -0.00055 0.00000 0.00038
Na2 0.00027 0.00001 0.00065
Na3 0.00014 0.00001 -0.00010
Na4 -0.01135 0.00664 0.00015
Na5 0.00020 0.00000 0.00059
Na6 0.00020 -0.00001 0.00026
As1 -0.00012 -0.00003 -0.00309
As2 0.00011 0.00000 -0.00041
As3 0.00021 0.00000 -0.00056
As4 -0.00004 0.00010 -0.00105
As5 0.00010 0.00000 -0.00152
As6 0.00015 0.00000 -0.00080
Zn1 -0.00234 0.00118 0.00058
Zn2 -0.00021 -0.00001 0.00219
Zn3 -0.00035 0.00000 0.00101
Zn4 -0.00031 0.00000 -0.00072
Zn5 0.00010 0.00000 0.00109
Zn6 0.00020 0.00000 -0.00024
Zn7 -0.00027 0.00003 0.00247
Zn8 0.00114 -0.00085 -0.00119
Zn9 0.00035 0.00000 0.00002
Zn10 0.00010 0.00000 0.00114
Zn11 0.00027 0.00000 0.00008
Zn12 0.00017 0.00000 0.00042

Na4 moved by -0.00040 0.00070 -0.01498; energy -110885.012369
Se1 -0.00062 0.00031 -0.01287
Se2 0.00017 0.00000 0.00244
Se3 0.00000 0.00000 0.00268
Se4 0.00005 0.00034 -0.01481
Se5 -0.00026 0.00000 0.00277
Se6 0.00003 0.00000 0.00285
Na1 -0.00055 0.00000 -0.00207
Na2 0.00027 0.00001 -0.00188
Na3 0.00014 0.00001 -0.00262
Na4 0.00037 -0.00060 0.05395
Na5 0.00020 0.00000 -0.00194
Na6 0.00020 -0.00001 -0.00206
As1 -0.00017 0.00000 -0.00089
As2 0.00011 0.00000 0.00212
As3 0.00020 0.00000 0.00198
As4 0.00014 -0.00001 0.00135
As5 0.00010 0.00000 0.00101
As6 0.00015 0.00000 0.00170
Zn1 -0.00022 -0.00011 -0.01781
Zn2 -0.00023 0.00000 0.00124
Zn3 -0.00035 0.00000 -0.00085
Zn4 -0.00031 0.00000 -0.00188
Zn5 0.00010 0.00000 -0.00006
Zn6 0.00020 0.00000 -0.00213
Zn7 -0.00021 0.00000 0.00167
Zn8 -0.00042 0.00008 -0.00958
Zn9 0.00035 0.00000 -0.00187
Zn10 0.00010 0.00000 -0.00001
Zn11 0.00027 0.00000 -0.00181
Zn12 0.00017 0.00000 -0.00070

Na4 moved by 0.00040 -0.00070 0.01498; energy -110885.012381
Se1 -0.00018 -0.00029 0.01303
Se2 0.00017 0.00000 -0.00370
Se3 0.00000 0.00000 -0.00343
Se4 0.00051 -0.00037 0.01456
Se5 -0.00026 0.00000 -0.00330
Se6 0.00003 0.00000 -0.00321
Na1 -0.00055 0.00000 0.00283
Na2 0.00027 0.00001 0.00318
Na3 0.00013 0.00001 0.00244
Na4 -0.00047 0.00062 -0.05290
Na5 0.00020 0.00000 0.00312
Na6 0.00020 -0.00001 0.00257
As1 -0.00017 0.00000 -0.00530
As2 0.00011 0.00000 -0.00293
As3 0.00021 0.00000 -0.00310
As4 0.00014 0.00001 -0.00344
As5 0.00010 0.00000 -0.00405
As6 0.00015 0.00000 -0.00331
Zn1 -0.00038 0.00011 0.01837
Zn2 -0.00023 0.00000 0.00314
Zn3 -0.00034 0.00000 0.00287
Zn4 -0.00030 0.00000 0.00043
Zn5 0.00010 0.00000 0.00223
Zn6 0.00020 0.00000 0.00165
Zn7 -0.00022 0.00000 0.00326
Zn8 -0.00033 -0.00008 0.00726
Zn9 0.00035 0.00000 0.00192
Zn10 0.00010 0.00000 0.00228
Zn11 0.00027 0.00000 0.00197
Zn12 0.00017 0.00000 0.00153

Na5 moved by -0.01299 0.00750 0.00000; energy -110885.012621
Se1 -0.00039 0.00000 0.00025
Se2 0.00017 0.00000 -0.00063
Se3 0.00000 0.00000 -0.00038
Se4 0.00027 0.00000 -0.00027
Se5 -0.00004 -0.00013 -0.00027
Se6 -0.00694 0.00421 -0.00038
Na1 -0.00055 0.00000 0.00038
Na2 0.00027 0.00001 0.00065
Na3 0.00013 0.00001 -0.00009
Na4 -0.00004 0.00000 0.00032
Na5 0.01769 -0.01016 0.00057
Na6 0.00020 0.00000 0.00026
As1 -0.00017 0.00000 -0.00309
As2 0.00011 0.00000 -0.00041
As3 0.00021 0.00000 -0.00056
As4 0.00014 0.00000 -0.00105
As5 -0.00668 0.00374 -0.00133
As6 0.00032 -0.00009 -0.00080
Zn1 -0.00030 0.00000 0.00056
Zn2 -0.00023 0.00000 0.00219
Zn3 -0.00034 0.00000 0.00101
Zn4 -0.00030 0.00000 -0.00072
Zn5 0.00010 0.00000 0.00109
Zn6 0.00020 0.00000 -0.00024
Zn7 -0.00022 0.00000 0.00246
Zn8 -0.00037 0.00000 -0.00121
Zn9 0.00040 -0.00003 0.00002
Zn10 -0.00261 0.00163 0.00121
Zn11 -0.00124 0.00085 0.00007
Zn12 0.00021 -0.00003 0.00041

Na5 moved by 0.01299 -0.00750 0.00000; energy -110885.012627
Se1 -0.00039 0.00000 0.00025
Se2 0.00017 0.00000 -0.00063
Se3 0.00000 0.00000 -0.00038
Se4 0.00027 0.00000 -0.00027
Se5 -0.00048 0.00013 -0.00027
Se6 0.00718 -0.00392 -0.00041
Na1 -0.00055 0.00000 0.00038
Na2 0.00027 0.00000 0.00065
Na3 0.00013 0.00001 -0.00009
Na4 -0.00004 0.00000 0.00032
Na5 -0.01734 0.01004 0.00061
Na6 0.00020 -0.00001 0.00026
As1 -0.00017 0.00000 -0.00309
As2 0.00011 0.00000 -0.00041
As3 0.00020 0.00000 -0.00056
As4 0.00014 0.00000 -0.00105
As5 0.00673 -0.00398 -0.00136
As6 -0.00001 0.00010 -0.00080
Zn1 -0.00030 0.00000 0.00056
Zn2 -0.00023 0.00000 0.00219
Zn3 -0.00035 0.00000 0.00101
Zn4 -0.00031 0.00000 -0.00072
Zn5 0.00010 0.00000 0.00109
Zn6 0.00019 0.00000 -0.00024
Zn7 -0.00022 0.00000 0.00246
Zn8 -0.00037 0.00000 -0.00121
Zn9 0.00029 0.00003 0.00002
Zn10 0.00286 -0.00154 0.00119
Zn11 0.00176 -0.00088 0.00007
Zn12 0.00012 0.00003 0.00041

Na5 moved by -0.00040 0.00070 -0.01498; energy -110885.012408
Se1 -0.00039 0.00000 0.00271
Se2 0.00017 0.00000 0.00203
Se3 0.00000 0.00000 0.00227
Se4 0.00027 0.00000 0.00239
Se5 -0.00025 -0.00001 0.00227
Se6 -0.00018 0.00039 -0.01598
Na1 -0.00055 0.00000 -0.00173
Na2 0.00027 0.00001 -0.00154
Na3 0.00014 0.00001 -0.00232
Na4 -0.00004 0.00000 -0.00221
Na5 0.00072 -0.00095 0.04842
Na6 0.00020 -0.00001 -0.00174
As1 -0.00017 0.00000 -0.00094
As2 0.00011 0.00000 0.00181
As3 0.00020 0.00000 0.00167
As4 0.00014 0.00000 0.00119
As5 -0.00008 0.00034 -0.01705
As6 0.00016 -0.00001 0.00123
Zn1 -0.00030 0.00000 -0.00139
Zn2 -0.00023 0.00000 0.00174
Zn3 -0.00035 0.00000 -0.00062
Zn4 -0.00031 0.00000 -0.00173
Zn5 0.00010 0.00000 0.00010
Zn6 0.00020 0.00000 -0.00189
Zn7 -0.00022 0.00000 0.00144
Zn8 -0.00037 0.00000 -0.00289
Zn9 0.00035 0.00000 -0.00220
Zn10 0.00002 0.00014 -0.00630
Zn11 0.00022 0.00008 -0.00846
Zn12 0.00017 0.00000 -0.00027

Na5 moved by 0.00040 -0.00070 0.01498; energy -110885.012426
Se1 -0.00039 0.00000 -0.00220
Se2 0.00017 0.00000 -0.00329
Se3 0.00000 0.00000 -0.00302
Se4 0.00027 0.00000 -0.00293
Se5 -0.00027 0.00001 -0.00280
Se6 0.00023 -0.00036 0.01532
Na1 -0.00055 0.00000 0.00249
Na2 0.00027 0.00001 0.00284
Na3 0.00013 0.00001 0.00212
Na4 -0.00004 0.00000 0.00285
Na5 -0.00031 0.00095 -0.04728
Na6 0.00020 -0.00001 0.00225
As1 -0.00017 0.00000 -0.00524
As2 0.00011 0.00000 -0.00262
As3 0.00021 0.00000 -0.00279
As4 0.00014 0.00000 -0.00329
As5 0.00030 -0.00038 0.01431
As6 0.00015 0.00001 -0.00284
Zn1 -0.00030 0.00000 0.00250
Zn2 -0.00023 0.00000 0.00264
Zn3 -0.00034 0.00000 0.00264
Zn4 -0.00030 0.00000 0.00028
Zn5 0.00010 0.00000 0.00208
Zn6 0.00020 0.00000 0.00140
Zn7 -0.00022 0.00000 0.00348
Zn8 -0.00038 0.00000 0.00047
Zn9 0.00034 0.00000 0.00228
Zn10 0.00018 -0.00015 0.00872
Zn11 0.00031 -0.00008 0.00853
Zn12 0.00016 0.00000 0.00110

Na6 moved by -0.01299 0.00750 0.00000; energy -110885.012607
Se1 -0.00039 0.00000 0.00025
Se2 0.00017 0.00000 -0.00063
Se3 0.00021 -0.00012 -0.00038
Se4 0.00027 0.00000 -0.00027
Se5 -0.00026 0.00000 -0.00027
Se6 0.00024 -0.00012 -0.00018
Na1 -0.00055 0.00000 0.00038
Na2 0.00027 0.00001 0.00065
Na3 0.00013 0.00001 -0.00009
Na4 -0.00004 0.00000 0.00032
Na5 0.00020 0.00000 0.00059
Na6 0.01931 -0.01106 0.00029
As1 -0.00017 0.00000 -0.00309
As2 0.00011 0.00000 -0.00041
As3 -0.00710 0.00440 -0.00076
As4 0.00014 0.00000 -0.00105
As5 0.00010 0.00000 -0.00152
As6 -0.00669 0.00379 -0.00063
Zn1 -0.00030 0.00000 0.00056
Zn2 -0.00023 0.00000 0.00219
Zn3 -0.00035 0.00000 0.00101
Zn4 -0.00031 0.00000 -0.00072
Zn5 -0.00264 0.00152 0.00102
Zn6 0.00023 -0.00002 -0.00024
Zn7 -0.00022 0.00000 0.00246
Zn8 -0.00037 0.00000 -0.00121
Zn9 0.00035 0.00000 0.00003
Zn10 0.00010 0.00000 0.00114
Zn11 0.00031 -0.00003 0.00008
Zn12 -0.00258 0.00164 0.00048

Na6 moved by 0.01299 -0.00750 0.00000; energy -110885.012613
Se1 -0.00039 0.00000 0.00025
Se2 0.00017 0.00000 -0.00063
Se3 -0.00021 0.00013 -0.00038
Se4 0.00027 0.00000 -0.00027
Se5 -0.00026 0.00000 -0.00027
Se6 -0.00018 0.00012 -0.00018
Na1 -0.00055 0.00000 0.00038
Na2 0.00027 0.00001 0.00065
Na3 0.00014 0.00001 -0.00009
Na4 -0.00004 0.00000 0.00032
Na5 0.00020 0.00000 0.00059
Na6 -0.01892 0.01104 0.00024
As1 -0.00017 0.00000 -0.00309
As2 0.00011 0.00000 -0.00041
As3 0.00766 -0.00414 -0.00074
As4 0.00014 0.00000 -0.00105
As5 0.00010 0.00000 -0.00152
As6 0.00685 -0.00403 -0.00062
Zn1 -0.00030 0.00000 0.00056
Zn2 -0.00023 0.00000 0.00219
Zn3 -0.00035 0.00000 0.00101
Zn4 -0.00031 0.00000 -0.00072
Zn5 0.00278 -0.00160 0.00103
Zn6 0.00016 0.00002 -0.00024
Zn7 -0.00022 0.00000 0.00246
Zn8 -0.00038 0.00000 -0.00121
Zn9 0.00035 0.00000 0.00002
Zn10 0.00010 0.00000 0.00114
Zn11 0.00022 0.00003 0.00008
Zn12 0.00296 -0.00156 0.00048

Na6 moved by -0.00040 0.00070 -0.01498; energy -110885.012400
Se1 -0.00039 0.00000 0.00250
Se2 0.00017 0.00000 0.00180
Se3 0.00000 -0.00001 0.00190
Se4 0.00027 0.00000 0.00217
Se5 -0.00026 0.00000 0.00216
Se6 0.00004 -0.00001 0.00211
Na1 -0.00055 0.00000 -0.00155
Na2 0.00027 0.00001 -0.00137
Na3 0.00014 0.00001 -0.00211
Na4 -0.00004 0.00000 -0.00200
Na5 0.00020 0.00000 -0.00141
Na6 0.00083 -0.00103 0.04987
As1 -0.00017 0.00000 -0.00112
As2 0.00011 0.00000 0.00161
As3 -0.00004 0.00041 -0.01717
As4 0.00014 0.00000 0.00101
As5 0.00010 0.00000 0.00051
As6 -0.00005 0.00035 -0.01647
Zn1 -0.00030 0.00000 -0.00122
Zn2 -0.00023 0.00000 0.00178
Zn3 -0.00035 0.00000 -0.00048
Zn4 -0.00031 0.00000 -0.00164
Zn5 0.00001 0.00015 -0.00697
Zn6 0.00020 0.00000 -0.00234
Zn7 -0.00022 0.00000 0.00152
Zn8 -0.00037 0.00000 -0.00275
Zn9 0.00035 0.00000 -0.00149
Zn10 0.00010 0.00000 0.00022
Zn11 0.00027 0.00000 -0.00201
Zn12 0.00008 0.00014 -0.00707

Na6 moved by 0.00040 -0.00070 0.01498; energy -110885.012408
Se1 -0.00039 0.00000 -0.00199
Se2 0.00017 0.00000 -0.00306
Se3 -0.00001 0.00001 -0.00266
Se4 0.00027 0.00000 -0.00271
Se5 -0.00026 0.00000 -0.00269
Se6 0.00002 0.00001 -0.00247
Na1 -0.00055 0.00000 0.00231
Na2 0.00027 0.00001 0.00267
Na3 0.00013 0.00001 0.00192
Na4 -0.00004 0.00000 0.00264
Na5 0.00020 0.00000 0.00259
Na6 -0.00042 0.00103 -0.04934
As1 -0.00017 0.00000 -0.00505
As2 0.00011 0.00000 -0.00242
As3 0.00043 -0.00038 0.01576
As4 0.00014 0.00000 -0.00311
As5 0.00010 0.00000 -0.00355
As6 0.00038 -0.00038 0.01517
Zn1 -0.00030 0.00000 0.00233
Zn2 -0.00023 0.00000 0.00261
Zn3 -0.00034 0.00000 0.00250
Zn4 -0.00030 0.00000 0.00019
Zn5 0.00018 -0.00014 0.00900
Zn6 0.00020 0.00000 0.00182
Zn7 -0.00022 0.00000 0.00340
Zn8 -0.00038 0.00000 0.00034
Zn9 0.00035 0.00000 0.00154
Zn10 0.00010 0.00000 0.00206
Zn11 0.00026 0.00000 0.00221
Zn12 0.00026 -0.00015 0.00804

As1 moved by -0.01299 0.00750 0.00000; energy -110885.011587
Se1 -0.00498 0.00267 0.00026
Se2 -0.00006 0.00012 -0.00064
Se3 0.00000 0.00000 -0.00038
Se4 0.00017 0.00005 -0.00028
Se5 -0.00026 0.00000 -0.00027
Se6 0.00003 0.00000 -0.00019
Na1 -0.00606 0.00333 0.00021
Na2 0.00027 0.00000 0.00066
Na3 0.00014 0.00001 -0.00009
Na4 -0.00009 0.00003 0.00033
Na5 0.00020 0.00000 0.00060
Na6 0.00020 -0.00001 0.00026
As1 0.13885 -0.07671 -0.00324
As2 0.00012 -0.00001 -0.00041
As3 0.00021 0.00000 -0.00056
As4 0.00013 0.00000 -0.00106
As5 0.00010 0.00000 -0.00152
As6 0.00015 0.00000 -0.00080
Zn1 -0.00111 0.00042 0.00038
Zn2 -0.12787 0.07003 0.00267
Zn3 -0.00042 0.00004 0.00101
Zn4 -0.00033 0.00001 -0.00072
Zn5 0.00010 0.00000 0.00109
Zn6 0.00020 0.00000 -0.00024
Zn7 -0.00022 0.00000 0.00246
Zn8 -0.00038 0.00000 -0.00120
Zn9 0.00035 0.00000 0.00003
Zn10 0.00010 0.00000 0.00114
Zn11 0.00027 0.00000 0.00009
Zn12 0.00017 0.00000 0.00042

As1 moved by 0.01299 -0.00750 0.00000; energy -110885.011583
Se1 0.00421 -0.00264 0.00026
Se2 0.00039 -0.00014 -0.00064
Se3 0.00000 0.00000 -0.00038
Se4 0.00036 -0.00006 -0.00028
Se5 -0.00026 0.00000 -0.00027
Se6 0.00003 0.00000 -0.00019
Na1 0.00509 -0.00310 0.00020
Na2 0.00027 0.00001 0.00066
Na3 0.00013 0.00001 -0.00009
Na4 0.00001 -0.00003 0.00033
Na5 0.00020 0.00000 0.00060
Na6 0.00020 -0.00001 0.00026
As1 -0.13612 0.08202 -0.00323
As2 0.00010 0.00001 -0.00041
As3 0.00020 0.00000 -0.00056
As4 0.00015 0.00000 -0.00106
As5 0.00010 0.00000 -0.00152
As6 0.00015 0.00000 -0.00080
Zn1 0.00046 -0.00049 0.00038
Zn2 0.12424 -0.07551 0.00268
Zn3 -0.00027 -0.00004 0.00101
Zn4 -0.00029 -0.00001 -0.00072
Zn5 0.00010 0.00000 0.00109
Zn6 0.00020 0.00000 -0.00024
Zn7 -0.00021 0.00000 0.00246
Zn8 -0.00037 0.00000 -0.00120
Zn9 0.00035 0.00000 0.00003
Zn10 0.00010 0.00000 0.00114
Zn11 0.00027 0.00000 0.00009
Zn12 0.00017 0.00000 0.00042

As1 moved by -0.00040 0.00070 -0.01498; energy -110885.012083
Se1 -0.00054 0.00024 -0.01001
Se2 0.00016 0.00001 -0.00440
Se3 0.00000 0.00000 -0.00295
Se4 0.00027 0.00000 -0.00287
Se5 -0.00026 0.00000 -0.00285
Se6 0.00003 0.00000 -0.00276
Na1 -0.00073 0.00032 -0.01523
Na2 0.00027 0.00001 0.00282
Na3 0.00013 0.00001 0.00207
Na4 -0.00004 0.00000 0.00254
Na5 0.00020 0.00000 0.00274
Na6 0.00020 -0.00001 0.00222
As1 0.00407 -0.00736 0.09447
As2 0.00011 0.00000 -0.00259
As3 0.00021 0.00000 -0.00272
As4 0.00014 0.00000 -0.00324
As5 0.00010 0.00000 -0.00367
As6 0.00015 0.00000 -0.00293
Zn1 -0.00033 0.00006 -0.06492
Zn2 -0.00410 0.00672 -0.00289
Zn3 -0.00035 0.00000 0.00271
Zn4 -0.00030 0.00000 0.00034
Zn5 0.00010 0.00000 0.00205
Zn6 0.00020 0.00000 0.00136
Zn7 -0.00022 0.00000 0.00346
Zn8 -0.00038 0.00000 0.00045
Zn9 0.00035 0.00000 0.00164
Zn10 0.00010 0.00000 0.00211
Zn11 0.00027 0.00000 0.00169
Zn12 0.00017 0.00000 0.00137

As1 moved by 0.00040 -0.00070 0.01498; energy -110885.011972
Se1 -0.00025 -0.00025 0.01076
Se2 0.00017 -0.00001 0.00309
Se3 0.00000 0.00000 0.00219
Se4 0.00027 -0.00001 0.00232
Se5 -0.00026 0.00000 0.00231
Se6 0.00003 0.00000 0.00239
Na1 -0.00039 -0.00028 0.01578
Na2 0.00027 0.00001 -0.00151
Na3 0.00014 0.00001 -0.00226
Na4 -0.00004 -0.00001 -0.00187
Na5 0.00020 0.00000 -0.00155
Na6 0.00020 -0.00001 -0.00171
As1 -0.00443 0.00740 -0.10440
As2 0.00011 0.00000 0.00177
As3 0.00020 0.00000 0.00160
As4 0.00014 0.00000 0.00113
As5 0.00010 0.00000 0.00063
As6 0.00015 0.00000 0.00132
Zn1 -0.00029 -0.00002 0.07014
Zn2 0.00370 -0.00682 0.00690
Zn3 -0.00034 0.00000 -0.00068
Zn4 -0.00031 0.00000 -0.00178
Zn5 0.00010 0.00000 0.00013
Zn6 0.00020 0.00000 -0.00184
Zn7 -0.00022 0.00000 0.00147
Zn8 -0.00037 0.00000 -0.00286
Zn9 0.00035 0.00000 -0.00158
Zn10 0.00010 0.00000 0.00016
Zn11 0.00027 0.00000 -0.00152
Zn12 0.00017 0.00000 -0.00053

As2 moved by -0.01299 0.00750 0.00000; energy -110885.011698
Se1 -0.00040 0.00000 0.00025
Se2 -0.00354 0.00208 -0.00064
Se3 0.00000 0.00000 -0.00038
Se4 0.00027 0.00000 -0.00028
Se5 -0.00041 0.00008 -0.00027
Se6 0.00003 0.00000 -0.00019
Na1 -0.00038 -0.00009 0.00039
Na2 -0.00638 0.00399 0.00048
Na3 0.00013 0.00001 -0.00009
Na4 -0.00004 0.00000 0.00033
Na5 0.00020 0.00000 0.00060
Na6 0.00020 -0.00001 0.00026
As1 -0.00016 -0.00001 -0.00309
As2 0.12587 -0.06933 -0.00081
As3 0.00021 0.00000 -0.00057
As4 0.00014 0.00000 -0.00106
As5 0.00010 0.00000 -0.00152
As6 0.00015 0.00000 -0.00081
Zn1 -0.00031 0.00001 0.00056
Zn2 -0.00026 0.00002 0.00219
Zn3 -0.00080 0.00023 0.00076
Zn4 -0.11512 0.06296 0.00010
Zn5 0.00010 0.00000 0.00109
Zn6 0.00020 0.00000 -0.00024
Zn7 -0.00022 0.00000 0.00247
Zn8 -0.00037 0.00000 -0.00120
Zn9 0.00027 0.00005 0.00003
Zn10 0.00009 0.00001 0.00114
Zn11 0.00027 0.00000 0.00009
Zn12 0.00017 0.00000 0.00042

As2 moved by 0.01299 -0.00750 0.00000; energy -110885.011700
Se1 -0.00039 -0.00001 0.00025
Se2 0.00383 -0.00216 -0.00063
Se3 0.00000 0.00000 -0.00038
Se4 0.00027 0.00000 -0.00028
Se5 -0.00011 -0.00009 -0.00027
Se6 0.00003 0.00000 -0.00019
Na1 -0.00072 0.00010 0.00039
Na2 0.00707 -0.00372 0.00043
Na3 0.00013 0.00001 -0.00009
Na4 -0.00004 0.00000 0.00032
Na5 0.00020 0.00000 0.00059
Na6 0.00020 -0.00001 0.00026
As1 -0.00018 0.00001 -0.00309
As2 -0.12286 0.07416 -0.00082
As3 0.00021 0.00000 -0.00056
As4 0.00014 0.00000 -0.00106
As5 0.00010 0.00000 -0.00152
As6 0.00015 0.00000 -0.00080
Zn1 -0.00029 -0.00001 0.00056
Zn2 -0.00020 -0.00002 0.00219
Zn3 0.00009 -0.00028 0.00084
Zn4 0.11165 -0.06792 0.00008
Zn5 0.00010 0.00000 0.00109
Zn6 0.00020 0.00000 -0.00024
Zn7 -0.00022 0.00000 0.00246
Zn8 -0.00037 0.00000 -0.00120
Zn9 0.00043 -0.00005 0.00003
Zn10 0.00011 -0.00001 0.00114
Zn11 0.00027 0.00000 0.00009
Zn12 0.00017 0.00000 0.00042

As2 moved by -0.00040 0.00070 -0.01498; energy -110885.011917
Se1 -0.00039 0.00000 -0.00220
Se2 0.00006 0.00019 -0.01266
Se3 0.00000 0.00000 -0.00301
Se4 0.00027 0.00000 -0.00293
Se5 -0.00026 0.00001 -0.00412
Se6 0.00003 0.00000 -0.00282
Na1 -0.00055 -0.00001 0.00236
Na2 0.00009 0.00038 -0.01512
Na3 0.00013 0.00001 0.00212
Na4 -0.00004 0.00000 0.00284
Na5 0.00020 0.00000 0.00280
Na6 0.00020 -0.00001 0.00227
As1 -0.00017 0.00000 -0.00527
As2 0.00393 -0.00662 0.11400
As3 0.00021 0.00000 -0.00277
As4 0.00014 0.00000 -0.00329
As5 0.00010 0.00000 -0.00377
As6 0.00015 0.00000 -0.00298
Zn1 -0.00030 0.00000 0.00251
Zn2 -0.00023 0.00000 0.00263
Zn3 -0.00042 0.00004 -0.07429
Zn4 -0.00377 0.00601 -0.01084
Zn5 0.00010 0.00000 0.00207
Zn6 0.00020 0.00000 0.00140
Zn7 -0.00022 0.00000 0.00348
Zn8 -0.00038 0.00000 0.00047
Zn9 0.00035 0.00000 0.00176
Zn10 0.00010 0.00000 0.00224
Zn11 0.00027 0.00000 0.00173
Zn12 0.00017 0.00000 0.00139

As2 moved by 0.00040 -0.00070 0.01498; energy -110885.011886
Se1 -0.00039 0.00000 0.00271
Se2 0.00027 -0.00020 0.01170
Se3 0.00000 0.00000 0.00226
Se4 0.00027 0.00000 0.00239
Se5 -0.00025 -0.00001 0.00354
Se6 0.00003 0.00000 0.00247
Na1 -0.00056 0.00001 -0.00159
Na2 0.00044 -0.00034 0.01624
Na3 0.00014 0.00001 -0.00232
Na4 -0.00004 0.00000 -0.00221
Na5 0.00020 0.00000 -0.00163
Na6 0.00020 -0.00001 -0.00176
As1 -0.00017 0.00000 -0.00091
As2 -0.00377 0.00672 -0.11860
As3 0.00020 0.00000 0.00166
As4 0.00014 0.00000 0.00119
As5 0.00010 0.00000 0.00073
As6 0.00015 0.00000 0.00139
Zn1 -0.00030 0.00000 -0.00141
Zn2 -0.00023 0.00000 0.00175
Zn3 -0.00029 0.00000 0.08088
Zn4 0.00325 -0.00616 0.00854
Zn5 0.00010 0.00000 0.00010
Zn6 0.00020 0.00000 -0.00189
Zn7 -0.00022 0.00000 0.00144
Zn8 -0.00037 0.00000 -0.00289
Zn9 0.00035 0.00000 -0.00172
Zn10 0.00010 0.00000 0.00004
Zn11 0.00027 0.00000 -0.00157
Zn12 0.00017 0.00000 -0.00056

As3 moved by -0.01299 0.00750 0.00000; energy -110885.011714
Se1 -0.00039 0.00000 0.00026
Se2 0.00017 0.00000 -0.00063
Se3 -0.00360 0.00214 -0.00037
Se4 0.00026 0.00000 -0.00027
Se5 -0.00026 0.00000 -0.00026
Se6 0.00000 0.00002 -0.00018
Na1 -0.00055 0.00000 0.00037
Na2 0.00027 0.00001 0.00065
Na3 0.00031 -0.00009 -0.00011
Na4 -0.00004 0.00000 0.00031
Na5 0.00020 0.00000 0.00059
Na6 -0.00726 0.00412 0.00046
As1 -0.00017 0.00000 -0.00308
As2 0.00011 0.00000 -0.00040
As3 0.12108 -0.07295 -0.00014
As4 0.00013 0.00000 -0.00105
As5 0.00010 0.00000 -0.00151
As6 0.00015 0.00000 -0.00080
Zn1 -0.00030 0.00000 0.00055
Zn2 -0.00023 0.00000 0.00219
Zn3 -0.00035 0.00000 0.00101
Zn4 -0.00031 0.00000 -0.00073
Zn5 -0.10941 0.06646 0.00023
Zn6 -0.00008 0.00019 -0.00001
Zn7 -0.00024 0.00002 0.00246
Zn8 -0.00039 0.00001 -0.00121
Zn9 0.00035 0.00000 0.00002
Zn10 0.00010 0.00000 0.00113
Zn11 0.00019 0.00005 0.00008
Zn12 0.00012 0.00003 0.00041

As3 moved by 0.01299 -0.00750 0.00000; energy -110885.011720
Se1 -0.00039 0.00000 0.00026
Se2 0.00017 0.00000 -0.00063
Se3 0.00364 -0.00206 -0.00038
Se4 0.00028 -0.00001 -0.00027
Se5 -0.00026 0.00000 -0.00026
Se6 0.00006 -0.00002 -0.00018
Na1 -0.00055 0.00000 0.00038
Na2 0.00027 0.00001 0.00065
Na3 -0.00004 0.00011 -0.00010
Na4 -0.00004 0.00000 0.00032
Na5 0.00020 0.00000 0.00059
Na6 0.00750 -0.00441 0.00047
As1 -0.00017 0.00000 -0.00309
As2 0.00011 0.00000 -0.00040
As3 -0.12338 0.06825 -0.00011
As4 0.00015 0.00000 -0.00105
As5 0.00010 0.00000 -0.00152
As6 0.00015 0.00000 -0.00080
Zn1 -0.00030 0.00000 0.00055
Zn2 -0.00023 0.00000 0.00219
Zn3 -0.00035 0.00000 0.00101
Zn4 -0.00031 0.00000 -0.00073
Zn5 0.11240 -0.06162 0.00025
Zn6 0.00050 -0.00015 -0.00007
Zn7 -0.00019 -0.00001 0.00246
Zn8 -0.00036 -0.00001 -0.00121
Zn9 0.00035 0.00000 0.00002
Zn10 0.00010 0.00000 0.00114
Zn11 0.00035 -0.00005 0.00008
Zn12 0.00021 -0.00003 0.00041

As3 moved by -0.00040 0.00070 -0.01498; energy -110885.011895
Se1 -0.00039 0.00000 -0.00222
Se2 0.00017 0.00000 -0.00330
Se3 -0.00012 0.00020 -0.01282
Se4 0.00027 0.00000 -0.00296
Se5 -0.00026 0.00000 -0.00293
Se6 0.00003 0.00000 -0.00286
Na1 -0.00055 0.00000 0.00250
Na2 0.00027 0.00001 0.00287
Na3 0.00014 0.00000 0.00198
Na4 -0.00004 0.00000 0.00287
Na5 0.00020 0.00000 0.00283
Na6 -0.00003 0.00037 -0.01611
As1 -0.00017 0.00000 -0.00525
As2 0.00011 0.00000 -0.00262
As3 0.00400 -0.00661 0.11840
As4 0.00014 0.00000 -0.00335
As5 0.00010 0.00000 -0.00374
As6 0.00015 0.00000 -0.00406
Zn1 -0.00030 0.00000 0.00251
Zn2 -0.00023 0.00000 0.00265
Zn3 -0.00034 0.00000 0.00264
Zn4 -0.00030 0.00000 0.00028
Zn5 -0.00338 0.00604 -0.00932
Zn6 0.00024 -0.00001 -0.07893
Zn7 -0.00022 0.00000 0.00349
Zn8 -0.00038 0.00000 0.00050
Zn9 0.00035 0.00000 0.00169
Zn10 0.00010 0.00000 0.00214
Zn11 0.00026 0.00000 0.00181
Zn12 0.00016 0.00000 0.00131

As3 moved by 0.00040 -0.00070 0.01498; energy -110885.011896
Se1 -0.00039 0.00000 0.00271
Se2 0.00017 0.00000 0.00203
Se3 0.00011 -0.00019 0.01177
Se4 0.00027 0.00000 0.00241
Se5 -0.00026 0.00000 0.00239
Se6 0.00003 0.00000 0.00249
Na1 -0.00055 0.00000 -0.00174
Na2 0.00027 0.00001 -0.00156
Na3 0.00013 0.00002 -0.00217
Na4 -0.00004 0.00000 -0.00222
Na5 0.00020 0.00000 -0.00164
Na6 0.00045 -0.00042 0.01682
As1 -0.00017 0.00000 -0.00094
As2 0.00011 0.00000 0.00180
As3 -0.00354 0.00651 -0.11587
As4 0.00014 0.00000 0.00124
As5 0.00010 0.00000 0.00070
As6 0.00015 0.00000 0.00248
Zn1 -0.00030 0.00000 -0.00139
Zn2 -0.00023 0.00000 0.00174
Zn3 -0.00035 0.00000 -0.00062
Zn4 -0.00031 0.00000 -0.00173
Zn5 0.00348 -0.00587 0.01241
Zn6 0.00018 -0.00004 0.07396
Zn7 -0.00021 0.00000 0.00144
Zn8 -0.00037 0.00000 -0.00291
Zn9 0.00035 0.00000 -0.00163
Zn10 0.00010 0.00000 0.00014
Zn11 0.00027 -0.00001 -0.00163
Zn12 0.00017 0.00000 -0.00047

As4 moved by -0.01299 0.00750 0.00000; energy -110885.011719
Se1 -0.00046 0.00004 0.00026
Se2 0.00017 0.00000 -0.00062
Se3 -0.00015 0.00009 -0.00037
Se4 -0.00333 0.00213 -0.00027
Se5 -0.00026 0.00000 -0.00026
Se6 0.00003 0.00000 -0.00018
Na1 -0.00055 0.00000 0.00037
Na2 0.00027 0.00001 0.00065
Na3 -0.00724 0.00411 0.00009
Na4 0.00014 -0.00011 0.00031
Na5 0.00020 0.00000 0.00059
Na6 0.00020 -0.00001 0.00025
As1 -0.00018 0.00000 -0.00308
As2 0.00011 0.00000 -0.00040
As3 0.00020 0.00000 -0.00055
As4 0.12059 -0.07272 -0.00062
As5 0.00010 0.00000 -0.00151
As6 0.00015 0.00000 -0.00079
Zn1 -0.00028 -0.00002 0.00055
Zn2 -0.00023 0.00000 0.00219
Zn3 -0.00035 0.00000 0.00101
Zn4 -0.00030 0.00000 -0.00073
Zn5 0.00009 0.00001 0.00109
Zn6 0.00011 0.00005 -0.00025
Zn7 -0.10931 0.06623 0.00159
Zn8 -0.00064 0.00019 -0.00096
Zn9 0.00035 0.00000 0.00002
Zn10 0.00010 0.00000 0.00113
Zn11 0.00027 0.00000 0.00008
Zn12 0.00017 0.00000 0.00041

As4 moved by 0.01299 -0.00750 0.00000; energy -110885.011722
Se1 -0.00033 -0.00004 0.00026
Se2 0.00017 0.00000 -0.00063
Se3 0.00015 -0.00007 -0.00037
Se4 0.00391 -0.00206 -0.00027
Se5 -0.00026 0.00000 -0.00026
Se6 0.00003 0.00000 -0.00018
Na1 -0.00055 0.00000 0.00038
Na2 0.00027 0.00001 0.00065
Na3 0.00735 -0.00437 0.00014
Na4 -0.00022 0.00010 0.00031
Na5 0.00020 0.00000 0.00059
Na6 0.00020 0.00000 0.00025
As1 -0.00016 0.00000 -0.00309
As2 0.00011 0.00000 -0.00040
As3 0.00021 -0.00001 -0.00056
As4 -0.12302 0.06804 -0.00061
As5 0.00010 0.00000 -0.00152
As6 0.00015 0.00000 -0.00080
Zn1 -0.00033 0.00002 0.00055
Zn2 -0.00023 0.00000 0.00219
Zn3 -0.00035 0.00000 0.00101
Zn4 -0.00031 0.00000 -0.00073
Zn5 0.00011 -0.00001 0.00109
Zn6 0.00028 -0.00005 -0.00025
Zn7 0.11167 -0.06140 0.00162
Zn8 -0.00009 -0.00014 -0.00104
Zn9 0.00035 0.00000 0.00002
Zn10 0.00010 0.00000 0.00114
Zn11 0.00027 0.00000 0.00008
Zn12 0.00017 0.00000 0.00042

As4 moved by -0.00040 0.00070 -0.01498; energy -110885.011896
Se1 -0.00040 0.00000 -0.00227
Se2 0.00017 0.00000 -0.00333
Se3 -0.00001 0.00001 -0.00419
Se4 0.00015 0.00020 -0.01278
Se5 -0.00026 0.00000 -0.00296
Se6 0.00003 0.00000 -0.00288
Na1 -0.00055 0.00000 0.00253
Na2 0.00027 0.00001 0.00290
Na3 -0.00011 0.00039 -0.01632
Na4 -0.00003 -0.00001 0.00272
Na5 0.00020 0.00000 0.00284
Na6 0.00020 -0.00001 0.00232
As1 -0.00017 0.00000 -0.00528
As2 0.00011 0.00000 -0.00265
As3 0.00021 0.00000 -0.00286
As4 0.00393 -0.00659 0.11869
As5 0.00010 0.00000 -0.00377
As6 0.00015 0.00000 -0.00303
Zn1 -0.00030 0.00000 0.00255
Zn2 -0.00023 0.00000 0.00265
Zn3 -0.00034 0.00000 0.00266
Zn4 -0.00030 0.00000 0.00029
Zn5 0.00010 0.00000 0.00220
Zn6 0.00019 0.00000 0.00152
Zn7 -0.00368 0.00602 -0.00830
Zn8 -0.00032 -0.00001 -0.08028
Zn9 0.00035 0.00000 0.00171
Zn10 0.00010 0.00000 0.00215
Zn11 0.00027 0.00000 0.00176
Zn12 0.00017 0.00000 0.00141

As4 moved by 0.00040 -0.00070 0.01498; energy -110885.011883
Se1 -0.00039 0.00000 0.00276
Se2 0.00017 0.00000 0.00206
Se3 0.00000 0.00000 0.00348
Se4 0.00039 -0.00019 0.01194
Se5 -0.00026 0.00000 0.00242
Se6 0.00003 0.00000 0.00250
Na1 -0.00055 0.00000 -0.00176
Na2 0.00027 0.00001 -0.00159
Na3 0.00040 -0.00040 0.01632
Na4 -0.00005 0.00001 -0.00208
Na5 0.00020 0.00000 -0.00165
Na6 0.00020 -0.00001 -0.00180
As1 -0.00017 0.00000 -0.00091
As2 0.00011 0.00000 0.00183
As3 0.00020 0.00000 0.00173
As4 -0.00360 0.00650 -0.11714
As5 0.00010 0.00000 0.00072
As6 0.00015 0.00000 0.00142
Zn1 -0.00030 0.00000 -0.00143
Zn2 -0.00023 0.00000 0.00174
Zn3 -0.00035 0.00000 -0.00064
Zn4 -0.00031 0.00000 -0.00174
Zn5 0.00010 0.00000 -0.00002
Zn6 0.00020 -0.00001 -0.00200
Zn7 0.00316 -0.00585 0.01415
Zn8 -0.00040 -0.00003 0.07337
Zn9 0.00035 0.00000 -0.00165
Zn10 0.00010 0.00000 0.00013
Zn11 0.00027 0.00000 -0.00159
Zn12 0.00017 0.00000 -0.00057

As5 moved by -0.01299 0.00750 0.00000; energy -110885.011696
Se1 -0.00039 0.00000 0.00025
Se2 0.00016 0.00001 -0.00064
Se3 0.00000 0.00000 -0.00038
Se4 0.00027 0.00000 -0.00028
Se5 -0.00395 0.00208 -0.00027
Se6 -0.00012 0.00008 -0.00019
Na1 -0.00055 0.00000 0.00038
Na2 0.00044 -0.00009 0.00067
Na3 0.00013 0.00001 -0.00009
Na4 -0.00004 0.00000 0.00033
Na5 -0.00643 0.00399 0.00040
Na6 0.00020 -0.00001 0.00026
As1 -0.00017 0.00000 -0.00309
As2 0.00011 0.00000 -0.00041
As3 0.00020 0.00000 -0.00057
As4 0.00014 0.00000 -0.00106
As5 0.12604 -0.06946 -0.00191
As6 0.00015 0.00000 -0.00080
Zn1 -0.00030 0.00000 0.00056
Zn2 -0.00023 0.00000 0.00219
Zn3 -0.00036 0.00001 0.00101
Zn4 -0.00033 0.00002 -0.00072
Zn5 0.00010 0.00000 0.00109
Zn6 0.00020 0.00000 -0.00024
Zn7 -0.00022 0.00000 0.00247
Zn8 -0.00037 0.00000 -0.00120
Zn9 -0.00013 0.00024 -0.00021
Zn10 -0.11490 0.06308 0.00195
Zn11 0.00018 0.00005 0.00009
Zn12 0.00016 0.00001 0.00042

As5 moved by 0.01299 -0.00750 0.00000; energy -110885.011699
Se1 -0.00039 0.00000 0.00025
Se2 0.00018 0.00000 -0.00064
Se3 0.00000 0.00000 -0.00038
Se4 0.00027 0.00000 -0.00028
Se5 0.00339 -0.00215 -0.00027
Se6 0.00018 -0.00009 -0.00019
Na1 -0.00055 0.00000 0.00038
Na2 0.00010 0.00010 0.00066
Na3 0.00013 0.00001 -0.00009
Na4 -0.00004 0.00000 0.00032
Na5 0.00698 -0.00373 0.00038
Na6 0.00020 0.00000 0.00026
As1 -0.00017 0.00000 -0.00309
As2 0.00011 0.00000 -0.00041
As3 0.00021 0.00000 -0.00056
As4 0.00014 0.00000 -0.00106
As5 -0.12305 0.07430 -0.00194
As6 0.00015 0.00000 -0.00080
Zn1 -0.00030 0.00000 0.00056
Zn2 -0.00023 0.00000 0.00219
Zn3 -0.00033 -0.00001 0.00101
Zn4 -0.00028 -0.00002 -0.00072
Zn5 0.00010 0.00000 0.00109
Zn6 0.00020 0.00000 -0.00024
Zn7 -0.00022 0.00000 0.00246
Zn8 -0.00037 0.00000 -0.00120
Zn9 0.00080 -0.00029 -0.00015
Zn10 0.11224 -0.06804 0.00194
Zn11 0.00035 -0.00005 0.00009
Zn12 0.00018 -0.00001 0.00042

As5 moved by -0.00040 0.00070 -0.01498; energy -110885.011935
Se1 -0.00039 0.00000 -0.00220
Se2 0.00017 0.00000 -0.00329
Se3 0.00000 0.00000 -0.00301
Se4 0.00027 0.00000 -0.00293
Se5 -0.00036 0.00019 -0.01226
Se6 0.00003 0.00001 -0.00404
Na1 -0.00055 0.00000 0.00249
Na2 0.00028 0.00000 0.00271
Na3 0.00013 0.00001 0.00212
Na4 -0.00004 0.00000 0.00285
Na5 0.00000 0.00038 -0.01518
Na6 0.00020 -0.00001 0.00228
As1 -0.00017 0.00000 -0.00524
As2 0.00011 0.00000 -0.00265
As3 0.00021 0.00000 -0.00278
As4 0.00014 0.00000 -0.00329
As5 0.00394 -0.00664 0.11271
As6 0.00015 0.00000 -0.00303
Zn1 -0.00030 0.00000 0.00250
Zn2 -0.00023 0.00000 0.00264
Zn3 -0.00035 0.00000 0.00266
Zn4 -0.00031 0.00000 0.00027
Zn5 0.00010 0.00000 0.00208
Zn6 0.00020 0.00000 0.00140
Zn7 -0.00022 0.00000 0.00348
Zn8 -0.00038 0.00000 0.00047
Zn9 0.00029 0.00004 -0.07517
Zn10 -0.00337 0.00602 -0.00890
Zn11 0.00026 0.00000 0.00182
Zn12 0.00017 0.00000 0.00150

As5 moved by 0.00040 -0.00070 0.01498; energy -110885.011871
Se1 -0.00039 0.00000 0.00271
Se2 0.00017 0.00000 0.00204
Se3 0.00000 0.00000 0.00227
Se4 0.00027 0.00000 0.00240
Se5 -0.00015 -0.00020 0.01203
Se6 0.00004 -0.00001 0.00363
Na1 -0.00055 0.00000 -0.00174
Na2 0.00027 0.00001 -0.00140
Na3 0.00014 0.00001 -0.00232
Na4 -0.00004 0.00000 -0.00222
Na5 0.00038 -0.00034 0.01618
Na6 0.00020 -0.00001 -0.00178
As1 -0.00017 0.00000 -0.00094
As2 0.00011 0.00000 0.00185
As3 0.00020 0.00000 0.00167
As4 0.00014 0.00000 0.00120
As5 -0.00379 0.00673 -0.11953
As6 0.00015 0.00000 0.00143
Zn1 -0.00030 0.00000 -0.00139
Zn2 -0.00023 0.00000 0.00174
Zn3 -0.00035 0.00000 -0.00064
Zn4 -0.00030 0.00000 -0.00172
Zn5 0.00010 0.00000 0.00010
Zn6 0.00020 0.00000 -0.00189
Zn7 -0.00022 0.00000 0.00144
Zn8 -0.00037 0.00000 -0.00289
Zn9 0.00039 0.00000 0.07977
Zn10 0.00366 -0.00617 0.01032
Zn11 0.00027 0.00000 -0.00166
Zn12 0.00017 0.00000 -0.00066

As6 moved by -0.01299 0.00750 0.00000; energy -110885.011693
Se1 -0.00039 0.00000 0.00025
Se2 0.00017 0.00000 -0.00064
Se3 -0.00003 0.00002 -0.00038
Se4 0.00027 0.00000 -0.00028
Se5 -0.00027 0.00001 -0.00027
Se6 -0.00369 0.00209 -0.00019
Na1 -0.00055 0.00000 0.00038
Na2 0.00027 0.00001 0.00066
Na3 0.00014 0.00001 -0.00009
Na4 -0.00004 0.00000 0.00032
Na5 0.00037 -0.00009 0.00060
Na6 -0.00650 0.00404 0.00006
As1 -0.00017 0.00000 -0.00309
As2 0.00011 0.00000 -0.00041
As3 0.00020 -0.00001 -0.00056
As4 0.00014 0.00000 -0.00106
As5 0.00010 0.00000 -0.00152
As6 0.12636 -0.06964 -0.00119
Zn1 -0.00030 0.00000 0.00056
Zn2 -0.00023 0.00000 0.00219
Zn3 -0.00035 0.00000 0.00101
Zn4 -0.00031 0.00000 -0.00072
Zn5 0.00006 0.00002 0.00109
Zn6 0.00012 0.00004 -0.00024
Zn7 -0.00022 0.00000 0.00246
Zn8 -0.00037 0.00000 -0.00120
Zn9 0.00033 0.00001 0.00003
Zn10 0.00007 0.00002 0.00114
Zn11 -0.00023 0.00026 -0.00013
Zn12 -0.11509 0.06323 0.00122

As6 moved by 0.01299 -0.00750 0.00000; energy -110885.011697
Se1 -0.00039 0.00000 0.00025
Se2 0.00017 0.00000 -0.00064
Se3 0.00003 -0.00001 -0.00038
Se4 0.00027 0.00000 -0.00028
Se5 -0.00025 0.00000 -0.00027
Se6 0.00371 -0.00217 -0.00019
Na1 -0.00055 0.00000 0.00038
Na2 0.00027 0.00001 0.00066
Na3 0.00013 0.00001 -0.00009
Na4 -0.00004 0.00000 0.00032
Na5 0.00003 0.00010 0.00060
Na6 0.00704 -0.00379 0.00006
As1 -0.00017 0.00000 -0.00309
As2 0.00011 0.00000 -0.00041
As3 0.00021 -0.00001 -0.00056
As4 0.00014 0.00000 -0.00106
As5 0.00010 0.00000 -0.00152
As6 -0.12325 0.07448 -0.00121
Zn1 -0.00030 0.00000 0.00056
Zn2 -0.00023 0.00000 0.00219
Zn3 -0.00035 0.00000 0.00101
Zn4 -0.00030 0.00000 -0.00072
Zn5 0.00014 -0.00002 0.00109
Zn6 0.00027 -0.00005 -0.00024
Zn7 -0.00022 0.00000 0.00246
Zn8 -0.00037 0.00000 -0.00120
Zn9 0.00036 -0.00001 0.00003
Zn10 0.00013 -0.00002 0.00114
Zn11 0.00074 -0.00030 -0.00012
Zn12 0.11256 -0.06820 0.00122

As6 moved by -0.00040 0.00070 -0.01498; energy -110885.011928
Se1 -0.00039 0.00000 -0.00217
Se2 0.00017 0.00000 -0.00325
Se3 0.00000 0.00000 -0.00300
Se4 0.00027 0.00000 -0.00291
Se5 -0.00026 0.00000 -0.00289
Se6 -0.00008 0.00019 -0.01213
Na1 -0.00055 0.00000 0.00246
Na2 0.00027 0.00001 0.00284
Na3 0.00013 0.00001 0.00211
Na4 -0.00004 0.00000 0.00282
Na5 0.00021 -0.00001 0.00263
Na6 -0.00002 0.00038 -0.01565
As1 -0.00017 0.00000 -0.00521
As2 0.00011 0.00000 -0.00258
As3 0.00021 0.00000 -0.00384
As4 0.00014 0.00000 -0.00327
As5 0.00010 0.00000 -0.00375
As6 0.00400 -0.00665 0.11288
Zn1 -0.00030 0.00000 0.00248
Zn2 -0.00023 0.00000 0.00264
Zn3 -0.00034 0.00000 0.00262
Zn4 -0.00030 0.00000 0.00026
Zn5 0.00010 0.00000 0.00195
Zn6 0.00019 0.00000 0.00144
Zn7 -0.00022 0.00000 0.00347
Zn8 -0.00038 0.00000 0.00046
Zn9 0.00035 0.00000 0.00168
Zn10 0.00010 0.00000 0.00212
Zn11 0.00024 0.00004 -0.07486
Zn12 -0.00331 0.00603 -0.00933

As6 moved by 0.00040 -0.00070 0.01498; energy -110885.011886
Se1 -0.00039 0.00000 0.00269
Se2 0.00017 0.00000 0.00200
Se3 0.00000 0.00000 0.00226
Se4 0.00027 0.00000 0.00237
Se5 -0.00026 0.00000 0.00237
Se6 0.00015 -0.00020 0.01207
Na1 -0.00055 0.00000 -0.00171
Na2 0.00027 0.00001 -0.00154
Na3 0.00014 0.00001 -0.00231
Na4 -0.00004 0.00000 -0.00219
Na5 0.00020 0.00001 -0.00145
Na6 0.00040 -0.00035 0.01598
As1 -0.00017 0.00000 -0.00096
As2 0.00011 0.00000 0.00178
As3 0.00020 0.00000 0.00270
As4 0.00014 0.00000 0.00118
As5 0.00010 0.00000 0.00072
As6 -0.00375 0.00675 -0.11827
Zn1 -0.00030 0.00000 -0.00137
Zn2 -0.00023 0.00000 0.00175
Zn3 -0.00035 0.00000 -0.00060
Zn4 -0.00031 0.00000 -0.00172
Zn5 0.00010 0.00000 0.00022
Zn6 0.00020 -0.00001 -0.00194
Zn7 -0.00022 0.00000 0.00145
Zn8 -0.00037 0.00000 -0.00287
Zn9 0.00035 0.00000 -0.00164
Zn10 0.00010 0.00000 0.00015
Zn11 0.00027 -0.00001 0.07957
Zn12 0.00373 -0.00619 0.00932

Zn1 moved by -0.01299 0.00750 0.00000; energy -110885.012465
Se1 -0.03581 0.02155 0.00106
Se2 -0.00001 0.00010 -0.00063
Se3 0.00000 0.00000 -0.00038
Se4 0.00058 -0.00018 -0.00027
Se5 -0.00026 0.00000 -0.00027
Se6 0.00003 0.00000 -0.00018
Na1 -0.00041 -0.00008 0.00037
Na2 0.00027 0.00000 0.00065
Na3 0.00013 0.00001 -0.00009
Na4 0.00200 -0.00117 0.00029
Na5 0.00020 0.00000 0.00059
Na6 0.00020 -0.00001 0.00026
As1 -0.00096 0.00044 -0.00288
As2 0.00010 0.00001 -0.00041
As3 0.00021 0.00000 -0.00056
As4 0.00017 -0.00002 -0.00105
As5 0.00010 0.00000 -0.00152
As6 0.00015 0.00000 -0.00080
Zn1 0.03555 -0.02175 -0.00039
Zn2 -0.00217 0.00109 0.00218
Zn3 -0.00037 0.00001 0.00101
Zn4 -0.00031 0.00000 -0.00072
Zn5 0.00010 0.00000 0.00109
Zn6 0.00020 0.00000 -0.00024
Zn7 -0.00020 -0.00001 0.00246
Zn8 -0.00040 0.00001 -0.00120
Zn9 0.00035 0.00000 0.00003
Zn10 0.00010 0.00000 0.00114
Zn11 0.00027 0.00000 0.00008
Zn12 0.00017 0.00000 0.00042

Zn1 moved by 0.01299 -0.00750 0.00000; energy -110885.012457
Se1 0.03602 -0.01983 0.00113
Se2 0.00034 -0.00010 -0.00063
Se3 0.00000 0.00000 -0.00038
Se4 -0.00004 0.00018 -0.00027
Se5 -0.00026 0.00000 -0.00027
Se6 0.00003 0.00000 -0.00018
Na1 -0.00069 0.00009 0.00037
Na2 0.00027 0.00001 0.00065
Na3 0.00014 0.00001 -0.00009
Na4 -0.00207 0.00118 0.00026
Na5 0.00020 0.00000 0.00059
Na6 0.00020 -0.00001 0.00026
As1 0.00061 -0.00047 -0.00289
As2 0.00012 0.00000 -0.00041
As3 0.00020 0.00000 -0.00056
As4 0.00011 0.00002 -0.00105
As5 0.00010 0.00000 -0.00152
As6 0.00015 0.00000 -0.00080
Zn1 -0.03711 0.02010 -0.00043
Zn2 0.00168 -0.00114 0.00218
Zn3 -0.00032 -0.00001 0.00101
Zn4 -0.00030 0.00000 -0.00072
Zn5 0.00010 0.00000 0.00109
Zn6 0.00020 0.00000 -0.00024
Zn7 -0.00023 0.00001 0.00246
Zn8 -0.00035 -0.00002 -0.00121
Zn9 0.00035 0.00000 0.00003
Zn10 0.00010 0.00000 0.00114
Zn11 0.00027 0.00000 0.00008
Zn12 0.00017 0.00000 0.00042

Zn1 moved by -0.00040 0.00070 -0.01498; energy -110885.011788
Se1 -0.00150 0.00185 -0.04507
Se2 0.00016 0.00001 0.00190
Se3 0.00000 0.00000 0.00194
Se4 0.00028 -0.00002 0.00222
Se5 -0.00026 0.00000 0.00206
Se6 0.00003 0.00000 0.00214
Na1 -0.00055 0.00000 -0.00175
Na2 0.00027 0.00001 -0.00129
Na3 0.00014 0.00001 -0.00205
Na4 0.00004 -0.00011 -0.01751
Na5 0.00020 0.00000 -0.00134
Na6 0.00020 -0.00001 -0.00151
As1 -0.00018 0.00002 -0.07271
As2 0.00011 0.00000 0.00155
As3 0.00020 0.00000 0.00139
As4 0.00014 0.00000 0.00093
As5 0.00010 0.00000 0.00042
As6 0.00015 0.00000 0.00112
Zn1 0.00079 -0.00186 0.13193
Zn2 -0.00029 0.00011 0.00331
Zn3 -0.00035 0.00000 -0.00047
Zn4 -0.00031 0.00000 -0.00165
Zn5 0.00010 0.00000 0.00022
Zn6 0.00020 0.00000 -0.00169
Zn7 -0.00022 0.00000 0.00152
Zn8 -0.00037 0.00000 -0.00265
Zn9 0.00035 0.00000 -0.00143
Zn10 0.00010 0.00000 0.00026
Zn11 0.00027 0.00000 -0.00136
Zn12 0.00017 0.00000 -0.00044

Zn1 moved by 0.00040 -0.00070 0.01498; energy -110885.011825
Se1 0.00080 -0.00200 0.04520
Se2 0.00017 -0.00001 -0.00318
Se3 0.00000 0.00000 -0.00271
Se4 0.00026 0.00002 -0.00278
Se5 -0.00026 0.00000 -0.00261
Se6 0.00003 0.00000 -0.00252
Na1 -0.00055 0.00001 0.00248
Na2 0.00027 0.00001 0.00261
Na3 0.00013 0.00001 0.00187
Na4 -0.00012 0.00011 0.01868
Na5 0.00020 0.00000 0.00254
Na6 0.00020 -0.00001 0.00204
As1 -0.00014 -0.00006 0.06235
As2 0.00011 0.00000 -0.00237
As3 0.00021 0.00000 -0.00252
As4 0.00014 0.00000 -0.00305
As5 0.00010 0.00000 -0.00347
As6 0.00015 0.00000 -0.00273
Zn1 -0.00150 0.00203 -0.12675
Zn2 -0.00017 -0.00010 0.00108
Zn3 -0.00034 0.00000 0.00250
Zn4 -0.00030 0.00000 0.00020
Zn5 0.00010 0.00000 0.00196
Zn6 0.00020 0.00000 0.00121
Zn7 -0.00022 0.00000 0.00341
Zn8 -0.00037 0.00000 0.00025
Zn9 0.00035 0.00000 0.00149
Zn10 0.00010 0.00000 0.00202
Zn11 0.00027 0.00000 0.00154
Zn12 0.00017 0.00000 0.00128

Zn2 moved by -0.01299 0.00750 0.00000; energy -110885.011650
Se1 0.00118 -0.00092 0.00026
Se2 -0.00002 0.00010 -0.00063
Se3 0.00000 0.00000 -0.00038
Se4 0.00029 -0.00001 -0.00027
Se5 -0.00026 0.00000 -0.00027
Se6 0.00003 0.00000 -0.00018
Na1 -0.00436 0.00213 0.00032
Na2 0.00027 0.00000 0.00065
Na3 0.00013 0.00001 -0.00009
Na4 -0.00006 0.00001 0.00032
Na5 0.00020 0.00000 0.00059
Na6 0.00020 -0.00001 0.00026
As1 -0.12466 0.07548 -0.00354
As2 0.00008 0.00002 -0.00041
As3 0.00021 0.00000 -0.00056
As4 0.00014 0.00000 -0.00105
As5 0.00010 0.00000 -0.00152
As6 0.00015 0.00000 -0.00080
Zn1 -0.00223 0.00111 0.00059
Zn2 0.12859 -0.07789 0.00267
Zn3 -0.00030 -0.00002 0.00101
Zn4 -0.00031 0.00000 -0.00072
Zn5 0.00010 0.00000 0.00109
Zn6 0.00020 0.00000 -0.00024
Zn7 -0.00022 0.00000 0.00246
Zn8 -0.00037 0.00000 -0.00120
Zn9 0.00035 0.00000 0.00003
Zn10 0.00010 0.00000 0.00114
Zn11 0.00027 0.00000 0.00008
Zn12 0.00017 0.00000 0.00042

Zn2 moved by 0.01299 -0.00750 0.00000; energy -110885.011644
Se1 -0.00197 0.00090 0.00025
Se2 0.00035 -0.00011 -0.00063
Se3 0.00000 0.00000 -0.00038
Se4 0.00025 0.00001 -0.00027
Se5 -0.00026 0.00000 -0.00027
Se6 0.00003 0.00000 -0.00018
Na1 0.00320 -0.00223 0.00032
Na2 0.00027 0.00001 0.00065
Na3 0.00013 0.00001 -0.00009
Na4 -0.00002 -0.00002 0.00032
Na5 0.00020 0.00000 0.00059
Na6 0.00020 -0.00001 0.00026
As1 0.12745 -0.07006 -0.00354
As2 0.00014 -0.00002 -0.00041
As3 0.00021 0.00000 -0.00056
As4 0.00014 0.00000 -0.00106
As5 0.00010 0.00000 -0.00152
As6 0.00015 0.00000 -0.00080
Zn1 0.00162 -0.00112 0.00059
Zn2 -0.13210 0.07261 0.00267
Zn3 -0.00039 0.00003 0.00101
Zn4 -0.00030 0.00000 -0.00072
Zn5 0.00010 0.00000 0.00109
Zn6 0.00020 0.00000 -0.00024
Zn7 -0.00022 0.00000 0.00246
Zn8 -0.00038 0.00000 -0.00120
Zn9 0.00035 0.00000 0.00003
Zn10 0.00010 0.00000 0.00114
Zn11 0.00027 0.00000 0.00008
Zn12 0.00017 0.00000 0.00042

Zn2 moved by -0.00040 0.00070 -0.01498; energy -110885.012613
Se1 -0.00034 -0.00008 -0.00560
Se2 0.00016 0.00001 -0.00052
Se3 0.00000 0.00000 0.00016
Se4 0.00027 0.00000 0.00030
Se5 -0.00026 0.00000 0.00028
Se6 0.00003 0.00000 0.00036
Na1 -0.00067 0.00021 -0.00629
Na2 0.00027 0.00001 0.00019
Na3 0.00013 0.00001 -0.00055
Na4 -0.00004 0.00000 -0.00062
Na5 0.00020 0.00000 0.00014
Na6 0.00020 -0.00001 -0.00016
As1 -0.00410 0.00681 -0.00784
As2 0.00011 0.00000 0.00003
As3 0.00020 0.00000 -0.00011
As4 0.00014 0.00000 -0.00059
As5 0.00010 0.00000 -0.00107
As6 0.00015 0.00000 -0.00035
Zn1 -0.00036 0.00010 0.00158
Zn2 0.00383 -0.00705 0.01909
Zn3 -0.00034 0.00000 0.00090
Zn4 -0.00031 0.00000 -0.00092
Zn5 0.00010 0.00000 0.00089
Zn6 0.00020 0.00000 -0.00058
Zn7 -0.00022 0.00000 0.00225
Zn8 -0.00037 0.00000 -0.00155
Zn9 0.00035 0.00000 -0.00031
Zn10 0.00010 0.00000 0.00093
Zn11 0.00027 0.00000 -0.00025
Zn12 0.00017 0.00000 0.00022

Zn2 moved by 0.00040 -0.00070 0.01498; energy -110885.012677
Se1 -0.00044 0.00009 0.00623
Se2 0.00017 -0.00001 -0.00074
Se3 0.00000 0.00000 -0.00092
Se4 0.00027 0.00000 -0.00084
Se5 -0.00026 0.00000 -0.00081
Se6 0.00003 0.00000 -0.00072
Na1 -0.00044 -0.00019 0.00702
Na2 0.00027 0.00001 0.00111
Na3 0.00013 0.00001 0.00036
Na4 -0.00004 0.00000 0.00127
Na5 0.00020 0.00000 0.00104
Na6 0.00020 -0.00001 0.00067
As1 0.00371 -0.00672 0.00196
As2 0.00011 0.00000 -0.00084
As3 0.00021 0.00000 -0.00101
As4 0.00014 0.00000 -0.00151
As5 0.00010 0.00000 -0.00197
As6 0.00015 0.00000 -0.00125
Zn1 -0.00024 -0.00011 -0.00065
Zn2 -0.00423 0.00695 -0.01494
Zn3 -0.00035 0.00000 0.00113
Zn4 -0.00030 0.00000 -0.00053
Zn5 0.00010 0.00000 0.00129
Zn6 0.00020 0.00000 0.00009
Zn7 -0.00022 0.00000 0.00268
Zn8 -0.00037 0.00000 -0.00087
Zn9 0.00035 0.00000 0.00036
Zn10 0.00010 0.00000 0.00134
Zn11 0.00027 0.00000 0.00042
Zn12 0.00017 0.00000 0.00062

Zn3 moved by -0.01299 0.00750 0.00000; energy -110885.012456
Se1 -0.00039 0.00000 0.00025
Se2 -0.03258 0.01778 0.00022
Se3 0.00000 0.00000 -0.00038
Se4 0.00027 0.00000 -0.00027
Se5 -0.00048 0.00013 -0.00027
Se6 0.00003 0.00000 -0.00018
Na1 -0.00204 0.00088 0.00038
Na2 0.00033 -0.00003 0.00064
Na3 0.00013 0.00001 -0.00009
Na4 -0.00004 0.00000 0.00032
Na5 0.00020 0.00000 0.00059
Na6 0.00020 -0.00001 0.00026
As1 -0.00024 0.00004 -0.00309
As2 -0.00032 0.00029 -0.00023
As3 0.00021 0.00000 -0.00056
As4 0.00014 0.00000 -0.00105
As5 0.00009 0.00001 -0.00152
As6 0.00015 0.00000 -0.00080
Zn1 -0.00033 0.00001 0.00056
Zn2 -0.00019 -0.00002 0.00219
Zn3 0.03761 -0.02080 0.00002
Zn4 -0.00334 0.00170 -0.00075
Zn5 0.00010 0.00000 0.00109
Zn6 0.00020 0.00000 -0.00024
Zn7 -0.00022 0.00000 0.00246
Zn8 -0.00037 0.00000 -0.00121
Zn9 0.00034 0.00001 0.00003
Zn10 0.00009 0.00001 0.00114
Zn11 0.00027 0.00000 0.00008
Zn12 0.00017 0.00000 0.00042

Zn3 moved by 0.01299 -0.00750 0.00000; energy -110885.012447
Se1 -0.00040 0.00000 0.00025
Se2 0.03195 -0.01946 0.00021
Se3 0.00000 0.00000 -0.00038
Se4 0.00027 0.00000 -0.00027
Se5 -0.00004 -0.00013 -0.00027
Se6 0.00003 0.00000 -0.00018
Na1 0.00095 -0.00085 0.00038
Na2 0.00022 0.00004 0.00064
Na3 0.00013 0.00001 -0.00009
Na4 -0.00004 0.00000 0.00032
Na5 0.00020 0.00000 0.00059
Na6 0.00020 -0.00001 0.00026
As1 -0.00009 -0.00004 -0.00309
As2 0.00057 -0.00022 -0.00014
As3 0.00021 0.00000 -0.00056
As4 0.00014 0.00000 -0.00105
As5 0.00011 -0.00001 -0.00152
As6 0.00015 0.00000 -0.00080
Zn1 -0.00028 -0.00001 0.00056
Zn2 -0.00027 0.00003 0.00219
Zn3 -0.03733 0.02247 -0.00004
Zn4 0.00268 -0.00179 -0.00076
Zn5 0.00010 0.00000 0.00109
Zn6 0.00020 0.00000 -0.00024
Zn7 -0.00022 0.00000 0.00246
Zn8 -0.00037 0.00000 -0.00120
Zn9 0.00036 -0.00001 0.00003
Zn10 0.00011 -0.00001 0.00114
Zn11 0.00027 0.00000 0.00008
Zn12 0.00017 0.00000 0.00042

Zn3 moved by -0.00040 0.00070 -0.01498; energy -110885.011831
Se1 -0.00039 0.00000 0.00211
Se2 -0.00079 0.00165 -0.04642
Se3 0.00000 0.00000 0.00156
Se4 0.00027 0.00000 0.00168
Se5 -0.00026 0.00001 0.00183
Se6 0.00003 0.00000 0.00176
Na1 -0.00059 0.00008 -0.00814
Na2 0.00027 0.00000 -0.00158
Na3 0.00014 0.00001 -0.00172
Na4 -0.00004 0.00000 -0.00154
Na5 0.00020 0.00000 -0.00103
Na6 0.00020 -0.00001 -0.00122
As1 -0.00017 0.00000 -0.00140
As2 0.00006 0.00000 -0.08030
As3 0.00020 0.00000 0.00106
As4 0.00014 0.00000 0.00059
As5 0.00010 0.00000 0.00012
As6 0.00015 0.00000 0.00080
Zn1 -0.00030 0.00000 -0.00093
Zn2 -0.00023 0.00000 0.00208
Zn3 0.00079 -0.00191 0.12582
Zn4 -0.00038 0.00017 0.00902
Zn5 0.00010 0.00000 0.00036
Zn6 0.00020 0.00000 -0.00145
Zn7 -0.00022 0.00000 0.00171
Zn8 -0.00037 0.00000 -0.00244
Zn9 0.00035 0.00000 -0.00128
Zn10 0.00010 0.00000 0.00036
Zn11 0.00027 0.00000 -0.00113
Zn12 0.00017 0.00000 -0.00030

Zn3 moved by 0.00040 -0.00070 0.01498; energy -110885.011886
Se1 -0.00039 0.00000 -0.00162
Se2 0.00122 -0.00181 0.04473
Se3 0.00000 0.00000 -0.00232
Se4 0.00027 0.00000 -0.00224
Se5 -0.00025 -0.00001 -0.00239
Se6 0.00003 0.00000 -0.00214
Na1 -0.00051 -0.00008 0.00897
Na2 0.00027 0.00001 0.00285
Na3 0.00013 0.00001 0.00154
Na4 -0.00004 0.00000 0.00219
Na5 0.00020 0.00000 0.00223
Na6 0.00020 -0.00001 0.00175
As1 -0.00017 0.00000 -0.00479
As2 0.00018 -0.00004 0.07487
As3 0.00021 0.00000 -0.00220
As4 0.00014 0.00000 -0.00271
As5 0.00010 0.00000 -0.00317
As6 0.00015 0.00000 -0.00241
Zn1 -0.00030 0.00000 0.00205
Zn2 -0.00023 0.00000 0.00231
Zn3 -0.00159 0.00211 -0.11885
Zn4 -0.00023 -0.00016 -0.01039
Zn5 0.00010 0.00000 0.00182
Zn6 0.00020 0.00000 0.00097
Zn7 -0.00022 0.00000 0.00322
Zn8 -0.00038 0.00000 0.00004
Zn9 0.00035 0.00000 0.00134
Zn10 0.00010 0.00000 0.00192
Zn11 0.00027 0.00000 0.00130
Zn12 0.00017 0.00000 0.00114

Zn4 moved by -0.01299 0.00750 0.00000; energy -110885.011750
Se1 -0.00041 0.00001 0.00025
Se2 0.00053 -0.00024 -0.00064
Se3 0.00000 0.00000 -0.00038
Se4 0.00027 0.00000 -0.00027
Se5 -0.00046 0.00011 -0.00027
Se6 0.00003 0.00000 -0.00018
Na1 -0.00050 -0.00002 0.00039
Na2 -0.00247 0.00155 0.00062
Na3 0.00013 0.00001 -0.00010
Na4 -0.00004 0.00000 0.00032
Na5 0.00020 0.00000 0.00059
Na6 0.00020 -0.00001 0.00026
As1 -0.00019 0.00001 -0.00309
As2 -0.11187 0.06788 -0.00119
As3 0.00021 0.00000 -0.00056
As4 0.00014 0.00000 -0.00105
As5 0.00007 0.00002 -0.00152
As6 0.00015 0.00000 -0.00080
Zn1 -0.00031 0.00000 0.00056
Zn2 -0.00024 0.00000 0.00219
Zn3 -0.00334 0.00177 0.00111
Zn4 0.11723 -0.07104 0.00000
Zn5 0.00010 0.00000 0.00109
Zn6 0.00020 0.00000 -0.00024
Zn7 -0.00022 0.00000 0.00246
Zn8 -0.00037 0.00000 -0.00121
Zn9 0.00039 -0.00003 0.00002
Zn10 0.00009 0.00000 0.00114
Zn11 0.00027 0.00000 0.00008
Zn12 0.00017 0.00000 0.00042

Zn4 moved by 0.01299 -0.00750 0.00000; energy -110885.011742
Se1 -0.00038 -0.00001 0.00025
Se2 -0.00023 0.00019 -0.00063
Se3 0.00000 0.00000 -0.00038
Se4 0.00027 0.00000 -0.00027
Se5 -0.00006 -0.00012 -0.00027
Se6 0.00003 0.00000 -0.00018
Na1 -0.00060 0.00003 0.00038
Na2 0.00297 -0.00161 0.00060
Na3 0.00013 0.00001 -0.00009
Na4 -0.00004 0.00000 0.00032
Na5 0.00020 0.00000 0.00059
Na6 0.00020 -0.00001 0.00026
As1 -0.00015 -0.00001 -0.00309
As2 0.11490 -0.06300 -0.00119
As3 0.00021 0.00000 -0.00056
As4 0.00014 0.00000 -0.00105
As5 0.00013 -0.00001 -0.00152
As6 0.00015 0.00000 -0.00080
Zn1 -0.00030 0.00000 0.00056
Zn2 -0.00023 0.00000 0.00219
Zn3 0.00267 -0.00173 0.00107
Zn4 -0.12060 0.06626 0.00004
Zn5 0.00010 0.00000 0.00109
Zn6 0.00020 0.00000 -0.00024
Zn7 -0.00022 0.00000 0.00246
Zn8 -0.00037 0.00000 -0.00120
Zn9 0.00030 0.00003 0.00002
Zn10 0.00011 -0.00001 0.00114
Zn11 0.00027 0.00000 0.00008
Zn12 0.00017 0.00000 0.00042

Zn4 moved by -0.00040 0.00070 -0.01498; energy -110885.012654
Se1 -0.00039 0.00000 0.00138
Se2 0.00017 -0.00002 -0.01056
Se3 0.00000 0.00000 0.00082
Se4 0.00027 0.00000 0.00094
Se5 -0.00026 0.00001 0.00053
Se6 0.00003 0.00000 0.00102
Na1 -0.00055 0.00000 -0.00027
Na2 0.00020 0.00016 -0.00688
Na3 0.00013 0.00001 -0.00110
Na4 -0.00004 0.00000 -0.00083
Na5 0.00020 0.00000 -0.00042
Na6 0.00020 -0.00001 -0.00066
As1 -0.00017 0.00000 -0.00203
As2 -0.00343 0.00616 -0.00974
As3 0.00020 0.00000 0.00044
As4 0.00014 0.00000 -0.00004
As5 0.00010 0.00000 -0.00052
As6 0.00015 0.00000 0.00019
Zn1 -0.00030 0.00000 -0.00037
Zn2 -0.00023 0.00000 0.00200
Zn3 -0.00043 0.00016 0.01057
Zn4 0.00339 -0.00646 0.01643
Zn5 0.00010 0.00000 0.00064
Zn6 0.00020 0.00000 -0.00099
Zn7 -0.00022 0.00000 0.00200
Zn8 -0.00037 0.00000 -0.00197
Zn9 0.00035 0.00000 -0.00058
Zn10 0.00010 0.00000 0.00068
Zn11 0.00027 0.00000 -0.00066
Zn12 0.00017 0.00000 -0.00003

Zn4 moved by 0.00040 -0.00070 0.01498; energy -110885.012628
Se1 -0.00039 0.00000 -0.00087
Se2 0.00016 0.00002 0.00966
Se3 0.00000 0.00000 -0.00157
Se4 0.00027 0.00000 -0.00148
Se5 -0.00025 -0.00001 -0.00107
Se6 0.00003 0.00000 -0.00139
Na1 -0.00055 0.00001 0.00102
Na2 0.00034 -0.00014 0.00815
Na3 0.00013 0.00001 0.00091
Na4 -0.00004 0.00000 0.00148
Na5 0.00020 0.00000 0.00160
Na6 0.00020 -0.00001 0.00117
As1 -0.00017 0.00000 -0.00416
As2 0.00356 -0.00601 0.00965
As3 0.00021 0.00000 -0.00157
As4 0.00014 0.00000 -0.00207
As5 0.00010 0.00000 -0.00252
As6 0.00015 0.00000 -0.00179
Zn1 -0.00030 0.00000 0.00148
Zn2 -0.00023 0.00000 0.00239
Zn3 -0.00026 -0.00017 -0.00884
Zn4 -0.00391 0.00631 -0.01864
Zn5 0.00010 0.00000 0.00154
Zn6 0.00020 0.00000 0.00050
Zn7 -0.00022 0.00000 0.00293
Zn8 -0.00038 0.00000 -0.00044
Zn9 0.00035 0.00000 0.00064
Zn10 0.00010 0.00000 0.00160
Zn11 0.00027 0.00000 0.00083
Zn12 0.00017 0.00000 0.00086

Zn5 moved by -0.01299 0.00750 0.00000; energy -110885.011765
Se1 -0.00039 0.00000 0.00025
Se2 0.00017 0.00000 -0.00063
Se3 0.00039 -0.00019 -0.00037
Se4 0.00027 0.00000 -0.00027
Se5 -0.00026 0.00000 -0.00027
Se6 0.00000 0.00002 -0.00018
Na1 -0.00055 0.00000 0.00038
Na2 0.00027 0.00001 0.00065
Na3 0.00019 -0.00002 -0.00010
Na4 -0.00004 0.00000 0.00032
Na5 0.00020 0.00000 0.00059
Na6 -0.00249 0.00159 0.00029
As1 -0.00017 0.00000 -0.00309
As2 0.00011 0.00000 -0.00041
As3 -0.11207 0.06165 0.00026
As4 0.00013 0.00001 -0.00105
As5 0.00010 0.00000 -0.00152
As6 0.00011 0.00003 -0.00080
Zn1 -0.00030 0.00000 0.00056
Zn2 -0.00023 0.00000 0.00219
Zn3 -0.00035 0.00000 0.00101
Zn4 -0.00031 0.00000 -0.00072
Zn5 0.11803 -0.06497 0.00032
Zn6 -0.00305 0.00183 -0.00034
Zn7 -0.00023 0.00001 0.00246
Zn8 -0.00039 0.00001 -0.00121
Zn9 0.00035 0.00000 0.00003
Zn10 0.00010 0.00000 0.00114
Zn11 0.00023 0.00002 0.00008
Zn12 0.00014 0.00002 0.00042

Zn5 moved by 0.01299 -0.00750 0.00000; energy -110885.011767
Se1 -0.00039 0.00000 0.00025
Se2 0.00017 0.00000 -0.00063
Se3 -0.00037 0.00024 -0.00037
Se4 0.00027 0.00000 -0.00027
Se5 -0.00026 0.00000 -0.00027
Se6 0.00007 -0.00002 -0.00018
Na1 -0.00055 0.00000 0.00038
Na2 0.00027 0.00001 0.00065
Na3 0.00008 0.00004 -0.00010
Na4 -0.00004 0.00000 0.00032
Na5 0.00020 0.00000 0.00059
Na6 0.00293 -0.00153 0.00030
As1 -0.00017 0.00000 -0.00309
As2 0.00011 0.00000 -0.00041
As3 0.10973 -0.06643 0.00026
As4 0.00015 -0.00001 -0.00105
As5 0.00010 0.00000 -0.00152
As6 0.00019 -0.00002 -0.00080
Zn1 -0.00030 0.00000 0.00056
Zn2 -0.00023 0.00000 0.00219
Zn3 -0.00035 0.00000 0.00101
Zn4 -0.00031 0.00000 -0.00072
Zn5 -0.11513 0.06965 0.00029
Zn6 0.00341 -0.00188 -0.00031
Zn7 -0.00021 -0.00001 0.00246
Zn8 -0.00036 -0.00001 -0.00121
Zn9 0.00035 0.00000 0.00002
Zn10 0.00010 0.00000 0.00114
Zn11 0.00031 -0.00002 0.00008
Zn12 0.00020 -0.00002 0.00042

Zn5 moved by -0.00040 0.00070 -0.01498; energy -110885.012611
Se1 -0.00039 0.00000 0.00136
Se2 0.00017 0.00000 0.00056
Se3 0.00002 -0.00002 -0.01137
Se4 0.00027 0.00000 0.00094
Se5 -0.00026 0.00000 0.00092
Se6 0.00003 0.00000 0.00107
Na1 -0.00055 0.00000 -0.00057
Na2 0.00027 0.00001 -0.00034
Na3 0.00014 0.00001 -0.00075
Na4 -0.00004 0.00000 -0.00082
Na5 0.00020 0.00000 -0.00040
Na6 0.00011 0.00013 -0.00771
As1 -0.00017 0.00000 -0.00213
As2 0.00011 0.00000 0.00058
As3 -0.00319 0.00587 -0.01181
As4 0.00014 0.00000 0.00006
As5 0.00010 0.00000 -0.00053
As6 0.00015 0.00000 0.00006
Zn1 -0.00030 0.00000 -0.00032
Zn2 -0.00023 0.00000 0.00199
Zn3 -0.00035 0.00000 0.00028
Zn4 -0.00031 0.00000 -0.00117
Zn5 0.00368 -0.00618 0.02058
Zn6 0.00008 0.00018 0.01035
Zn7 -0.00022 0.00000 0.00200
Zn8 -0.00037 0.00000 -0.00200
Zn9 0.00035 0.00000 -0.00072
Zn10 0.00010 0.00000 0.00069
Zn11 0.00026 0.00000 -0.00077
Zn12 0.00017 0.00000 -0.00003

Zn5 moved by 0.00040 -0.00070 0.01498; energy -110885.012648
Se1 -0.00039 0.00000 -0.00085
Se2 0.00017 0.00000 -0.00182
Se3 -0.00002 0.00002 0.01021
Se4 0.00027 0.00000 -0.00148
Se5 -0.00026 0.00000 -0.00145
Se6 0.00003 0.00000 -0.00143
Na1 -0.00055 0.00000 0.00132
Na2 0.00027 0.00001 0.00164
Na3 0.00013 0.00001 0.00057
Na4 -0.00004 0.00000 0.00146
Na5 0.00020 0.00000 0.00158
Na6 0.00029 -0.00016 0.00827
As1 -0.00017 0.00000 -0.00405
As2 0.00011 0.00000 -0.00139
As3 0.00369 -0.00604 0.00992
As4 0.00014 0.00000 -0.00216
As5 0.00010 0.00000 -0.00251
As6 0.00015 0.00000 -0.00167
Zn1 -0.00030 0.00000 0.00143
Zn2 -0.00023 0.00000 0.00240
Zn3 -0.00035 0.00000 0.00174
Zn4 -0.00030 0.00000 -0.00028
Zn5 -0.00357 0.00634 -0.01755
Zn6 0.00030 -0.00017 -0.01056
Zn7 -0.00022 0.00000 0.00293
Zn8 -0.00037 0.00000 -0.00041
Zn9 0.00035 0.00000 0.00077
Zn10 0.00010 0.00000 0.00159
Zn11 0.00027 0.00000 0.00094
Zn12 0.00017 0.00000 0.00087

Zn6 moved by -0.01299 0.00750 0.00000; energy -110885.012441
Se1 -0.00039 0.00000 0.00025
Se2 0.00017 0.00000 -0.00063
Se3 -0.03261 0.02000 -0.00125
Se4 0.00024 0.00001 -0.00027
Se5 -0.00026 0.00000 -0.00027
Se6 -0.00001 0.00002 -0.00018
Na1 -0.00055 0.00000 0.00038
Na2 0.00027 0.00001 0.00065
Na3 -0.00138 0.00086 -0.00009
Na4 -0.00004 0.00000 0.00032
Na5 0.00020 0.00000 0.00059
Na6 0.00023 -0.00003 0.00027
As1 -0.00017 0.00000 -0.00309
As2 0.00011 0.00000 -0.00041
As3 -0.00011 0.00014 -0.00075
As4 0.00005 0.00005 -0.00105
As5 0.00010 0.00000 -0.00152
As6 0.00008 0.00004 -0.00080
Zn1 -0.00030 0.00000 0.00056
Zn2 -0.00023 0.00000 0.00219
Zn3 -0.00035 0.00000 0.00101
Zn4 -0.00031 0.00000 -0.00072
Zn5 -0.00311 0.00190 0.00112
Zn6 0.03810 -0.02304 0.00078
Zn7 -0.00017 -0.00003 0.00246
Zn8 -0.00039 0.00001 -0.00121
Zn9 0.00035 0.00000 0.00003
Zn10 0.00010 0.00000 0.00114
Zn11 0.00020 0.00004 0.00008
Zn12 0.00012 0.00002 0.00042

Zn6 moved by 0.01299 -0.00750 0.00000; energy -110885.012446
Se1 -0.00039 0.00000 0.00025
Se2 0.00017 0.00000 -0.00063
Se3 0.03360 -0.01827 -0.00121
Se4 0.00029 -0.00002 -0.00027
Se5 -0.00026 0.00000 -0.00027
Se6 0.00007 -0.00002 -0.00018
Na1 -0.00055 0.00000 0.00038
Na2 0.00027 0.00001 0.00065
Na3 0.00163 -0.00087 -0.00009
Na4 -0.00004 0.00000 0.00032
Na5 0.00020 0.00000 0.00059
Na6 0.00016 0.00001 0.00027
As1 -0.00017 0.00000 -0.00309
As2 0.00011 0.00000 -0.00040
As3 0.00048 -0.00021 -0.00081
As4 0.00023 -0.00005 -0.00105
As5 0.00010 0.00000 -0.00152
As6 0.00023 -0.00004 -0.00080
Zn1 -0.00030 0.00000 0.00056
Zn2 -0.00023 0.00000 0.00219
Zn3 -0.00035 0.00000 0.00101
Zn4 -0.00031 0.00000 -0.00072
Zn5 0.00335 -0.00181 0.00113
Zn6 -0.03870 0.02133 0.00078
Zn7 -0.00026 0.00003 0.00246
Zn8 -0.00036 -0.00001 -0.00121
Zn9 0.00035 0.00000 0.00002
Zn10 0.00010 0.00000 0.00114
Zn11 0.00033 -0.00004 0.00008
Zn12 0.00021 -0.00002 0.00042

Zn6 moved by -0.00040 0.00070 -0.01498; energy -110885.011888
Se1 -0.00039 0.00000 0.00209
Se2 0.00017 0.00000 0.00135
Se3 -0.00108 0.00187 -0.04589
Se4 0.00027 0.00000 0.00178
Se5 -0.00026 0.00000 0.00171
Se6 0.00003 0.00000 0.00182
Na1 -0.00055 0.00000 -0.00120
Na2 0.00027 0.00001 -0.00100
Na3 0.00009 0.00009 -0.00840
Na4 -0.00004 0.00000 -0.00158
Na5 0.00020 0.00000 -0.00106
Na6 0.00020 -0.00001 -0.00181
As1 -0.00017 0.00000 -0.00148
As2 0.00011 0.00000 0.00124
As3 0.00022 0.00003 -0.07473
As4 0.00014 0.00000 0.00072
As5 0.00010 0.00000 0.00013
As6 0.00015 0.00001 0.00090
Zn1 -0.00030 0.00000 -0.00090
Zn2 -0.00023 0.00000 0.00186
Zn3 -0.00035 0.00000 -0.00020
Zn4 -0.00031 0.00000 -0.00147
Zn5 -0.00002 0.00017 0.01150
Zn6 0.00144 -0.00216 0.11774
Zn7 -0.00021 0.00000 0.00181
Zn8 -0.00037 0.00000 -0.00255
Zn9 0.00035 0.00000 -0.00121
Zn10 0.00010 0.00000 0.00039
Zn11 0.00026 0.00000 -0.00112
Zn12 0.00016 0.00000 -0.00044

Zn6 moved by 0.00040 -0.00070 0.01498; energy -110885.011857
Se1 -0.00039 0.00000 -0.00157
Se2 0.00017 0.00000 -0.00260
Se3 0.00098 -0.00169 0.04559
Se4 0.00027 0.00000 -0.00230
Se5 -0.00026 0.00000 -0.00223
Se6 0.00003 0.00000 -0.00216
Na1 -0.00055 0.00000 0.00194
Na2 0.00027 0.00001 0.00229
Na3 0.00018 -0.00007 0.00814
Na4 -0.00004 0.00000 0.00220
Na5 0.00020 0.00000 0.00223
Na6 0.00020 0.00000 0.00236
As1 -0.00017 0.00000 -0.00468
As2 0.00011 0.00000 -0.00204
As3 0.00017 0.00000 0.07816
As4 0.00014 0.00000 -0.00280
As5 0.00010 0.00000 -0.00316
As6 0.00015 0.00000 -0.00249
Zn1 -0.00030 0.00000 0.00200
Zn2 -0.00023 0.00000 0.00253
Zn3 -0.00034 0.00000 0.00221
Zn4 -0.00030 0.00000 0.00002
Zn5 0.00022 -0.00018 -0.00940
Zn6 -0.00093 0.00196 -0.12314
Zn7 -0.00022 0.00000 0.00311
Zn8 -0.00037 0.00000 0.00013
Zn9 0.00035 0.00000 0.00125
Zn10 0.00010 0.00000 0.00188
Zn11 0.00027 0.00000 0.00128
Zn12 0.00017 0.00000 0.00126

Zn7 moved by -0.01299 0.00750 0.00000; energy -110885.011772
Se1 -0.00043 0.00002 0.00025
Se2 0.00017 0.00000 -0.00063
Se3 -0.00018 0.00011 -0.00038
Se4 0.00063 -0.00018 -0.00026
Se5 -0.00026 0.00000 -0.00027
Se6 0.00003 0.00000 -0.00018
Na1 -0.00055 0.00000 0.00038
Na2 0.00027 0.00001 0.00065
Na3 -0.00252 0.00159 -0.00006
Na4 0.00002 -0.00004 0.00031
Na5 0.00020 0.00000 0.00059
Na6 0.00020 -0.00001 0.00026
As1 -0.00017 0.00000 -0.00309
As2 0.00011 0.00000 -0.00041
As3 0.00018 0.00001 -0.00056
As4 -0.11172 0.06144 -0.00023
As5 0.00010 0.00000 -0.00152
As6 0.00015 0.00000 -0.00080
Zn1 -0.00029 -0.00001 0.00056
Zn2 -0.00023 0.00000 0.00219
Zn3 -0.00035 0.00000 0.00101
Zn4 -0.00031 0.00000 -0.00072
Zn5 0.00009 0.00001 0.00109
Zn6 0.00024 -0.00003 -0.00024
Zn7 0.11738 -0.06479 0.00171
Zn8 -0.00368 0.00186 -0.00131
Zn9 0.00035 0.00000 0.00003
Zn10 0.00010 0.00000 0.00114
Zn11 0.00027 0.00000 0.00008
Zn12 0.00017 0.00000 0.00042

Zn7 moved by 0.01299 -0.00750 0.00000; energy -110885.011766
Se1 -0.00036 -0.00002 0.00025
Se2 0.00017 0.00000 -0.00063
Se3 0.00018 -0.00010 -0.00038
Se4 -0.00007 0.00022 -0.00027
Se5 -0.00026 0.00000 -0.00027
Se6 0.00003 0.00000 -0.00018
Na1 -0.00055 0.00000 0.00038
Na2 0.00027 0.00001 0.00065
Na3 0.00284 -0.00149 -0.00005
Na4 -0.00010 0.00003 0.00031
Na5 0.00020 0.00000 0.00059
Na6 0.00020 0.00000 0.00026
As1 -0.00016 0.00000 -0.00309
As2 0.00011 0.00000 -0.00041
As3 0.00023 -0.00002 -0.00056
As4 0.10926 -0.06619 -0.00022
As5 0.00010 0.00000 -0.00152
As6 0.00015 0.00000 -0.00080
Zn1 -0.00032 0.00001 0.00056
Zn2 -0.00023 0.00000 0.00219
Zn3 -0.00035 0.00000 0.00101
Zn4 -0.00030 0.00000 -0.00072
Zn5 0.00011 0.00000 0.00109
Zn6 0.00015 0.00002 -0.00024
Zn7 -0.11512 0.06946 0.00165
Zn8 0.00290 -0.00191 -0.00127
Zn9 0.00035 0.00000 0.00002
Zn10 0.00010 0.00000 0.00114
Zn11 0.00027 0.00000 0.00008
Zn12 0.00017 0.00000 0.00042

Zn7 moved by -0.00040 0.00070 -0.01498; energy -110885.012589
Se1 -0.00040 0.00000 0.00148
Se2 0.00017 0.00000 0.00060
Se3 -0.00001 0.00001 0.00045
Se4 0.00029 -0.00002 -0.01138
Se5 -0.00026 0.00000 0.00096
Se6 0.00003 0.00000 0.00104
Na1 -0.00055 0.00000 -0.00060
Na2 0.00027 0.00001 -0.00037
Na3 0.00004 0.00015 -0.00802
Na4 -0.00004 -0.00001 -0.00047
Na5 0.00020 0.00000 -0.00043
Na6 0.00020 -0.00001 -0.00068
As1 -0.00017 0.00000 -0.00210
As2 0.00011 0.00000 0.00061
As3 0.00020 0.00000 0.00046
As4 -0.00325 0.00585 -0.01267
As5 0.00010 0.00000 -0.00050
As6 0.00015 0.00000 0.00021
Zn1 -0.00030 0.00000 -0.00039
Zn2 -0.00023 0.00000 0.00198
Zn3 -0.00035 0.00000 0.00026
Zn4 -0.00031 0.00000 -0.00119
Zn5 0.00010 0.00000 0.00062
Zn6 0.00020 0.00000 -0.00090
Zn7 0.00337 -0.00616 0.02228
Zn8 -0.00049 0.00018 0.00952
Zn9 0.00035 0.00000 -0.00074
Zn10 0.00010 0.00000 0.00068
Zn11 0.00027 0.00000 -0.00068
Zn12 0.00017 0.00000 -0.00004

Zn7 moved by 0.00040 -0.00070 0.01498; energy -110885.012667
Se1 -0.00039 0.00000 -0.00097
Se2 0.00017 0.00000 -0.00186
Se3 0.00001 -0.00001 -0.00119
Se4 0.00025 0.00002 0.01041
Se5 -0.00026 0.00000 -0.00149
Se6 0.00003 0.00000 -0.00141
Na1 -0.00055 0.00000 0.00136
Na2 0.00027 0.00001 0.00167
Na3 0.00023 -0.00014 0.00788
Na4 -0.00004 0.00000 0.00112
Na5 0.00020 0.00000 0.00161
Na6 0.00020 -0.00001 0.00119
As1 -0.00017 0.00000 -0.00408
As2 0.00011 0.00000 -0.00142
As3 0.00021 0.00000 -0.00158
As4 0.00362 -0.00601 0.00979
As5 0.00010 0.00000 -0.00254
As6 0.00015 0.00000 -0.00181
Zn1 -0.00030 0.00000 0.00150
Zn2 -0.00023 0.00000 0.00241
Zn3 -0.00035 0.00000 0.00176
Zn4 -0.00030 0.00000 -0.00026
Zn5 0.00010 0.00000 0.00155
Zn6 0.00019 0.00000 0.00040
Zn7 -0.00389 0.00632 -0.01649
Zn8 -0.00027 -0.00017 -0.01165
Zn9 0.00035 0.00000 0.00079
Zn10 0.00010 0.00000 0.00160
Zn11 0.00027 0.00000 0.00085
Zn12 0.00017 0.00000 0.00087

Zn8 moved by -0.01299 0.00750 0.00000; energy -110885.012449
Se1 -0.00047 0.00004 0.00025
Se2 0.00017 0.00000 -0.00063
Se3 -0.00021 0.00012 -0.00038
Se4 -0.03213 0.01985 -0.00113
Se5 -0.00026 0.00000 -0.00027
Se6 0.00003 0.00000 -0.00018
Na1 -0.00055 0.00000 0.00038
Na2 0.00027 0.00001 0.00065
Na3 0.00018 -0.00001 -0.00009
Na4 -0.00156 0.00085 0.00032
Na5 0.00020 0.00000 0.00059
Na6 0.00020 -0.00001 0.00026
As1 -0.00017 0.00000 -0.00309
As2 0.00011 0.00000 -0.00041
As3 0.00019 0.00000 -0.00056
As4 -0.00015 0.00013 -0.00123
As5 0.00010 0.00000 -0.00152
As6 0.00015 0.00000 -0.00080
Zn1 -0.00033 0.00002 0.00056
Zn2 -0.00023 0.00000 0.00219
Zn3 -0.00035 0.00000 0.00101
Zn4 -0.00030 0.00000 -0.00072
Zn5 0.00009 0.00001 0.00109
Zn6 0.00018 0.00001 -0.00024
Zn7 -0.00348 0.00193 0.00249
Zn8 0.03740 -0.02294 -0.00021
Zn9 0.00035 0.00000 0.00003
Zn10 0.00010 0.00000 0.00114
Zn11 0.00027 0.00000 0.00008
Zn12 0.00017 0.00000 0.00042

Zn8 moved by 0.01299 -0.00750 0.00000; energy -110885.012439
Se1 -0.00032 -0.00005 0.00025
Se2 0.00017 0.00000 -0.00063
Se3 0.00021 -0.00012 -0.00037
Se4 0.03365 -0.01814 -0.00112
Se5 -0.00026 0.00000 -0.00027
Se6 0.00003 0.00000 -0.00018
Na1 -0.00055 0.00000 0.00038
Na2 0.00027 0.00001 0.00065
Na3 0.00009 0.00003 -0.00008
Na4 0.00146 -0.00088 0.00032
Na5 0.00020 0.00000 0.00059
Na6 0.00020 0.00000 0.00026
As1 -0.00017 0.00000 -0.00309
As2 0.00011 0.00000 -0.00040
As3 0.00022 -0.00001 -0.00056
As4 0.00040 -0.00019 -0.00131
As5 0.00010 0.00000 -0.00152
As6 0.00015 0.00000 -0.00080
Zn1 -0.00028 -0.00001 0.00056
Zn2 -0.00023 0.00000 0.00219
Zn3 -0.00035 0.00000 0.00101
Zn4 -0.00031 0.00000 -0.00072
Zn5 0.00011 -0.00001 0.00109
Zn6 0.00021 -0.00001 -0.00024
Zn7 0.00310 -0.00184 0.00251
Zn8 -0.03914 0.02124 -0.00016
Zn9 0.00035 0.00000 0.00002
Zn10 0.00010 0.00000 0.00114
Zn11 0.00027 0.00000 0.00008
Zn12 0.00017 0.00000 0.00042

Zn8 moved by -0.00040 0.00070 -0.01498; energy -110885.011900
Se1 -0.00040 0.00000 0.00228
Se2 0.00017 0.00000 0.00140
Se3 -0.00001 0.00001 0.00179
Se4 -0.00079 0.00185 -0.04622
Se5 -0.00026 0.00000 0.00176
Se6 0.00003 0.00000 0.00184
Na1 -0.00055 0.00000 -0.00124
Na2 0.00027 0.00001 -0.00103
Na3 0.00014 0.00001 -0.00233
Na4 -0.00009 0.00008 -0.00813
Na5 0.00020 0.00000 -0.00109
Na6 0.00020 -0.00001 -0.00129
As1 -0.00017 0.00000 -0.00143
As2 0.00011 0.00000 0.00128
As3 0.00020 0.00000 0.00116
As4 0.00017 0.00003 -0.07560
As5 0.00010 0.00000 0.00017
As6 0.00015 0.00000 0.00087
Zn1 -0.00030 0.00000 -0.00089
Zn2 -0.00023 0.00000 0.00185
Zn3 -0.00035 0.00000 -0.00023
Zn4 -0.00031 0.00000 -0.00149
Zn5 0.00010 0.00000 0.00029
Zn6 0.00020 0.00000 -0.00159
Zn7 -0.00034 0.00017 0.01301
Zn8 0.00084 -0.00215 0.11726
Zn9 0.00035 0.00000 -0.00124
Zn10 0.00010 0.00000 0.00037
Zn11 0.00027 0.00000 -0.00118
Zn12 0.00017 0.00000 -0.00033

Zn8 moved by 0.00040 -0.00070 0.01498; energy -110885.011839
Se1 -0.00039 0.00000 -0.00175
Se2 0.00017 0.00000 -0.00265
Se3 0.00001 -0.00001 -0.00252
Se4 0.00123 -0.00169 0.04612
Se5 -0.00026 0.00000 -0.00227
Se6 0.00003 0.00000 -0.00219
Na1 -0.00055 0.00000 0.00198
Na2 0.00027 0.00001 0.00233
Na3 0.00013 0.00001 0.00218
Na4 0.00001 -0.00008 0.00870
Na5 0.00020 0.00000 0.00226
Na6 0.00020 -0.00001 0.00179
As1 -0.00017 0.00000 -0.00473
As2 0.00011 0.00000 -0.00208
As3 0.00021 0.00000 -0.00226
As4 0.00009 0.00000 0.07805
As5 0.00010 0.00000 -0.00319
As6 0.00015 0.00000 -0.00246
Zn1 -0.00030 0.00000 0.00200
Zn2 -0.00023 0.00000 0.00253
Zn3 -0.00034 0.00000 0.00224
Zn4 -0.00030 0.00000 0.00004
Zn5 0.00010 0.00000 0.00188
Zn6 0.00020 0.00000 0.00109
Zn7 -0.00009 -0.00018 -0.00816
Zn8 -0.00147 0.00196 -0.12458
Zn9 0.00035 0.00000 0.00128
Zn10 0.00010 0.00000 0.00189
Zn11 0.00027 0.00000 0.00133
Zn12 0.00017 0.00000 0.00116

Zn9 moved by -0.01299 0.00750 0.00000; energy -110885.012447
Se1 -0.00039 0.00000 0.00025
Se2 0.00015 0.00001 -0.00063
Se3 0.00000 0.00000 -0.00038
Se4 0.00027 0.00000 -0.00027
Se5 -0.03300 0.01775 0.00060
Se6 -0.00019 0.00013 -0.00018
Na1 -0.00055 0.00000 0.00038
Na2 -0.00122 0.00089 0.00065
Na3 0.00013 0.00001 -0.00009
Na4 -0.00004 0.00000 0.00032
Na5 0.00026 -0.00003 0.00058
Na6 0.00020 -0.00001 0.00026
As1 -0.00017 0.00000 -0.00309
As2 0.00003 0.00005 -0.00041
As3 0.00020 0.00000 -0.00056
As4 0.00014 0.00000 -0.00105
As5 -0.00034 0.00030 -0.00133
As6 0.00014 0.00001 -0.00080
Zn1 -0.00030 0.00000 0.00056
Zn2 -0.00023 0.00000 0.00219
Zn3 -0.00036 0.00001 0.00101
Zn4 -0.00026 -0.00003 -0.00072
Zn5 0.00010 0.00000 0.00109
Zn6 0.00020 0.00000 -0.00024
Zn7 -0.00022 0.00000 0.00246
Zn8 -0.00037 0.00000 -0.00121
Zn9 0.03831 -0.02078 -0.00100
Zn10 -0.00291 0.00169 0.00111
Zn11 0.00025 0.00001 0.00008
Zn12 0.00016 0.00001 0.00042

Zn9 moved by 0.01299 -0.00750 0.00000; energy -110885.012456
Se1 -0.00039 0.00000 0.00025
Se2 0.00019 -0.00001 -0.00063
Se3 0.00000 0.00000 -0.00038
Se4 0.00027 0.00000 -0.00027
Se5 0.03151 -0.01943 0.00056
Se6 0.00025 -0.00013 -0.00018
Na1 -0.00055 0.00000 0.00038
Na2 0.00178 -0.00085 0.00065
Na3 0.00013 0.00001 -0.00009
Na4 -0.00004 0.00000 0.00032
Na5 0.00015 0.00004 0.00058
Na6 0.00020 0.00000 0.00026
As1 -0.00017 0.00000 -0.00309
As2 0.00019 -0.00004 -0.00041
As3 0.00021 0.00000 -0.00056
As4 0.00014 0.00000 -0.00105
As5 0.00058 -0.00023 -0.00126
As6 0.00017 -0.00001 -0.00080
Zn1 -0.00030 0.00000 0.00056
Zn2 -0.00023 0.00000 0.00219
Zn3 -0.00033 -0.00001 0.00101
Zn4 -0.00035 0.00003 -0.00072
Zn5 0.00010 0.00000 0.00109
Zn6 0.00020 0.00000 -0.00024
Zn7 -0.00022 0.00000 0.00246
Zn8 -0.00037 0.00000 -0.00120
Zn9 -0.03665 0.02245 -0.00099
Zn10 0.00306 -0.00178 0.00110
Zn11 0.00028 -0.00001 0.00008
Zn12 0.00018 -0.00001 0.00042

Zn9 moved by -0.00040 0.00070 -0.01498; energy -110885.011846
Se1 -0.00039 0.00000 0.00209
Se2 0.00017 0.00000 0.00141
Se3 0.00000 0.00000 0.00159
Se4 0.00027 0.00000 0.00172
Se5 -0.00119 0.00165 -0.04615
Se6 0.00003 0.00001 0.00195
Na1 -0.00055 0.00000 -0.00120
Na2 0.00023 0.00008 -0.00781
Na3 0.00014 0.00001 -0.00175
Na4 -0.00004 0.00000 -0.00157
Na5 0.00020 0.00000 -0.00167
Na6 0.00020 -0.00001 -0.00125
As1 -0.00017 0.00000 -0.00148
As2 0.00011 0.00001 0.00132
As3 0.00020 0.00000 0.00110
As4 0.00014 0.00000 0.00062
As5 0.00006 0.00001 -0.08130
As6 0.00015 0.00000 0.00085
Zn1 -0.00030 0.00000 -0.00089
Zn2 -0.00023 0.00000 0.00186
Zn3 -0.00035 0.00000 -0.00030
Zn4 -0.00030 0.00000 -0.00133
Zn5 0.00010 0.00000 0.00035
Zn6 0.00020 0.00000 -0.00147
Zn7 -0.00022 0.00000 0.00170
Zn8 -0.00037 0.00000 -0.00246
Zn9 0.00145 -0.00191 0.12483
Zn10 0.00002 0.00017 0.01084
Zn11 0.00027 0.00000 -0.00124
Zn12 0.00017 0.00000 -0.00036

Zn9 moved by 0.00040 -0.00070 0.01498; energy -110885.011871
Se1 -0.00039 0.00000 -0.00159
Se2 0.00017 0.00000 -0.00269
Se3 0.00000 0.00000 -0.00236
Se4 0.00027 0.00000 -0.00228
Se5 0.00077 -0.00181 0.04519
Se6 0.00004 -0.00001 -0.00234
Na1 -0.00055 0.00000 0.00197
Na2 0.00032 -0.00008 0.00918
Na3 0.00013 0.00001 0.00157
Na4 -0.00004 0.00000 0.00222
Na5 0.00020 0.00001 0.00281
Na6 0.00020 -0.00001 0.00178
As1 -0.00017 0.00000 -0.00471
As2 0.00011 0.00000 -0.00215
As3 0.00021 0.00000 -0.00223
As4 0.00014 0.00000 -0.00274
As5 0.00016 -0.00004 0.07364
As6 0.00015 0.00000 -0.00247
Zn1 -0.00030 0.00000 0.00202
Zn2 -0.00023 0.00000 0.00253
Zn3 -0.00034 0.00000 0.00233
Zn4 -0.00031 0.00000 -0.00011
Zn5 0.00010 0.00000 0.00183
Zn6 0.00020 0.00000 0.00099
Zn7 -0.00022 0.00000 0.00323
Zn8 -0.00038 0.00000 0.00006
Zn9 -0.00086 0.00211 -0.11983
Zn10 0.00017 -0.00016 -0.00850
Zn11 0.00027 0.00000 0.00142
Zn12 0.00017 0.00000 0.00120

Zn10 moved by -0.01299 0.00750 0.00000; energy -110885.011743
Se1 -0.00039 0.00000 0.00025
Se2 0.00017 0.00000 -0.00063
Se3 0.00000 0.00000 -0.00038
Se4 0.00027 0.00000 -0.00027
Se5 0.00009 -0.00023 -0.00028
Se6 -0.00017 0.00011 -0.00018
Na1 -0.00055 0.00000 0.00038
Na2 0.00032 -0.00002 0.00066
Na3 0.00013 0.00001 -0.00009
Na4 -0.00004 0.00000 0.00032
Na5 -0.00256 0.00155 0.00055
Na6 0.00020 -0.00001 0.00026
As1 -0.00017 0.00000 -0.00309
As2 0.00010 0.00001 -0.00041
As3 0.00021 0.00000 -0.00056
As4 0.00014 0.00000 -0.00105
As5 -0.11206 0.06800 -0.00230
As6 0.00013 0.00002 -0.00080
Zn1 -0.00030 0.00000 0.00056
Zn2 -0.00023 0.00000 0.00219
Zn3 -0.00036 0.00001 0.00101
Zn4 -0.00031 0.00000 -0.00072
Zn5 0.00010 0.00000 0.00109
Zn6 0.00020 0.00000 -0.00024
Zn7 -0.00022 0.00000 0.00246
Zn8 -0.00037 0.00000 -0.00121
Zn9 -0.00263 0.00175 0.00012
Zn10 0.11782 -0.07116 0.00186
Zn11 0.00031 -0.00003 0.00008
Zn12 0.00016 0.00000 0.00042

Zn10 moved by 0.01299 -0.00750 0.00000; energy -110885.011746
Se1 -0.00039 0.00000 0.00025
Se2 0.00017 0.00000 -0.00063
Se3 0.00000 0.00000 -0.00038
Se4 0.00027 0.00000 -0.00027
Se5 -0.00064 0.00019 -0.00027
Se6 0.00023 -0.00012 -0.00018
Na1 -0.00055 0.00000 0.00038
Na2 0.00022 0.00003 0.00066
Na3 0.00013 0.00001 -0.00009
Na4 -0.00004 0.00000 0.00032
Na5 0.00292 -0.00162 0.00054
Na6 0.00020 0.00000 0.00026
As1 -0.00017 0.00000 -0.00309
As2 0.00012 0.00000 -0.00041
As3 0.00020 0.00000 -0.00056
As4 0.00014 0.00000 -0.00105
As5 0.11508 -0.06312 -0.00229
As6 0.00018 -0.00001 -0.00080
Zn1 -0.00030 0.00000 0.00056
Zn2 -0.00023 0.00000 0.00219
Zn3 -0.00033 -0.00001 0.00101
Zn4 -0.00030 -0.00001 -0.00072
Zn5 0.00010 0.00000 0.00109
Zn6 0.00020 0.00000 -0.00024
Zn7 -0.00022 0.00000 0.00246
Zn8 -0.00037 0.00000 -0.00121
Zn9 0.00335 -0.00171 0.00009
Zn10 -0.12038 0.06637 0.00189
Zn11 0.00022 0.00003 0.00008
Zn12 0.00017 -0.00001 0.00042

Zn10 moved by -0.00040 0.00070 -0.01498; energy -110885.012627
Se1 -0.00039 0.00000 0.00136
Se2 0.00017 0.00000 0.00059
Se3 0.00000 0.00000 0.00082
Se4 0.00027 0.00000 0.00093
Se5 -0.00025 -0.00002 -0.01013
Se6 0.00003 0.00001 0.00061
Na1 -0.00055 0.00000 -0.00058
Na2 0.00027 0.00000 -0.00005
Na3 0.00013 0.00001 -0.00110
Na4 -0.00004 0.00000 -0.00082
Na5 0.00012 0.00016 -0.00693
Na6 0.00020 -0.00001 -0.00066
As1 -0.00017 0.00000 -0.00212
As2 0.00011 0.00000 0.00069
As3 0.00020 0.00000 0.00044
As4 0.00014 0.00000 -0.00004
As5 -0.00345 0.00617 -0.01078
As6 0.00015 0.00000 0.00018
Zn1 -0.00030 0.00000 -0.00032
Zn2 -0.00023 0.00000 0.00199
Zn3 -0.00035 0.00000 0.00023
Zn4 -0.00031 0.00000 -0.00118
Zn5 0.00010 0.00000 0.00064
Zn6 0.00020 0.00000 -0.00099
Zn7 -0.00022 0.00000 0.00200
Zn8 -0.00037 0.00000 -0.00196
Zn9 0.00027 0.00015 0.00955
Zn10 0.00381 -0.00647 0.01818
Zn11 0.00027 0.00000 -0.00052
Zn12 0.00017 0.00000 -0.00003

Zn10 moved by 0.00040 -0.00070 0.01498; energy -110885.012657
Se1 -0.00039 0.00000 -0.00086
Se2 0.00017 0.00000 -0.00185
Se3 0.00000 0.00000 -0.00157
Se4 0.00027 0.00000 -0.00148
Se5 -0.00026 0.00002 0.00996
Se6 0.00004 -0.00001 -0.00099
Na1 -0.00055 0.00000 0.00134
Na2 0.00027 0.00001 0.00135
Na3 0.00013 0.00001 0.00091
Na4 -0.00004 0.00000 0.00146
Na5 0.00028 -0.00014 0.00809
Na6 0.00020 -0.00001 0.00118
As1 -0.00017 0.00000 -0.00406
As2 0.00011 0.00000 -0.00151
As3 0.00021 0.00000 -0.00156
As4 0.00014 0.00000 -0.00207
As5 0.00356 -0.00602 0.00845
As6 0.00015 0.00000 -0.00179
Zn1 -0.00030 0.00000 0.00144
Zn2 -0.00023 0.00000 0.00240
Zn3 -0.00034 0.00000 0.00179
Zn4 -0.00030 0.00000 -0.00027
Zn5 0.00010 0.00000 0.00154
Zn6 0.00020 0.00000 0.00050
Zn7 -0.00022 0.00000 0.00292
Zn8 -0.00038 0.00000 -0.00045
Zn9 0.00044 -0.00017 -0.00979
Zn10 -0.00353 0.00632 -0.01666
Zn11 0.00026 0.00000 0.00069
Zn12 0.00017 0.00000 0.00086

Zn11 moved by -0.01299 0.00750 0.00000; energy -110885.012448
Se1 -0.00039 0.00000 0.00025
Se2 0.00017 0.00000 -0.00063
Se3 -0.00004 0.00003 -0.00038
Se4 0.00027 0.00000 -0.00027
Se5 -0.00028 0.00001 -0.00027
Se6 -0.03275 0.01779 0.00067
Na1 -0.00055 0.00000 0.00038
Na2 0.00027 0.00000 0.00065
Na3 0.00014 0.00001 -0.00009
Na4 -0.00004 0.00000 0.00032
Na5 -0.00129 0.00088 0.00059
Na6 0.00025 -0.00003 0.00025
As1 -0.00017 0.00000 -0.00309
As2 0.00011 0.00000 -0.00041
As3 0.00012 0.00004 -0.00056
As4 0.00014 0.00000 -0.00105
As5 0.00002 0.00005 -0.00152
As6 -0.00032 0.00031 -0.00058
Zn1 -0.00030 0.00000 0.00056
Zn2 -0.00023 0.00000 0.00219
Zn3 -0.00035 0.00000 0.00101
Zn4 -0.00031 0.00000 -0.00072
Zn5 0.00006 0.00002 0.00109
Zn6 0.00013 0.00004 -0.00024
Zn7 -0.00022 0.00000 0.00246
Zn8 -0.00037 0.00000 -0.00121
Zn9 0.00034 0.00001 0.00003
Zn10 0.00014 -0.00003 0.00114
Zn11 0.03824 -0.02080 -0.00094
Zn12 -0.00281 0.00166 0.00039

Zn11 moved by 0.01299 -0.00750 0.00000; energy -110885.012455
Se1 -0.00039 0.00000 0.00025
Se2 0.00017 0.00000 -0.00063
Se3 0.00004 -0.00002 -0.00038
Se4 0.00027 0.00000 -0.00027
Se5 -0.00024 -0.00001 -0.00027
Se6 0.03185 -0.01948 0.00066
Na1 -0.00055 0.00000 0.00038
Na2 0.00027 0.00001 0.00065
Na3 0.00013 0.00001 -0.00009
Na4 -0.00004 0.00000 0.00032
Na5 0.00171 -0.00085 0.00059
Na6 0.00015 0.00002 0.00025
As1 -0.00017 0.00000 -0.00309
As2 0.00011 0.00000 -0.00041
As3 0.00029 -0.00005 -0.00056
As4 0.00014 0.00000 -0.00105
As5 0.00019 -0.00004 -0.00152
As6 0.00066 -0.00025 -0.00057
Zn1 -0.00030 0.00000 0.00056
Zn2 -0.00023 0.00000 0.00219
Zn3 -0.00035 0.00000 0.00101
Zn4 -0.00030 0.00000 -0.00072
Zn5 0.00014 -0.00002 0.00109
Zn6 0.00026 -0.00004 -0.00024
Zn7 -0.00022 0.00000 0.00246
Zn8 -0.00037 0.00000 -0.00120
Zn9 0.00036 -0.00001 0.00003
Zn10 0.00005 0.00003 0.00114
Zn11 -0.03674 0.02247 -0.00093
Zn12 0.00310 -0.00175 0.00038

Zn11 moved by -0.00040 0.00070 -0.01498; energy -110885.011846
Se1 -0.00039 0.00000 0.00208
Se2 0.00017 0.00000 0.00135
Se3 0.00000 0.00001 0.00161
Se4 0.00027 0.00000 0.00171
Se5 -0.00026 0.00000 0.00176
Se6 -0.00091 0.00165 -0.04603
Na1 -0.00055 0.00000 -0.00119
Na2 0.00027 0.00001 -0.00100
Na3 0.00014 0.00001 -0.00175
Na4 -0.00004 0.00000 -0.00156
Na5 0.00016 0.00008 -0.00787
Na6 0.00020 -0.00001 -0.00187
As1 -0.00017 0.00000 -0.00149
As2 0.00011 0.00000 0.00124
As3 0.00020 0.00000 0.00116
As4 0.00014 0.00000 0.00062
As5 0.00010 0.00001 0.00021
As6 0.00014 0.00001 -0.08031
Zn1 -0.00030 0.00000 -0.00089
Zn2 -0.00023 0.00000 0.00186
Zn3 -0.00035 0.00000 -0.00020
Zn4 -0.00031 0.00000 -0.00147
Zn5 0.00010 0.00000 0.00023
Zn6 0.00019 0.00000 -0.00144
Zn7 -0.00022 0.00000 0.00170
Zn8 -0.00037 0.00000 -0.00246
Zn9 0.00035 0.00000 -0.00130
Zn10 0.00010 0.00000 0.00053
Zn11 0.00136 -0.00191 0.12472
Zn12 0.00007 0.00016 0.01005

Zn11 moved by 0.00040 -0.00070 0.01498; energy -110885.011874
Se1 -0.00039 0.00000 -0.00159
Se2 0.00017 0.00000 -0.00262
Se3 0.00000 0.00000 -0.00238
Se4 0.00027 0.00000 -0.00227
Se5 -0.00026 0.00000 -0.00231
Se6 0.00107 -0.00182 0.04523
Na1 -0.00055 0.00000 0.00196
Na2 0.00027 0.00001 0.00231
Na3 0.00013 0.00001 0.00158
Na4 -0.00004 0.00000 0.00222
Na5 0.00025 -0.00008 0.00912
Na6 0.00020 0.00000 0.00235
As1 -0.00017 0.00000 -0.00470
As2 0.00011 0.00000 -0.00206
As3 0.00021 -0.00001 -0.00229
As4 0.00014 0.00000 -0.00274
As5 0.00010 0.00000 -0.00327
As6 0.00018 -0.00004 0.07411
Zn1 -0.00030 0.00000 0.00201
Zn2 -0.00023 0.00000 0.00253
Zn3 -0.00034 0.00000 0.00223
Zn4 -0.00030 0.00000 0.00003
Zn5 0.00010 0.00000 0.00195
Zn6 0.00020 0.00000 0.00096
Zn7 -0.00022 0.00000 0.00323
Zn8 -0.00038 0.00000 0.00005
Zn9 0.00035 0.00000 0.00136
Zn10 0.00010 0.00000 0.00174
Zn11 -0.00094 0.00211 -0.11961
Zn12 0.00025 -0.00015 -0.00915

Zn12 moved by -0.01299 0.00750 0.00000; energy -110885.011740
Se1 -0.00039 0.00000 0.00025
Se2 0.00017 0.00000 -0.00063
Se3 -0.00004 0.00002 -0.00038
Se4 0.00027 0.00000 -0.00027
Se5 -0.00026 0.00000 -0.00027
Se6 0.00041 -0.00025 -0.00019
Na1 -0.00055 0.00000 0.00038
Na2 0.00027 0.00000 0.00065
Na3 0.00014 0.00001 -0.00009
Na4 -0.00004 0.00000 0.00032
Na5 0.00025 -0.00002 0.00060
Na6 -0.00260 0.00156 0.00021
As1 -0.00017 0.00000 -0.00309
As2 0.00011 0.00000 -0.00041
As3 0.00016 0.00002 -0.00056
As4 0.00014 0.00000 -0.00105
As5 0.00009 0.00001 -0.00152
As6 -0.11226 0.06816 -0.00158
Zn1 -0.00030 0.00000 0.00056
Zn2 -0.00023 0.00000 0.00219
Zn3 -0.00035 0.00000 0.00101
Zn4 -0.00030 0.00000 -0.00072
Zn5 0.00007 0.00002 0.00109
Zn6 0.00015 0.00002 -0.00024
Zn7 -0.00022 0.00000 0.00246
Zn8 -0.00037 0.00000 -0.00121
Zn9 0.00034 0.00001 0.00003
Zn10 0.00009 0.00000 0.00114
Zn11 -0.00268 0.00172 0.00017
Zn12 0.11808 -0.07128 0.00116

Zn12 moved by 0.01299 -0.00750 0.00000; energy -110885.011745
Se1 -0.00039 0.00000 0.00025
Se2 0.00017 0.00000 -0.00063
Se3 0.00004 -0.00002 -0.00038
Se4 0.00027 0.00000 -0.00027
Se5 -0.00026 0.00000 -0.00027
Se6 -0.00037 0.00020 -0.00019
Na1 -0.00055 0.00000 0.00038
Na2 0.00027 0.00001 0.00065
Na3 0.00013 0.00001 -0.00009
Na4 -0.00004 0.00000 0.00032
Na5 0.00015 0.00003 0.00060
Na6 0.00295 -0.00164 0.00022
As1 -0.00017 0.00000 -0.00309
As2 0.00011 0.00000 -0.00041
As3 0.00025 -0.00003 -0.00056
As4 0.00014 0.00000 -0.00105
As5 0.00011 0.00000 -0.00152
As6 0.11539 -0.06327 -0.00157
Zn1 -0.00030 0.00000 0.00056
Zn2 -0.00023 0.00000 0.00219
Zn3 -0.00035 0.00000 0.00101
Zn4 -0.00031 0.00000 -0.00072
Zn5 0.00013 -0.00002 0.00109
Zn6 0.00024 -0.00003 -0.00024
Zn7 -0.00022 0.00000 0.00246
Zn8 -0.00037 0.00000 -0.00121
Zn9 0.00036 -0.00001 0.00003
Zn10 0.00011 -0.00001 0.00114
Zn11 0.00323 -0.00169 0.00016
Zn12 -0.12052 0.06648 0.00115

Zn12 moved by -0.00040 0.00070 -0.01498; energy -110885.012640
Se1 -0.00039 0.00000 0.00134
Se2 0.00017 0.00000 0.00054
Se3 0.00000 0.00001 0.00086
Se4 0.00027 0.00000 0.00091
Se5 -0.00026 0.00000 0.00092
Se6 0.00004 -0.00002 -0.01001
Na1 -0.00055 0.00000 -0.00055
Na2 0.00027 0.00001 -0.00033
Na3 0.00013 0.00001 -0.00108
Na4 -0.00004 0.00000 -0.00080
Na5 0.00020 0.00000 -0.00010
Na6 0.00011 0.00015 -0.00731
As1 -0.00017 0.00000 -0.00214
As2 0.00011 0.00000 0.00057
As3 0.00020 0.00000 0.00033
As4 0.00014 0.00000 -0.00006
As5 0.00010 0.00000 -0.00044
As6 -0.00341 0.00619 -0.00978
Zn1 -0.00030 0.00000 -0.00030
Zn2 -0.00023 0.00000 0.00199
Zn3 -0.00035 0.00000 0.00029
Zn4 -0.00031 0.00000 -0.00117
Zn5 0.00010 0.00000 0.00064
Zn6 0.00020 0.00000 -0.00110
Zn7 -0.00022 0.00000 0.00201
Zn8 -0.00037 0.00000 -0.00195
Zn9 0.00035 0.00000 -0.00075
Zn10 0.00010 0.00000 0.00069
Zn11 0.00018 0.00015 0.00954
Zn12 0.00390 -0.00648 0.01722

Zn12 moved by 0.00040 -0.00070 0.01498; energy -110885.012648
Se1 -0.00039 0.00000 -0.00083
Se2 0.00017 0.00000 -0.00181
Se3 0.00000 0.00000 -0.00161
Se4 0.00027 0.00000 -0.00145
Se5 -0.00026 0.00000 -0.00146
Se6 0.00002 0.00002 0.01000
Na1 -0.00055 0.00000 0.00131
Na2 0.00027 0.00001 0.00164
Na3 0.00013 0.00001 0.00089
Na4 -0.00004 0.00000 0.00144
Na5 0.00020 0.00001 0.00127
Na6 0.00028 -0.00015 0.00779
As1 -0.00017 0.00000 -0.00404
As2 0.00011 0.00000 -0.00138
As3 0.00021 -0.00001 -0.00145
As4 0.00014 0.00000 -0.00205
As5 0.00010 0.00000 -0.00260
As6 0.00363 -0.00603 0.00888
Zn1 -0.00030 0.00000 0.00142
Zn2 -0.00023 0.00000 0.00239
Zn3 -0.00035 0.00000 0.00173
Zn4 -0.00030 0.00000 -0.00028
Zn5 0.00010 0.00000 0.00154
Zn6 0.00020 0.00000 0.00061
Zn7 -0.00022 0.00000 0.00292
Zn8 -0.00038 0.00000 -0.00046
Zn9 0.00035 0.00000 0.00081
Zn10 0.00010 0.00000 0.00158
Zn11 0.00036 -0.00017 -0.00966
Zn12 -0.00348 0.00633 -0.01713
```

The force constants are Φ(iα, jβ) = −ΔF(jβ)/Δu(iα), with the forces at rest taken off. In the first cell the force on Se1 changes by -0.05289 eV/Å along its shift, so its spring that way is 0.05289/0.015 = 3.526 eV/Å² from this one sense. The two senses are averaged, and symmetry supplies the other atoms.

An exact Φ is symmetric, and each row sums to zero over the atoms, since moving the whole crystal costs nothing. The raw one is asymmetric by 2.8e-05 eV/Å² in root mean square and 0.00052 at most, and its sums miss zero by up to 0.0014. Both faults were taken out. That repair, weighted by the masses and applied to a mode's eigenvector, measures the mode's noise, which is taken as no less than the root-mean-square asymmetry divided by the mode's mean mass, weighted by the squared displacements. For the lowest mode its size is 3.24e-06 eV/Å²/amu, which is worth 521.47 × √3.24e-06 = 0.9 cm⁻¹. A mode whose frequency is under its own noise can't be told from zero.

Each site's own block of Φ gives the springs that hold it when all other atoms stand still, and the frequencies at which it would rattle alone:

| Site | Atoms | Principal springs (eV/Å²) | Lone frequencies (cm⁻¹) |
| --- | --- | --- | --- |
| Se1 | 1 | 3.52 3.53 5.05 | 110 110 132 |
| Se2 | 1 | 3.33 3.33 5.67 | 107 107 140 |
| Se3 | 1 | 3.33 3.34 5.69 | 107 107 140 |
| Se4 | 1 | 3.33 3.33 5.68 | 107 107 140 |
| Se5 | 1 | 3.32 3.33 5.68 | 107 107 140 |
| Se6 | 1 | 3.33 3.33 5.67 | 107 107 140 |
| Na1 | 1 | 1.35 1.36 3.18 | 126 127 194 |
| Na2 | 1 | 1.34 1.35 3.19 | 126 126 194 |
| Na3 | 1 | 1.34 1.34 3.20 | 126 126 194 |
| Na4 | 1 | 0.87 0.88 3.57 | 102 102 205 |
| Na5 | 1 | 1.35 1.35 3.19 | 126 126 194 |
| Na6 | 1 | 1.47 1.47 3.31 | 132 132 198 |
| As1 | 1 | 6.64 10.58 10.58 | 155 196 196 |
| As2 | 1 | 7.76 9.57 9.57 | 168 186 186 |
| As3 | 1 | 7.82 9.41 9.41 | 168 185 185 |
| As4 | 1 | 7.87 9.38 9.38 | 169 184 185 |
| As5 | 1 | 7.75 9.58 9.59 | 168 187 187 |
| As6 | 1 | 7.72 9.61 9.61 | 167 187 187 |
| Zn1 | 1 | 2.79 2.80 8.64 | 108 108 190 |
| Zn2 | 1 | 1.14 10.03 10.03 | 69 204 204 |
| Zn3 | 1 | 2.88 2.88 8.17 | 110 110 184 |
| Zn4 | 1 | 1.17 9.15 9.15 | 70 195 195 |
| Zn5 | 1 | 1.27 8.97 8.97 | 73 193 193 |
| Zn6 | 1 | 2.96 2.96 8.04 | 111 111 183 |
| Zn7 | 1 | 1.29 8.95 8.95 | 73 193 193 |
| Zn8 | 1 | 2.95 2.95 8.07 | 111 111 183 |
| Zn9 | 1 | 2.88 2.89 8.17 | 109 110 184 |
| Zn10 | 1 | 1.16 9.17 9.17 | 70 195 195 |
| Zn11 | 1 | 2.88 2.89 8.16 | 110 110 184 |
| Zn12 | 1 | 1.15 9.18 9.18 | 69 195 195 |

#### The modes

Dividing Φ by the square roots of the two masses gives the dynamical matrix, whose eigenvalues are the squared frequencies. Three are the crystal's rigid translations, which leaves 87 optical modes. The matrix was first split by the point group's representations, so that each mode has a label however close two frequencies lie. By symmetry the optical modes are 58A′ + 29A″, allowed in both Raman and infrared spectra.

For the highest mode the eigenvalue is 0.2863 eV/Å²/amu, and 521.47 × √0.2863 = 279.0 cm⁻¹. These are transverse frequencies, without the field of a long polar wave. The number of atoms that take part is the inverse of the sum of the squares of their shares of the kinetic energy.

| Mode | cm⁻¹ | THz | Symmetry | Allowed in | Atoms taking part | Kinetic energy and motion |
| --- | --- | --- | --- | --- | --- | --- |
| 1 | 13.9 | 0.42 | A′ | Raman and infrared | 19.5 | Zn 43%, As 27%, Se 22% |
| 2 | 14.0 | 0.42 | A″ | Raman and infrared | 19.5 | Zn 43%, As 27%, Se 22% |
| 3 | 14.9 | 0.45 | A′ | Raman and infrared | 18.0 | Zn 42%, Se 29%, As 22% |
| 4 | 14.9 | 0.45 | A″ | Raman and infrared | 18.0 | Zn 42%, Se 29%, As 22% |
| 5 | 25.9 | 0.78 | A′ | Raman and infrared | 17.7 | Zn 46%, Se 24%, As 24% |
| 6 | 26.4 | 0.79 | A′ | Raman and infrared | 17.6 | Zn 44%, Se 26%, As 23% |
| 7 | 26.6 | 0.80 | A′ | Raman and infrared | 18.8 | Zn 45%, As 31%, Se 19% |
| 8 | 26.6 | 0.80 | A″ | Raman and infrared | 18.8 | Zn 45%, As 31%, Se 19% |
| 9 | 28.7 | 0.86 | A′ | Raman and infrared | 17.3 | Zn 44%, Se 30%, As 20% |
| 10 | 28.7 | 0.86 | A″ | Raman and infrared | 17.3 | Zn 44%, Se 30%, As 20% |
| 11 | 37.6 | 1.13 | A′ | Raman and infrared | 20.2 | Zn 48%, Se 31%, As 20% |
| 12 | 37.6 | 1.13 | A″ | Raman and infrared | 20.2 | Zn 48%, Se 31%, As 20% |
| 13 | 41.7 | 1.25 | A′ | Raman and infrared | 25.5 | Zn 41%, Se 25%, As 24% |
| 14 | 41.7 | 1.25 | A″ | Raman and infrared | 25.4 | Zn 41%, Se 25%, As 24% |
| 15 | 47.3 | 1.42 | A′ | Raman and infrared | 14.9 | Zn 58%, As 20%, Se 19% |
| 16 | 47.6 | 1.43 | A′ | Raman and infrared | 17.4 | Zn 46%, Se 28%, As 21% |
| 17 | 47.6 | 1.43 | A″ | Raman and infrared | 17.4 | Zn 46%, Se 28%, As 21% |
| 18 | 48.0 | 1.44 | A′ | Raman and infrared | 15.0 | Zn 53%, Se 24%, As 20% |
| 19 | 49.5 | 1.48 | A′ | Raman and infrared | 17.0 | Zn 45%, As 29%, Se 21% |
| 20 | 49.5 | 1.48 | A″ | Raman and infrared | 17.0 | Zn 45%, As 29%, Se 21% |
| 21 | 53.7 | 1.61 | A′ | Raman and infrared | 18.8 | Zn 47%, Se 27%, As 24% |
| 22 | 53.8 | 1.61 | A″ | Raman and infrared | 18.8 | Zn 47%, Se 27%, As 24% |
| 23 | 56.0 | 1.68 | A″ | Raman and infrared | 15.0 | Zn 47%, As 28%, Se 24% |
| 24 | 56.0 | 1.68 | A′ | Raman and infrared | 15.1 | Zn 47%, As 28%, Se 24% |
| 25 | 57.2 | 1.71 | A′ | Raman and infrared | 15.8 | Zn 65%, Se 19%, As 17% |
| 26 | 58.0 | 1.74 | A″ | Raman and infrared | 15.3 | Zn 48%, As 31%, Se 22% |
| 27 | 58.0 | 1.74 | A′ | Raman and infrared | 15.4 | Zn 48%, As 31%, Se 22% |
| 28 | 65.1 | 1.95 | A′ | Raman and infrared | 9.4 | Zn 83% |
| 29 | 73.3 | 2.20 | A′ | Raman and infrared | 6.7 | Zn 82% |
| 30 | 73.5 | 2.20 | A′ | Raman and infrared | 4.2 | Zn 81% |
| 31 | 74.1 | 2.22 | A′ | Raman and infrared | 5.1 | Zn 82% |
| 32 | 75.8 | 2.27 | A′ | Raman and infrared | 3.3 | Zn 85% |
| 33 | 79.3 | 2.38 | A′ | Raman and infrared | 6.3 | Zn 73% |
| 34 | 103.0 | 3.09 | A′ | Raman and infrared | 1.5 | Na 82%, Zn 15% |
| 35 | 103.3 | 3.10 | A″ | Raman and infrared | 1.5 | Na 82%, Zn 15% |
| 36 | 128.7 | 3.86 | A″ | Raman and infrared | 3.4 | Na 80%, Zn 17% |
| 37 | 128.8 | 3.86 | A′ | Raman and infrared | 3.6 | Na 80%, Zn 17% |
| 38 | 129.2 | 3.87 | A″ | Raman and infrared | 3.5 | Na 78%, Zn 18% |
| 39 | 129.3 | 3.88 | A′ | Raman and infrared | 3.9 | Na 78%, Zn 18% |
| 40 | 129.4 | 3.88 | A′ | Raman and infrared | 1.5 | Na 82% |
| 41 | 129.5 | 3.88 | A″ | Raman and infrared | 3.5 | Na 77%, Zn 19% |
| 42 | 129.6 | 3.89 | A′ | Raman and infrared | 3.6 | Na 77%, Zn 19% |
| 43 | 129.7 | 3.89 | A″ | Raman and infrared | 1.5 | Na 82% |
| 44 | 137.6 | 4.12 | A′ | Raman and infrared | 1.2 | Na 91% |
| 45 | 137.6 | 4.13 | A″ | Raman and infrared | 1.2 | Na 91% |
| 46 | 138.6 | 4.15 | A′ | Raman and infrared | 8.4 | Se 44%, As 37%, Na 16% |
| 47 | 142.5 | 4.27 | A′ | Raman and infrared | 8.9 | Se 53%, As 29% |
| 48 | 145.5 | 4.36 | A′ | Raman and infrared | 10.2 | Se 49%, As 33% |
| 49 | 147.1 | 4.41 | A′ | Raman and infrared | 2.2 | Zn 50%, Se 49% |
| 50 | 147.1 | 4.41 | A″ | Raman and infrared | 2.2 | Zn 50%, Se 49% |
| 51 | 147.5 | 4.42 | A″ | Raman and infrared | 2.6 | Se 47%, Zn 40% |
| 52 | 147.6 | 4.43 | A″ | Raman and infrared | 2.6 | Se 47%, Zn 40% |
| 53 | 147.7 | 4.43 | A″ | Raman and infrared | 2.5 | Se 47%, Zn 40% |
| 54 | 147.7 | 4.43 | A′ | Raman and infrared | 5.1 | Se 48%, Zn 39% |
| 55 | 147.7 | 4.43 | A′ | Raman and infrared | 5.4 | Se 47%, Zn 40% |
| 56 | 147.7 | 4.43 | A′ | Raman and infrared | 2.8 | Se 47%, Zn 40% |
| 57 | 148.3 | 4.45 | A′ | Raman and infrared | 2.4 | Se 48%, Zn 44% |
| 58 | 148.5 | 4.45 | A″ | Raman and infrared | 2.4 | Se 48%, Zn 44% |
| 59 | 149.9 | 4.49 | A′ | Raman and infrared | 7.7 | Se 59%, As 22% |
| 60 | 151.5 | 4.54 | A″ | Raman and infrared | 2.4 | Se 50%, Zn 45% |
| 61 | 151.5 | 4.54 | A′ | Raman and infrared | 2.4 | Se 50%, Zn 44% |
| 62 | 151.8 | 4.55 | A′ | Raman and infrared | 9.7 | Se 57%, As 33% |
| 63 | 157.3 | 4.72 | A′ | Raman and infrared | 9.2 | Se 60%, As 33% |
| 64 | 175.5 | 5.26 | A′ | Raman and infrared | 9.4 | Na 71%, As 24% |
| 65 | 204.4 | 6.13 | A′ | Raman and infrared | 5.3 | Na 74%, Zn 18% |
| 66 | 205.2 | 6.15 | A′ | Raman and infrared | 5.0 | Na 65%, Zn 23% |
| 67 | 206.5 | 6.19 | A′ | Raman and infrared | 4.8 | Na 75% |
| 68 | 207.9 | 6.23 | A′ | Raman and infrared | 4.4 | Na 69%, Se 19% |
| 69 | 210.4 | 6.31 | A′ | Raman and infrared | 9.0 | Na 63%, Zn 18% |
| 70 | 228.2 | 6.84 | A′ | Raman and infrared | 9.6 | Zn 41%, As 29%, Na 28%; stretches Zn–As |
| 71 | 233.0 | 6.98 | A′ | Raman and infrared | 4.6 | Zn 58%, As 36%; stretches Zn–As |
| 72 | 234.9 | 7.04 | A′ | Raman and infrared | 4.6 | Zn 48%, As 24%, Na 22%; stretches Zn–As |
| 73 | 236.3 | 7.08 | A′ | Raman and infrared | 8.5 | Zn 49%, As 35%; stretches Zn–As |
| 74 | 236.8 | 7.10 | A′ | Raman and infrared | 5.4 | Zn 49%, As 37%; stretches Zn–As |
| 75 | 238.0 | 7.13 | A′ | Raman and infrared | 9.4 | Zn 44%, As 38%, Na 15%; stretches Zn–As |
| 76 | 262.3 | 7.86 | A′ | Raman and infrared | 2.0 | Zn 52%, As 48%; stretches Zn–As |
| 77 | 262.3 | 7.86 | A″ | Raman and infrared | 2.0 | Zn 52%, As 48%; stretches Zn–As |
| 78 | 262.7 | 7.88 | A′ | Raman and infrared | 2.0 | Zn 52%, As 48%; stretches Zn–As |
| 79 | 262.7 | 7.88 | A″ | Raman and infrared | 2.0 | Zn 52%, As 48%; stretches Zn–As |
| 80 | 265.3 | 7.95 | A″ | Raman and infrared | 2.0 | Zn 52%, As 48%; stretches Zn–As |
| 81 | 265.4 | 7.96 | A′ | Raman and infrared | 2.0 | Zn 52%, As 48%; stretches Zn–As |
| 82 | 265.5 | 7.96 | A″ | Raman and infrared | 2.0 | Zn 52%, As 48%; stretches Zn–As |
| 83 | 265.6 | 7.96 | A′ | Raman and infrared | 2.0 | Zn 52%, As 48%; stretches Zn–As |
| 84 | 265.8 | 7.97 | A′ | Raman and infrared | 2.0 | Zn 52%, As 48%; stretches Zn–As |
| 85 | 265.8 | 7.97 | A″ | Raman and infrared | 2.0 | Zn 52%, As 48%; stretches Zn–As |
| 86 | 279.0 | 8.36 | A″ | Raman and infrared | 2.0 | Zn 52%, As 48%; stretches Zn–As |
| 87 | 279.0 | 8.36 | A′ | Raman and infrared | 2.0 | Zn 52%, As 48%; stretches Zn–As |

The eigenvectors of the lowest and highest modes follow, weighted by mass and of unit length, with one partner of any degenerate set:

| Atom | 14 cm⁻¹ (A′) | 14 cm⁻¹ (A″) | 15 cm⁻¹ (A′) | 279 cm⁻¹ (A″) | 279 cm⁻¹ (A′) |
| --- | --- | --- | --- | --- | --- |
| Se1 | -0.132 0.000 0.000 | 0.000 -0.130 0.000 | 0.275 0.000 0.000 | 0.000 -0.019 0.000 | -0.019 0.000 0.000 |
| Se2 | -0.281 0.000 0.000 | 0.000 -0.281 0.000 | 0.057 0.000 0.000 | 0.000 0.000 0.000 | 0.000 0.000 0.000 |
| Se3 | 0.274 0.000 0.000 | 0.000 0.274 0.000 | 0.073 0.000 0.000 | 0.000 0.000 0.000 | 0.000 0.000 0.000 |
| Se4 | 0.119 0.000 0.000 | 0.000 0.120 0.000 | 0.286 0.000 0.000 | 0.000 0.000 0.000 | 0.000 0.000 0.000 |
| Se5 | -0.176 0.000 0.000 | 0.000 -0.177 0.000 | -0.217 0.000 0.000 | 0.000 0.000 0.000 | 0.000 0.000 0.000 |
| Se6 | 0.085 0.000 0.000 | 0.000 0.084 0.000 | -0.273 0.000 0.000 | 0.000 0.000 0.000 | 0.000 0.000 0.000 |
| Na1 | -0.140 0.000 0.000 | 0.000 -0.140 0.000 | 0.075 0.000 0.000 | 0.000 -0.008 0.000 | -0.008 0.000 0.000 |
| Na2 | -0.123 0.000 0.000 | 0.000 -0.123 0.000 | -0.079 0.000 0.000 | 0.000 0.000 0.000 | 0.000 0.000 0.000 |
| Na3 | 0.132 0.000 0.000 | 0.000 0.133 0.000 | 0.087 0.000 0.000 | 0.000 0.000 0.000 | 0.000 0.000 0.000 |
| Na4 | 0.023 0.000 0.000 | 0.000 0.024 0.000 | 0.156 0.000 0.000 | 0.000 0.001 0.000 | 0.001 0.000 0.000 |
| Na5 | 0.003 0.000 0.000 | 0.000 0.002 0.000 | -0.153 0.000 0.000 | 0.000 0.000 0.000 | 0.000 0.000 0.000 |
| Na6 | 0.128 0.000 0.000 | 0.000 0.128 0.000 | -0.073 0.000 0.000 | 0.000 0.000 0.000 | 0.000 0.000 0.000 |
| As1 | -0.227 0.000 0.000 | 0.000 -0.226 0.000 | 0.201 0.000 0.000 | 0.000 0.692 0.000 | 0.692 0.000 0.000 |
| As2 | -0.262 0.000 0.000 | 0.000 -0.263 0.000 | -0.074 0.000 0.000 | 0.000 0.001 0.000 | 0.001 0.000 0.000 |
| As3 | 0.264 0.000 0.000 | 0.000 0.263 0.000 | -0.063 0.000 0.000 | 0.000 0.000 0.000 | 0.000 0.000 0.000 |
| As4 | 0.209 0.000 0.000 | 0.000 0.210 0.000 | 0.220 0.000 0.000 | 0.000 0.000 0.000 | 0.000 0.000 0.000 |
| As5 | -0.067 0.000 0.000 | 0.000 -0.068 0.000 | -0.276 0.000 0.000 | 0.000 0.000 0.000 | 0.000 0.000 0.000 |
| As6 | 0.189 0.000 0.000 | 0.000 0.188 0.000 | -0.201 0.000 0.000 | 0.000 0.000 0.000 | 0.000 0.000 0.000 |
| Zn1 | -0.141 0.000 0.000 | 0.000 -0.139 0.000 | 0.249 0.000 0.000 | 0.000 0.007 0.000 | 0.007 0.000 0.000 |
| Zn2 | -0.214 0.000 0.000 | 0.000 -0.213 0.000 | 0.187 0.000 0.000 | 0.000 -0.722 0.000 | -0.722 0.000 0.000 |
| Zn3 | -0.257 0.000 0.000 | 0.000 -0.258 0.000 | 0.043 0.000 0.000 | 0.000 0.000 0.000 | 0.000 0.000 0.000 |
| Zn4 | -0.245 0.000 0.000 | 0.000 -0.246 0.000 | -0.069 0.000 0.000 | 0.000 -0.001 0.000 | -0.001 0.000 0.000 |
| Zn5 | 0.247 0.000 0.000 | 0.000 0.247 0.000 | -0.058 0.000 0.000 | 0.000 0.000 0.000 | 0.000 0.000 0.000 |
| Zn6 | 0.251 0.000 0.000 | 0.000 0.251 0.000 | 0.058 0.000 0.000 | 0.000 0.000 0.000 | 0.000 0.000 0.000 |
| Zn7 | 0.195 0.000 0.000 | 0.000 0.196 0.000 | 0.207 0.000 0.000 | 0.000 0.000 0.000 | 0.000 0.000 0.000 |
| Zn8 | 0.116 0.000 0.000 | 0.000 0.117 0.000 | 0.259 0.000 0.000 | 0.000 0.000 0.000 | 0.000 0.000 0.000 |
| Zn9 | -0.155 0.000 0.000 | 0.000 -0.155 0.000 | -0.204 0.000 0.000 | 0.000 0.000 0.000 | 0.000 0.000 0.000 |
| Zn10 | -0.063 0.000 0.000 | 0.000 -0.064 0.000 | -0.258 0.000 0.000 | 0.000 0.000 0.000 | 0.000 0.000 0.000 |
| Zn11 | 0.085 0.000 0.000 | 0.000 0.084 0.000 | -0.246 0.000 0.000 | 0.000 0.000 0.000 | 0.000 0.000 0.000 |
| Zn12 | 0.177 0.000 0.000 | 0.000 0.176 0.000 | -0.188 0.000 0.000 | 0.000 0.000 0.000 | 0.000 0.000 0.000 |

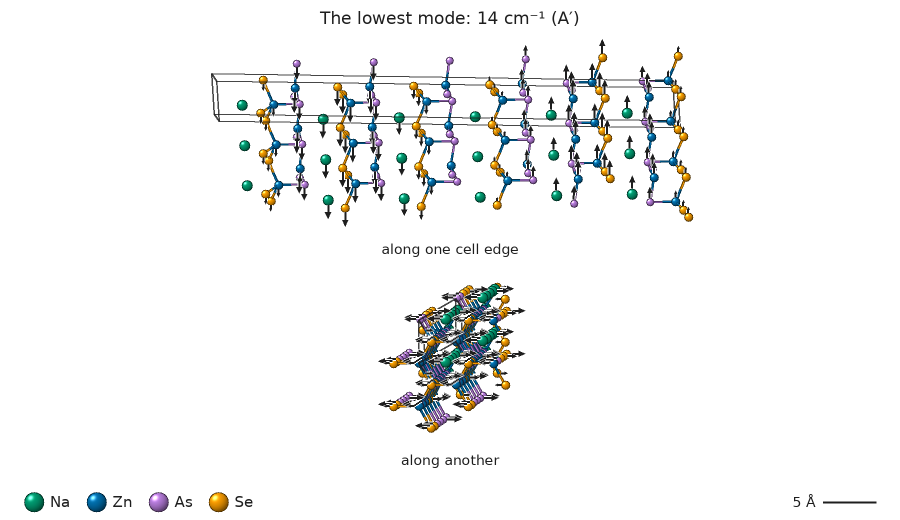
The lowest mode of ordering F2-56 (Cm), at 14 cm⁻¹ (A′). Its kinetic energy and motion: Zn 43%, As 27%, Se 22%. The arrows give the atoms' displacements, much enlarged and seen along two edges of the cell. Those under 15% of the largest are left out.

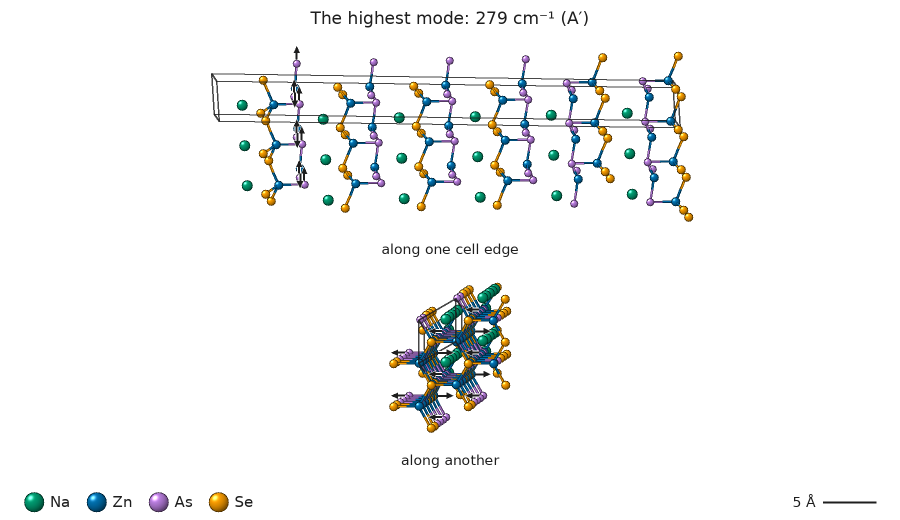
The highest mode of ordering F2-56 (Cm), at 279 cm⁻¹ (A′). Its kinetic energy and motion: Zn 52%, As 48%; stretches Zn–As. The arrows give the atoms' displacements, much enlarged and seen along two edges of the cell. Those under 15% of the largest are left out.

#### Convergence and error bars

To test the settings, a mode was frozen in, by 0.03 Å for the atom that moves most, in both senses. The table has its normal coordinate Q in Å √amu, and the returned forces projected on it, in eV/(Å √amu). The frequency is 521.47 times the root of (F₋ − F₊)/2Q.

| Mode | k-mesh | Cutoff (eV) | Q | F₊ | F₋ | cm⁻¹ |
| --- | --- | --- | --- | --- | --- | --- |
| 65 cm⁻¹ (A′) | 8×8×1 | 500 | 0.54836 | -0.008459 | 0.008653 | 65.14 |
| 65 cm⁻¹ (A′) | 12×12×1 | 500 | 0.54836 | -0.008451 | 0.008685 | 65.18 |
| 65 cm⁻¹ (A′) | 8×8×1 | 650 | 0.54836 | -0.008422 | 0.008680 | 65.12 |
| 279 cm⁻¹ (A′) | 8×8×1 | 500 | 0.33597 | -0.088952 | 0.104194 | 279.58 |
| 279 cm⁻¹ (A′) | 12×12×1 | 500 | 0.33597 | -0.088926 | 0.104146 | 279.53 |
| 279 cm⁻¹ (A′) | 8×8×1 | 650 | 0.33597 | -0.088979 | 0.104216 | 279.62 |

So the mode at 65 cm⁻¹ (A′) moves by 0.05 for the finer mesh, 0.02 for the higher cutoff, 0.08 for freezing the mode in place of single atoms and 0.00 for the noise in the force constants, which add in quadrature to ±0.1 cm⁻¹.

So the mode at 279 cm⁻¹ (A′) moves by 0.05 for the finer mesh, 0.04 for the higher cutoff, 0.58 for freezing the mode in place of single atoms and 0.00 for the noise in the force constants, which add in quadrature to ±0.6 cm⁻¹.

The error bars are numerical, and rounded up. They leave out the functional's own error, which is usually the larger, and all effects of temperature.

#### Against the learned potential

The search kept no frequencies for this cell, so they can't be compared.

### Ordering F2-17 (R3m)

#### The relaxed cell

Frequencies are curvatures of the energy at its minimum, and a low one moves a lot with a small error in the structure. So the cell and the atoms were relaxed again with the settings that give the forces: r²SCAN+rVV10 in our DFT code, with projector-augmented waves up to 500 eV and a mesh of 8×8×1 k-points through Γ. All the runs here are without spin polarisation or spin–orbit coupling. Our DFT code's steps follow, between which the energy can also shift slightly as the basis follows the cell. The aim was forces under 0.004 eV/Å and stresses under 0.01 GPa.

| Step | Energy above the lowest (meV/atom) | Largest force component (eV/Å) | Pressure (GPa) |
| --- | --- | --- | --- |
| 1 | 0.172 | 0.0719 | -0.152 |
| 2 | 0.020 | 0.0307 | -0.002 |
| 3 | 0.004 | 0.0087 | -0.002 |
| 4 | 0.001 | 0.0049 | 0.002 |
| 5 | 0.000 | 0.0015 | 0.002 |
| 6 | 0.002 | 0.0015 | 0.002 |

The volume went from 21.206 to 21.185 Å³ per atom. The total energy at rest is -3696.1670 eV per atom, which compares only with runs of the same build and settings. The space group is R3m and the point group 3m. The gap on this mesh is 0.76 eV. The primitive cell that it returned, averaged over that symmetry, has these vectors, as rows in Å. They fix the Cartesian axes x, y and z of every tensor below:

```
 4.0889   0.0000   0.0001
-2.0444   3.5411   0.0000
 2.0438   1.1798  43.8945
```

The conventional cell, to whose axes a, b and c the modes' labels refer, is:

```
  4.0889    0.0000    0.0001
 -2.0444    3.5411    0.0000
 -0.0018   -0.0018  131.6833
```

| Atom | Fractional coordinates in the primitive cell |
| --- | --- |
| Na1 | 0.84963 0.92374 0.22584 |
| Na2 | 0.73904 0.86845 0.39171 |
| Na3 | 0.40752 0.70269 0.88900 |
| Na4 | 0.29701 0.64744 0.05476 |
| Na5 | 0.62851 0.81319 0.55751 |
| Na6 | 0.51809 0.75797 0.72315 |
| Zn1 | 0.25141 0.62463 0.12317 |
| Zn2 | 0.54975 0.27380 0.17566 |
| Zn3 | 0.13968 0.56877 0.29076 |
| Zn4 | 0.44108 0.21947 0.33867 |
| Zn5 | 0.80817 0.40301 0.78803 |
| Zn6 | 0.10953 0.05369 0.83599 |
| Zn7 | 0.69759 0.34773 0.95389 |
| Zn8 | -0.00100 -0.00157 0.00178 |
| Zn9 | 0.02912 0.51349 0.45660 |
| Zn10 | 0.33045 0.16416 0.50460 |
| Zn11 | 0.92651 0.46219 0.61051 |
| Zn12 | 0.22828 0.11307 0.65786 |
| As1 | 0.21377 0.60581 0.17963 |
| As2 | 0.10231 0.55009 0.34681 |
| As3 | 0.77080 0.38433 0.84408 |
| As4 | 0.66022 0.32904 0.00994 |
| As5 | 0.99175 0.49480 0.51266 |
| As6 | 0.26571 0.13178 0.60172 |
| Se1 | 0.93294 0.96540 0.10087 |
| Se2 | 0.48787 0.24286 0.26848 |
| Se3 | 0.15637 0.07712 0.76572 |
| Se4 | 0.04579 0.02183 0.93159 |
| Se5 | 0.37731 0.18758 0.43432 |
| Se6 | 0.88020 0.43903 0.67998 |

#### Displaced cells and force constants

Each atom that symmetry doesn't relate to an earlier one was moved by 0.015 Å, in as many directions as its site's symmetry needs, and in both senses unless symmetry turns one into the other. That takes 60 cells, where there would be 180 without symmetry. Our DFT code returned these energies in eV (at zero smearing) and forces along x, y and z in eV/Å, with the shifts in Å:

```
at rest; energy -110885.011453
Na1 -0.00001 0.00000 0.00022
Na2 -0.00001 0.00000 0.00017
Na3 0.00000 0.00000 0.00029
Na4 0.00000 0.00000 0.00034
Na5 0.00000 0.00000 0.00016
Na6 0.00000 0.00000 0.00018
Zn1 0.00000 0.00000 -0.00091
Zn2 0.00000 0.00000 -0.00120
Zn3 0.00000 0.00000 0.00085
Zn4 0.00000 0.00000 -0.00076
Zn5 0.00000 0.00000 0.00114
Zn6 0.00000 0.00000 -0.00094
Zn7 0.00000 0.00000 0.00080
Zn8 0.00000 0.00000 -0.00077
Zn9 0.00000 0.00000 0.00083
Zn10 0.00000 0.00000 -0.00078
Zn11 0.00000 0.00000 -0.00065
Zn12 0.00000 0.00000 0.00082
As1 0.00000 0.00000 0.00149
As2 0.00000 0.00000 0.00005
As3 0.00000 0.00000 0.00019
As4 0.00000 0.00000 0.00016
As5 0.00000 0.00000 0.00010
As6 0.00000 0.00000 -0.00022
Se1 0.00000 0.00000 0.00031
Se2 0.00000 0.00000 -0.00029
Se3 0.00000 0.00000 -0.00052
Se4 0.00000 0.00000 -0.00034
Se5 0.00000 0.00000 -0.00042
Se6 0.00000 0.00000 -0.00028

Na1 moved by 0.00070 0.00040 0.01498; energy -110885.011099
Na1 -0.00094 -0.00054 -0.04738
Na2 -0.00001 0.00000 0.00227
Na3 0.00000 0.00000 0.00240
Na4 0.00000 0.00000 0.00262
Na5 0.00000 0.00000 0.00209
Na6 0.00000 0.00000 0.00246
Zn1 -0.00001 -0.00001 0.00118
Zn2 0.00020 0.00011 0.00537
Zn3 0.00008 0.00005 0.00945
Zn4 0.00000 0.00000 -0.00011
Zn5 0.00000 0.00000 0.00277
Zn6 0.00000 0.00000 0.00002
Zn7 0.00000 0.00000 0.00238
Zn8 0.00000 0.00000 0.00019
Zn9 0.00000 0.00000 0.00241
Zn10 0.00000 0.00000 0.00016
Zn11 0.00000 0.00000 0.00030
Zn12 0.00000 0.00000 0.00243
As1 0.00028 0.00016 0.01683
As2 -0.00001 0.00000 -0.00192
As3 0.00000 0.00000 -0.00193
As4 0.00000 0.00000 -0.00196
As5 0.00000 0.00000 -0.00199
As6 0.00000 0.00000 -0.00235
Se1 0.00000 0.00000 -0.00153
Se2 0.00040 0.00023 0.01564
Se3 0.00000 0.00000 -0.00307
Se4 0.00000 0.00000 -0.00288
Se5 0.00000 0.00000 -0.00298
Se6 0.00000 0.00000 -0.00283

Na1 moved by -0.00070 -0.00040 -0.01498; energy -110885.011092
Na1 0.00095 0.00055 0.04794
Na2 -0.00001 0.00000 -0.00192
Na3 0.00000 0.00000 -0.00182
Na4 0.00000 0.00000 -0.00194
Na5 0.00000 0.00000 -0.00177
Na6 0.00000 0.00000 -0.00210
Zn1 0.00001 0.00000 -0.00303
Zn2 -0.00021 -0.00012 -0.00791
Zn3 -0.00008 -0.00005 -0.00767
Zn4 0.00000 0.00000 -0.00140
Zn5 0.00000 0.00000 -0.00048
Zn6 0.00000 0.00000 -0.00189
Zn7 0.00000 0.00000 -0.00078
Zn8 0.00000 0.00000 -0.00172
Zn9 0.00000 0.00000 -0.00075
Zn10 0.00000 0.00000 -0.00172
Zn11 0.00000 0.00000 -0.00160
Zn12 0.00000 0.00000 -0.00079
As1 -0.00031 -0.00018 -0.01416
As2 0.00001 0.00001 0.00203
As3 0.00000 0.00000 0.00230
As4 0.00000 0.00000 0.00227
As5 0.00000 0.00000 0.00218
As6 0.00000 0.00000 0.00190
Se1 -0.00001 0.00000 0.00215
Se2 -0.00036 -0.00021 -0.01593
Se3 0.00000 0.00000 0.00203
Se4 0.00000 0.00000 0.00220
Se5 0.00000 0.00000 0.00213
Se6 0.00000 0.00000 0.00227

Na2 moved by 0.00070 0.00040 0.01498; energy -110885.011097
Na1 -0.00001 0.00000 0.00231
Na2 -0.00094 -0.00054 -0.04763
Na3 0.00000 0.00000 0.00249
Na4 0.00000 0.00000 0.00269
Na5 0.00000 0.00000 0.00216
Na6 0.00000 0.00000 0.00257
Zn1 0.00000 0.00000 0.00101
Zn2 0.00000 0.00000 -0.00074
Zn3 0.00000 0.00000 0.00304
Zn4 0.00014 0.00008 0.00668
Zn5 0.00000 0.00000 0.00284
Zn6 0.00000 0.00000 0.00006
Zn7 0.00000 0.00000 0.00245
Zn8 0.00000 0.00000 0.00022
Zn9 0.00008 0.00005 0.00938
Zn10 0.00000 0.00000 -0.00009
Zn11 0.00000 0.00000 0.00034
Zn12 0.00000 0.00000 0.00251
As1 0.00000 0.00000 -0.00067
As2 0.00034 0.00020 0.01558
As3 0.00000 0.00000 -0.00203
As4 0.00000 0.00000 -0.00205
As5 -0.00001 0.00000 -0.00194
As6 0.00000 0.00000 -0.00246
Se1 0.00000 0.00000 -0.00213
Se2 -0.00002 -0.00001 -0.00284
Se3 0.00000 0.00000 -0.00319
Se4 0.00000 0.00000 -0.00298
Se5 0.00040 0.00023 0.01539
Se6 0.00000 0.00000 -0.00295

Na2 moved by -0.00070 -0.00040 -0.01498; energy -110885.011091
Na1 -0.00001 0.00000 -0.00187
Na2 0.00095 0.00055 0.04808
Na3 0.00000 0.00000 -0.00191
Na4 0.00000 0.00000 -0.00202
Na5 0.00000 0.00000 -0.00183
Na6 0.00000 0.00000 -0.00220
Zn1 0.00000 0.00000 -0.00284
Zn2 0.00000 0.00000 -0.00166
Zn3 0.00000 0.00000 -0.00138
Zn4 -0.00015 -0.00009 -0.00833
Zn5 0.00000 0.00000 -0.00055
Zn6 0.00000 0.00000 -0.00194
Zn7 0.00000 0.00000 -0.00085
Zn8 0.00000 0.00000 -0.00175
Zn9 -0.00008 -0.00005 -0.00762
Zn10 0.00000 0.00000 -0.00146
Zn11 0.00000 0.00000 -0.00165
Zn12 0.00000 0.00000 -0.00087
As1 0.00000 0.00000 0.00365
As2 -0.00038 -0.00022 -0.01577
As3 0.00000 0.00000 0.00240
As4 0.00000 0.00000 0.00236
As5 0.00001 0.00001 0.00214
As6 0.00000 0.00000 0.00201
Se1 0.00000 0.00000 0.00275
Se2 0.00001 0.00000 0.00224
Se3 0.00000 0.00000 0.00215
Se4 0.00000 0.00000 0.00231
Se5 -0.00036 -0.00021 -0.01594
Se6 0.00000 0.00000 0.00239

Na3 moved by 0.00070 0.00040 0.01498; energy -110885.011098
Na1 -0.00001 0.00000 0.00233
Na2 -0.00001 0.00000 0.00238
Na3 -0.00093 -0.00054 -0.04753
Na4 0.00000 0.00000 0.00267
Na5 0.00000 0.00000 0.00218
Na6 0.00000 0.00000 0.00256
Zn1 0.00000 0.00000 0.00101
Zn2 0.00000 0.00000 -0.00075
Zn3 0.00000 0.00000 0.00247
Zn4 0.00000 0.00000 0.00024
Zn5 0.00000 0.00000 0.00341
Zn6 0.00014 0.00008 0.00649
Zn7 0.00008 0.00005 0.00935
Zn8 0.00000 0.00000 -0.00008
Zn9 0.00000 0.00000 0.00248
Zn10 0.00000 0.00000 0.00020
Zn11 0.00000 0.00000 0.00035
Zn12 0.00000 0.00000 0.00251
As1 0.00000 0.00000 -0.00065
As2 0.00000 0.00000 -0.00215
As3 0.00034 0.00020 0.01571
As4 -0.00001 0.00000 -0.00189
As5 0.00000 0.00000 -0.00209
As6 0.00000 0.00000 -0.00245
Se1 0.00000 0.00000 -0.00215
Se2 0.00000 0.00000 -0.00295
Se3 -0.00001 -0.00001 -0.00308
Se4 0.00040 0.00023 0.01549
Se5 0.00000 0.00000 -0.00307
Se6 0.00000 0.00000 -0.00297

Na3 moved by -0.00070 -0.00040 -0.01498; energy -110885.011089
Na1 -0.00001 0.00000 -0.00189
Na2 -0.00001 0.00000 -0.00203
Na3 0.00093 0.00054 0.04819
Na4 0.00000 0.00000 -0.00199
Na5 0.00000 0.00000 -0.00186
Na6 0.00000 0.00000 -0.00219
Zn1 0.00000 0.00000 -0.00284
Zn2 0.00000 0.00000 -0.00165
Zn3 0.00000 0.00000 -0.00078
Zn4 0.00000 0.00000 -0.00175
Zn5 0.00000 0.00000 -0.00115
Zn6 -0.00015 -0.00009 -0.00851
Zn7 -0.00008 -0.00005 -0.00766
Zn8 0.00000 0.00000 -0.00145
Zn9 0.00000 0.00000 -0.00081
Zn10 0.00000 0.00000 -0.00175
Zn11 0.00000 0.00000 -0.00165
Zn12 0.00000 0.00000 -0.00088
As1 0.00000 0.00000 0.00363
As2 0.00000 0.00000 0.00225
As3 -0.00038 -0.00022 -0.01563
As4 0.00001 0.00001 0.00221
As5 0.00000 0.00000 0.00228
As6 0.00000 0.00000 0.00200
Se1 0.00000 0.00000 0.00277
Se2 0.00000 0.00000 0.00236
Se3 0.00001 0.00001 0.00203
Se4 -0.00036 -0.00021 -0.01587
Se5 0.00000 0.00000 0.00222
Se6 0.00000 0.00000 0.00240

Na4 moved by 0.00070 0.00040 0.01498; energy -110885.011044
Na1 -0.00001 0.00000 0.00250
Na2 -0.00001 0.00000 0.00253
Na3 0.00000 0.00000 0.00262
Na4 -0.00068 -0.00039 -0.05499
Na5 0.00000 0.00000 0.00231
Na6 0.00000 0.00000 0.00273
Zn1 -0.00011 -0.00007 0.01735
Zn2 0.00000 0.00000 -0.00028
Zn3 0.00000 0.00000 0.00258
Zn4 0.00000 0.00000 0.00032
Zn5 0.00000 0.00000 0.00296
Zn6 0.00000 0.00000 0.00014
Zn7 0.00000 0.00000 0.00314
Zn8 0.00014 0.00008 0.00684
Zn9 0.00000 0.00000 0.00259
Zn10 0.00000 0.00000 0.00026
Zn11 0.00000 0.00000 0.00041
Zn12 0.00000 0.00000 0.00262
As1 0.00000 0.00000 -0.00054
As2 0.00000 0.00000 -0.00230
As3 0.00000 0.00000 -0.00219
As4 0.00035 0.00020 0.01558
As5 0.00000 0.00000 -0.00223
As6 0.00000 0.00000 -0.00260
Se1 0.00031 0.00018 0.01357
Se2 0.00000 0.00000 -0.00315
Se3 0.00000 0.00000 -0.00338
Se4 -0.00001 -0.00001 -0.00305
Se5 0.00000 0.00000 -0.00325
Se6 0.00000 0.00000 -0.00312

Na4 moved by -0.00070 -0.00040 -0.01498; energy -110885.011036
Na1 0.00000 0.00000 -0.00206
Na2 -0.00001 0.00000 -0.00218
Na3 0.00000 0.00000 -0.00204
Na4 0.00070 0.00041 0.05518
Na5 0.00000 0.00000 -0.00199
Na6 0.00000 0.00000 -0.00237
Zn1 0.00011 0.00006 -0.01866
Zn2 0.00000 0.00000 -0.00211
Zn3 0.00000 0.00000 -0.00089
Zn4 0.00000 0.00000 -0.00183
Zn5 0.00000 0.00000 -0.00067
Zn6 0.00000 0.00000 -0.00201
Zn7 0.00000 0.00000 -0.00157
Zn8 -0.00015 -0.00009 -0.00852
Zn9 0.00000 0.00000 -0.00093
Zn10 0.00000 0.00000 -0.00182
Zn11 0.00000 0.00000 -0.00171
Zn12 0.00000 0.00000 -0.00098
As1 0.00000 0.00000 0.00354
As2 0.00000 0.00000 0.00240
As3 0.00000 0.00000 0.00256
As4 -0.00038 -0.00022 -0.01556
As5 0.00000 0.00000 0.00242
As6 0.00000 0.00000 0.00215
Se1 -0.00029 -0.00017 -0.01262
Se2 0.00000 0.00000 0.00256
Se3 0.00000 0.00000 0.00234
Se4 0.00001 0.00001 0.00236
Se5 0.00000 0.00000 0.00240
Se6 0.00000 0.00000 0.00256

Na5 moved by 0.00070 0.00040 0.01498; energy -110885.011083
Na1 -0.00001 0.00000 0.00215
Na2 -0.00001 0.00000 0.00217
Na3 0.00000 0.00000 0.00231
Na4 0.00000 0.00000 0.00249
Na5 -0.00102 -0.00059 -0.04948
Na6 0.00000 0.00000 0.00235
Zn1 0.00000 0.00000 0.00084
Zn2 0.00000 0.00000 -0.00079
Zn3 0.00000 0.00000 0.00234
Zn4 0.00000 0.00000 0.00016
Zn5 0.00000 0.00000 0.00271
Zn6 0.00000 0.00000 -0.00002
Zn7 0.00000 0.00000 0.00231
Zn8 0.00000 0.00000 0.00013
Zn9 0.00000 0.00000 0.00293
Zn10 0.00014 0.00008 0.00669
Zn11 0.00015 0.00009 0.00742
Zn12 0.00000 0.00000 0.00295
As1 0.00000 0.00000 -0.00047
As2 0.00000 0.00000 -0.00197
As3 0.00000 0.00000 -0.00184
As4 0.00000 0.00000 -0.00186
As5 0.00035 0.00020 0.01576
As6 0.00041 0.00024 0.01641
Se1 0.00000 0.00000 -0.00192
Se2 0.00000 0.00000 -0.00273
Se3 0.00000 0.00000 -0.00299
Se4 0.00000 0.00000 -0.00276
Se5 -0.00002 -0.00001 -0.00271
Se6 -0.00001 -0.00001 -0.00258

Na5 moved by -0.00070 -0.00040 -0.01498; energy -110885.011078
Na1 -0.00001 0.00000 -0.00171
Na2 -0.00001 0.00000 -0.00182
Na3 0.00000 0.00000 -0.00173
Na4 0.00000 0.00000 -0.00181
Na5 0.00103 0.00059 0.04977
Na6 0.00000 0.00000 -0.00198
Zn1 0.00000 0.00000 -0.00267
Zn2 0.00000 0.00000 -0.00161
Zn3 0.00000 0.00000 -0.00064
Zn4 0.00000 0.00000 -0.00168
Zn5 0.00000 0.00000 -0.00042
Zn6 0.00000 0.00000 -0.00186
Zn7 0.00000 0.00000 -0.00071
Zn8 0.00000 0.00000 -0.00166
Zn9 0.00000 0.00000 -0.00130
Zn10 -0.00015 -0.00009 -0.00839
Zn11 -0.00014 -0.00008 -0.00858
Zn12 0.00000 0.00000 -0.00128
As1 0.00000 0.00000 0.00345
As2 0.00000 0.00000 0.00207
As3 0.00000 0.00000 0.00221
As4 0.00000 0.00000 0.00217
As5 -0.00038 -0.00022 -0.01586
As6 -0.00038 -0.00022 -0.01656
Se1 0.00000 0.00000 0.00254
Se2 0.00000 0.00000 0.00214
Se3 0.00000 0.00000 0.00195
Se4 0.00000 0.00000 0.00209
Se5 0.00001 0.00000 0.00186
Se6 0.00001 0.00001 0.00203

Na6 moved by 0.00070 0.00040 0.01498; energy -110885.011108
Na1 -0.00001 0.00000 0.00250
Na2 -0.00001 0.00000 0.00256
Na3 0.00000 0.00000 0.00267
Na4 0.00000 0.00000 0.00289
Na5 0.00000 0.00000 0.00233
Na6 -0.00086 -0.00050 -0.04608
Zn1 0.00000 0.00000 0.00117
Zn2 0.00000 0.00000 -0.00071
Zn3 0.00000 0.00000 0.00260
Zn4 0.00000 0.00000 0.00033
Zn5 0.00008 0.00005 0.00964
Zn6 0.00000 0.00000 -0.00016
Zn7 0.00000 0.00000 0.00259
Zn8 0.00000 0.00000 0.00031
Zn9 0.00000 0.00000 0.00262
Zn10 0.00000 0.00000 0.00028
Zn11 0.00000 0.00000 0.00008
Zn12 0.00008 0.00005 0.00899
As1 0.00000 0.00000 -0.00083
As2 0.00000 0.00000 -0.00233
As3 -0.00001 0.00000 -0.00202
As4 0.00000 0.00000 -0.00223
As5 0.00000 0.00000 -0.00228
As6 -0.00001 -0.00001 -0.00245
Se1 0.00000 0.00000 -0.00233
Se2 0.00000 0.00000 -0.00317
Se3 0.00040 0.00023 0.01522
Se4 0.00000 0.00000 -0.00323
Se5 0.00000 0.00000 -0.00329
Se6 0.00032 0.00019 0.01435

Na6 moved by -0.00070 -0.00040 -0.01498; energy -110885.011103
Na1 -0.00001 0.00000 -0.00206
Na2 -0.00001 0.00000 -0.00221
Na3 0.00000 0.00000 -0.00209
Na4 0.00000 0.00000 -0.00221
Na5 0.00000 0.00000 -0.00201
Na6 0.00086 0.00049 0.04643
Zn1 0.00000 0.00000 -0.00300
Zn2 0.00000 0.00000 -0.00169
Zn3 0.00000 0.00000 -0.00091
Zn4 0.00000 0.00000 -0.00184
Zn5 -0.00008 -0.00005 -0.00727
Zn6 0.00000 0.00000 -0.00172
Zn7 0.00000 0.00000 -0.00099
Zn8 0.00000 0.00000 -0.00184
Zn9 0.00000 0.00000 -0.00096
Zn10 0.00000 0.00000 -0.00184
Zn11 0.00000 0.00000 -0.00138
Zn12 -0.00008 -0.00005 -0.00745
As1 0.00000 0.00000 0.00381
As2 0.00000 0.00000 0.00243
As3 0.00001 0.00001 0.00241
As4 0.00000 0.00000 0.00255
As5 0.00000 0.00000 0.00247
As6 0.00001 0.00000 0.00199
Se1 0.00000 0.00000 0.00295
Se2 0.00000 0.00000 0.00258
Se3 -0.00036 -0.00021 -0.01596
Se4 0.00000 0.00000 0.00256
Se5 0.00000 0.00000 0.00245
Se6 -0.00036 -0.00021 -0.01521

Zn1 moved by 0.00070 0.00040 0.01498; energy -110885.010460
Na1 -0.00001 -0.00001 0.00233
Na2 -0.00001 0.00000 0.00209
Na3 0.00000 0.00000 0.00221
Na4 -0.00011 -0.00006 0.01807
Na5 0.00000 0.00000 0.00191
Na6 0.00000 0.00000 0.00226
Zn1 -0.00186 -0.00107 -0.13224
Zn2 0.00011 0.00006 -0.00232
Zn3 0.00000 0.00000 0.00232
Zn4 0.00000 0.00000 0.00016
Zn5 0.00000 0.00000 0.00262
Zn6 0.00000 0.00000 -0.00007
Zn7 -0.00001 0.00000 0.00230
Zn8 0.00000 0.00000 -0.00002
Zn9 0.00000 0.00000 0.00226
Zn10 0.00000 0.00000 0.00007
Zn11 0.00000 0.00000 0.00021
Zn12 0.00000 0.00000 0.00228
As1 0.00002 0.00001 0.07117
As2 0.00000 0.00000 -0.00188
As3 0.00000 0.00000 -0.00174
As4 -0.00001 0.00000 -0.00186
As5 0.00000 0.00000 -0.00180
As6 0.00000 0.00000 -0.00216
Se1 0.00184 0.00106 0.04549
Se2 0.00000 0.00000 -0.00280
Se3 0.00000 0.00000 -0.00284
Se4 0.00000 0.00000 -0.00269
Se5 0.00000 0.00000 -0.00273
Se6 0.00000 0.00000 -0.00259

Zn1 moved by -0.00070 -0.00040 -0.01498; energy -110885.010507
Na1 0.00000 0.00000 -0.00187
Na2 -0.00001 0.00000 -0.00176
Na3 0.00000 0.00000 -0.00164
Na4 0.00011 0.00006 -0.01794
Na5 0.00000 0.00000 -0.00160
Na6 0.00000 0.00000 -0.00191
Zn1 0.00203 0.00117 0.12635
Zn2 -0.00010 -0.00006 -0.00009
Zn3 0.00000 0.00000 -0.00063
Zn4 0.00000 0.00000 -0.00168
Zn5 0.00000 0.00000 -0.00034
Zn6 0.00000 0.00000 -0.00182
Zn7 0.00000 0.00000 -0.00071
Zn8 0.00000 0.00000 -0.00152
Zn9 0.00000 0.00000 -0.00061
Zn10 0.00000 0.00000 -0.00163
Zn11 0.00000 0.00000 -0.00152
Zn12 0.00000 0.00000 -0.00066
As1 -0.00006 -0.00003 -0.06400
As2 0.00000 0.00000 0.00200
As3 0.00000 0.00000 0.00213
As4 0.00001 0.00000 0.00219
As5 0.00000 0.00000 0.00201
As6 0.00000 0.00000 0.00172
Se1 -0.00200 -0.00115 -0.04449
Se2 -0.00001 -0.00001 0.00223
Se3 0.00000 0.00000 0.00182
Se4 0.00000 0.00000 0.00203
Se5 0.00000 0.00000 0.00189
Se6 0.00000 0.00000 0.00205

Zn2 moved by 0.00070 0.00040 0.01498; energy -110885.011305
Na1 0.00020 0.00012 0.00688
Na2 -0.00001 0.00000 0.00063
Na3 0.00000 0.00000 0.00074
Na4 0.00000 0.00000 0.00125
Na5 0.00000 0.00000 0.00057
Na6 0.00000 0.00000 0.00067
Zn1 0.00010 0.00006 -0.00193
Zn2 -0.00704 -0.00407 -0.01810
Zn3 0.00000 0.00000 0.00095
Zn4 0.00000 0.00000 -0.00056
Zn5 0.00000 0.00000 0.00149
Zn6 0.00000 0.00000 -0.00073
Zn7 0.00000 0.00000 0.00115
Zn8 0.00000 0.00000 -0.00056
Zn9 0.00000 0.00000 0.00117
Zn10 0.00000 0.00000 -0.00058
Zn11 0.00000 0.00000 -0.00045
Zn12 0.00000 0.00000 0.00116
As1 0.00681 0.00393 0.00625
As2 0.00000 0.00000 -0.00039
As3 0.00000 0.00000 -0.00027
As4 0.00000 0.00000 -0.00031
As5 0.00000 0.00000 -0.00035
As6 0.00000 0.00000 -0.00068
Se1 -0.00008 -0.00005 0.00615
Se2 0.00001 0.00000 -0.00040
Se3 0.00000 0.00000 -0.00106
Se4 0.00000 0.00000 -0.00089
Se5 0.00000 0.00000 -0.00097
Se6 0.00000 0.00000 -0.00082

Zn2 moved by -0.00070 -0.00040 -0.01498; energy -110885.011339
Na1 -0.00020 -0.00012 -0.00641
Na2 -0.00001 0.00000 -0.00029
Na3 0.00000 0.00000 -0.00016
Na4 0.00000 0.00000 -0.00058
Na5 0.00000 0.00000 -0.00025
Na6 0.00000 0.00000 -0.00030
Zn1 -0.00011 -0.00006 0.00029
Zn2 0.00694 0.00401 0.01593
Zn3 0.00000 0.00000 0.00073
Zn4 0.00000 0.00000 -0.00095
Zn5 0.00000 0.00000 0.00080
Zn6 0.00000 0.00000 -0.00114
Zn7 0.00000 0.00000 0.00045
Zn8 0.00000 0.00000 -0.00097
Zn9 0.00000 0.00000 0.00050
Zn10 0.00000 0.00000 -0.00098
Zn11 0.00000 0.00000 -0.00085
Zn12 0.00000 0.00000 0.00047
As1 -0.00671 -0.00387 -0.00357
As2 0.00000 0.00000 0.00049
As3 0.00000 0.00000 0.00064
As4 0.00000 0.00000 0.00063
As5 0.00000 0.00000 0.00054
As6 0.00000 0.00000 0.00023
Se1 0.00008 0.00005 -0.00566
Se2 -0.00001 -0.00001 -0.00018
Se3 0.00000 0.00000 0.00003
Se4 0.00000 0.00000 0.00022
Se5 0.00000 0.00000 0.00012
Se6 0.00000 0.00000 0.00026

Zn3 moved by 0.00070 0.00040 0.01498; energy -110885.010536
Na1 0.00007 0.00004 0.00874
Na2 -0.00001 -0.00001 0.00240
Na3 0.00000 0.00000 0.00191
Na4 0.00000 0.00000 0.00207
Na5 0.00000 0.00000 0.00164
Na6 0.00000 0.00000 0.00193
Zn1 0.00000 0.00000 0.00055
Zn2 0.00000 0.00000 -0.00109
Zn3 -0.00191 -0.00110 -0.12391
Zn4 0.00017 0.00010 -0.01044
Zn5 0.00000 0.00000 0.00239
Zn6 0.00000 0.00000 -0.00021
Zn7 0.00000 0.00000 0.00201
Zn8 0.00000 0.00000 -0.00004
Zn9 0.00000 0.00000 0.00214
Zn10 0.00000 0.00000 -0.00002
Zn11 0.00000 0.00000 0.00008
Zn12 0.00000 0.00000 0.00205
As1 0.00000 0.00000 -0.00020
As2 0.00000 0.00000 0.07986
As3 0.00000 0.00000 -0.00144
As4 0.00000 0.00000 -0.00146
As5 0.00000 0.00000 -0.00153
As6 0.00000 0.00000 -0.00186
Se1 0.00000 0.00000 -0.00154
Se2 0.00165 0.00095 0.04547
Se3 0.00000 0.00000 -0.00248
Se4 0.00000 0.00000 -0.00228
Se5 0.00001 0.00000 -0.00252
Se6 0.00000 0.00000 -0.00223

Zn3 moved by -0.00070 -0.00040 -0.01498; energy -110885.010536
Na1 -0.00009 -0.00005 -0.00838
Na2 0.00000 0.00000 -0.00202
Na3 0.00000 0.00000 -0.00134
Na4 0.00000 0.00000 -0.00141
Na5 0.00000 0.00000 -0.00134
Na6 0.00000 0.00000 -0.00158
Zn1 0.00000 0.00000 -0.00240
Zn2 0.00000 0.00000 -0.00131
Zn3 0.00211 0.00122 0.12066
Zn4 -0.00016 -0.00009 0.00885
Zn5 0.00000 0.00000 -0.00011
Zn6 0.00000 0.00000 -0.00168
Zn7 0.00000 0.00000 -0.00042
Zn8 0.00000 0.00000 -0.00149
Zn9 0.00000 0.00000 -0.00048
Zn10 0.00000 0.00000 -0.00155
Zn11 0.00000 0.00000 -0.00139
Zn12 0.00000 0.00000 -0.00043
As1 0.00000 0.00000 0.00319
As2 -0.00004 -0.00002 -0.07515
As3 0.00000 0.00000 0.00182
As4 0.00000 0.00000 0.00179
As5 0.00000 0.00000 0.00173
As6 0.00000 0.00000 0.00142
Se1 0.00000 0.00000 0.00218
Se2 -0.00182 -0.00105 -0.04563
Se3 0.00000 0.00000 0.00145
Se4 0.00000 0.00000 0.00162
Se5 -0.00002 -0.00001 0.00170
Se6 0.00000 0.00000 0.00169

Zn4 moved by 0.00070 0.00040 0.01498; energy -110885.011310
Na1 -0.00001 0.00000 0.00087
Na2 0.00015 0.00008 0.00769
Na3 0.00000 0.00000 0.00129
Na4 0.00000 0.00000 0.00141
Na5 0.00000 0.00000 0.00108
Na6 0.00000 0.00000 0.00126
Zn1 0.00000 0.00000 0.00000
Zn2 0.00000 0.00000 -0.00100
Zn3 0.00016 0.00009 -0.00866
Zn4 -0.00647 -0.00373 -0.01779
Zn5 0.00000 0.00000 0.00191
Zn6 0.00000 0.00000 -0.00049
Zn7 0.00000 0.00000 0.00155
Zn8 0.00000 0.00000 -0.00032
Zn9 0.00000 0.00000 0.00143
Zn10 0.00000 0.00000 -0.00033
Zn11 0.00000 0.00000 -0.00020
Zn12 0.00000 0.00000 0.00158
As1 0.00000 0.00000 0.00043
As2 0.00617 0.00356 0.00928
As3 0.00000 0.00000 -0.00081
As4 0.00000 0.00000 -0.00084
As5 0.00000 0.00000 -0.00089
As6 0.00000 0.00000 -0.00123
Se1 0.00000 0.00000 -0.00081
Se2 -0.00002 -0.00001 0.00958
Se3 0.00000 0.00000 -0.00173
Se4 0.00000 0.00000 -0.00154
Se5 0.00001 0.00000 -0.00122
Se6 0.00000 0.00000 -0.00149

Zn4 moved by -0.00070 -0.00040 -0.01498; energy -110885.011329
Na1 0.00000 0.00000 -0.00042
Na2 -0.00015 -0.00009 -0.00731
Na3 0.00000 0.00000 -0.00071
Na4 0.00000 0.00000 -0.00074
Na5 0.00000 0.00000 -0.00076
Na6 0.00000 0.00000 -0.00090
Zn1 0.00000 0.00000 -0.00183
Zn2 0.00000 0.00000 -0.00140
Zn3 -0.00017 -0.00010 0.01064
Zn4 0.00632 0.00365 0.01703
Zn5 0.00000 0.00000 0.00037
Zn6 0.00000 0.00000 -0.00139
Zn7 0.00000 0.00000 0.00005
Zn8 0.00000 0.00000 -0.00121
Zn9 0.00000 0.00000 0.00022
Zn10 0.00000 0.00000 -0.00123
Zn11 0.00000 0.00000 -0.00111
Zn12 0.00000 0.00000 0.00005
As1 0.00000 0.00000 0.00256
As2 -0.00602 -0.00347 -0.00989
As3 0.00000 0.00000 0.00119
As4 0.00000 0.00000 0.00116
As5 0.00000 0.00000 0.00108
As6 0.00000 0.00000 0.00079
Se1 0.00000 0.00000 0.00143
Se2 0.00002 0.00001 -0.01053
Se3 0.00000 0.00000 0.00069
Se4 0.00000 0.00000 0.00087
Se5 -0.00001 -0.00001 0.00038
Se6 0.00000 0.00000 0.00093

Zn5 moved by 0.00070 0.00040 0.01498; energy -110885.010539
Na1 -0.00001 0.00000 0.00184
Na2 -0.00001 0.00000 0.00186
Na3 0.00000 0.00000 0.00258
Na4 0.00000 0.00000 0.00215
Na5 0.00000 0.00000 0.00172
Na6 0.00008 0.00005 0.00860
Zn1 0.00000 0.00000 0.00056
Zn2 0.00000 0.00000 -0.00085
Zn3 0.00000 0.00000 0.00209
Zn4 0.00000 0.00000 0.00001
Zn5 -0.00191 -0.00110 -0.12385
Zn6 0.00017 0.00010 -0.01063
Zn7 0.00000 0.00000 0.00216
Zn8 0.00000 0.00000 0.00004
Zn9 0.00000 0.00000 0.00210
Zn10 0.00000 0.00000 -0.00003
Zn11 0.00000 0.00000 0.00016
Zn12 0.00000 0.00000 0.00206
As1 0.00000 0.00000 -0.00015
As2 0.00000 0.00000 -0.00164
As3 0.00001 0.00000 0.07990
As4 0.00000 0.00000 -0.00156
As5 0.00000 0.00000 -0.00158
As6 0.00000 0.00000 -0.00193
Se1 0.00000 0.00000 -0.00156
Se2 0.00000 0.00000 -0.00233
Se3 0.00164 0.00095 0.04567
Se4 0.00001 0.00001 -0.00252
Se5 0.00000 0.00000 -0.00245
Se6 0.00001 0.00000 -0.00237

Zn5 moved by -0.00070 -0.00040 -0.01498; energy -110885.010530
Na1 -0.00001 0.00000 -0.00141
Na2 -0.00001 0.00000 -0.00153
Na3 0.00000 0.00000 -0.00197
Na4 0.00000 0.00000 -0.00149
Na5 0.00000 0.00000 -0.00141
Na6 -0.00008 -0.00005 -0.00831
Zn1 0.00000 0.00000 -0.00240
Zn2 0.00000 0.00000 -0.00155
Zn3 0.00000 0.00000 -0.00041
Zn4 0.00000 0.00000 -0.00153
Zn5 0.00210 0.00121 0.12120
Zn6 -0.00015 -0.00009 0.00868
Zn7 0.00000 0.00000 -0.00057
Zn8 0.00000 0.00000 -0.00157
Zn9 0.00000 0.00000 -0.00044
Zn10 0.00000 0.00000 -0.00153
Zn11 0.00000 0.00000 -0.00147
Zn12 0.00000 0.00000 -0.00044
As1 0.00000 0.00000 0.00315
As2 0.00000 0.00000 0.00175
As3 -0.00004 -0.00002 -0.07491
As4 0.00000 0.00000 0.00189
As5 0.00000 0.00000 0.00179
As6 -0.00001 0.00000 0.00150
Se1 0.00000 0.00000 0.00220
Se2 0.00000 0.00000 0.00176
Se3 -0.00180 -0.00104 -0.04628
Se4 -0.00001 -0.00001 0.00187
Se5 0.00000 0.00000 0.00162
Se6 -0.00001 0.00000 0.00183

Zn6 moved by 0.00070 0.00040 0.01498; energy -110885.011308
Na1 -0.00001 0.00000 0.00117
Na2 -0.00001 0.00000 0.00117
Na3 0.00015 0.00009 0.00780
Na4 0.00000 0.00000 0.00141
Na5 0.00000 0.00000 0.00108
Na6 0.00000 0.00000 0.00097
Zn1 0.00000 0.00000 -0.00004
Zn2 0.00000 0.00000 -0.00100
Zn3 0.00000 0.00000 0.00158
Zn4 0.00000 0.00000 -0.00030
Zn5 0.00015 0.00009 -0.00837
Zn6 -0.00648 -0.00374 -0.01789
Zn7 0.00000 0.00000 0.00140
Zn8 0.00000 0.00000 -0.00032
Zn9 0.00000 0.00000 0.00158
Zn10 0.00000 0.00000 -0.00034
Zn11 0.00000 0.00000 -0.00018
Zn12 0.00000 0.00000 0.00162
As1 0.00000 0.00000 0.00052
As2 0.00000 0.00000 -0.00095
As3 0.00618 0.00357 0.00937
As4 0.00000 0.00000 -0.00084
As5 0.00000 0.00000 -0.00089
As6 0.00000 0.00000 -0.00123
Se1 0.00000 0.00000 -0.00079
Se2 0.00000 0.00000 -0.00150
Se3 -0.00002 -0.00001 0.00932
Se4 0.00001 0.00000 -0.00113
Se5 0.00000 0.00000 -0.00162
Se6 0.00000 0.00000 -0.00161

Zn6 moved by -0.00070 -0.00040 -0.01498; energy -110885.011332
Na1 -0.00001 0.00000 -0.00074
Na2 -0.00001 0.00000 -0.00083
Na3 -0.00014 -0.00008 -0.00719
Na4 0.00000 0.00000 -0.00074
Na5 0.00000 0.00000 -0.00076
Na6 0.00000 0.00000 -0.00060
Zn1 0.00000 0.00000 -0.00179
Zn2 0.00000 0.00000 -0.00140
Zn3 0.00000 0.00000 0.00011
Zn4 0.00000 0.00000 -0.00121
Zn5 -0.00017 -0.00010 0.01094
Zn6 0.00633 0.00365 0.01674
Zn7 0.00000 0.00000 0.00019
Zn8 0.00000 0.00000 -0.00122
Zn9 0.00000 0.00000 0.00008
Zn10 0.00000 0.00000 -0.00122
Zn11 0.00000 0.00000 -0.00113
Zn12 0.00000 0.00000 0.00001
As1 0.00000 0.00000 0.00246
As2 0.00000 0.00000 0.00105
As3 -0.00603 -0.00348 -0.00971
As4 0.00000 0.00000 0.00115
As5 0.00000 0.00000 0.00109
As6 0.00000 0.00000 0.00078
Se1 0.00000 0.00000 0.00142
Se2 0.00000 0.00000 0.00091
Se3 0.00002 0.00001 -0.01071
Se4 -0.00001 -0.00001 0.00047
Se5 0.00000 0.00000 0.00078
Se6 0.00000 0.00000 0.00105

Zn7 moved by 0.00070 0.00040 0.01498; energy -110885.010535
Na1 -0.00001 0.00000 0.00179
Na2 -0.00001 0.00000 0.00182
Na3 0.00008 0.00005 0.00875
Na4 0.00000 0.00000 0.00271
Na5 0.00000 0.00000 0.00166
Na6 0.00000 0.00000 0.00197
Zn1 0.00000 0.00000 0.00058
Zn2 0.00000 0.00000 -0.00085
Zn3 0.00000 0.00000 0.00206
Zn4 0.00000 0.00000 -0.00001
Zn5 0.00000 0.00000 0.00250
Zn6 0.00000 0.00000 -0.00034
Zn7 -0.00191 -0.00110 -0.12409
Zn8 0.00017 0.00010 -0.01050
Zn9 0.00000 0.00000 0.00206
Zn10 0.00000 0.00000 -0.00005
Zn11 0.00000 0.00000 0.00009
Zn12 0.00000 0.00000 0.00208
As1 0.00000 0.00000 -0.00013
As2 0.00000 0.00000 -0.00159
As3 0.00001 0.00000 -0.00155
As4 0.00001 0.00000 0.08003
As5 0.00000 0.00000 -0.00153
As6 0.00000 0.00000 -0.00188
Se1 0.00001 0.00001 -0.00164
Se2 0.00000 0.00000 -0.00228
Se3 0.00000 0.00000 -0.00257
Se4 0.00164 0.00095 0.04557
Se5 0.00000 0.00000 -0.00240
Se6 0.00000 0.00000 -0.00227

Zn7 moved by -0.00070 -0.00040 -0.01498; energy -110885.010535
Na1 -0.00001 0.00000 -0.00137
Na2 -0.00001 0.00000 -0.00148
Na3 -0.00008 -0.00005 -0.00825
Na4 0.00000 0.00000 -0.00200
Na5 0.00000 0.00000 -0.00136
Na6 0.00000 0.00000 -0.00162
Zn1 0.00000 0.00000 -0.00242
Zn2 0.00000 0.00000 -0.00155
Zn3 0.00000 0.00000 -0.00038
Zn4 0.00000 0.00000 -0.00151
Zn5 0.00000 0.00000 -0.00023
Zn6 0.00000 0.00000 -0.00154
Zn7 0.00210 0.00121 0.12074
Zn8 -0.00016 -0.00009 0.00890
Zn9 0.00000 0.00000 -0.00041
Zn10 0.00000 0.00000 -0.00151
Zn11 0.00000 0.00000 -0.00140
Zn12 0.00000 0.00000 -0.00045
As1 0.00000 0.00000 0.00312
As2 0.00000 0.00000 0.00171
As3 0.00000 0.00000 0.00194
As4 -0.00005 -0.00003 -0.07510
As5 0.00000 0.00000 0.00174
As6 0.00000 0.00000 0.00145
Se1 -0.00001 -0.00001 0.00228
Se2 0.00000 0.00000 0.00170
Se3 0.00000 0.00000 0.00155
Se4 -0.00181 -0.00105 -0.04582
Se5 0.00000 0.00000 0.00156
Se6 0.00000 0.00000 0.00173

Zn8 moved by 0.00070 0.00040 0.01498; energy -110885.011309
Na1 -0.00001 0.00000 0.00117
Na2 -0.00001 0.00000 0.00115
Na3 0.00000 0.00000 0.00098
Na4 0.00015 0.00009 0.00803
Na5 0.00000 0.00000 0.00106
Na6 0.00000 0.00000 0.00125
Zn1 0.00000 0.00000 -0.00017
Zn2 0.00000 0.00000 -0.00100
Zn3 0.00000 0.00000 0.00157
Zn4 0.00000 0.00000 -0.00031
Zn5 0.00000 0.00000 0.00195
Zn6 0.00000 0.00000 -0.00049
Zn7 0.00015 0.00009 -0.00876
Zn8 -0.00646 -0.00373 -0.01790
Zn9 0.00000 0.00000 0.00156
Zn10 0.00000 0.00000 -0.00035
Zn11 0.00000 0.00000 -0.00021
Zn12 0.00000 0.00000 0.00157
As1 0.00000 0.00000 0.00054
As2 0.00000 0.00000 -0.00093
As3 0.00000 0.00000 -0.00090
As4 0.00617 0.00356 0.00962
As5 0.00000 0.00000 -0.00088
As6 0.00000 0.00000 -0.00121
Se1 0.00001 0.00001 -0.00062
Se2 0.00000 0.00000 -0.00148
Se3 0.00000 0.00000 -0.00173
Se4 -0.00002 -0.00001 0.00956
Se5 0.00000 0.00000 -0.00160
Se6 0.00000 0.00000 -0.00147

Zn8 moved by -0.00070 -0.00040 -0.01498; energy -110885.011328
Na1 -0.00001 0.00000 -0.00073
Na2 -0.00001 0.00000 -0.00081
Na3 0.00000 0.00000 -0.00039
Na4 -0.00015 -0.00008 -0.00733
Na5 0.00000 0.00000 -0.00074
Na6 0.00000 0.00000 -0.00089
Zn1 0.00000 0.00000 -0.00167
Zn2 0.00000 0.00000 -0.00140
Zn3 0.00000 0.00000 0.00012
Zn4 0.00000 0.00000 -0.00120
Zn5 0.00000 0.00000 0.00034
Zn6 0.00000 0.00000 -0.00139
Zn7 -0.00017 -0.00010 0.01064
Zn8 0.00631 0.00364 0.01712
Zn9 0.00000 0.00000 0.00010
Zn10 0.00000 0.00000 -0.00121
Zn11 0.00000 0.00000 -0.00110
Zn12 0.00000 0.00000 0.00006
As1 0.00000 0.00000 0.00244
As2 0.00000 0.00000 0.00103
As3 0.00000 0.00000 0.00128
As4 -0.00601 -0.00347 -0.01001
As5 0.00000 0.00000 0.00107
As6 0.00000 0.00000 0.00077
Se1 -0.00001 -0.00001 0.00125
Se2 0.00000 0.00000 0.00089
Se3 0.00000 0.00000 0.00069
Se4 0.00002 0.00001 -0.01059
Se5 0.00000 0.00000 0.00076
Se6 0.00000 0.00000 0.00091

Zn9 moved by 0.00070 0.00040 0.01498; energy -110885.010537
Na1 -0.00001 0.00000 0.00179
Na2 0.00007 0.00004 0.00864
Na3 0.00000 0.00000 0.00193
Na4 0.00000 0.00000 0.00209
Na5 -0.00001 0.00000 0.00229
Na6 0.00000 0.00000 0.00197
Zn1 0.00000 0.00000 0.00052
Zn2 0.00000 0.00000 -0.00086
Zn3 0.00000 0.00000 0.00215
Zn4 0.00000 0.00000 -0.00015
Zn5 0.00000 0.00000 0.00241
Zn6 0.00000 0.00000 -0.00019
Zn7 0.00000 0.00000 0.00203
Zn8 0.00000 0.00000 -0.00003
Zn9 -0.00191 -0.00110 -0.12381
Zn10 0.00016 0.00009 -0.01038
Zn11 0.00000 0.00000 0.00020
Zn12 0.00000 0.00000 0.00204
As1 0.00000 0.00000 -0.00011
As2 0.00001 0.00000 -0.00167
As3 0.00000 0.00000 -0.00146
As4 0.00000 0.00000 -0.00148
As5 0.00001 0.00000 0.07960
As6 0.00000 0.00000 -0.00195
Se1 0.00000 0.00000 -0.00150
Se2 0.00000 0.00000 -0.00233
Se3 0.00000 0.00000 -0.00251
Se4 0.00000 0.00000 -0.00231
Se5 0.00165 0.00095 0.04540
Se6 0.00000 0.00000 -0.00228

Zn9 moved by -0.00070 -0.00040 -0.01498; energy -110885.010537
Na1 -0.00001 0.00000 -0.00137
Na2 -0.00009 -0.00005 -0.00836
Na3 0.00000 0.00000 -0.00136
Na4 0.00000 0.00000 -0.00143
Na5 0.00000 0.00000 -0.00193
Na6 0.00000 0.00000 -0.00162
Zn1 0.00000 0.00000 -0.00236
Zn2 0.00000 0.00000 -0.00154
Zn3 0.00000 0.00000 -0.00047
Zn4 0.00000 0.00000 -0.00136
Zn5 0.00000 0.00000 -0.00013
Zn6 0.00000 0.00000 -0.00169
Zn7 0.00000 0.00000 -0.00044
Zn8 0.00000 0.00000 -0.00150
Zn9 0.00211 0.00122 0.12054
Zn10 -0.00015 -0.00009 0.00875
Zn11 0.00000 0.00000 -0.00152
Zn12 0.00000 0.00000 -0.00042
As1 0.00000 0.00000 0.00310
As2 0.00000 0.00000 0.00179
As3 0.00000 0.00000 0.00185
As4 0.00000 0.00000 0.00181
As5 -0.00004 -0.00002 -0.07481
As6 -0.00001 0.00000 0.00151
Se1 0.00000 0.00000 0.00214
Se2 -0.00001 0.00000 0.00175
Se3 0.00000 0.00000 0.00149
Se4 0.00000 0.00000 0.00165
Se5 -0.00182 -0.00105 -0.04582
Se6 0.00000 0.00000 0.00174

Zn10 moved by 0.00070 0.00040 0.01498; energy -110885.011312
Na1 -0.00001 0.00000 0.00116
Na2 -0.00001 -0.00001 0.00086
Na3 0.00000 0.00000 0.00126
Na4 0.00000 0.00000 0.00138
Na5 0.00015 0.00009 0.00771
Na6 0.00000 0.00000 0.00124
Zn1 0.00000 0.00000 -0.00006
Zn2 0.00000 0.00000 -0.00100
Zn3 0.00000 0.00000 0.00161
Zn4 0.00000 0.00000 -0.00031
Zn5 0.00000 0.00000 0.00189
Zn6 0.00000 0.00000 -0.00050
Zn7 0.00000 0.00000 0.00153
Zn8 0.00000 0.00000 -0.00033
Zn9 0.00015 0.00009 -0.00859
Zn10 -0.00648 -0.00374 -0.01752
Zn11 0.00000 0.00000 -0.00020
Zn12 0.00000 0.00000 0.00169
As1 0.00000 0.00000 0.00054
As2 0.00000 0.00000 -0.00103
As3 0.00000 0.00000 -0.00079
As4 0.00000 0.00000 -0.00082
As5 0.00619 0.00357 0.00902
As6 0.00000 0.00000 -0.00112
Se1 0.00000 0.00000 -0.00076
Se2 0.00000 0.00000 -0.00149
Se3 0.00000 0.00000 -0.00170
Se4 0.00000 0.00000 -0.00150
Se5 -0.00002 -0.00001 0.00937
Se6 0.00000 0.00000 -0.00152

Zn10 moved by -0.00070 -0.00040 -0.01498; energy -110885.011331
Na1 -0.00001 0.00000 -0.00072
Na2 0.00000 0.00000 -0.00051
Na3 0.00000 0.00000 -0.00069
Na4 0.00000 0.00000 -0.00070
Na5 -0.00015 -0.00008 -0.00737
Na6 0.00000 0.00000 -0.00088
Zn1 0.00000 0.00000 -0.00177
Zn2 0.00000 0.00000 -0.00140
Zn3 0.00000 0.00000 0.00008
Zn4 0.00000 0.00000 -0.00120
Zn5 0.00000 0.00000 0.00039
Zn6 0.00000 0.00000 -0.00138
Zn7 0.00000 0.00000 0.00007
Zn8 0.00000 0.00000 -0.00120
Zn9 -0.00016 -0.00010 0.01054
Zn10 0.00633 0.00366 0.01671
Zn11 0.00000 0.00000 -0.00110
Zn12 0.00000 0.00000 -0.00005
As1 0.00000 0.00000 0.00244
As2 0.00000 0.00000 0.00113
As3 0.00000 0.00000 0.00117
As4 0.00000 0.00000 0.00113
As5 -0.00604 -0.00349 -0.00953
As6 -0.00001 0.00000 0.00067
Se1 0.00000 0.00000 0.00139
Se2 0.00000 0.00000 0.00090
Se3 0.00000 0.00000 0.00067
Se4 0.00000 0.00000 0.00084
Se5 0.00002 0.00001 -0.01057
Se6 0.00000 0.00000 0.00097

Zn11 moved by 0.00070 0.00040 0.01498; energy -110885.011295
Na1 -0.00001 0.00000 0.00117
Na2 -0.00001 0.00000 0.00117
Na3 0.00000 0.00000 0.00129
Na4 0.00000 0.00000 0.00140
Na5 0.00014 0.00008 0.00814
Na6 0.00000 0.00000 0.00091
Zn1 0.00000 0.00000 -0.00005
Zn2 0.00000 0.00000 -0.00100
Zn3 0.00000 0.00000 0.00158
Zn4 0.00000 0.00000 -0.00030
Zn5 0.00000 0.00000 0.00196
Zn6 0.00000 0.00000 -0.00047
Zn7 0.00000 0.00000 0.00154
Zn8 0.00000 0.00000 -0.00032
Zn9 0.00000 0.00000 0.00169
Zn10 0.00000 0.00000 -0.00033
Zn11 -0.00618 -0.00357 -0.02009
Zn12 0.00018 0.00010 -0.00981
As1 0.00000 0.00000 0.00053
As2 0.00000 0.00000 -0.00094
As3 0.00000 0.00000 -0.00081
As4 0.00000 0.00000 -0.00084
As5 0.00000 0.00000 -0.00077
As6 0.00587 0.00339 0.01100
Se1 0.00000 0.00000 -0.00079
Se2 0.00000 0.00000 -0.00149
Se3 0.00000 0.00000 -0.00185
Se4 0.00000 0.00000 -0.00153
Se5 0.00000 0.00000 -0.00168
Se6 -0.00002 -0.00001 0.01070

Zn11 moved by -0.00070 -0.00040 -0.01498; energy -110885.011319
Na1 -0.00001 0.00000 -0.00073
Na2 -0.00001 0.00000 -0.00082
Na3 0.00000 0.00000 -0.00071
Na4 0.00000 0.00000 -0.00072
Na5 -0.00015 -0.00009 -0.00786
Na6 0.00000 0.00000 -0.00055
Zn1 0.00000 0.00000 -0.00178
Zn2 0.00000 0.00000 -0.00140
Zn3 0.00000 0.00000 0.00012
Zn4 0.00000 0.00000 -0.00121
Zn5 0.00000 0.00000 0.00033
Zn6 0.00000 0.00000 -0.00141
Zn7 0.00000 0.00000 0.00006
Zn8 0.00000 0.00000 -0.00121
Zn9 0.00000 0.00000 -0.00003
Zn10 0.00000 0.00000 -0.00123
Zn11 0.00634 0.00366 0.01795
Zn12 -0.00017 -0.00010 0.01116
As1 0.00000 0.00000 0.00245
As2 0.00000 0.00000 0.00104
As3 0.00000 0.00000 0.00118
As4 0.00000 0.00000 0.00115
As5 0.00000 0.00000 0.00096
As6 -0.00604 -0.00349 -0.01068
Se1 0.00000 0.00000 0.00141
Se2 0.00000 0.00000 0.00090
Se3 0.00000 0.00000 0.00080
Se4 0.00000 0.00000 0.00086
Se5 -0.00001 0.00000 0.00083
Se6 0.00002 0.00001 -0.01085

Zn12 moved by 0.00070 0.00040 0.01498; energy -110885.010573
Na1 -0.00001 0.00000 0.00184
Na2 -0.00001 0.00000 0.00187
Na3 0.00000 0.00000 0.00199
Na4 0.00000 0.00000 0.00214
Na5 0.00000 0.00000 0.00225
Na6 0.00008 0.00005 0.00843
Zn1 0.00000 0.00000 0.00056
Zn2 0.00000 0.00000 -0.00085
Zn3 0.00000 0.00000 0.00209
Zn4 0.00000 0.00000 0.00001
Zn5 -0.00001 0.00000 0.00240
Zn6 0.00000 0.00000 -0.00013
Zn7 0.00000 0.00000 0.00207
Zn8 0.00000 0.00000 -0.00001
Zn9 0.00000 0.00000 0.00207
Zn10 0.00000 0.00000 0.00009
Zn11 0.00017 0.00010 -0.01110
Zn12 -0.00216 -0.00124 -0.11729
As1 0.00000 0.00000 -0.00015
As2 0.00000 0.00000 -0.00164
As3 0.00000 0.00000 -0.00151
As4 0.00000 0.00000 -0.00154
As5 0.00000 0.00000 -0.00164
As6 0.00003 0.00002 0.07387
Se1 0.00000 0.00000 -0.00156
Se2 0.00000 0.00000 -0.00233
Se3 0.00001 0.00001 -0.00261
Se4 0.00000 0.00000 -0.00237
Se5 0.00000 0.00000 -0.00247
Se6 0.00186 0.00107 0.04555

Zn12 moved by -0.00070 -0.00040 -0.01498; energy -110885.010525
Na1 -0.00001 0.00000 -0.00139
Na2 -0.00001 0.00000 -0.00151
Na3 0.00000 0.00000 -0.00140
Na4 0.00000 0.00000 -0.00145
Na5 0.00000 0.00000 -0.00197
Na6 -0.00008 -0.00005 -0.00800
Zn1 0.00000 0.00000 -0.00238
Zn2 0.00000 0.00000 -0.00154
Zn3 0.00000 0.00000 -0.00039
Zn4 0.00000 0.00000 -0.00152
Zn5 0.00000 0.00000 -0.00010
Zn6 0.00000 0.00000 -0.00174
Zn7 0.00000 0.00000 -0.00046
Zn8 0.00000 0.00000 -0.00151
Zn9 0.00000 0.00000 -0.00039
Zn10 0.00000 0.00000 -0.00164
Zn11 -0.00018 -0.00010 0.00987
Zn12 0.00196 0.00113 0.12381
As1 0.00000 0.00000 0.00312
As2 0.00000 0.00000 0.00173
As3 0.00000 0.00000 0.00188
As4 0.00000 0.00000 0.00184
As5 0.00000 0.00000 0.00182
As6 0.00000 0.00000 -0.07885
Se1 0.00000 0.00000 0.00217
Se2 0.00000 0.00000 0.00172
Se3 -0.00001 0.00000 0.00156
Se4 0.00000 0.00000 0.00168
Se5 -0.00001 0.00000 0.00161
Se6 -0.00169 -0.00098 -0.04655

As1 moved by 0.00070 0.00040 0.01498; energy -110885.010736
Na1 0.00031 0.00018 0.01582
Na2 -0.00001 0.00000 -0.00199
Na3 0.00000 0.00000 -0.00186
Na4 0.00000 0.00000 -0.00171
Na5 0.00000 0.00000 -0.00180
Na6 0.00000 0.00000 -0.00214
Zn1 0.00006 0.00003 0.06462
Zn2 0.00671 0.00387 0.00390
Zn3 0.00000 0.00000 -0.00085
Zn4 0.00000 0.00000 -0.00182
Zn5 0.00000 0.00000 -0.00051
Zn6 0.00000 0.00000 -0.00191
Zn7 0.00000 0.00000 -0.00083
Zn8 0.00000 0.00000 -0.00172
Zn9 0.00000 0.00000 -0.00077
Zn10 0.00000 0.00000 -0.00173
Zn11 0.00000 0.00000 -0.00162
Zn12 0.00000 0.00000 -0.00082
As1 -0.00735 -0.00424 -0.09610
As2 0.00000 0.00000 0.00223
As3 0.00000 0.00000 0.00234
As4 0.00000 0.00000 0.00232
As5 0.00000 0.00000 0.00222
As6 0.00000 0.00000 0.00194
Se1 0.00024 0.00014 0.01054
Se2 0.00001 0.00000 0.00347
Se3 0.00000 0.00000 0.00208
Se4 0.00000 0.00000 0.00224
Se5 0.00000 0.00000 0.00215
Se6 0.00000 0.00000 0.00231

As1 moved by -0.00070 -0.00040 -0.01498; energy -110885.010673
Na1 -0.00029 -0.00017 -0.01517
Na2 -0.00001 0.00000 0.00233
Na3 0.00000 0.00000 0.00243
Na4 -0.00001 0.00000 0.00236
Na5 0.00000 0.00000 0.00212
Na6 0.00000 0.00000 0.00250
Zn1 -0.00002 -0.00001 -0.07056
Zn2 -0.00681 -0.00393 -0.00593
Zn3 0.00000 0.00000 0.00254
Zn4 0.00000 0.00000 0.00030
Zn5 0.00000 0.00000 0.00279
Zn6 0.00000 0.00000 0.00003
Zn7 0.00000 0.00000 0.00242
Zn8 0.00000 0.00000 0.00019
Zn9 0.00000 0.00000 0.00243
Zn10 0.00000 0.00000 0.00017
Zn11 0.00000 0.00000 0.00031
Zn12 0.00000 0.00000 0.00245
As1 0.00739 0.00427 0.10284
As2 0.00000 0.00000 -0.00212
As3 0.00000 0.00000 -0.00196
As4 0.00000 0.00000 -0.00200
As5 0.00000 0.00000 -0.00202
As6 0.00000 0.00000 -0.00238
Se1 -0.00025 -0.00015 -0.01017
Se2 -0.00002 -0.00001 -0.00401
Se3 0.00000 0.00000 -0.00311
Se4 0.00000 0.00000 -0.00291
Se5 0.00000 0.00000 -0.00300
Se6 0.00000 0.00000 -0.00286

As2 moved by 0.00070 0.00040 0.01498; energy -110885.010590
Na1 -0.00001 -0.00001 -0.00176
Na2 0.00037 0.00021 0.01594
Na3 0.00000 0.00000 -0.00191
Na4 0.00000 0.00000 -0.00201
Na5 0.00000 0.00000 -0.00186
Na6 0.00000 0.00000 -0.00220
Zn1 0.00000 0.00000 -0.00285
Zn2 0.00000 0.00000 -0.00163
Zn3 0.00004 0.00002 0.07607
Zn4 0.00602 0.00347 0.00925
Zn5 0.00000 0.00000 -0.00055
Zn6 0.00000 0.00000 -0.00193
Zn7 0.00000 0.00000 -0.00085
Zn8 0.00000 0.00000 -0.00174
Zn9 0.00000 0.00000 -0.00090
Zn10 0.00000 0.00000 -0.00186
Zn11 0.00000 0.00000 -0.00164
Zn12 0.00000 0.00000 -0.00086
As1 0.00000 0.00000 0.00366
As2 -0.00664 -0.00383 -0.11415
As3 0.00000 0.00000 0.00239
As4 0.00000 0.00000 0.00236
As5 0.00000 0.00000 0.00232
As6 0.00000 0.00000 0.00200
Se1 0.00000 0.00000 0.00275
Se2 0.00019 0.00011 0.01172
Se3 0.00000 0.00000 0.00214
Se4 0.00000 0.00000 0.00230
Se5 0.00000 0.00000 0.00342
Se6 0.00000 0.00000 0.00237

As2 moved by -0.00070 -0.00040 -0.01498; energy -110885.010570
Na1 0.00000 0.00000 0.00219
Na2 -0.00035 -0.00020 -0.01540
Na3 0.00000 0.00000 0.00249
Na4 0.00000 0.00000 0.00269
Na5 0.00000 0.00000 0.00219
Na6 0.00000 0.00000 0.00257
Zn1 0.00000 0.00000 0.00103
Zn2 0.00000 0.00000 -0.00076
Zn3 0.00000 0.00000 -0.07894
Zn4 -0.00617 -0.00356 -0.00991
Zn5 0.00000 0.00000 0.00284
Zn6 0.00000 0.00000 0.00006
Zn7 0.00000 0.00000 0.00245
Zn8 0.00000 0.00000 0.00022
Zn9 0.00000 0.00000 0.00257
Zn10 0.00000 0.00000 0.00030
Zn11 0.00000 0.00000 0.00034
Zn12 0.00000 0.00000 0.00250
As1 0.00000 0.00000 -0.00069
As2 0.00673 0.00388 0.11803
As3 0.00000 0.00000 -0.00203
As4 0.00000 0.00000 -0.00205
As5 0.00000 0.00000 -0.00213
As6 0.00000 0.00000 -0.00245
Se1 0.00000 0.00000 -0.00213
Se2 -0.00021 -0.00012 -0.01261
Se3 0.00000 0.00000 -0.00319
Se4 0.00000 0.00000 -0.00299
Se5 -0.00001 -0.00001 -0.00423
Se6 0.00000 0.00000 -0.00294

As3 moved by 0.00070 0.00040 0.01498; energy -110885.010593
Na1 -0.00001 0.00000 -0.00190
Na2 -0.00001 0.00000 -0.00204
Na3 0.00038 0.00022 0.01606
Na4 0.00000 0.00000 -0.00203
Na5 0.00000 0.00000 -0.00186
Na6 -0.00001 0.00000 -0.00204
Zn1 0.00000 0.00000 -0.00284
Zn2 0.00000 0.00000 -0.00165
Zn3 0.00000 0.00000 -0.00078
Zn4 0.00000 0.00000 -0.00176
Zn5 0.00004 0.00002 0.07627
Zn6 0.00603 0.00348 0.00902
Zn7 0.00000 0.00000 -0.00094
Zn8 0.00000 0.00000 -0.00186
Zn9 0.00000 0.00000 -0.00082
Zn10 0.00000 0.00000 -0.00176
Zn11 0.00000 0.00000 -0.00165
Zn12 0.00000 0.00000 -0.00087
As1 0.00000 0.00000 0.00364
As2 0.00000 0.00000 0.00226
As3 -0.00665 -0.00384 -0.11389
As4 0.00000 0.00000 0.00242
As5 0.00000 0.00000 0.00228
As6 0.00000 0.00000 0.00200
Se1 0.00000 0.00000 0.00276
Se2 0.00000 0.00000 0.00236
Se3 0.00019 0.00011 0.01145
Se4 0.00001 0.00000 0.00353
Se5 0.00000 0.00000 0.00223
Se6 0.00000 0.00000 0.00241

As3 moved by -0.00070 -0.00040 -0.01498; energy -110885.010569
Na1 -0.00001 0.00000 0.00234
Na2 -0.00001 0.00000 0.00239
Na3 -0.00034 -0.00020 -0.01529
Na4 0.00000 0.00000 0.00271
Na5 0.00000 0.00000 0.00219
Na6 0.00001 0.00001 0.00240
Zn1 0.00000 0.00000 0.00102
Zn2 0.00000 0.00000 -0.00075
Zn3 0.00000 0.00000 0.00248
Zn4 0.00000 0.00000 0.00025
Zn5 -0.00001 0.00000 -0.07854
Zn6 -0.00618 -0.00357 -0.01006
Zn7 -0.00001 0.00000 0.00255
Zn8 0.00000 0.00000 0.00032
Zn9 0.00000 0.00000 0.00249
Zn10 0.00000 0.00000 0.00020
Zn11 0.00000 0.00000 0.00035
Zn12 0.00000 0.00000 0.00251
As1 0.00000 0.00000 -0.00067
As2 0.00000 0.00000 -0.00216
As3 0.00674 0.00389 0.11805
As4 0.00000 0.00000 -0.00211
As5 0.00000 0.00000 -0.00210
As6 0.00000 0.00000 -0.00246
Se1 0.00000 0.00000 -0.00215
Se2 0.00000 0.00000 -0.00296
Se3 -0.00020 -0.00012 -0.01279
Se4 -0.00001 -0.00001 -0.00416
Se5 0.00000 0.00000 -0.00308
Se6 0.00000 0.00000 -0.00298

As4 moved by 0.00070 0.00040 0.01498; energy -110885.010594
Na1 -0.00001 0.00000 -0.00190
Na2 -0.00001 0.00000 -0.00203
Na3 -0.00001 -0.00001 -0.00176
Na4 0.00038 0.00022 0.01600
Na5 0.00000 0.00000 -0.00185
Na6 0.00000 0.00000 -0.00220
Zn1 -0.00001 0.00000 -0.00294
Zn2 0.00000 0.00000 -0.00167
Zn3 0.00000 0.00000 -0.00078
Zn4 0.00000 0.00000 -0.00176
Zn5 0.00000 0.00000 -0.00058
Zn6 0.00000 0.00000 -0.00193
Zn7 0.00004 0.00003 0.07608
Zn8 0.00601 0.00347 0.00948
Zn9 0.00000 0.00000 -0.00081
Zn10 0.00000 0.00000 -0.00175
Zn11 0.00000 0.00000 -0.00164
Zn12 0.00000 0.00000 -0.00087
As1 0.00000 0.00000 0.00365
As2 0.00000 0.00000 0.00225
As3 0.00000 0.00000 0.00245
As4 -0.00664 -0.00383 -0.11385
As5 0.00000 0.00000 0.00228
As6 0.00000 0.00000 0.00200
Se1 0.00001 0.00001 0.00337
Se2 0.00000 0.00000 0.00236
Se3 0.00000 0.00000 0.00216
Se4 0.00019 0.00011 0.01166
Se5 0.00000 0.00000 0.00222
Se6 0.00000 0.00000 0.00238

As4 moved by -0.00070 -0.00040 -0.01498; energy -110885.010570
Na1 -0.00001 0.00000 0.00234
Na2 -0.00001 0.00000 0.00238
Na3 0.00001 0.00000 0.00234
Na4 -0.00035 -0.00020 -0.01514
Na5 0.00000 0.00000 0.00218
Na6 0.00000 0.00000 0.00258
Zn1 0.00000 0.00000 0.00112
Zn2 0.00000 0.00000 -0.00073
Zn3 0.00000 0.00000 0.00248
Zn4 0.00000 0.00000 0.00025
Zn5 0.00000 0.00000 0.00287
Zn6 0.00000 0.00000 0.00006
Zn7 -0.00001 0.00000 -0.07905
Zn8 -0.00617 -0.00356 -0.01015
Zn9 0.00000 0.00000 0.00248
Zn10 0.00000 0.00000 0.00020
Zn11 0.00000 0.00000 0.00034
Zn12 0.00000 0.00000 0.00251
As1 0.00000 0.00000 -0.00067
As2 0.00000 0.00000 -0.00216
As3 0.00000 0.00000 -0.00208
As4 0.00673 0.00388 0.11795
As5 0.00000 0.00000 -0.00209
As6 0.00000 0.00000 -0.00245
Se1 -0.00001 -0.00001 -0.00272
Se2 0.00000 0.00000 -0.00296
Se3 0.00000 0.00000 -0.00321
Se4 -0.00020 -0.00012 -0.01263
Se5 0.00000 0.00000 -0.00307
Se6 0.00000 0.00000 -0.00295

As5 moved by 0.00070 0.00040 0.01498; energy -110885.010596
Na1 -0.00001 0.00000 -0.00187
Na2 -0.00002 -0.00001 -0.00187
Na3 0.00000 0.00000 -0.00189
Na4 0.00000 0.00000 -0.00199
Na5 0.00038 0.00022 0.01606
Na6 0.00000 0.00000 -0.00219
Zn1 0.00000 0.00000 -0.00281
Zn2 0.00000 0.00000 -0.00164
Zn3 0.00000 0.00000 -0.00078
Zn4 0.00000 0.00000 -0.00174
Zn5 0.00000 0.00000 -0.00054
Zn6 0.00000 0.00000 -0.00193
Zn7 0.00000 0.00000 -0.00083
Zn8 0.00000 0.00000 -0.00174
Zn9 0.00004 0.00003 0.07576
Zn10 0.00604 0.00348 0.00892
Zn11 0.00000 0.00000 -0.00151
Zn12 0.00000 0.00000 -0.00091
As1 0.00000 0.00000 0.00361
As2 0.00000 0.00000 0.00227
As3 0.00000 0.00000 0.00238
As4 0.00000 0.00000 0.00234
As5 -0.00666 -0.00384 -0.11350
As6 0.00000 0.00000 0.00307
Se1 0.00000 0.00000 0.00272
Se2 0.00000 0.00000 0.00234
Se3 0.00000 0.00000 0.00212
Se4 0.00000 0.00000 0.00228
Se5 0.00019 0.00011 0.01152
Se6 0.00000 0.00000 0.00237

As5 moved by -0.00070 -0.00040 -0.01498; energy -110885.010574
Na1 -0.00001 0.00000 0.00231
Na2 0.00000 0.00000 0.00221
Na3 0.00000 0.00000 0.00247
Na4 0.00000 0.00000 0.00267
Na5 -0.00035 -0.00020 -0.01555
Na6 0.00000 0.00000 0.00256
Zn1 0.00000 0.00000 0.00099
Zn2 0.00000 0.00000 -0.00075
Zn3 0.00000 0.00000 0.00248
Zn4 0.00000 0.00000 0.00023
Zn5 0.00000 0.00000 0.00283
Zn6 0.00000 0.00000 0.00005
Zn7 0.00000 0.00000 0.00244
Zn8 0.00000 0.00000 0.00021
Zn9 0.00000 0.00000 -0.07865
Zn10 -0.00619 -0.00357 -0.00963
Zn11 0.00000 0.00000 0.00022
Zn12 0.00000 0.00000 0.00256
As1 0.00000 0.00000 -0.00064
As2 0.00000 0.00000 -0.00218
As3 0.00000 0.00000 -0.00201
As4 0.00000 0.00000 -0.00203
As5 0.00675 0.00389 0.11748
As6 0.00000 0.00000 -0.00349
Se1 0.00000 0.00000 -0.00211
Se2 -0.00001 0.00000 -0.00293
Se3 0.00000 0.00000 -0.00317
Se4 0.00000 0.00000 -0.00296
Se5 -0.00021 -0.00012 -0.01266
Se6 0.00000 0.00000 -0.00294

As6 moved by 0.00070 0.00040 0.01498; energy -110885.010561
Na1 -0.00001 0.00000 -0.00191
Na2 -0.00001 0.00000 -0.00207
Na3 0.00000 0.00000 -0.00194
Na4 0.00000 0.00000 -0.00204
Na5 0.00038 0.00022 0.01655
Na6 -0.00001 -0.00001 -0.00204
Zn1 0.00000 0.00000 -0.00286
Zn2 0.00000 0.00000 -0.00165
Zn3 0.00000 0.00000 -0.00080
Zn4 0.00000 0.00000 -0.00177
Zn5 0.00000 0.00000 -0.00057
Zn6 0.00000 0.00000 -0.00195
Zn7 0.00000 0.00000 -0.00087
Zn8 0.00000 0.00000 -0.00176
Zn9 0.00000 0.00000 -0.00091
Zn10 0.00000 0.00000 -0.00168
Zn11 0.00604 0.00349 0.00973
Zn12 0.00000 0.00000 0.07942
As1 0.00000 0.00000 0.00366
As2 0.00000 0.00000 0.00228
As3 0.00000 0.00000 0.00242
As4 0.00000 0.00000 0.00239
As5 0.00000 0.00000 0.00336
As6 -0.00661 -0.00382 -0.11910
Se1 0.00000 0.00000 0.00278
Se2 0.00000 0.00000 0.00239
Se3 0.00000 0.00000 0.00220
Se4 0.00000 0.00000 0.00234
Se5 0.00000 0.00000 0.00226
Se6 0.00020 0.00011 0.01215

As6 moved by -0.00070 -0.00040 -0.01498; energy -110885.010585
Na1 -0.00001 0.00000 0.00234
Na2 -0.00001 0.00000 0.00241
Na3 0.00000 0.00000 0.00251
Na4 0.00000 0.00000 0.00271
Na5 -0.00042 -0.00024 -0.01642
Na6 0.00001 0.00001 0.00241
Zn1 0.00000 0.00000 0.00102
Zn2 0.00000 0.00000 -0.00075
Zn3 0.00000 0.00000 0.00248
Zn4 0.00000 0.00000 0.00025
Zn5 0.00000 0.00000 0.00285
Zn6 0.00000 0.00000 0.00006
Zn7 0.00000 0.00000 0.00246
Zn8 0.00000 0.00000 0.00022
Zn9 0.00000 0.00000 0.00255
Zn10 0.00000 0.00000 0.00011
Zn11 -0.00587 -0.00339 -0.01195
Zn12 -0.00004 -0.00002 -0.07330
As1 0.00000 0.00000 -0.00067
As2 0.00000 0.00000 -0.00217
As3 0.00000 0.00000 -0.00204
As4 0.00000 0.00000 -0.00206
As5 0.00000 0.00000 -0.00319
As6 0.00651 0.00376 0.11501
Se1 0.00000 0.00000 -0.00214
Se2 0.00000 0.00000 -0.00297
Se3 0.00000 0.00000 -0.00322
Se4 0.00000 0.00000 -0.00300
Se5 -0.00001 0.00000 -0.00310
Se6 -0.00019 -0.00011 -0.01241

Se1 moved by 0.00070 0.00040 0.01498; energy -110885.010891
Na1 0.00000 0.00000 -0.00161
Na2 -0.00001 0.00000 -0.00227
Na3 0.00000 0.00000 -0.00217
Na4 0.00028 0.00016 0.01328
Na5 0.00000 0.00000 -0.00207
Na6 0.00000 0.00000 -0.00245
Zn1 0.00200 0.00115 0.04387
Zn2 -0.00008 -0.00005 0.00477
Zn3 0.00000 0.00000 -0.00101
Zn4 0.00000 0.00000 -0.00187
Zn5 0.00000 0.00000 -0.00074
Zn6 0.00000 0.00000 -0.00205
Zn7 0.00001 0.00001 -0.00116
Zn8 0.00001 0.00001 -0.00170
Zn9 0.00000 0.00000 -0.00099
Zn10 0.00000 0.00000 -0.00186
Zn11 0.00000 0.00000 -0.00175
Zn12 0.00000 0.00000 -0.00104
As1 0.00025 0.00014 0.01195
As2 0.00000 0.00000 0.00249
As3 0.00000 0.00000 0.00264
As4 0.00001 0.00001 0.00319
As5 0.00000 0.00000 0.00251
As6 0.00000 0.00000 0.00223
Se1 -0.00251 -0.00145 -0.07506
Se2 0.00000 0.00000 0.00268
Se3 0.00000 0.00000 0.00243
Se4 0.00001 0.00000 0.00261
Se5 0.00000 0.00000 0.00250
Se6 0.00000 0.00000 0.00266

Se1 moved by -0.00070 -0.00040 -0.01498; energy -110885.010880
Na1 -0.00001 -0.00001 0.00207
Na2 -0.00001 0.00000 0.00262
Na3 0.00000 0.00000 0.00275
Na4 -0.00032 -0.00018 -0.01292
Na5 0.00000 0.00000 0.00239
Na6 0.00000 0.00000 0.00283
Zn1 -0.00185 -0.00107 -0.04611
Zn2 0.00008 0.00005 -0.00704
Zn3 0.00000 0.00000 0.00271
Zn4 0.00000 0.00000 0.00037
Zn5 0.00000 0.00000 0.00303
Zn6 0.00000 0.00000 0.00017
Zn7 -0.00002 -0.00001 0.00276
Zn8 -0.00001 -0.00001 0.00016
Zn9 0.00000 0.00000 0.00266
Zn10 0.00000 0.00000 0.00030
Zn11 0.00000 0.00000 0.00045
Zn12 0.00000 0.00000 0.00268
As1 -0.00024 -0.00014 -0.00876
As2 0.00000 0.00000 -0.00239
As3 0.00000 0.00000 -0.00227
As4 -0.00001 -0.00001 -0.00291
As5 0.00000 0.00000 -0.00232
As6 0.00000 0.00000 -0.00269
Se1 0.00238 0.00137 0.07609
Se2 -0.00001 -0.00001 -0.00328
Se3 0.00000 0.00000 -0.00348
Se4 -0.00001 -0.00001 -0.00329
Se5 0.00000 0.00000 -0.00336
Se6 0.00000 0.00000 -0.00323

Se2 moved by 0.00070 0.00040 0.01498; energy -110885.010812
Na1 0.00036 0.00020 0.01587
Na2 -0.00002 -0.00001 -0.00237
Na3 0.00000 0.00000 -0.00236
Na4 0.00000 0.00000 -0.00252
Na5 0.00000 0.00000 -0.00227
Na6 0.00000 0.00000 -0.00269
Zn1 0.00001 0.00000 -0.00344
Zn2 0.00001 0.00001 -0.00131
Zn3 0.00181 0.00105 0.04615
Zn4 -0.00002 -0.00001 0.00948
Zn5 0.00000 0.00000 -0.00090
Zn6 0.00000 0.00000 -0.00214
Zn7 0.00000 0.00000 -0.00119
Zn8 0.00000 0.00000 -0.00195
Zn9 0.00000 0.00000 -0.00121
Zn10 0.00000 0.00000 -0.00197
Zn11 0.00000 0.00000 -0.00185
Zn12 0.00000 0.00000 -0.00121
As1 0.00001 0.00001 0.00521
As2 0.00020 0.00012 0.01234
As3 0.00000 0.00000 0.00285
As4 0.00000 0.00000 0.00282
As5 0.00000 0.00000 0.00273
As6 0.00000 0.00000 0.00245
Se1 0.00001 0.00000 0.00329
Se2 -0.00238 -0.00138 -0.08506
Se3 0.00000 0.00000 0.00269
Se4 0.00000 0.00000 0.00285
Se5 0.00000 0.00000 0.00279
Se6 0.00000 0.00000 0.00292

Se2 moved by -0.00070 -0.00040 -0.01498; energy -110885.010820
Na1 -0.00040 -0.00023 -0.01569
Na2 0.00001 0.00000 0.00272
Na3 0.00000 0.00000 0.00294
Na4 0.00000 0.00000 0.00319
Na5 0.00000 0.00000 0.00259
Na6 0.00000 0.00000 0.00305
Zn1 -0.00001 -0.00001 0.00160
Zn2 -0.00001 -0.00001 -0.00110
Zn3 -0.00165 -0.00095 -0.04495
Zn4 0.00002 0.00001 -0.01063
Zn5 0.00000 0.00000 0.00319
Zn6 0.00000 0.00000 0.00026
Zn7 0.00000 0.00000 0.00279
Zn8 0.00000 0.00000 0.00042
Zn9 0.00000 0.00000 0.00287
Zn10 0.00000 0.00000 0.00041
Zn11 0.00000 0.00000 0.00054
Zn12 0.00000 0.00000 0.00285
As1 -0.00001 -0.00001 -0.00227
As2 -0.00020 -0.00011 -0.01200
As3 0.00000 0.00000 -0.00248
As4 0.00000 0.00000 -0.00250
As5 0.00000 0.00000 -0.00254
As6 0.00000 0.00000 -0.00290
Se1 -0.00001 -0.00001 -0.00267
Se2 0.00226 0.00130 0.08470
Se3 0.00000 0.00000 -0.00373
Se4 0.00000 0.00000 -0.00353
Se5 -0.00001 -0.00001 -0.00364
Se6 0.00000 0.00000 -0.00348

Se3 moved by 0.00070 0.00040 0.01498; energy -110885.010807
Na1 -0.00001 0.00000 -0.00234
Na2 -0.00001 0.00000 -0.00250
Na3 -0.00001 -0.00001 -0.00227
Na4 0.00000 0.00000 -0.00252
Na5 0.00000 0.00000 -0.00231
Na6 0.00037 0.00021 0.01564
Zn1 0.00000 0.00000 -0.00324
Zn2 0.00000 0.00000 -0.00174
Zn3 0.00000 0.00000 -0.00112
Zn4 0.00000 0.00000 -0.00197
Zn5 0.00180 0.00104 0.04686
Zn6 -0.00002 -0.00001 0.00926
Zn7 0.00000 0.00000 -0.00126
Zn8 0.00000 0.00000 -0.00198
Zn9 0.00000 0.00000 -0.00117
Zn10 0.00000 0.00000 -0.00196
Zn11 0.00000 0.00000 -0.00197
Zn12 0.00001 0.00000 -0.00127
As1 0.00000 0.00000 0.00409
As2 0.00000 0.00000 0.00272
As3 0.00020 0.00011 0.01242
As4 0.00000 0.00000 0.00284
As5 0.00000 0.00000 0.00274
As6 0.00000 0.00000 0.00248
Se1 0.00000 0.00000 0.00327
Se2 0.00000 0.00000 0.00292
Se3 -0.00237 -0.00137 -0.08550
Se4 0.00000 0.00000 0.00291
Se5 0.00000 0.00000 0.00278
Se6 0.00003 0.00002 0.00420

Se3 moved by -0.00070 -0.00040 -0.01498; energy -110885.010821
Na1 -0.00001 0.00000 0.00277
Na2 -0.00001 0.00000 0.00284
Na3 0.00001 0.00001 0.00284
Na4 0.00000 0.00000 0.00319
Na5 0.00000 0.00000 0.00263
Na6 -0.00041 -0.00024 -0.01555
Zn1 0.00000 0.00000 0.00142
Zn2 0.00000 0.00000 -0.00065
Zn3 0.00000 0.00000 0.00281
Zn4 0.00000 0.00000 0.00045
Zn5 -0.00164 -0.00095 -0.04508
Zn6 0.00002 0.00001 -0.01077
Zn7 0.00000 0.00000 0.00285
Zn8 0.00000 0.00000 0.00044
Zn9 0.00000 0.00000 0.00283
Zn10 0.00000 0.00000 0.00041
Zn11 0.00000 0.00000 0.00067
Zn12 -0.00001 -0.00001 0.00290
As1 0.00000 0.00000 -0.00111
As2 0.00000 0.00000 -0.00261
As3 -0.00019 -0.00011 -0.01181
As4 0.00000 0.00000 -0.00252
As5 0.00000 0.00000 -0.00255
As6 -0.00001 0.00000 -0.00294
Se1 0.00000 0.00000 -0.00265
Se2 0.00000 0.00000 -0.00351
Se3 0.00226 0.00130 0.08470
Se4 -0.00001 0.00000 -0.00358
Se5 0.00000 0.00000 -0.00363
Se6 -0.00003 -0.00002 -0.00481

Se4 moved by 0.00070 0.00040 0.01498; energy -110885.010810
Na1 -0.00001 0.00000 -0.00232
Na2 -0.00001 0.00000 -0.00247
Na3 0.00037 0.00021 0.01584
Na4 -0.00001 -0.00001 -0.00237
Na5 0.00000 0.00000 -0.00226
Na6 0.00000 0.00000 -0.00272
Zn1 0.00000 0.00000 -0.00327
Zn2 0.00000 0.00000 -0.00175
Zn3 0.00000 0.00000 -0.00110
Zn4 0.00000 0.00000 -0.00196
Zn5 0.00001 0.00001 -0.00106
Zn6 0.00001 0.00001 -0.00175
Zn7 0.00181 0.00104 0.04624
Zn8 -0.00002 -0.00001 0.00949
Zn9 0.00000 0.00000 -0.00115
Zn10 0.00000 0.00000 -0.00195
Zn11 0.00000 0.00000 -0.00185
Zn12 0.00000 0.00000 -0.00121
As1 0.00000 0.00000 0.00407
As2 0.00000 0.00000 0.00270
As3 0.00001 0.00001 0.00401
As4 0.00020 0.00012 0.01242
As5 0.00000 0.00000 0.00272
As6 0.00000 0.00000 0.00245
Se1 0.00001 0.00000 0.00326
Se2 0.00000 0.00000 0.00289
Se3 0.00001 0.00000 0.00272
Se4 -0.00237 -0.00137 -0.08528
Se5 0.00000 0.00000 0.00275
Se6 0.00000 0.00000 0.00293

Se4 moved by -0.00070 -0.00040 -0.01498; energy -110885.010819
Na1 -0.00001 0.00000 0.00276
Na2 -0.00001 0.00000 0.00282
Na3 -0.00041 -0.00024 -0.01553
Na4 0.00001 0.00001 0.00304
Na5 0.00000 0.00000 0.00258
Na6 0.00000 0.00000 0.00308
Zn1 0.00000 0.00000 0.00144
Zn2 0.00000 0.00000 -0.00065
Zn3 0.00000 0.00000 0.00280
Zn4 0.00000 0.00000 0.00045
Zn5 -0.00001 -0.00001 0.00334
Zn6 -0.00001 -0.00001 -0.00015
Zn7 -0.00165 -0.00095 -0.04515
Zn8 0.00002 0.00001 -0.01065
Zn9 0.00000 0.00000 0.00281
Zn10 0.00000 0.00000 0.00039
Zn11 0.00000 0.00000 0.00054
Zn12 0.00000 0.00000 0.00285
As1 0.00000 0.00000 -0.00109
As2 0.00000 0.00000 -0.00259
As3 -0.00001 0.00000 -0.00368
As4 -0.00020 -0.00011 -0.01187
As5 0.00000 0.00000 -0.00253
As6 0.00000 0.00000 -0.00290
Se1 -0.00001 -0.00001 -0.00264
Se2 0.00000 0.00000 -0.00349
Se3 -0.00001 0.00000 -0.00376
Se4 0.00225 0.00130 0.08484
Se5 0.00000 0.00000 -0.00360
Se6 0.00000 0.00000 -0.00349

Se5 moved by 0.00070 0.00040 0.01498; energy -110885.010810
Na1 -0.00001 0.00000 -0.00234
Na2 0.00035 0.00020 0.01570
Na3 0.00000 0.00000 -0.00235
Na4 0.00000 0.00000 -0.00249
Na5 -0.00001 -0.00001 -0.00213
Na6 0.00000 0.00000 -0.00269
Zn1 0.00000 0.00000 -0.00322
Zn2 0.00000 0.00000 -0.00174
Zn3 0.00001 0.00001 -0.00127
Zn4 0.00001 0.00001 -0.00156
Zn5 0.00000 0.00000 -0.00089
Zn6 0.00000 0.00000 -0.00214
Zn7 0.00000 0.00000 -0.00118
Zn8 0.00000 0.00000 -0.00194
Zn9 0.00181 0.00105 0.04619
Zn10 -0.00002 -0.00001 0.00938
Zn11 0.00000 0.00000 -0.00191
Zn12 0.00000 0.00000 -0.00122
As1 0.00000 0.00000 0.00407
As2 0.00001 0.00000 0.00386
As3 0.00000 0.00000 0.00284
As4 0.00000 0.00000 0.00280
As5 0.00020 0.00012 0.01230
As6 0.00000 0.00000 0.00246
Se1 0.00000 0.00000 0.00324
Se2 0.00000 0.00000 0.00292
Se3 0.00000 0.00000 0.00268
Se4 0.00000 0.00000 0.00284
Se5 -0.00238 -0.00138 -0.08513
Se6 0.00000 0.00000 0.00293

Se5 moved by -0.00070 -0.00040 -0.01498; energy -110885.010822
Na1 -0.00001 0.00000 0.00278
Na2 -0.00040 -0.00023 -0.01562
Na3 0.00000 0.00000 0.00293
Na4 0.00000 0.00000 0.00316
Na5 0.00001 0.00000 0.00245
Na6 0.00000 0.00000 0.00305
Zn1 0.00000 0.00000 0.00140
Zn2 0.00000 0.00000 -0.00066
Zn3 -0.00001 -0.00001 0.00295
Zn4 -0.00001 -0.00001 0.00003
Zn5 0.00000 0.00000 0.00318
Zn6 0.00000 0.00000 0.00026
Zn7 0.00000 0.00000 0.00278
Zn8 0.00000 0.00000 0.00041
Zn9 -0.00165 -0.00095 -0.04503
Zn10 0.00002 0.00001 -0.01057
Zn11 0.00000 0.00000 0.00060
Zn12 0.00000 0.00000 0.00286
As1 0.00000 0.00000 -0.00108
As2 -0.00001 0.00000 -0.00380
As3 0.00000 0.00000 -0.00247
As4 0.00000 0.00000 -0.00249
As5 -0.00020 -0.00011 -0.01188
As6 -0.00001 0.00000 -0.00291
Se1 0.00000 0.00000 -0.00262
Se2 -0.00001 -0.00001 -0.00351
Se3 0.00000 0.00000 -0.00373
Se4 0.00000 0.00000 -0.00351
Se5 0.00226 0.00131 0.08453
Se6 0.00000 0.00000 -0.00349

Se6 moved by 0.00070 0.00040 0.01498; energy -110885.010808
Na1 -0.00001 0.00000 -0.00233
Na2 -0.00001 0.00000 -0.00249
Na3 0.00000 0.00000 -0.00240
Na4 0.00000 0.00000 -0.00250
Na5 -0.00001 -0.00001 -0.00214
Na6 0.00036 0.00021 0.01509
Zn1 0.00000 0.00000 -0.00324
Zn2 0.00000 0.00000 -0.00174
Zn3 0.00000 0.00000 -0.00111
Zn4 0.00000 0.00000 -0.00196
Zn5 0.00001 0.00000 -0.00095
Zn6 0.00000 0.00000 -0.00227
Zn7 0.00000 0.00000 -0.00120
Zn8 0.00000 0.00000 -0.00195
Zn9 0.00000 0.00000 -0.00118
Zn10 0.00000 0.00000 -0.00202
Zn11 -0.00002 -0.00001 0.00992
Zn12 0.00169 0.00098 0.04713
As1 0.00000 0.00000 0.00408
As2 0.00000 0.00000 0.00271
As3 0.00000 0.00000 0.00289
As4 0.00000 0.00000 0.00282
As5 0.00000 0.00000 0.00275
As6 0.00019 0.00011 0.01194
Se1 0.00000 0.00000 0.00326
Se2 0.00000 0.00000 0.00291
Se3 0.00003 0.00002 0.00401
Se4 0.00000 0.00000 0.00287
Se5 0.00000 0.00000 0.00278
Se6 -0.00227 -0.00131 -0.08567

Se6 moved by -0.00070 -0.00040 -0.01498; energy -110885.010817
Na1 -0.00001 0.00000 0.00276
Na2 -0.00001 0.00000 0.00284
Na3 0.00000 0.00000 0.00297
Na4 0.00000 0.00000 0.00318
Na5 0.00001 0.00000 0.00246
Na6 -0.00032 -0.00018 -0.01447
Zn1 0.00000 0.00000 0.00141
Zn2 0.00000 0.00000 -0.00066
Zn3 0.00000 0.00000 0.00281
Zn4 0.00000 0.00000 0.00045
Zn5 -0.00001 -0.00001 0.00325
Zn6 0.00000 0.00000 0.00039
Zn7 0.00000 0.00000 0.00280
Zn8 0.00000 0.00000 0.00042
Zn9 0.00000 0.00000 0.00284
Zn10 0.00000 0.00000 0.00047
Zn11 0.00002 0.00001 -0.01164
Zn12 -0.00186 -0.00107 -0.04497
As1 0.00000 0.00000 -0.00110
As2 0.00000 0.00000 -0.00261
As3 0.00000 0.00000 -0.00251
As4 0.00000 0.00000 -0.00251
As5 0.00000 0.00000 -0.00256
As6 -0.00020 -0.00011 -0.01262
Se1 0.00000 0.00000 -0.00263
Se2 0.00000 0.00000 -0.00350
Se3 -0.00003 -0.00002 -0.00500
Se4 0.00000 0.00000 -0.00354
Se5 -0.00001 0.00000 -0.00364
Se6 0.00239 0.00138 0.08490
```

The force constants are Φ(iα, jβ) = −ΔF(jβ)/Δu(iα), with the forces at rest taken off. In the first cell the force on Na1 changes by -0.04759 eV/Å along its shift, so its spring that way is 0.04759/0.015 = 3.173 eV/Å² from this one sense. The two senses are averaged, and symmetry supplies the other atoms.

An exact Φ is symmetric, and each row sums to zero over the atoms, since moving the whole crystal costs nothing. The raw one is asymmetric by 0.00019 eV/Å² in root mean square and 0.0047 at most, and its sums miss zero by up to 0.018. Both faults were taken out. That repair, weighted by the masses and applied to a mode's eigenvector, measures the mode's noise, which is taken as no less than the root-mean-square asymmetry divided by the mode's mean mass, weighted by the squared displacements. For the lowest mode its size is 6.6e-05 eV/Å²/amu, which is worth 521.47 × √6.6e-05 = 4.2 cm⁻¹. A mode whose frequency is under its own noise can't be told from zero.

Each site's own block of Φ gives the springs that hold it when all other atoms stand still, and the frequencies at which it would rattle alone:

| Site | Atoms | Principal springs (eV/Å²) | Lone frequencies (cm⁻¹) |
| --- | --- | --- | --- |
| Na1 | 1 | 1.35 1.35 3.18 | 127 127 194 |
| Na2 | 1 | 1.35 1.35 3.19 | 127 127 194 |
| Na3 | 1 | 1.34 1.34 3.20 | 126 126 194 |
| Na4 | 1 | 0.99 0.99 3.68 | 108 108 209 |
| Na5 | 1 | 1.47 1.47 3.31 | 132 132 198 |
| Na6 | 1 | 1.23 1.23 3.09 | 121 121 191 |
| Zn1 | 1 | 2.79 2.79 8.63 | 108 108 189 |
| Zn2 | 1 | 1.14 10.02 10.02 | 69 204 204 |
| Zn3 | 1 | 2.88 2.88 8.16 | 110 110 184 |
| Zn4 | 1 | 1.16 9.16 9.16 | 70 195 195 |
| Zn5 | 1 | 2.88 2.88 8.18 | 109 109 184 |
| Zn6 | 1 | 1.16 9.18 9.18 | 69 195 195 |
| Zn7 | 1 | 2.88 2.88 8.17 | 109 109 184 |
| Zn8 | 1 | 1.17 9.15 9.15 | 70 195 195 |
| Zn9 | 1 | 2.88 2.88 8.16 | 109 109 184 |
| Zn10 | 1 | 1.14 9.18 9.18 | 69 195 195 |
| Zn11 | 1 | 1.27 8.98 8.98 | 73 193 193 |
| Zn12 | 1 | 2.95 2.95 8.05 | 111 111 183 |
| As1 | 1 | 6.64 10.57 10.57 | 155 196 196 |
| As2 | 1 | 7.75 9.58 9.58 | 168 186 186 |
| As3 | 1 | 7.74 9.59 9.59 | 168 187 187 |
| As4 | 1 | 7.74 9.58 9.58 | 168 186 186 |
| As5 | 1 | 7.71 9.61 9.61 | 167 187 187 |
| As6 | 1 | 7.81 9.41 9.41 | 168 185 185 |
| Se1 | 1 | 3.51 3.51 5.05 | 110 110 132 |
| Se2 | 1 | 3.33 3.33 5.67 | 107 107 140 |
| Se3 | 1 | 3.32 3.32 5.68 | 107 107 140 |
| Se4 | 1 | 3.32 3.32 5.68 | 107 107 140 |
| Se5 | 1 | 3.33 3.33 5.66 | 107 107 140 |
| Se6 | 1 | 3.34 3.34 5.69 | 107 107 140 |

#### The modes

Dividing Φ by the square roots of the two masses gives the dynamical matrix, whose eigenvalues are the squared frequencies. Three are the crystal's rigid translations, which leaves 87 optical modes. The matrix was first split by the point group's representations, so that each mode has a label however close two frequencies lie. By symmetry the optical modes are 29A1 + 29E, allowed in both Raman and infrared spectra.

For the highest mode the eigenvalue is 0.2859 eV/Å²/amu, and 521.47 × √0.2859 = 278.8 cm⁻¹. These are transverse frequencies, without the field of a long polar wave. The number of atoms that take part is the inverse of the sum of the squares of their shares of the kinetic energy.

| Mode | cm⁻¹ | THz | Symmetry | Allowed in | Atoms taking part | Kinetic energy and motion |
| --- | --- | --- | --- | --- | --- | --- |
| 1 | 13.7 | 0.41 | E | Raman and infrared | 18.8 | Zn 43%, Se 27%, As 23% |
| 2 | 14.7 | 0.44 | E | Raman and infrared | 17.8 | Zn 43%, As 27%, Se 23% |
| 3 | 25.7 | 0.77 | A1 | Raman and infrared | 18.0 | Zn 47%, As 24%, Se 23% |
| 4 | 26.7 | 0.80 | A1 | Raman and infrared | 17.1 | Zn 43%, Se 27%, As 23% |
| 5 | 27.0 | 0.81 | E | Raman and infrared | 18.8 | Zn 44%, Se 29%, As 21% |
| 6 | 28.0 | 0.84 | E | Raman and infrared | 17.8 | Zn 44%, As 31%, Se 18% |
| 7 | 37.2 | 1.12 | E | Raman and infrared | 19.6 | Zn 48%, As 27%, Se 24% |
| 8 | 41.6 | 1.25 | E | Raman and infrared | 25.5 | Zn 41%, Se 29%, As 20% |
| 9 | 46.5 | 1.40 | A1 | Raman and infrared | 15.8 | Zn 57%, As 20%, Se 19% |
| 10 | 47.2 | 1.42 | E | Raman and infrared | 17.1 | Zn 46%, As 29%, Se 20% |
| 11 | 48.8 | 1.46 | A1 | Raman and infrared | 15.7 | Zn 53%, Se 25%, As 19% |
| 12 | 49.6 | 1.49 | E | Raman and infrared | 16.9 | Zn 46%, Se 34%, As 16% |
| 13 | 53.9 | 1.62 | E | Raman and infrared | 18.1 | Zn 47%, As 29%, Se 22% |
| 14 | 55.7 | 1.67 | E | Raman and infrared | 16.2 | Zn 47%, Se 29%, As 22% |
| 15 | 57.0 | 1.71 | A1 | Raman and infrared | 16.1 | Zn 66%, Se 17%, As 16% |
| 16 | 57.9 | 1.74 | E | Raman and infrared | 14.7 | Zn 48%, As 28%, Se 24% |
| 17 | 63.9 | 1.92 | A1 | Raman and infrared | 8.1 | Zn 83% |
| 18 | 72.3 | 2.17 | A1 | Raman and infrared | 7.7 | Zn 87% |
| 19 | 73.5 | 2.20 | A1 | Raman and infrared | 6.1 | Zn 77% |
| 20 | 73.8 | 2.21 | A1 | Raman and infrared | 4.3 | Zn 84% |
| 21 | 76.1 | 2.28 | A1 | Raman and infrared | 2.9 | Zn 76% |
| 22 | 77.5 | 2.32 | A1 | Raman and infrared | 5.1 | Zn 77% |
| 23 | 111.1 | 3.33 | E | Raman and infrared | 1.5 | Na 82% |
| 24 | 122.5 | 3.67 | E | Raman and infrared | 1.5 | Na 79%, Zn 20% |
| 25 | 128.7 | 3.86 | E | Raman and infrared | 1.6 | Na 78%, Zn 19% |
| 26 | 129.1 | 3.87 | E | Raman and infrared | 3.1 | Na 80%, Zn 17% |
| 27 | 129.6 | 3.89 | E | Raman and infrared | 3.2 | Na 77%, Zn 19% |
| 28 | 137.6 | 4.13 | E | Raman and infrared | 1.2 | Na 91% |
| 29 | 138.3 | 4.15 | A1 | Raman and infrared | 10.4 | Se 45%, As 35%, Na 16% |
| 30 | 142.3 | 4.27 | A1 | Raman and infrared | 10.9 | Se 46%, As 35% |
| 31 | 145.3 | 4.36 | A1 | Raman and infrared | 10.2 | Se 51%, As 33% |
| 32 | 145.9 | 4.37 | E | Raman and infrared | 3.7 | Zn 50%, Se 49% |
| 33 | 147.6 | 4.42 | E | Raman and infrared | 2.5 | Se 47%, Zn 40% |
| 34 | 147.7 | 4.43 | E | Raman and infrared | 3.8 | Se 48%, Zn 39% |
| 35 | 147.7 | 4.43 | E | Raman and infrared | 3.7 | Se 47%, Zn 40% |
| 36 | 148.3 | 4.45 | A1 | Raman and infrared | 8.1 | Se 59%, As 24% |
| 37 | 148.8 | 4.46 | E | Raman and infrared | 4.2 | Se 49%, Zn 40% |
| 38 | 151.5 | 4.54 | E | Raman and infrared | 2.3 | Se 49%, Zn 45% |
| 39 | 153.9 | 4.61 | A1 | Raman and infrared | 8.7 | Se 55%, As 34% |
| 40 | 156.8 | 4.70 | A1 | Raman and infrared | 5.6 | Se 63%, As 29% |
| 41 | 174.1 | 5.22 | A1 | Raman and infrared | 8.3 | Na 72%, As 21% |
| 42 | 204.5 | 6.13 | A1 | Raman and infrared | 3.7 | Na 70%, Zn 17% |
| 43 | 205.0 | 6.14 | A1 | Raman and infrared | 2.5 | Na 70%, Zn 23% |
| 44 | 207.1 | 6.21 | A1 | Raman and infrared | 3.8 | Na 71%, Se 16% |
| 45 | 208.5 | 6.25 | A1 | Raman and infrared | 4.3 | Na 71%, Se 18% |
| 46 | 212.4 | 6.37 | A1 | Raman and infrared | 5.3 | Na 71% |
| 47 | 224.5 | 6.73 | A1 | Raman and infrared | 9.1 | Zn 54%, As 25%, Na 18%; stretches Zn–As |
| 48 | 233.0 | 6.99 | A1 | Raman and infrared | 4.6 | Zn 58%, As 36%; stretches Zn–As |
| 49 | 233.9 | 7.01 | A1 | Raman and infrared | 9.8 | Zn 53%, As 33%; stretches Zn–As |
| 50 | 236.2 | 7.08 | A1 | Raman and infrared | 5.4 | Zn 50%, As 37%; stretches Zn–As |
| 51 | 237.7 | 7.13 | A1 | Raman and infrared | 9.7 | Zn 45%, As 38%; stretches Zn–As |
| 52 | 240.0 | 7.20 | A1 | Raman and infrared | 5.4 | Zn 41%, As 30%, Na 28%; stretches Zn–As |
| 53 | 262.7 | 7.88 | E | Raman and infrared | 2.0 | Zn 52%, As 48%; stretches Zn–As |
| 54 | 265.4 | 7.96 | E | Raman and infrared | 2.0 | Zn 52%, As 48%; stretches Zn–As |
| 55 | 265.5 | 7.96 | E | Raman and infrared | 2.0 | Zn 52%, As 48%; stretches Zn–As |
| 56 | 265.7 | 7.96 | E | Raman and infrared | 2.0 | Zn 52%, As 48%; stretches Zn–As |
| 57 | 265.9 | 7.97 | E | Raman and infrared | 2.0 | Zn 52%, As 48%; stretches Zn–As |
| 58 | 278.8 | 8.36 | E | Raman and infrared | 2.0 | Zn 52%, As 48%; stretches Zn–As |

The eigenvectors of the lowest and highest modes follow, weighted by mass and of unit length, with one partner of any degenerate set:

| Atom | 14 cm⁻¹ (E) | 15 cm⁻¹ (E) | 26 cm⁻¹ (A1) | 266 cm⁻¹ (E) | 279 cm⁻¹ (E) |
| --- | --- | --- | --- | --- | --- |
| Na1 | -0.101 -0.063 0.000 | -0.101 0.036 0.000 | 0.000 0.000 0.056 | 0.000 0.000 0.000 | 0.008 0.001 0.000 |
| Na2 | -0.113 -0.071 0.000 | 0.040 -0.014 0.000 | 0.000 0.000 -0.086 | -0.001 0.001 0.000 | 0.000 0.000 0.000 |
| Na3 | 0.133 0.083 0.000 | -0.043 0.015 0.000 | 0.000 0.000 0.087 | 0.000 0.000 0.000 | 0.000 0.000 0.000 |
| Na4 | 0.054 0.034 0.000 | -0.136 0.048 0.000 | 0.000 0.000 0.140 | 0.000 0.000 0.000 | -0.001 0.000 0.000 |
| Na5 | -0.029 -0.018 0.000 | 0.145 -0.052 0.000 | 0.000 0.000 -0.145 | 0.023 -0.009 0.000 | 0.000 0.000 0.000 |
| Na6 | 0.088 0.055 0.000 | 0.095 -0.034 0.000 | 0.000 0.000 -0.052 | 0.000 0.000 0.000 | 0.000 0.000 0.000 |
| Zn1 | -0.068 -0.043 0.000 | -0.255 0.091 0.000 | 0.000 0.000 0.216 | 0.000 0.000 0.000 | -0.007 -0.001 0.000 |
| Zn2 | -0.141 -0.089 0.000 | -0.218 0.078 0.000 | 0.000 0.000 0.194 | 0.000 0.000 0.000 | 0.709 0.138 0.000 |
| Zn3 | -0.202 -0.127 0.000 | -0.103 0.036 0.000 | 0.000 0.000 -0.020 | 0.000 0.000 0.000 | 0.000 0.000 0.000 |
| Zn4 | -0.211 -0.132 0.000 | 0.000 0.000 0.000 | 0.000 0.000 -0.091 | 0.004 -0.002 0.000 | 0.001 0.000 0.000 |
| Zn5 | 0.197 0.123 0.000 | 0.097 -0.035 0.000 | 0.000 0.000 0.028 | 0.000 0.000 0.000 | 0.000 0.000 0.000 |
| Zn6 | 0.230 0.144 0.000 | -0.005 0.002 0.000 | 0.000 0.000 0.095 | -0.001 0.000 0.000 | 0.000 0.000 0.000 |
| Zn7 | 0.202 0.126 0.000 | -0.145 0.051 0.000 | 0.000 0.000 0.233 | 0.000 0.000 0.000 | 0.000 0.000 0.000 |
| Zn8 | 0.143 0.090 0.000 | -0.213 0.076 0.000 | 0.000 0.000 0.272 | 0.000 0.000 0.000 | 0.000 0.000 0.000 |
| Zn9 | -0.162 -0.101 0.000 | 0.146 -0.052 0.000 | 0.000 0.000 -0.234 | -0.011 0.005 0.000 | 0.000 0.000 0.000 |
| Zn10 | -0.102 -0.064 0.000 | 0.223 -0.079 0.000 | 0.000 0.000 -0.280 | 0.669 -0.274 0.000 | 0.000 0.000 0.000 |
| Zn11 | 0.003 0.002 0.000 | 0.255 -0.091 0.000 | 0.000 0.000 -0.255 | 0.017 -0.007 0.000 | 0.000 0.000 0.000 |
| Zn12 | 0.088 0.055 0.000 | 0.218 -0.078 0.000 | 0.000 0.000 -0.200 | 0.000 0.000 0.000 | 0.000 0.000 0.000 |
| As1 | -0.150 -0.094 0.000 | -0.234 0.083 0.000 | 0.000 0.000 0.213 | 0.000 0.000 0.000 | -0.679 -0.132 0.000 |
| As2 | -0.225 -0.141 0.000 | 0.001 0.000 0.000 | 0.000 0.000 -0.050 | -0.004 0.002 0.000 | -0.001 0.000 0.000 |
| As3 | 0.245 0.154 0.000 | -0.005 0.002 0.000 | 0.000 0.000 0.058 | 0.001 0.000 0.000 | 0.000 0.000 0.000 |
| As4 | 0.153 0.096 0.000 | -0.228 0.081 0.000 | 0.000 0.000 0.259 | 0.000 0.000 0.000 | 0.001 0.000 0.000 |
| As5 | -0.108 -0.068 0.000 | 0.239 -0.085 0.000 | 0.000 0.000 -0.261 | -0.639 0.261 0.000 | 0.000 0.000 0.000 |
| As6 | 0.003 0.002 0.000 | 0.273 -0.097 0.000 | 0.000 0.000 -0.232 | -0.018 0.007 0.000 | 0.000 0.000 0.000 |
| Se1 | -0.055 -0.035 0.000 | -0.277 0.098 0.000 | 0.000 0.000 0.248 | 0.000 0.000 0.000 | 0.019 0.004 0.000 |
| Se2 | -0.219 -0.137 0.000 | -0.121 0.043 0.000 | 0.000 0.000 -0.004 | 0.000 0.000 0.000 | 0.000 0.000 0.000 |
| Se3 | 0.212 0.133 0.000 | 0.115 -0.041 0.000 | 0.000 0.000 0.015 | 0.000 0.000 0.000 | 0.000 0.000 0.000 |
| Se4 | 0.225 0.141 0.000 | -0.151 0.054 0.000 | 0.000 0.000 0.249 | 0.000 0.000 0.000 | 0.000 0.000 0.000 |
| Se5 | -0.182 -0.114 0.000 | 0.152 -0.054 0.000 | 0.000 0.000 -0.249 | 0.014 -0.006 0.000 | 0.000 0.000 0.000 |
| Se6 | 0.103 0.064 0.000 | 0.234 -0.083 0.000 | 0.000 0.000 -0.209 | 0.000 0.000 0.000 | 0.000 0.000 0.000 |

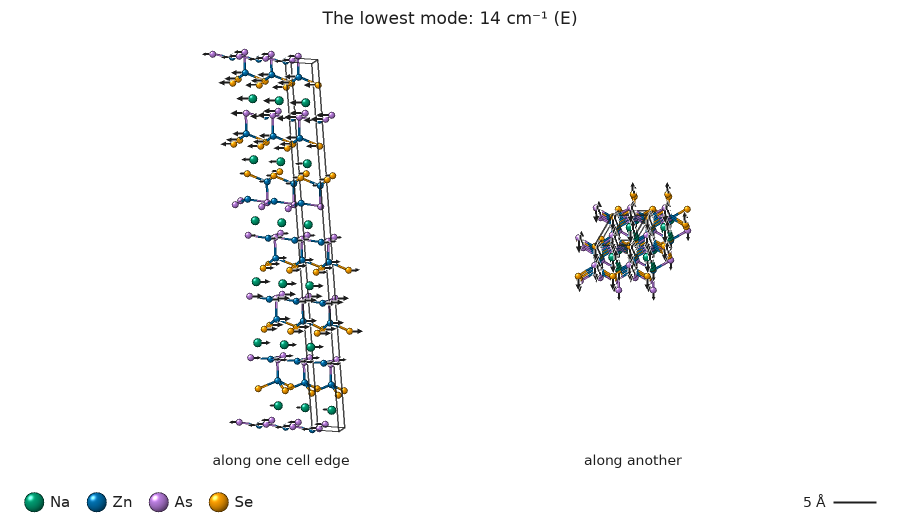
The lowest mode of ordering F2-17 (R3m), at 14 cm⁻¹ (E). Its kinetic energy and motion: Zn 43%, Se 27%, As 23%. One of its partners is drawn. The arrows give the atoms' displacements, much enlarged and seen along two edges of the cell. Those under 15% of the largest are left out.

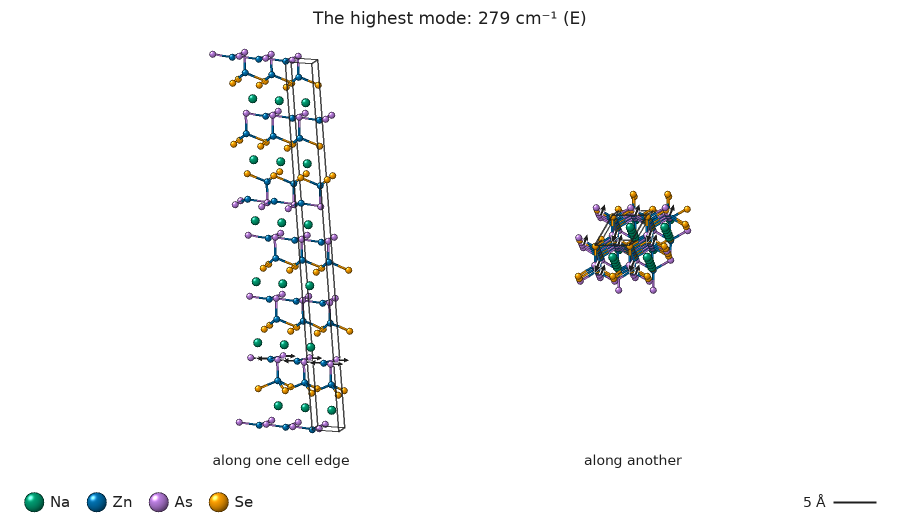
The highest mode of ordering F2-17 (R3m), at 279 cm⁻¹ (E). Its kinetic energy and motion: Zn 52%, As 48%; stretches Zn–As. One of its partners is drawn. The arrows give the atoms' displacements, much enlarged and seen along two edges of the cell. Those under 15% of the largest are left out.

#### Convergence and error bars

To test the settings, a mode was frozen in, by 0.03 Å for the atom that moves most, in both senses. The table has its normal coordinate Q in Å √amu, and the returned forces projected on it, in eV/(Å √amu). The frequency is 521.47 times the root of (F₋ − F₊)/2Q.

| Mode | k-mesh | Cutoff (eV) | Q | F₊ | F₋ | cm⁻¹ |
| --- | --- | --- | --- | --- | --- | --- |
| 64 cm⁻¹ (A1) | 8×8×1 | 500 | 0.49487 | -0.007436 | 0.007478 | 64.01 |
| 64 cm⁻¹ (A1) | 12×12×1 | 500 | 0.49487 | -0.007427 | 0.007509 | 64.06 |
| 64 cm⁻¹ (A1) | 8×8×1 | 650 | 0.49487 | -0.007371 | 0.007533 | 63.99 |
| 279 cm⁻¹ (E) | 8×8×1 | 500 | 0.33595 | -0.100644 | 0.092329 | 279.46 |
| 279 cm⁻¹ (E) | 12×12×1 | 500 | 0.33595 | -0.100601 | 0.092297 | 279.41 |
| 279 cm⁻¹ (E) | 8×8×1 | 650 | 0.33595 | -0.100668 | 0.092355 | 279.50 |

So the mode at 64 cm⁻¹ (A1) moves by 0.04 for the finer mesh, 0.02 for the higher cutoff, 0.07 for freezing the mode in place of single atoms and 0.01 for the noise in the force constants, which add in quadrature to ±0.1 cm⁻¹.

So the mode at 279 cm⁻¹ (E) moves by 0.05 for the finer mesh, 0.04 for the higher cutoff, 0.65 for freezing the mode in place of single atoms and 0.00 for the noise in the force constants, which add in quadrature to ±0.7 cm⁻¹.

The error bars are numerical, and rounded up. They leave out the functional's own error, which is usually the larger, and all effects of temperature.

#### Against the learned potential

The search kept no frequencies for this cell, so they can't be compared.

### Ordering F2-37 (R3m)

#### The relaxed cell

Frequencies are curvatures of the energy at its minimum, and a low one moves a lot with a small error in the structure. So the cell and the atoms were relaxed again with the settings that give the forces: r²SCAN+rVV10 in our DFT code, with projector-augmented waves up to 500 eV and a mesh of 8×8×1 k-points through Γ. All the runs here are without spin polarisation or spin–orbit coupling. Our DFT code's steps follow, between which the energy can also shift slightly as the basis follows the cell. The aim was forces under 0.004 eV/Å and stresses under 0.01 GPa.

| Step | Energy above the lowest (meV/atom) | Largest force component (eV/Å) | Pressure (GPa) |
| --- | --- | --- | --- |
| 1 | 0.355 | 0.0365 | -0.465 |
| 2 | 0.017 | 0.0208 | -0.037 |
| 3 | 0.003 | 0.0089 | 0.006 |
| 4 | 0.001 | 0.0040 | 0.008 |
| 5 | 0.000 | 0.0021 | 0.001 |
| 6 | 0.026 | 0.0021 | -0.001 |

The volume went from 21.350 to 21.174 Å³ per atom. The total energy at rest is -3696.1672 eV per atom, which compares only with runs of the same build and settings. The space group is R3m and the point group 3m. The gap on this mesh is 0.78 eV. The primitive cell that it returned, averaged over that symmetry, has these vectors, as rows in Å. They fix the Cartesian axes x, y and z of every tensor below:

```
 3.5408  -2.0443   0.0002
 3.5408   2.0443   0.0002
 1.1781  -2.0443  43.8795
```

The conventional cell, to whose axes a, b and c the modes' labels refer, is:

```
   0.0000    -4.0885     0.0000
  -3.5408     2.0443    -0.0002
   0.0064     0.0000  -131.6382
```

| Atom | Fractional coordinates in the primitive cell |
| --- | --- |
| Se1 | 0.06798 0.96580 0.89782 |
| Se2 | 0.89967 0.54995 0.65028 |
| Se3 | 0.23132 0.38413 0.15281 |
| Se4 | 0.34184 0.32887 0.98702 |
| Se5 | 0.62353 0.18803 0.56450 |
| Se6 | 0.73416 0.13271 0.39855 |
| Na1 | 0.15128 0.92415 0.77288 |
| Na2 | 0.26178 0.86890 0.60713 |
| Na3 | 0.59344 0.70307 0.10963 |
| Na4 | 0.70388 0.64785 0.94397 |
| Na5 | 0.37238 0.81360 0.44121 |
| Na6 | 0.48296 0.75831 0.27535 |
| As1 | 0.78717 0.60621 0.81904 |
| As2 | 0.51414 0.24272 0.72858 |
| As3 | 0.84580 0.07689 0.23109 |
| As4 | 0.95631 0.02164 0.06532 |
| As5 | 0.00913 0.49523 0.48610 |
| As6 | 0.11974 0.43992 0.32018 |
| Zn1 | 0.74950 0.62504 0.87554 |
| Zn2 | 0.45123 0.27418 0.82294 |
| Zn3 | 0.85333 0.57313 0.71980 |
| Zn4 | 0.55158 0.22400 0.67242 |
| Zn5 | 0.18499 0.40730 0.22231 |
| Zn6 | 0.88324 0.05817 0.17493 |
| Zn7 | 0.29554 0.35202 0.05648 |
| Zn8 | 0.99374 0.00292 0.00918 |
| Zn9 | 0.97174 0.51392 0.54219 |
| Zn10 | 0.67035 0.16462 0.49427 |
| Zn11 | 0.08234 0.45862 0.37628 |
| Zn12 | 0.78100 0.10929 0.32830 |

#### Displaced cells and force constants

Each atom that symmetry doesn't relate to an earlier one was moved by 0.015 Å, in as many directions as its site's symmetry needs, and in both senses unless symmetry turns one into the other. That takes 60 cells, where there would be 180 without symmetry. Our DFT code returned these energies in eV (at zero smearing) and forces along x, y and z in eV/Å, with the shifts in Å:

```
at rest; energy -110885.016083
Se1 0.00000 0.00000 0.00029
Se2 0.00000 0.00000 -0.00103
Se3 0.00000 0.00000 -0.00075
Se4 0.00000 0.00000 -0.00071
Se5 0.00000 0.00000 0.00053
Se6 0.00000 0.00000 0.00092
Na1 0.00000 0.00000 0.00005
Na2 0.00000 0.00001 0.00019
Na3 -0.00001 0.00001 0.00040
Na4 0.00000 0.00000 0.00022
Na5 -0.00001 0.00001 0.00000
Na6 0.00000 0.00000 0.00020
As1 0.00000 0.00000 0.00046
As2 0.00000 0.00000 -0.00118
As3 0.00000 0.00000 -0.00099
As4 0.00000 0.00000 -0.00100
As5 0.00000 0.00000 0.00015
As6 0.00000 0.00000 0.00032
Zn1 0.00000 0.00000 -0.00067
Zn2 0.00000 0.00000 -0.00012
Zn3 0.00000 0.00000 0.00042
Zn4 0.00000 0.00000 0.00132
Zn5 0.00000 0.00000 0.00077
Zn6 0.00000 0.00000 0.00086
Zn7 0.00000 0.00000 0.00049
Zn8 0.00000 0.00000 0.00112
Zn9 0.00000 0.00000 -0.00158
Zn10 0.00000 0.00000 0.00064
Zn11 0.00000 0.00000 -0.00208
Zn12 0.00000 0.00000 0.00074

Se1 moved by 0.00040 -0.00070 0.01498; energy -110885.015519
Se1 -0.00138 0.00240 -0.07553
Se2 0.00000 0.00000 0.00194
Se3 0.00000 0.00000 0.00220
Se4 0.00003 -0.00005 0.00299
Se5 0.00000 0.00000 0.00350
Se6 0.00000 0.00000 0.00387
Na1 0.00000 0.00000 -0.00160
Na2 0.00000 0.00001 -0.00248
Na3 -0.00001 0.00001 -0.00208
Na4 0.00018 -0.00031 0.01329
Na5 0.00000 0.00001 -0.00245
Na6 0.00000 0.00000 -0.00205
As1 0.00014 -0.00024 0.01071
As2 0.00000 0.00000 0.00132
As3 0.00000 0.00000 0.00148
As4 0.00000 0.00000 0.00152
As5 0.00000 0.00000 0.00262
As6 0.00000 0.00000 0.00275
Zn1 0.00107 -0.00186 0.04467
Zn2 -0.00005 0.00008 0.00573
Zn3 0.00000 0.00000 -0.00069
Zn4 0.00000 0.00000 -0.00056
Zn5 0.00000 0.00000 -0.00034
Zn6 0.00000 0.00000 -0.00097
Zn7 0.00000 0.00000 -0.00074
Zn8 0.00000 0.00000 -0.00090
Zn9 0.00000 0.00000 -0.00347
Zn10 0.00000 0.00000 -0.00047
Zn11 0.00000 0.00000 -0.00391
Zn12 0.00000 0.00000 -0.00035

Se1 moved by -0.00040 0.00070 -0.01498; energy -110885.015512
Se1 0.00146 -0.00253 0.07570
Se2 0.00000 0.00000 -0.00399
Se3 0.00000 0.00000 -0.00368
Se4 -0.00003 0.00005 -0.00436
Se5 0.00000 0.00000 -0.00244
Se6 0.00000 0.00000 -0.00202
Na1 0.00000 0.00001 0.00167
Na2 0.00000 0.00000 0.00285
Na3 -0.00001 0.00001 0.00288
Na4 -0.00016 0.00028 -0.01255
Na5 -0.00001 0.00001 0.00245
Na6 0.00000 0.00000 0.00244
As1 -0.00014 0.00025 -0.00998
As2 0.00000 0.00000 -0.00368
As3 0.00000 0.00000 -0.00345
As4 0.00000 0.00000 -0.00351
As5 0.00000 0.00000 -0.00232
As6 0.00000 0.00000 -0.00211
Zn1 -0.00116 0.00201 -0.04560
Zn2 0.00005 -0.00008 -0.00611
Zn3 0.00000 0.00000 0.00154
Zn4 0.00000 0.00000 0.00318
Zn5 0.00000 0.00000 0.00187
Zn6 0.00000 0.00000 0.00269
Zn7 0.00000 0.00000 0.00172
Zn8 0.00000 0.00000 0.00314
Zn9 0.00000 0.00000 0.00031
Zn10 0.00000 0.00000 0.00175
Zn11 0.00000 0.00000 -0.00025
Zn12 0.00000 0.00000 0.00182

Se2 moved by 0.00040 -0.00070 0.01498; energy -110885.015429
Se1 0.00000 0.00000 0.00326
Se2 -0.00138 0.00240 -0.08614
Se3 0.00000 0.00000 0.00243
Se4 0.00000 0.00000 0.00251
Se5 0.00002 -0.00003 0.00500
Se6 0.00000 0.00000 0.00412
Na1 -0.00001 0.00001 -0.00215
Na2 0.00018 -0.00031 0.01490
Na3 -0.00001 0.00001 -0.00227
Na4 0.00000 0.00000 -0.00285
Na5 0.00000 0.00001 -0.00268
Na6 0.00000 0.00000 -0.00223
As1 0.00000 0.00000 0.00306
As2 0.00011 -0.00020 0.01122
As3 0.00000 0.00000 0.00169
As4 0.00000 0.00000 0.00171
As5 0.00000 0.00000 0.00284
As6 0.00000 0.00000 0.00296
Zn1 0.00000 0.00000 -0.00304
Zn2 0.00000 0.00000 -0.00073
Zn3 -0.00001 0.00002 0.01140
Zn4 0.00107 -0.00186 0.04707
Zn5 0.00000 0.00000 -0.00043
Zn6 0.00000 0.00000 -0.00112
Zn7 0.00000 0.00000 -0.00074
Zn8 0.00000 0.00000 -0.00091
Zn9 0.00001 -0.00001 -0.00368
Zn10 0.00000 0.00000 -0.00068
Zn11 0.00000 0.00000 -0.00407
Zn12 0.00000 0.00000 -0.00044

Se2 moved by -0.00040 0.00070 -0.01498; energy -110885.015459
Se1 0.00000 0.00000 -0.00267
Se2 0.00131 -0.00228 0.08429
Se3 0.00000 0.00000 -0.00393
Se4 0.00000 0.00000 -0.00392
Se5 -0.00002 0.00004 -0.00400
Se6 0.00000 0.00000 -0.00228
Na1 0.00000 -0.00001 0.00225
Na2 -0.00021 0.00036 -0.01478
Na3 -0.00001 0.00001 0.00308
Na4 0.00000 0.00000 0.00328
Na5 -0.00001 0.00001 0.00269
Na6 0.00000 0.00000 0.00264
As1 0.00000 0.00000 -0.00213
As2 -0.00011 0.00019 -0.01335
As3 0.00000 0.00000 -0.00366
As4 0.00000 0.00000 -0.00370
As5 0.00000 0.00000 -0.00256
As6 0.00000 0.00000 -0.00232
Zn1 0.00000 0.00000 0.00169
Zn2 0.00000 0.00000 0.00047
Zn3 0.00001 -0.00002 -0.01014
Zn4 -0.00097 0.00169 -0.04496
Zn5 0.00000 0.00000 0.00196
Zn6 0.00000 0.00000 0.00284
Zn7 0.00000 0.00000 0.00172
Zn8 0.00000 0.00000 0.00315
Zn9 0.00000 0.00001 0.00052
Zn10 0.00000 0.00000 0.00197
Zn11 0.00000 0.00000 -0.00009
Zn12 0.00000 0.00000 0.00192

Se3 moved by 0.00040 -0.00070 0.01498; energy -110885.015433
Se1 0.00000 0.00000 0.00324
Se2 0.00000 0.00000 0.00215
Se3 -0.00138 0.00239 -0.08578
Se4 0.00000 -0.00001 0.00251
Se5 0.00000 0.00000 0.00372
Se6 0.00000 0.00000 0.00411
Na1 0.00000 0.00000 -0.00226
Na2 0.00000 0.00001 -0.00267
Na3 0.00018 -0.00032 0.01519
Na4 0.00000 0.00000 -0.00284
Na5 0.00000 0.00001 -0.00264
Na6 -0.00001 0.00001 -0.00208
As1 0.00000 0.00000 0.00301
As2 0.00000 0.00000 0.00148
As3 0.00011 -0.00020 0.01141
As4 0.00000 -0.00001 0.00282
As5 0.00000 0.00000 0.00280
As6 0.00000 0.00000 0.00295
Zn1 0.00000 0.00000 -0.00299
Zn2 0.00000 0.00000 -0.00064
Zn3 0.00000 0.00000 -0.00074
Zn4 0.00000 0.00000 -0.00068
Zn5 -0.00001 0.00002 0.01172
Zn6 0.00107 -0.00186 0.04634
Zn7 0.00001 -0.00001 -0.00033
Zn8 0.00001 -0.00001 -0.00104
Zn9 0.00000 0.00000 -0.00361
Zn10 0.00000 0.00000 -0.00056
Zn11 0.00000 0.00000 -0.00407
Zn12 0.00000 0.00000 -0.00050

Se3 moved by -0.00040 0.00070 -0.01498; energy -110885.015455
Se1 0.00000 0.00000 -0.00264
Se2 0.00000 0.00000 -0.00421
Se3 0.00131 -0.00227 0.08449
Se4 0.00000 0.00001 -0.00392
Se5 0.00000 0.00000 -0.00267
Se6 0.00000 0.00000 -0.00226
Na1 0.00000 0.00000 0.00235
Na2 0.00000 0.00001 0.00305
Na3 -0.00021 0.00037 -0.01464
Na4 0.00000 0.00000 0.00327
Na5 -0.00001 0.00001 0.00265
Na6 0.00001 -0.00001 0.00249
As1 0.00000 0.00000 -0.00209
As2 0.00000 0.00000 -0.00384
As3 -0.00011 0.00019 -0.01316
As4 0.00000 0.00001 -0.00485
As5 0.00000 0.00000 -0.00251
As6 0.00000 0.00000 -0.00232
Zn1 0.00000 0.00000 0.00165
Zn2 0.00000 0.00000 0.00039
Zn3 0.00000 0.00000 0.00159
Zn4 0.00000 0.00000 0.00331
Zn5 0.00001 -0.00002 -0.00977
Zn6 -0.00098 0.00170 -0.04514
Zn7 -0.00001 0.00001 0.00130
Zn8 -0.00001 0.00001 0.00327
Zn9 0.00000 0.00000 0.00046
Zn10 0.00000 0.00000 0.00184
Zn11 0.00000 0.00000 -0.00008
Zn12 0.00000 0.00000 0.00197

Se4 moved by 0.00040 -0.00070 0.01498; energy -110885.015435
Se1 0.00003 -0.00005 0.00395
Se2 0.00000 0.00000 0.00219
Se3 0.00000 0.00000 0.00247
Se4 -0.00137 0.00239 -0.08564
Se5 0.00000 0.00000 0.00375
Se6 0.00000 0.00000 0.00412
Na1 0.00000 0.00000 -0.00229
Na2 0.00000 0.00001 -0.00269
Na3 -0.00001 0.00002 -0.00216
Na4 0.00020 -0.00034 0.01481
Na5 0.00000 0.00001 -0.00266
Na6 0.00000 0.00000 -0.00224
As1 0.00000 0.00000 0.00304
As2 0.00000 0.00000 0.00151
As3 0.00000 0.00000 0.00170
As4 0.00011 -0.00020 0.01147
As5 0.00000 0.00000 0.00282
As6 0.00000 0.00000 0.00296
Zn1 -0.00001 0.00002 -0.00317
Zn2 0.00000 0.00000 -0.00067
Zn3 0.00000 0.00000 -0.00076
Zn4 0.00000 0.00000 -0.00070
Zn5 0.00000 0.00000 -0.00045
Zn6 0.00000 0.00000 -0.00118
Zn7 -0.00001 0.00002 0.01152
Zn8 0.00107 -0.00185 0.04701
Zn9 0.00000 0.00000 -0.00363
Zn10 0.00000 0.00000 -0.00057
Zn11 0.00000 0.00000 -0.00407
Zn12 0.00000 0.00000 -0.00044

Se4 moved by -0.00040 0.00070 -0.01498; energy -110885.015455
Se1 -0.00003 0.00005 -0.00340
Se2 0.00000 0.00000 -0.00424
Se3 -0.00001 0.00001 -0.00396
Se4 0.00130 -0.00226 0.08440
Se5 0.00000 0.00000 -0.00270
Se6 0.00000 0.00000 -0.00227
Na1 0.00000 0.00000 0.00239
Na2 0.00000 0.00001 0.00308
Na3 0.00000 0.00000 0.00296
Na4 -0.00022 0.00038 -0.01464
Na5 -0.00001 0.00001 0.00267
Na6 0.00000 0.00000 0.00264
As1 0.00000 0.00001 -0.00212
As2 0.00000 0.00000 -0.00387
As3 0.00000 0.00000 -0.00367
As4 -0.00011 0.00019 -0.01323
As5 0.00000 0.00000 -0.00253
As6 0.00000 0.00000 -0.00232
Zn1 0.00001 -0.00002 0.00182
Zn2 0.00000 0.00000 0.00042
Zn3 0.00000 0.00000 0.00160
Zn4 0.00000 0.00000 0.00333
Zn5 0.00000 0.00000 0.00198
Zn6 0.00000 0.00000 0.00290
Zn7 0.00001 -0.00002 -0.01011
Zn8 -0.00097 0.00169 -0.04530
Zn9 0.00000 0.00000 0.00047
Zn10 0.00000 0.00000 0.00185
Zn11 0.00000 0.00000 -0.00009
Zn12 0.00000 0.00000 0.00192

Se5 moved by 0.00040 -0.00070 0.01498; energy -110885.015452
Se1 0.00000 0.00000 0.00327
Se2 0.00002 -0.00003 0.00350
Se3 0.00000 0.00000 0.00245
Se4 0.00000 0.00000 0.00252
Se5 -0.00130 0.00227 -0.08473
Se6 0.00000 0.00000 0.00416
Na1 0.00000 0.00000 -0.00231
Na2 0.00023 -0.00040 0.01587
Na3 -0.00001 0.00001 -0.00228
Na4 0.00000 0.00000 -0.00285
Na5 -0.00001 0.00002 -0.00256
Na6 0.00000 0.00000 -0.00225
As1 0.00000 0.00000 0.00305
As2 0.00000 0.00000 0.00153
As3 0.00000 0.00000 0.00170
As4 0.00000 0.00000 0.00172
As5 0.00011 -0.00019 0.01216
As6 0.00000 0.00000 0.00298
Zn1 0.00000 0.00000 -0.00302
Zn2 0.00000 0.00000 -0.00065
Zn3 0.00000 0.00000 -0.00088
Zn4 0.00000 -0.00001 -0.00075
Zn5 0.00000 0.00000 -0.00043
Zn6 0.00000 0.00000 -0.00113
Zn7 0.00000 0.00000 -0.00074
Zn8 0.00000 0.00000 -0.00092
Zn9 0.00095 -0.00165 0.04468
Zn10 -0.00001 0.00002 0.01052
Zn11 0.00000 0.00000 -0.00413
Zn12 0.00000 0.00000 -0.00047

Se5 moved by -0.00040 0.00070 -0.01498; energy -110885.015437
Se1 0.00000 0.00000 -0.00268
Se2 -0.00002 0.00003 -0.00551
Se3 0.00000 0.00000 -0.00395
Se4 0.00000 0.00000 -0.00393
Se5 0.00137 -0.00238 0.08555
Se6 0.00000 0.00001 -0.00232
Na1 0.00000 0.00000 0.00241
Na2 -0.00021 0.00036 -0.01521
Na3 -0.00001 0.00001 0.00309
Na4 0.00000 0.00000 0.00328
Na5 0.00000 0.00000 0.00256
Na6 0.00000 0.00000 0.00265
As1 0.00000 0.00000 -0.00212
As2 0.00000 0.00000 -0.00389
As3 0.00000 0.00000 -0.00367
As4 0.00000 0.00000 -0.00371
As5 -0.00011 0.00020 -0.01210
As6 0.00000 0.00000 -0.00234
Zn1 0.00000 0.00000 0.00168
Zn2 0.00000 0.00000 0.00040
Zn3 0.00000 0.00000 0.00172
Zn4 -0.00001 0.00001 0.00339
Zn5 0.00000 0.00000 0.00197
Zn6 0.00000 0.00000 0.00285
Zn7 0.00000 0.00000 0.00173
Zn8 0.00000 0.00000 0.00316
Zn9 -0.00104 0.00181 -0.04733
Zn10 0.00001 -0.00002 -0.00961
Zn11 0.00000 0.00000 -0.00002
Zn12 0.00000 0.00000 0.00194

Se6 moved by 0.00040 -0.00070 0.01498; energy -110885.015460
Se1 0.00000 0.00000 0.00324
Se2 0.00000 0.00000 0.00217
Se3 0.00000 0.00000 0.00244
Se4 0.00000 0.00000 0.00249
Se5 0.00000 0.00000 0.00376
Se6 -0.00131 0.00227 -0.08406
Na1 0.00000 0.00000 -0.00226
Na2 0.00000 0.00001 -0.00271
Na3 -0.00001 0.00001 -0.00227
Na4 0.00000 0.00000 -0.00282
Na5 0.00023 -0.00039 0.01576
Na6 -0.00001 0.00001 -0.00209
As1 0.00000 0.00000 0.00302
As2 0.00000 0.00000 0.00149
As3 0.00000 0.00000 0.00169
As4 0.00000 0.00000 0.00169
As5 0.00000 -0.00001 0.00401
As6 0.00011 -0.00020 0.01231
Zn1 0.00000 0.00000 -0.00300
Zn2 0.00000 0.00000 -0.00064
Zn3 0.00000 0.00000 -0.00075
Zn4 0.00000 0.00000 -0.00069
Zn5 0.00000 0.00000 -0.00048
Zn6 0.00000 0.00000 -0.00113
Zn7 0.00000 0.00000 -0.00073
Zn8 0.00000 0.00000 -0.00090
Zn9 0.00001 -0.00001 -0.00377
Zn10 0.00001 -0.00001 -0.00015
Zn11 0.00096 -0.00166 0.04381
Zn12 -0.00001 0.00002 0.01058

Se6 moved by -0.00040 0.00070 -0.01498; energy -110885.015433
Se1 0.00000 0.00000 -0.00264
Se2 0.00000 0.00000 -0.00423
Se3 0.00000 0.00000 -0.00393
Se4 0.00000 0.00000 -0.00390
Se5 -0.00001 0.00001 -0.00271
Se6 0.00137 -0.00239 0.08566
Na1 0.00000 0.00000 0.00236
Na2 0.00000 0.00000 0.00309
Na3 -0.00001 0.00001 0.00307
Na4 0.00000 0.00000 0.00325
Na5 -0.00021 0.00036 -0.01548
Na6 0.00001 -0.00001 0.00249
As1 0.00000 0.00000 -0.00209
As2 0.00000 0.00000 -0.00385
As3 0.00000 0.00000 -0.00366
As4 0.00000 0.00000 -0.00369
As5 -0.00001 0.00001 -0.00368
As6 -0.00012 0.00020 -0.01190
Zn1 0.00000 0.00000 0.00165
Zn2 0.00000 0.00000 0.00039
Zn3 0.00000 0.00000 0.00160
Zn4 0.00000 0.00000 0.00332
Zn5 0.00000 0.00000 0.00202
Zn6 0.00000 0.00000 0.00285
Zn7 0.00000 0.00000 0.00172
Zn8 0.00000 0.00000 0.00314
Zn9 -0.00001 0.00001 0.00062
Zn10 -0.00001 0.00001 0.00145
Zn11 -0.00105 0.00182 -0.04746
Zn12 0.00001 -0.00002 -0.00947

Na1 moved by 0.00040 -0.00070 0.01498; energy -110885.015713
Se1 0.00000 -0.00001 -0.00134
Se2 -0.00001 0.00001 -0.00323
Se3 0.00000 0.00000 -0.00305
Se4 0.00000 0.00000 -0.00305
Se5 0.00000 0.00000 -0.00183
Se6 0.00000 0.00000 -0.00139
Na1 -0.00059 0.00103 -0.04937
Na2 0.00000 0.00001 0.00226
Na3 -0.00001 0.00001 0.00234
Na4 0.00000 0.00000 0.00245
Na5 -0.00001 0.00001 0.00193
Na6 0.00000 0.00000 0.00196
As1 0.00018 -0.00032 0.01634
As2 0.00022 -0.00038 0.01519
As3 0.00000 0.00000 -0.00292
As4 0.00000 0.00000 -0.00296
As5 0.00000 0.00000 -0.00179
As6 0.00000 0.00000 -0.00159
Zn1 0.00000 0.00001 0.00129
Zn2 0.00012 -0.00021 0.00670
Zn3 0.00008 -0.00014 0.00834
Zn4 0.00000 0.00000 0.00340
Zn5 0.00000 0.00000 0.00163
Zn6 0.00000 0.00000 0.00230
Zn7 0.00000 0.00000 0.00139
Zn8 0.00000 0.00000 0.00260
Zn9 0.00000 0.00000 -0.00008
Zn10 0.00000 0.00000 0.00153
Zn11 0.00000 0.00000 -0.00064
Zn12 0.00000 0.00000 0.00159

Na1 moved by -0.00040 0.00070 -0.01498; energy -110885.015712
Se1 0.00000 0.00000 0.00194
Se2 0.00001 -0.00001 0.00117
Se3 0.00000 0.00000 0.00156
Se4 0.00000 0.00000 0.00163
Se5 0.00000 0.00000 0.00289
Se6 0.00000 0.00000 0.00323
Na1 0.00059 -0.00103 0.04945
Na2 0.00000 0.00001 -0.00188
Na3 -0.00001 0.00001 -0.00154
Na4 0.00000 0.00000 -0.00202
Na5 0.00000 0.00001 -0.00193
Na6 0.00000 0.00000 -0.00156
As1 -0.00017 0.00029 -0.01510
As2 -0.00024 0.00041 -0.01785
As3 0.00000 0.00000 0.00095
As4 0.00000 0.00000 0.00096
As5 0.00000 0.00000 0.00209
As6 0.00000 0.00000 0.00223
Zn1 0.00000 -0.00001 -0.00262
Zn2 -0.00011 0.00020 -0.00681
Zn3 -0.00009 0.00015 -0.00765
Zn4 0.00000 0.00000 -0.00081
Zn5 0.00000 0.00000 -0.00010
Zn6 0.00000 0.00000 -0.00057
Zn7 0.00000 0.00000 -0.00040
Zn8 0.00000 0.00000 -0.00035
Zn9 0.00000 0.00000 -0.00307
Zn10 0.00000 0.00000 -0.00024
Zn11 0.00000 0.00000 -0.00352
Zn12 0.00000 0.00000 -0.00012

Na2 moved by 0.00040 -0.00070 0.01498; energy -110885.015739
Se1 0.00000 0.00000 -0.00237
Se2 0.00021 -0.00036 0.01396
Se3 0.00000 0.00000 -0.00361
Se4 0.00000 0.00000 -0.00359
Se5 0.00021 -0.00036 0.01592
Se6 0.00000 0.00000 -0.00198
Na1 0.00000 0.00000 0.00212
Na2 -0.00050 0.00086 -0.04605
Na3 -0.00001 0.00001 0.00281
Na4 0.00000 0.00000 0.00296
Na5 -0.00001 0.00001 0.00238
Na6 0.00000 0.00000 0.00239
As1 0.00000 0.00000 -0.00186
As2 0.00000 0.00001 -0.00341
As3 0.00000 0.00000 -0.00339
As4 0.00000 0.00000 -0.00343
As5 -0.00001 0.00001 -0.00208
As6 0.00000 0.00000 -0.00205
Zn1 0.00000 0.00000 0.00143
Zn2 0.00000 0.00000 0.00035
Zn3 0.00000 0.00000 0.00114
Zn4 0.00005 -0.00008 0.00958
Zn5 0.00000 0.00000 0.00184
Zn6 0.00000 0.00000 0.00264
Zn7 0.00000 0.00000 0.00160
Zn8 0.00000 0.00000 0.00294
Zn9 0.00005 -0.00008 0.00682
Zn10 0.00000 0.00000 0.00142
Zn11 0.00000 0.00000 -0.00029
Zn12 0.00000 0.00000 0.00180

Na2 moved by -0.00040 0.00070 -0.01498; energy -110885.015733
Se1 0.00000 0.00000 0.00296
Se2 -0.00019 0.00032 -0.01573
Se3 0.00000 0.00000 0.00211
Se4 0.00000 0.00000 0.00218
Se5 -0.00023 0.00040 -0.01516
Se6 0.00000 0.00000 0.00382
Na1 0.00000 0.00000 -0.00202
Na2 0.00050 -0.00087 0.04644
Na3 -0.00001 0.00001 -0.00200
Na4 0.00000 0.00000 -0.00253
Na5 0.00000 0.00001 -0.00238
Na6 0.00000 0.00000 -0.00199
As1 0.00000 0.00000 0.00279
As2 0.00001 -0.00001 0.00105
As3 0.00000 0.00000 0.00141
As4 0.00000 0.00000 0.00143
As5 0.00000 -0.00001 0.00236
As6 0.00000 0.00000 0.00269
Zn1 0.00000 0.00000 -0.00278
Zn2 0.00000 0.00000 -0.00060
Zn3 0.00000 0.00000 -0.00029
Zn4 -0.00005 0.00008 -0.00686
Zn5 0.00000 0.00000 -0.00030
Zn6 0.00000 0.00000 -0.00092
Zn7 0.00000 0.00000 -0.00061
Zn8 0.00000 0.00000 -0.00070
Zn9 -0.00005 0.00008 -0.01006
Zn10 0.00000 0.00000 -0.00014
Zn11 0.00000 0.00000 -0.00387
Zn12 0.00000 0.00000 -0.00033

Na3 moved by 0.00040 -0.00070 0.01498; energy -110885.015730
Se1 0.00000 0.00000 -0.00219
Se2 0.00000 0.00000 -0.00371
Se3 0.00021 -0.00037 0.01432
Se4 -0.00001 0.00001 -0.00327
Se5 0.00000 0.00000 -0.00216
Se6 0.00000 0.00000 -0.00175
Na1 0.00000 0.00000 0.00199
Na2 0.00000 0.00001 0.00259
Na3 -0.00053 0.00093 -0.04742
Na4 0.00000 0.00000 0.00275
Na5 -0.00001 0.00001 0.00222
Na6 0.00000 0.00000 0.00221
As1 0.00000 0.00000 -0.00168
As2 0.00000 0.00000 -0.00342
As3 0.00000 0.00001 -0.00306
As4 0.00022 -0.00038 0.01515
As5 0.00000 0.00000 -0.00209
As6 0.00000 0.00000 -0.00190
Zn1 0.00000 0.00000 0.00128
Zn2 0.00000 0.00000 0.00031
Zn3 0.00000 0.00000 0.00140
Zn4 0.00000 0.00000 0.00299
Zn5 0.00000 0.00000 0.00143
Zn6 0.00005 -0.00008 0.00919
Zn7 0.00008 -0.00014 0.00836
Zn8 0.00000 0.00000 0.00336
Zn9 0.00000 0.00000 0.00013
Zn10 0.00000 0.00000 0.00165
Zn11 0.00000 0.00000 -0.00041
Zn12 0.00000 0.00000 0.00172

Na3 moved by -0.00040 0.00070 -0.01498; energy -110885.015717
Se1 0.00000 0.00000 0.00278
Se2 0.00000 0.00000 0.00165
Se3 -0.00019 0.00032 -0.01551
Se4 0.00001 -0.00001 0.00185
Se5 0.00000 0.00000 0.00321
Se6 0.00000 0.00000 0.00359
Na1 0.00000 0.00000 -0.00189
Na2 0.00000 0.00001 -0.00221
Na3 0.00054 -0.00094 0.04832
Na4 0.00000 0.00000 -0.00231
Na5 0.00000 0.00001 -0.00222
Na6 0.00000 0.00000 -0.00181
As1 0.00000 0.00000 0.00261
As2 0.00000 0.00000 0.00105
As3 0.00001 -0.00001 0.00109
As4 -0.00023 0.00041 -0.01745
As5 0.00000 0.00000 0.00238
As6 0.00000 0.00000 0.00253
Zn1 0.00000 0.00000 -0.00263
Zn2 0.00000 0.00000 -0.00056
Zn3 0.00000 0.00000 -0.00056
Zn4 0.00000 0.00000 -0.00036
Zn5 0.00000 0.00000 0.00011
Zn6 -0.00005 0.00008 -0.00737
Zn7 -0.00009 0.00015 -0.00752
Zn8 0.00000 0.00000 -0.00115
Zn9 0.00000 0.00000 -0.00329
Zn10 0.00000 0.00000 -0.00036
Zn11 0.00000 0.00000 -0.00374
Zn12 0.00000 0.00000 -0.00025

Na4 moved by 0.00040 -0.00070 0.01498; energy -110885.015687
Se1 0.00016 -0.00028 0.01304
Se2 0.00000 0.00000 -0.00409
Se3 0.00000 0.00000 -0.00380
Se4 0.00022 -0.00037 0.01416
Se5 0.00000 0.00000 -0.00254
Se6 0.00000 0.00000 -0.00211
Na1 0.00000 0.00000 0.00228
Na2 0.00000 0.00001 0.00293
Na3 -0.00001 0.00001 0.00293
Na4 -0.00035 0.00062 -0.05298
Na5 -0.00001 0.00001 0.00253
Na6 0.00000 0.00000 0.00252
As1 0.00000 0.00000 -0.00173
As2 0.00000 0.00000 -0.00374
As3 0.00000 0.00000 -0.00353
As4 -0.00001 0.00001 -0.00339
As5 0.00000 0.00000 -0.00240
As6 0.00000 0.00000 -0.00219
Zn1 -0.00006 0.00011 0.01712
Zn2 0.00000 0.00000 0.00080
Zn3 0.00000 0.00000 0.00156
Zn4 0.00000 0.00000 0.00324
Zn5 0.00000 0.00000 0.00191
Zn6 0.00000 0.00000 0.00275
Zn7 0.00000 0.00000 0.00129
Zn8 0.00005 -0.00008 0.00960
Zn9 0.00000 0.00000 0.00037
Zn10 0.00000 0.00000 0.00179
Zn11 0.00000 0.00000 -0.00019
Zn12 0.00000 0.00000 0.00186

Na4 moved by -0.00040 0.00070 -0.01498; energy -110885.015678
Se1 -0.00018 0.00031 -0.01279
Se2 0.00000 0.00000 0.00203
Se3 0.00000 0.00000 0.00231
Se4 -0.00019 0.00034 -0.01529
Se5 0.00000 0.00000 0.00359
Se6 0.00000 0.00000 0.00396
Na1 0.00000 0.00000 -0.00219
Na2 0.00000 0.00001 -0.00255
Na3 -0.00001 0.00001 -0.00213
Na4 0.00034 -0.00060 0.05386
Na5 0.00000 0.00001 -0.00253
Na6 0.00000 0.00000 -0.00212
As1 0.00000 0.00000 0.00264
As2 0.00000 0.00000 0.00138
As3 0.00000 0.00000 0.00156
As4 0.00001 -0.00001 0.00141
As5 0.00000 0.00000 0.00269
As6 0.00000 0.00000 0.00283
Zn1 0.00007 -0.00011 -0.01900
Zn2 0.00000 0.00000 -0.00105
Zn3 0.00000 0.00000 -0.00071
Zn4 0.00000 0.00000 -0.00060
Zn5 0.00000 0.00000 -0.00038
Zn6 0.00000 0.00000 -0.00103
Zn7 0.00000 0.00000 -0.00030
Zn8 -0.00005 0.00008 -0.00726
Zn9 0.00000 0.00000 -0.00353
Zn10 0.00000 0.00000 -0.00050
Zn11 0.00000 0.00000 -0.00397
Zn12 0.00000 0.00000 -0.00038

Na5 moved by 0.00040 -0.00070 0.01498; energy -110885.015724
Se1 0.00000 0.00000 -0.00216
Se2 0.00000 0.00000 -0.00371
Se3 0.00000 0.00000 -0.00339
Se4 0.00000 0.00000 -0.00337
Se5 -0.00001 0.00001 -0.00203
Se6 0.00021 -0.00036 0.01639
Na1 0.00000 0.00000 0.00198
Na2 0.00000 0.00001 0.00257
Na3 -0.00001 0.00001 0.00262
Na4 0.00000 0.00000 0.00274
Na5 -0.00054 0.00094 -0.04786
Na6 0.00000 0.00000 0.00220
As1 0.00000 0.00000 -0.00167
As2 0.00000 0.00000 -0.00341
As3 0.00000 0.00000 -0.00322
As4 0.00000 0.00000 -0.00324
As5 0.00022 -0.00038 0.01601
As6 -0.00001 0.00001 -0.00173
Zn1 0.00000 0.00000 0.00126
Zn2 0.00000 0.00000 0.00031
Zn3 0.00000 0.00000 0.00141
Zn4 0.00000 0.00000 0.00299
Zn5 0.00000 0.00000 0.00176
Zn6 0.00000 0.00000 0.00251
Zn7 0.00000 0.00000 0.00151
Zn8 0.00000 0.00000 0.00280
Zn9 0.00000 0.00000 0.00072
Zn10 0.00009 -0.00015 0.00825
Zn11 0.00005 -0.00008 0.00636
Zn12 0.00000 0.00000 0.00142

Na5 moved by -0.00040 0.00070 -0.01498; energy -110885.015724
Se1 0.00000 0.00000 0.00275
Se2 0.00000 0.00000 0.00166
Se3 0.00000 0.00000 0.00190
Se4 0.00000 0.00000 0.00196
Se5 0.00001 -0.00001 0.00309
Se6 -0.00023 0.00039 -0.01484
Na1 0.00000 0.00000 -0.00188
Na2 0.00000 0.00001 -0.00219
Na3 -0.00001 0.00001 -0.00182
Na4 0.00000 0.00000 -0.00232
Na5 0.00054 -0.00094 0.04784
Na6 0.00000 0.00000 -0.00180
As1 0.00000 0.00000 0.00260
As2 0.00000 0.00000 0.00104
As3 0.00000 0.00000 0.00124
As4 0.00000 0.00000 0.00125
As5 -0.00020 0.00035 -0.01542
As6 0.00000 -0.00001 0.00236
Zn1 0.00000 0.00000 -0.00261
Zn2 0.00000 0.00000 -0.00056
Zn3 0.00000 0.00000 -0.00056
Zn4 0.00000 0.00000 -0.00036
Zn5 0.00000 0.00000 -0.00023
Zn6 0.00000 0.00000 -0.00079
Zn7 0.00000 0.00000 -0.00052
Zn8 0.00000 0.00000 -0.00056
Zn9 0.00000 0.00000 -0.00384
Zn10 -0.00008 0.00014 -0.00682
Zn11 -0.00005 0.00008 -0.01061
Zn12 0.00000 0.00000 0.00005

Na6 moved by 0.00040 -0.00070 0.01498; energy -110885.015714
Se1 0.00000 0.00000 -0.00195
Se2 0.00000 0.00000 -0.00346
Se3 -0.00001 0.00001 -0.00304
Se4 0.00000 0.00000 -0.00315
Se5 0.00000 0.00000 -0.00192
Se6 -0.00001 0.00001 -0.00137
Na1 0.00000 0.00000 0.00181
Na2 0.00000 0.00001 0.00238
Na3 -0.00001 0.00001 0.00241
Na4 0.00000 0.00000 0.00253
Na5 -0.00001 0.00001 0.00200
Na6 -0.00059 0.00103 -0.04939
As1 0.00000 0.00000 -0.00149
As2 0.00000 0.00000 -0.00322
As3 0.00022 -0.00038 0.01530
As4 0.00000 0.00000 -0.00306
As5 0.00000 0.00000 -0.00189
As6 0.00022 -0.00038 0.01632
Zn1 0.00000 0.00000 0.00110
Zn2 0.00000 0.00000 0.00027
Zn3 0.00000 0.00000 0.00131
Zn4 0.00000 0.00000 0.00284
Zn5 0.00008 -0.00014 0.00866
Zn6 0.00000 0.00000 0.00293
Zn7 0.00000 0.00000 0.00143
Zn8 0.00000 0.00000 0.00266
Zn9 0.00000 0.00000 -0.00002
Zn10 0.00000 0.00000 0.00156
Zn11 0.00000 0.00000 0.00005
Zn12 0.00009 -0.00015 0.00838

Na6 moved by -0.00040 0.00070 -0.01498; energy -110885.015708
Se1 0.00000 0.00000 0.00254
Se2 0.00000 0.00000 0.00141
Se3 0.00000 -0.00001 0.00153
Se4 0.00000 0.00000 0.00173
Se5 0.00000 0.00000 0.00298
Se6 0.00001 -0.00001 0.00321
Na1 0.00000 0.00000 -0.00171
Na2 0.00000 0.00001 -0.00200
Na3 -0.00001 0.00001 -0.00161
Na4 0.00000 0.00000 -0.00210
Na5 0.00000 0.00001 -0.00200
Na6 0.00059 -0.00103 0.04983
As1 0.00000 0.00000 0.00241
As2 0.00000 0.00000 0.00085
As3 -0.00024 0.00041 -0.01757
As4 0.00000 0.00000 0.00107
As5 0.00000 0.00000 0.00219
As6 -0.00020 0.00035 -0.01538
Zn1 0.00000 0.00000 -0.00245
Zn2 0.00000 0.00000 -0.00052
Zn3 0.00000 0.00000 -0.00047
Zn4 0.00000 0.00000 -0.00021
Zn5 -0.00009 0.00015 -0.00728
Zn6 0.00000 0.00000 -0.00124
Zn7 0.00000 0.00000 -0.00044
Zn8 0.00000 0.00000 -0.00042
Zn9 0.00000 0.00000 -0.00314
Zn10 0.00000 0.00000 -0.00028
Zn11 0.00000 0.00000 -0.00417
Zn12 -0.00008 0.00014 -0.00677

As1 moved by 0.00040 -0.00070 0.01498; energy -110885.015336
Se1 0.00015 -0.00025 0.01077
Se2 0.00000 0.00000 0.00156
Se3 0.00000 0.00000 0.00180
Se4 0.00000 0.00000 0.00187
Se5 0.00000 0.00000 0.00311
Se6 0.00000 0.00000 0.00347
Na1 0.00017 -0.00029 0.01566
Na2 0.00000 0.00001 -0.00213
Na3 -0.00001 0.00001 -0.00174
Na4 0.00000 0.00000 -0.00196
Na5 0.00000 0.00001 -0.00213
Na6 0.00000 0.00000 -0.00175
As1 -0.00427 0.00741 -0.10042
As2 0.00000 0.00000 0.00209
As3 0.00000 0.00000 0.00115
As4 0.00000 0.00000 0.00116
As5 0.00000 0.00000 0.00229
As6 0.00000 0.00000 0.00243
Zn1 0.00001 -0.00002 0.06858
Zn2 0.00394 -0.00682 0.00441
Zn3 0.00000 0.00000 -0.00043
Zn4 0.00000 0.00000 -0.00047
Zn5 0.00000 0.00000 -0.00019
Zn6 0.00000 0.00000 -0.00072
Zn7 0.00000 0.00000 -0.00049
Zn8 0.00000 0.00000 -0.00052
Zn9 0.00000 0.00000 -0.00322
Zn10 0.00000 0.00000 -0.00032
Zn11 0.00000 0.00000 -0.00367
Zn12 0.00000 0.00000 -0.00020

As1 moved by -0.00040 0.00070 -0.01498; energy -110885.015341
Se1 -0.00014 0.00024 -0.00993
Se2 0.00000 0.00000 -0.00363
Se3 0.00000 0.00000 -0.00330
Se4 0.00000 0.00001 -0.00329
Se5 0.00000 0.00000 -0.00206
Se6 0.00000 0.00000 -0.00164
Na1 -0.00019 0.00032 -0.01577
Na2 0.00000 0.00000 0.00252
Na3 -0.00001 0.00001 0.00255
Na4 0.00000 0.00000 0.00242
Na5 -0.00001 0.00001 0.00214
Na6 0.00000 0.00000 0.00215
As1 0.00425 -0.00736 0.09760
As2 0.00000 0.00000 -0.00449
As3 0.00000 0.00000 -0.00313
As4 0.00000 0.00000 -0.00317
As5 0.00000 0.00000 -0.00200
As6 0.00000 0.00000 -0.00180
Zn1 -0.00003 0.00006 -0.06584
Zn2 -0.00388 0.00672 -0.00502
Zn3 0.00000 0.00000 0.00127
Zn4 0.00000 0.00001 0.00310
Zn5 0.00000 0.00000 0.00172
Zn6 0.00000 0.00000 0.00245
Zn7 0.00000 0.00000 0.00148
Zn8 0.00000 0.00000 0.00276
Zn9 0.00000 0.00000 0.00007
Zn10 0.00000 0.00000 0.00161
Zn11 0.00000 0.00000 -0.00048
Zn12 0.00000 0.00000 0.00168

As2 moved by 0.00040 -0.00070 0.01498; energy -110885.015198
Se1 0.00000 0.00000 0.00279
Se2 0.00011 -0.00019 0.01111
Se3 0.00000 0.00000 0.00190
Se4 0.00000 0.00000 0.00197
Se5 0.00000 0.00000 0.00323
Se6 0.00000 0.00000 0.00358
Na1 0.00024 -0.00041 0.01666
Na2 -0.00001 0.00001 -0.00204
Na3 -0.00001 0.00001 -0.00183
Na4 0.00000 0.00000 -0.00234
Na5 0.00000 0.00001 -0.00222
Na6 0.00000 0.00000 -0.00183
As1 0.00000 0.00000 0.00377
As2 -0.00376 0.00652 -0.11601
As3 0.00000 0.00000 0.00124
As4 0.00000 0.00000 0.00126
As5 0.00000 0.00000 0.00237
As6 0.00000 0.00000 0.00252
Zn1 0.00000 0.00000 -0.00275
Zn2 0.00000 0.00000 -0.00061
Zn3 0.00340 -0.00588 0.01169
Zn4 0.00002 -0.00004 0.07527
Zn5 0.00000 0.00000 -0.00023
Zn6 0.00000 0.00000 -0.00079
Zn7 0.00000 0.00000 -0.00053
Zn8 0.00000 0.00000 -0.00057
Zn9 0.00000 0.00000 -0.00329
Zn10 0.00000 0.00000 -0.00036
Zn11 0.00000 0.00000 -0.00373
Zn12 0.00000 0.00000 -0.00024

As2 moved by -0.00040 0.00070 -0.01498; energy -110885.015215
Se1 0.00000 0.00000 -0.00221
Se2 -0.00011 0.00020 -0.01347
Se3 0.00000 0.00000 -0.00341
Se4 0.00000 0.00000 -0.00340
Se5 0.00000 0.00001 -0.00219
Se6 0.00000 0.00000 -0.00175
Na1 -0.00022 0.00038 -0.01638
Na2 0.00000 0.00000 0.00242
Na3 -0.00001 0.00001 0.00265
Na4 0.00000 0.00000 0.00278
Na5 -0.00001 0.00001 0.00223
Na6 0.00000 0.00000 0.00224
As1 0.00000 0.00000 -0.00281
As2 0.00382 -0.00662 0.11731
As3 0.00000 0.00000 -0.00323
As4 0.00000 0.00000 -0.00326
As5 0.00000 0.00000 -0.00209
As6 0.00000 0.00000 -0.00189
Zn1 0.00000 0.00000 0.00141
Zn2 0.00000 0.00000 0.00036
Zn3 -0.00349 0.00605 -0.00993
Zn4 0.00001 0.00000 -0.07712
Zn5 0.00000 0.00000 0.00176
Zn6 0.00000 0.00000 0.00252
Zn7 0.00000 0.00000 0.00153
Zn8 0.00000 0.00000 0.00282
Zn9 0.00000 0.00000 0.00014
Zn10 0.00000 0.00000 0.00165
Zn11 0.00000 0.00000 -0.00041
Zn12 0.00000 0.00000 0.00172

As3 moved by 0.00040 -0.00070 0.01498; energy -110885.015198
Se1 0.00000 0.00000 0.00275
Se2 0.00000 0.00000 0.00164
Se3 0.00011 -0.00019 0.01139
Se4 0.00000 0.00000 0.00197
Se5 0.00000 0.00000 0.00321
Se6 0.00000 0.00000 0.00359
Na1 0.00000 0.00000 -0.00188
Na2 0.00000 0.00001 -0.00220
Na3 -0.00001 0.00002 -0.00167
Na4 0.00000 0.00000 -0.00232
Na5 0.00000 0.00001 -0.00222
Na6 0.00024 -0.00041 0.01673
As1 0.00000 0.00000 0.00260
As2 0.00000 0.00000 0.00105
As3 -0.00376 0.00653 -0.11616
As4 0.00000 0.00000 0.00129
As5 0.00000 0.00000 0.00237
As6 0.00000 0.00000 0.00360
Zn1 0.00000 0.00000 -0.00262
Zn2 0.00000 0.00000 -0.00056
Zn3 0.00000 0.00000 -0.00055
Zn4 0.00000 0.00000 -0.00035
Zn5 0.00340 -0.00588 0.01200
Zn6 0.00002 -0.00004 0.07504
Zn7 0.00000 0.00000 -0.00052
Zn8 0.00000 0.00000 -0.00059
Zn9 0.00000 0.00000 -0.00328
Zn10 0.00000 0.00000 -0.00036
Zn11 0.00000 -0.00001 -0.00379
Zn12 0.00000 0.00000 -0.00015

As3 moved by -0.00040 0.00070 -0.01498; energy -110885.015209
Se1 0.00000 0.00000 -0.00217
Se2 0.00000 0.00000 -0.00371
Se3 -0.00012 0.00020 -0.01319
Se4 0.00000 0.00000 -0.00340
Se5 0.00000 0.00000 -0.00216
Se6 0.00000 0.00000 -0.00176
Na1 0.00000 0.00000 0.00199
Na2 0.00000 0.00001 0.00259
Na3 0.00000 0.00000 0.00248
Na4 0.00000 0.00000 0.00276
Na5 -0.00001 0.00001 0.00224
Na6 -0.00021 0.00037 -0.01614
As1 0.00000 0.00000 -0.00168
As2 0.00000 0.00000 -0.00342
As3 0.00382 -0.00662 0.11784
As4 0.00000 0.00000 -0.00329
As5 0.00000 0.00000 -0.00209
As6 0.00000 0.00000 -0.00294
Zn1 0.00000 0.00000 0.00128
Zn2 0.00000 0.00000 0.00031
Zn3 0.00000 0.00000 0.00140
Zn4 0.00000 0.00000 0.00299
Zn5 -0.00349 0.00605 -0.00956
Zn6 0.00001 0.00000 -0.07781
Zn7 0.00000 0.00000 0.00152
Zn8 0.00000 0.00000 0.00283
Zn9 0.00000 0.00000 0.00013
Zn10 0.00000 0.00000 0.00165
Zn11 0.00000 0.00000 -0.00035
Zn12 0.00000 0.00000 0.00163

As4 moved by 0.00040 -0.00070 0.01498; energy -110885.015193
Se1 0.00000 0.00000 0.00281
Se2 0.00000 0.00000 0.00167
Se3 0.00000 0.00000 0.00311
Se4 0.00011 -0.00019 0.01149
Se5 0.00000 0.00000 0.00324
Se6 0.00000 0.00000 0.00361
Na1 0.00000 0.00000 -0.00191
Na2 0.00000 0.00001 -0.00223
Na3 0.00023 -0.00040 0.01680
Na4 -0.00001 0.00001 -0.00218
Na5 0.00000 0.00001 -0.00224
Na6 0.00000 0.00000 -0.00186
As1 0.00000 0.00000 0.00263
As2 0.00000 0.00000 0.00107
As3 0.00000 0.00000 0.00130
As4 -0.00375 0.00651 -0.11680
As5 0.00000 0.00000 0.00240
As6 0.00000 0.00000 0.00254
Zn1 0.00000 0.00000 -0.00266
Zn2 0.00000 0.00000 -0.00056
Zn3 0.00000 0.00000 -0.00056
Zn4 0.00000 0.00000 -0.00038
Zn5 0.00000 0.00000 -0.00034
Zn6 0.00000 -0.00001 -0.00089
Zn7 0.00339 -0.00587 0.01202
Zn8 0.00002 -0.00004 0.07560
Zn9 0.00000 0.00000 -0.00330
Zn10 0.00000 0.00000 -0.00037
Zn11 0.00000 0.00000 -0.00375
Zn12 0.00000 0.00000 -0.00025

As4 moved by -0.00040 0.00070 -0.01498; energy -110885.015205
Se1 0.00000 0.00000 -0.00222
Se2 0.00000 0.00000 -0.00374
Se3 -0.00001 0.00001 -0.00457
Se4 -0.00011 0.00020 -0.01321
Se5 0.00000 0.00000 -0.00219
Se6 0.00000 0.00000 -0.00177
Na1 0.00000 0.00000 0.00201
Na2 0.00000 0.00001 0.00262
Na3 -0.00022 0.00038 -0.01580
Na4 0.00001 -0.00001 0.00261
Na5 -0.00001 0.00001 0.00225
Na6 0.00000 0.00000 0.00227
As1 0.00000 0.00000 -0.00171
As2 0.00000 0.00000 -0.00345
As3 0.00000 0.00000 -0.00328
As4 0.00381 -0.00661 0.11846
As5 0.00000 0.00000 -0.00211
As6 0.00000 0.00000 -0.00191
Zn1 0.00000 0.00000 0.00132
Zn2 0.00000 0.00000 0.00032
Zn3 0.00000 0.00000 0.00142
Zn4 0.00000 0.00000 0.00301
Zn5 0.00000 0.00000 0.00187
Zn6 0.00000 0.00000 0.00263
Zn7 -0.00348 0.00603 -0.01012
Zn8 0.00001 0.00000 -0.07785
Zn9 0.00000 0.00000 0.00015
Zn10 0.00000 0.00000 0.00166
Zn11 0.00000 0.00000 -0.00040
Zn12 0.00000 0.00000 0.00173

As5 moved by 0.00040 -0.00070 0.01498; energy -110885.015204
Se1 0.00000 0.00000 0.00277
Se2 0.00000 0.00000 0.00168
Se3 0.00000 0.00000 0.00191
Se4 0.00000 0.00000 0.00197
Se5 0.00011 -0.00020 0.01281
Se6 0.00000 -0.00001 0.00474
Na1 0.00000 0.00000 -0.00189
Na2 -0.00001 0.00001 -0.00203
Na3 -0.00001 0.00001 -0.00183
Na4 0.00000 0.00000 -0.00233
Na5 0.00019 -0.00034 0.01562
Na6 0.00000 0.00000 -0.00184
As1 0.00000 0.00000 0.00261
As2 0.00000 0.00000 0.00105
As3 0.00000 0.00000 0.00125
As4 0.00000 0.00000 0.00126
As5 -0.00388 0.00673 -0.11777
As6 0.00000 0.00000 0.00256
Zn1 0.00000 0.00000 -0.00262
Zn2 0.00000 0.00000 -0.00056
Zn3 0.00000 0.00000 -0.00056
Zn4 0.00000 0.00000 -0.00037
Zn5 0.00000 0.00000 -0.00023
Zn6 0.00000 0.00000 -0.00079
Zn7 0.00000 0.00000 -0.00053
Zn8 0.00000 0.00000 -0.00057
Zn9 0.00000 -0.00001 0.07799
Zn10 0.00357 -0.00618 0.00987
Zn11 0.00000 -0.00001 -0.00382
Zn12 0.00000 0.00000 -0.00035

As5 moved by -0.00040 0.00070 -0.01498; energy -110885.015218
Se1 0.00000 0.00000 -0.00217
Se2 0.00000 0.00000 -0.00372
Se3 0.00000 0.00000 -0.00340
Se4 0.00000 0.00000 -0.00338
Se5 -0.00011 0.00019 -0.01146
Se6 -0.00001 0.00001 -0.00294
Na1 0.00000 0.00000 0.00199
Na2 0.00000 0.00000 0.00241
Na3 -0.00001 0.00001 0.00263
Na4 0.00000 0.00000 0.00276
Na5 -0.00022 0.00039 -0.01580
Na6 0.00000 0.00000 0.00224
As1 0.00000 0.00000 -0.00168
As2 0.00000 0.00000 -0.00341
As3 0.00000 0.00000 -0.00321
As4 0.00000 0.00000 -0.00325
As5 0.00383 -0.00664 0.11430
As6 0.00000 0.00000 -0.00192
Zn1 0.00000 0.00000 0.00127
Zn2 0.00000 0.00000 0.00031
Zn3 0.00000 0.00000 0.00140
Zn4 0.00000 0.00000 0.00299
Zn5 0.00000 0.00000 0.00176
Zn6 0.00000 0.00000 0.00251
Zn7 0.00000 0.00000 0.00152
Zn8 0.00000 0.00000 0.00281
Zn9 -0.00002 0.00004 -0.07660
Zn10 -0.00347 0.00602 -0.00944
Zn11 0.00000 0.00000 -0.00034
Zn12 0.00000 0.00000 0.00182

As6 moved by 0.00040 -0.00070 0.01498; energy -110885.015210
Se1 0.00000 0.00000 0.00273
Se2 0.00000 0.00000 0.00161
Se3 0.00000 0.00000 0.00189
Se4 0.00000 0.00000 0.00194
Se5 0.00000 0.00000 0.00319
Se6 0.00011 -0.00020 0.01318
Na1 0.00000 0.00000 -0.00186
Na2 0.00000 0.00001 -0.00218
Na3 -0.00001 0.00001 -0.00182
Na4 0.00000 0.00000 -0.00230
Na5 -0.00001 0.00002 -0.00204
Na6 0.00020 -0.00035 0.01596
As1 0.00000 0.00000 0.00258
As2 0.00000 0.00000 0.00103
As3 0.00000 0.00000 0.00227
As4 0.00000 0.00000 0.00123
As5 0.00000 0.00000 0.00239
As6 -0.00389 0.00675 -0.11708
Zn1 0.00000 0.00000 -0.00260
Zn2 0.00000 0.00000 -0.00055
Zn3 0.00000 0.00000 -0.00054
Zn4 0.00000 0.00000 -0.00034
Zn5 0.00000 0.00000 -0.00010
Zn6 0.00000 0.00000 -0.00084
Zn7 0.00000 0.00000 -0.00052
Zn8 0.00000 0.00000 -0.00055
Zn9 0.00000 0.00000 -0.00329
Zn10 0.00000 0.00000 -0.00035
Zn11 0.00000 -0.00001 0.07726
Zn12 0.00357 -0.00619 0.00969

As6 moved by -0.00040 0.00070 -0.01498; energy -110885.015220
Se1 0.00000 0.00000 -0.00213
Se2 0.00000 0.00000 -0.00366
Se3 0.00000 0.00000 -0.00338
Se4 0.00000 0.00000 -0.00334
Se5 0.00000 0.00000 -0.00213
Se6 -0.00011 0.00020 -0.01104
Na1 0.00000 0.00000 0.00196
Na2 0.00000 0.00001 0.00256
Na3 -0.00001 0.00001 0.00261
Na4 0.00000 0.00000 0.00272
Na5 0.00000 0.00000 0.00205
Na6 -0.00022 0.00038 -0.01574
As1 0.00000 0.00000 -0.00164
As2 0.00000 0.00000 -0.00338
As3 0.00000 0.00000 -0.00427
As4 0.00000 0.00000 -0.00322
As5 0.00000 0.00000 -0.00209
As6 0.00384 -0.00665 0.11395
Zn1 0.00000 0.00000 0.00124
Zn2 0.00000 0.00000 0.00030
Zn3 0.00000 0.00000 0.00139
Zn4 0.00000 0.00000 0.00297
Zn5 0.00000 0.00000 0.00163
Zn6 0.00000 0.00000 0.00255
Zn7 0.00000 0.00000 0.00150
Zn8 0.00000 0.00000 0.00279
Zn9 0.00000 0.00000 0.00013
Zn10 0.00000 0.00000 0.00163
Zn11 -0.00002 0.00004 -0.07688
Zn12 -0.00348 0.00603 -0.00906

Zn1 moved by 0.00040 -0.00070 0.01498; energy -110885.015116
Se1 0.00116 -0.00201 0.04524
Se2 0.00000 0.00000 -0.00340
Se3 0.00000 0.00000 -0.00308
Se4 -0.00001 0.00002 -0.00321
Se5 0.00000 0.00000 -0.00183
Se6 0.00000 0.00000 -0.00141
Na1 -0.00001 0.00001 0.00199
Na2 0.00000 0.00001 0.00230
Na3 -0.00001 0.00001 0.00237
Na4 -0.00007 0.00011 0.01856
Na5 -0.00001 0.00001 0.00195
Na6 0.00000 0.00000 0.00198
As1 0.00003 -0.00006 0.06559
As2 0.00000 0.00000 -0.00327
As3 0.00000 0.00000 -0.00294
As4 0.00000 0.00000 -0.00299
As5 0.00000 0.00000 -0.00181
As6 0.00000 0.00000 -0.00161
Zn1 -0.00117 0.00204 -0.12770
Zn2 0.00006 -0.00010 -0.00123
Zn3 0.00000 0.00000 0.00135
Zn4 0.00000 0.00000 0.00279
Zn5 0.00000 0.00000 0.00164
Zn6 0.00000 0.00000 0.00231
Zn7 0.00000 0.00000 0.00144
Zn8 0.00000 0.00000 0.00257
Zn9 0.00000 0.00000 -0.00008
Zn10 0.00000 0.00000 0.00153
Zn11 0.00000 0.00000 -0.00062
Zn12 0.00000 0.00000 0.00160

Zn1 moved by -0.00040 0.00070 -0.01498; energy -110885.015116
Se1 -0.00107 0.00185 -0.04502
Se2 0.00000 0.00000 0.00133
Se3 0.00000 0.00000 0.00156
Se4 0.00001 -0.00002 0.00178
Se5 0.00000 0.00000 0.00287
Se6 0.00000 0.00000 0.00323
Na1 0.00000 0.00000 -0.00192
Na2 0.00000 0.00001 -0.00191
Na3 -0.00001 0.00001 -0.00154
Na4 0.00006 -0.00011 -0.01759
Na5 0.00000 0.00001 -0.00193
Na6 0.00000 0.00000 -0.00157
As1 -0.00001 0.00003 -0.06883
As2 0.00000 0.00000 0.00089
As3 0.00000 0.00000 0.00095
As4 0.00000 0.00000 0.00098
As5 0.00000 0.00000 0.00209
As6 0.00000 0.00000 0.00223
Zn1 0.00107 -0.00187 0.13040
Zn2 -0.00006 0.00011 0.00099
Zn3 0.00000 0.00000 -0.00050
Zn4 0.00000 0.00000 -0.00015
Zn5 0.00000 0.00000 -0.00010
Zn6 0.00000 0.00000 -0.00058
Zn7 0.00000 0.00000 -0.00044
Zn8 0.00000 0.00000 -0.00032
Zn9 0.00000 0.00000 -0.00307
Zn10 0.00000 0.00000 -0.00023
Zn11 0.00000 0.00000 -0.00352
Zn12 0.00000 0.00000 -0.00012

Zn2 moved by 0.00040 -0.00070 0.01498; energy -110885.015951
Se1 -0.00005 0.00008 0.00628
Se2 0.00000 0.00000 -0.00163
Se3 0.00000 0.00000 -0.00127
Se4 0.00000 0.00000 -0.00126
Se5 0.00000 0.00000 0.00000
Se6 0.00000 0.00000 0.00040
Na1 0.00011 -0.00020 0.00678
Na2 0.00000 0.00001 0.00067
Na3 -0.00001 0.00001 0.00084
Na4 0.00000 0.00000 0.00115
Na5 -0.00001 0.00001 0.00043
Na6 0.00000 0.00000 0.00060
As1 0.00388 -0.00673 0.00532
As2 0.00000 0.00000 -0.00166
As3 0.00000 0.00000 -0.00142
As4 0.00000 0.00000 -0.00144
As5 0.00000 0.00000 -0.00029
As6 0.00000 0.00000 -0.00011
Zn1 0.00006 -0.00011 -0.00188
Zn2 -0.00401 0.00695 -0.01708
Zn3 0.00000 0.00000 0.00063
Zn4 0.00000 0.00000 0.00185
Zn5 0.00000 0.00000 0.00096
Zn6 0.00000 0.00000 0.00119
Zn7 0.00000 0.00000 0.00070
Zn8 0.00000 0.00000 0.00145
Zn9 0.00000 0.00000 -0.00124
Zn10 0.00000 0.00000 0.00084
Zn11 0.00000 0.00000 -0.00175
Zn12 0.00000 0.00000 0.00093

Zn2 moved by -0.00040 0.00070 -0.01498; energy -110885.015956
Se1 0.00005 -0.00008 -0.00556
Se2 0.00000 0.00000 -0.00043
Se3 0.00000 0.00000 -0.00023
Se4 0.00000 0.00000 -0.00016
Se5 0.00000 0.00000 0.00105
Se6 0.00000 0.00000 0.00144
Na1 -0.00012 0.00022 -0.00672
Na2 0.00000 0.00001 -0.00028
Na3 -0.00001 0.00001 -0.00003
Na4 0.00000 0.00000 -0.00071
Na5 -0.00001 0.00001 -0.00043
Na6 0.00000 0.00000 -0.00020
As1 -0.00394 0.00682 -0.00410
As2 0.00000 0.00000 -0.00069
As3 0.00000 0.00000 -0.00055
As4 0.00000 0.00000 -0.00056
As5 0.00000 0.00000 0.00058
As6 0.00000 0.00000 0.00075
Zn1 -0.00006 0.00010 0.00034
Zn2 0.00407 -0.00706 0.01661
Zn3 0.00000 0.00000 0.00022
Zn4 0.00000 0.00000 0.00078
Zn5 0.00000 0.00000 0.00057
Zn6 0.00000 0.00000 0.00054
Zn7 0.00000 0.00000 0.00029
Zn8 0.00000 0.00000 0.00079
Zn9 0.00000 0.00000 -0.00191
Zn10 0.00000 0.00000 0.00045
Zn11 0.00000 0.00000 -0.00240
Zn12 0.00000 0.00000 0.00055

Zn3 moved by 0.00040 -0.00070 0.01498; energy -110885.015946
Se1 0.00000 0.00000 -0.00082
Se2 -0.00001 0.00002 0.00953
Se3 0.00000 0.00000 -0.00191
Se4 0.00000 0.00000 -0.00189
Se5 0.00000 0.00000 -0.00077
Se6 0.00000 0.00000 -0.00025
Na1 0.00008 -0.00015 0.00806
Na2 0.00000 0.00001 0.00091
Na3 -0.00001 0.00001 0.00138
Na4 0.00000 0.00000 0.00135
Na5 -0.00001 0.00001 0.00098
Na6 0.00000 0.00000 0.00109
As1 0.00000 0.00000 -0.00039
As2 0.00349 -0.00605 0.00924
As3 0.00000 0.00000 -0.00197
As4 0.00000 0.00000 -0.00199
As5 0.00000 0.00000 -0.00083
As6 0.00000 0.00000 -0.00064
Zn1 0.00000 0.00000 0.00025
Zn2 0.00000 0.00000 0.00008
Zn3 -0.00366 0.00635 -0.01821
Zn4 0.00010 -0.00016 -0.00897
Zn5 0.00000 0.00000 0.00120
Zn6 0.00000 0.00000 0.00159
Zn7 0.00000 0.00000 0.00094
Zn8 0.00000 0.00000 0.00186
Zn9 0.00000 0.00000 -0.00078
Zn10 0.00000 0.00000 0.00111
Zn11 0.00000 0.00000 -0.00135
Zn12 0.00000 0.00000 0.00117

Zn3 moved by -0.00040 0.00070 -0.01498; energy -110885.015929
Se1 0.00000 0.00000 0.00141
Se2 0.00001 -0.00002 -0.01200
Se3 0.00000 0.00000 0.00042
Se4 0.00000 0.00000 0.00047
Se5 0.00000 0.00000 0.00183
Se6 0.00000 0.00000 0.00209
Na1 -0.00008 0.00014 -0.00793
Na2 0.00000 0.00000 -0.00052
Na3 -0.00001 0.00001 -0.00058
Na4 0.00000 0.00000 -0.00092
Na5 -0.00001 0.00001 -0.00098
Na6 0.00000 0.00000 -0.00069
As1 0.00000 0.00000 0.00131
As2 -0.00340 0.00588 -0.01238
As3 0.00000 0.00000 -0.00001
As4 0.00000 0.00000 -0.00001
As5 0.00000 0.00000 0.00113
As6 0.00000 0.00000 0.00129
Zn1 0.00000 0.00000 -0.00160
Zn2 0.00000 0.00000 -0.00033
Zn3 0.00357 -0.00619 0.01991
Zn4 -0.00010 0.00018 0.01188
Zn5 0.00000 0.00000 0.00033
Zn6 0.00000 0.00000 0.00014
Zn7 0.00000 0.00000 0.00004
Zn8 0.00000 0.00000 0.00038
Zn9 0.00000 0.00000 -0.00238
Zn10 0.00000 0.00000 0.00018
Zn11 0.00000 0.00000 -0.00281
Zn12 0.00000 0.00000 0.00030

Zn4 moved by 0.00040 -0.00070 0.01498; energy -110885.015187
Se1 0.00000 0.00000 -0.00157
Se2 0.00097 -0.00169 0.04521
Se3 0.00000 0.00000 -0.00273
Se4 0.00000 0.00000 -0.00272
Se5 0.00000 -0.00001 -0.00153
Se6 0.00000 0.00000 -0.00107
Na1 0.00000 0.00000 0.00218
Na2 0.00004 -0.00008 0.00838
Na3 -0.00001 0.00001 0.00207
Na4 0.00000 0.00000 0.00213
Na5 -0.00001 0.00001 0.00167
Na6 0.00000 0.00000 0.00172
As1 0.00000 0.00000 -0.00132
As2 0.00000 0.00000 0.07728
As3 0.00000 0.00000 -0.00266
As4 0.00000 0.00000 -0.00269
As5 0.00000 0.00000 -0.00153
As6 0.00000 0.00000 -0.00133
Zn1 0.00000 0.00000 0.00079
Zn2 0.00000 0.00000 0.00041
Zn3 0.00010 -0.00018 -0.01004
Zn4 -0.00113 0.00196 -0.12166
Zn5 0.00000 0.00000 0.00151
Zn6 0.00000 0.00000 0.00210
Zn7 0.00000 0.00000 0.00126
Zn8 0.00000 0.00000 0.00239
Zn9 0.00000 0.00000 -0.00035
Zn10 0.00000 0.00000 0.00144
Zn11 0.00000 0.00000 -0.00084
Zn12 0.00000 0.00000 0.00147

Zn4 moved by -0.00040 0.00070 -0.01498; energy -110885.015172
Se1 0.00000 0.00000 0.00217
Se2 -0.00107 0.00186 -0.04682
Se3 0.00000 0.00000 0.00125
Se4 0.00000 0.00000 0.00132
Se5 -0.00001 0.00001 0.00260
Se6 0.00000 0.00000 0.00293
Na1 0.00000 0.00000 -0.00204
Na2 -0.00005 0.00009 -0.00806
Na3 -0.00001 0.00001 -0.00128
Na4 0.00000 0.00000 -0.00171
Na5 0.00000 0.00001 -0.00168
Na6 0.00000 0.00000 -0.00133
As1 0.00000 0.00001 0.00226
As2 -0.00002 0.00003 -0.07511
As3 0.00000 0.00000 0.00069
As4 0.00000 0.00000 0.00070
As5 0.00000 0.00000 0.00183
As6 0.00000 0.00000 0.00198
Zn1 0.00000 0.00000 -0.00215
Zn2 0.00000 0.00000 -0.00066
Zn3 -0.00010 0.00017 0.01081
Zn4 0.00124 -0.00216 0.11940
Zn5 0.00000 0.00000 0.00002
Zn6 0.00000 0.00000 -0.00038
Zn7 0.00000 0.00000 -0.00028
Zn8 0.00000 0.00000 -0.00016
Zn9 0.00000 0.00000 -0.00282
Zn10 0.00000 0.00000 -0.00016
Zn11 0.00000 0.00000 -0.00333
Zn12 0.00000 0.00000 0.00000

Zn5 moved by 0.00040 -0.00070 0.01498; energy -110885.015952
Se1 0.00000 0.00000 -0.00081
Se2 0.00000 0.00000 -0.00222
Se3 -0.00001 0.00002 0.00979
Se4 0.00000 0.00000 -0.00192
Se5 0.00000 0.00000 -0.00067
Se6 0.00000 0.00000 -0.00033
Na1 0.00000 0.00000 0.00091
Na2 0.00000 0.00001 0.00126
Na3 -0.00001 0.00001 0.00107
Na4 0.00000 0.00000 0.00136
Na5 -0.00001 0.00001 0.00099
Na6 0.00009 -0.00015 0.00819
As1 0.00000 0.00000 -0.00049
As2 0.00000 0.00000 -0.00218
As3 0.00349 -0.00605 0.00941
As4 0.00000 0.00000 -0.00210
As5 0.00000 0.00000 -0.00085
As6 0.00000 0.00000 -0.00055
Zn1 0.00000 0.00000 0.00020
Zn2 0.00000 0.00000 0.00007
Zn3 0.00000 0.00000 0.00086
Zn4 0.00000 0.00000 0.00206
Zn5 -0.00366 0.00635 -0.01778
Zn6 0.00010 -0.00017 -0.00941
Zn7 0.00000 0.00000 0.00096
Zn8 0.00000 0.00000 0.00192
Zn9 0.00000 0.00000 -0.00082
Zn10 0.00000 0.00000 0.00109
Zn11 0.00000 0.00000 -0.00122
Zn12 0.00000 0.00000 0.00119

Zn5 moved by -0.00040 0.00070 -0.01498; energy -110885.015924
Se1 0.00000 0.00000 0.00140
Se2 0.00000 0.00000 0.00016
Se3 0.00001 -0.00002 -0.01170
Se4 0.00000 0.00000 0.00051
Se5 0.00000 0.00000 0.00173
Se6 0.00000 0.00000 0.00217
Na1 0.00000 0.00000 -0.00082
Na2 0.00000 0.00001 -0.00088
Na3 0.00000 0.00001 -0.00025
Na4 0.00000 0.00000 -0.00093
Na5 -0.00001 0.00001 -0.00099
Na6 -0.00008 0.00014 -0.00775
As1 0.00000 0.00000 0.00142
As2 0.00000 0.00000 -0.00019
As3 -0.00340 0.00588 -0.01215
As4 0.00000 0.00000 0.00011
As5 0.00000 0.00000 0.00114
As6 0.00000 0.00000 0.00118
Zn1 0.00000 0.00000 -0.00154
Zn2 0.00000 0.00000 -0.00032
Zn3 0.00000 0.00000 -0.00001
Zn4 0.00000 0.00000 0.00057
Zn5 0.00357 -0.00619 0.02015
Zn6 -0.00010 0.00018 0.01141
Zn7 0.00000 0.00000 0.00003
Zn8 0.00000 0.00000 0.00032
Zn9 0.00000 0.00000 -0.00234
Zn10 0.00000 0.00000 0.00019
Zn11 0.00000 0.00000 -0.00293
Zn12 0.00000 0.00000 0.00029

Zn6 moved by 0.00040 -0.00070 0.01498; energy -110885.015181
Se1 0.00000 0.00000 -0.00153
Se2 0.00000 0.00000 -0.00300
Se3 0.00097 -0.00169 0.04521
Se4 0.00000 0.00000 -0.00274
Se5 0.00000 0.00000 -0.00146
Se6 0.00000 0.00000 -0.00106
Na1 0.00000 0.00000 0.00148
Na2 0.00000 0.00001 0.00196
Na3 0.00004 -0.00007 0.00865
Na4 0.00000 0.00000 0.00210
Na5 -0.00001 0.00001 0.00165
Na6 0.00000 0.00000 0.00230
As1 0.00000 0.00000 -0.00112
As2 0.00000 0.00000 -0.00283
As3 0.00000 0.00000 0.07771
As4 0.00000 0.00000 -0.00275
As5 0.00000 0.00000 -0.00150
As6 0.00000 0.00000 -0.00137
Zn1 0.00000 0.00000 0.00077
Zn2 0.00000 0.00000 0.00020
Zn3 0.00000 0.00000 0.00115
Zn4 0.00000 0.00000 0.00255
Zn5 0.00010 -0.00018 -0.00968
Zn6 -0.00113 0.00196 -0.12207
Zn7 0.00000 0.00000 0.00114
Zn8 0.00000 0.00000 0.00246
Zn9 0.00000 0.00000 -0.00032
Zn10 0.00000 0.00000 0.00139
Zn11 0.00000 0.00000 -0.00088
Zn12 0.00000 0.00000 0.00158

Zn6 moved by -0.00040 0.00070 -0.01498; energy -110885.015179
Se1 0.00000 0.00000 0.00213
Se2 0.00000 0.00000 0.00096
Se3 -0.00107 0.00186 -0.04626
Se4 0.00000 0.00000 0.00134
Se5 0.00000 0.00000 0.00253
Se6 0.00000 0.00000 0.00292
Na1 0.00000 0.00000 -0.00139
Na2 0.00000 0.00001 -0.00160
Na3 -0.00005 0.00009 -0.00791
Na4 0.00000 0.00000 -0.00168
Na5 0.00000 0.00001 -0.00165
Na6 0.00000 0.00000 -0.00186
As1 0.00000 0.00000 0.00206
As2 0.00000 0.00000 0.00048
As3 -0.00002 0.00003 -0.07514
As4 0.00000 0.00000 0.00077
As5 0.00000 0.00000 0.00181
As6 0.00000 0.00001 0.00202
Zn1 0.00000 0.00000 -0.00212
Zn2 0.00000 0.00000 -0.00045
Zn3 0.00000 0.00000 -0.00030
Zn4 0.00000 0.00000 0.00007
Zn5 -0.00010 0.00017 0.01114
Zn6 0.00124 -0.00216 0.11888
Zn7 0.00000 0.00000 -0.00016
Zn8 0.00000 0.00000 -0.00023
Zn9 0.00000 0.00000 -0.00285
Zn10 0.00000 0.00000 -0.00011
Zn11 0.00000 0.00000 -0.00328
Zn12 0.00000 0.00000 -0.00012

Zn7 moved by 0.00040 -0.00070 0.01498; energy -110885.015946
Se1 0.00000 0.00000 -0.00093
Se2 0.00000 0.00000 -0.00226
Se3 0.00000 -0.00001 -0.00156
Se4 -0.00001 0.00002 0.00990
Se5 0.00000 0.00000 -0.00071
Se6 0.00000 0.00000 -0.00030
Na1 0.00000 0.00000 0.00094
Na2 0.00000 0.00001 0.00129
Na3 0.00008 -0.00014 0.00836
Na4 0.00000 0.00000 0.00102
Na5 -0.00001 0.00001 0.00102
Na6 0.00000 0.00000 0.00114
As1 0.00000 0.00000 -0.00052
As2 0.00000 0.00000 -0.00221
As3 0.00000 0.00000 -0.00201
As4 0.00348 -0.00603 0.00969
As5 0.00000 0.00000 -0.00088
As6 0.00000 0.00000 -0.00069
Zn1 0.00000 0.00000 0.00026
Zn2 0.00000 0.00000 0.00008
Zn3 0.00000 0.00000 0.00087
Zn4 0.00000 0.00000 0.00209
Zn5 0.00000 0.00000 0.00123
Zn6 0.00000 0.00000 0.00151
Zn7 -0.00366 0.00634 -0.01828
Zn8 0.00010 -0.00017 -0.00925
Zn9 0.00000 0.00000 -0.00080
Zn10 0.00000 0.00000 0.00110
Zn11 0.00000 0.00000 -0.00132
Zn12 0.00000 0.00000 0.00119

Zn7 moved by -0.00040 0.00070 -0.01498; energy -110885.015927
Se1 0.00000 0.00000 0.00152
Se2 0.00000 0.00000 0.00020
Se3 -0.00001 0.00001 0.00008
Se4 0.00001 -0.00002 -0.01173
Se5 0.00000 0.00000 0.00176
Se6 0.00000 0.00000 0.00215
Na1 0.00000 0.00000 -0.00085
Na2 0.00000 0.00001 -0.00091
Na3 -0.00009 0.00015 -0.00751
Na4 0.00000 0.00000 -0.00058
Na5 -0.00001 0.00001 -0.00102
Na6 0.00000 0.00000 -0.00074
As1 0.00000 0.00000 0.00145
As2 0.00000 0.00000 -0.00015
As3 0.00000 0.00000 0.00003
As4 -0.00339 0.00587 -0.01245
As5 0.00000 0.00000 0.00117
As6 0.00000 0.00000 0.00133
Zn1 0.00000 0.00000 -0.00161
Zn2 0.00000 0.00000 -0.00033
Zn3 0.00000 0.00000 -0.00003
Zn4 0.00000 0.00000 0.00054
Zn5 0.00000 0.00000 0.00030
Zn6 0.00000 0.00000 0.00021
Zn7 0.00357 -0.00618 0.02013
Zn8 -0.00010 0.00018 0.01178
Zn9 0.00000 0.00000 -0.00236
Zn10 0.00000 0.00000 0.00018
Zn11 0.00000 0.00000 -0.00284
Zn12 0.00000 0.00000 0.00028

Zn8 moved by 0.00040 -0.00070 0.01498; energy -110885.015181
Se1 0.00000 0.00000 -0.00172
Se2 0.00000 0.00000 -0.00305
Se3 0.00000 -0.00001 -0.00290
Se4 0.00097 -0.00168 0.04567
Se5 0.00000 0.00000 -0.00150
Se6 0.00000 0.00000 -0.00109
Na1 0.00000 0.00000 0.00152
Na2 0.00000 0.00001 0.00201
Na3 -0.00001 0.00001 0.00267
Na4 0.00005 -0.00008 0.00861
Na5 -0.00001 0.00001 0.00168
Na6 0.00000 0.00000 0.00174
As1 0.00000 0.00000 -0.00117
As2 0.00000 0.00000 -0.00287
As3 0.00000 0.00000 -0.00269
As4 -0.00001 0.00000 0.07800
As5 0.00000 0.00000 -0.00154
As6 0.00000 0.00000 -0.00134
Zn1 0.00000 0.00000 0.00077
Zn2 0.00000 0.00000 0.00020
Zn3 0.00000 0.00000 0.00116
Zn4 0.00000 0.00000 0.00258
Zn5 0.00000 0.00000 0.00156
Zn6 0.00000 0.00000 0.00220
Zn7 0.00010 -0.00018 -0.01006
Zn8 -0.00112 0.00196 -0.12222
Zn9 0.00000 0.00000 -0.00029
Zn10 0.00000 0.00000 0.00140
Zn11 0.00000 0.00000 -0.00083
Zn12 0.00000 0.00000 0.00148

Zn8 moved by -0.00040 0.00070 -0.01498; energy -110885.015172
Se1 0.00000 0.00000 0.00232
Se2 0.00000 0.00000 0.00101
Se3 -0.00001 0.00001 0.00142
Se4 -0.00107 0.00185 -0.04664
Se5 0.00000 0.00000 0.00257
Se6 0.00000 0.00000 0.00295
Na1 0.00000 0.00000 -0.00143
Na2 0.00000 0.00001 -0.00164
Na3 -0.00001 0.00001 -0.00183
Na4 -0.00005 0.00008 -0.00825
Na5 0.00000 0.00001 -0.00169
Na6 0.00000 0.00000 -0.00135
As1 0.00000 0.00000 0.00211
As2 0.00000 0.00000 0.00052
As3 0.00000 0.00000 0.00073
As4 -0.00002 0.00003 -0.07545
As5 0.00000 0.00000 0.00184
As6 0.00000 0.00000 0.00199
Zn1 0.00000 0.00000 -0.00212
Zn2 0.00000 0.00000 -0.00045
Zn3 0.00000 0.00000 -0.00032
Zn4 0.00000 0.00000 0.00004
Zn5 0.00000 0.00000 -0.00004
Zn6 0.00000 0.00000 -0.00049
Zn7 -0.00010 0.00017 0.01097
Zn8 0.00124 -0.00215 0.11955
Zn9 0.00000 0.00000 -0.00288
Zn10 0.00000 0.00000 -0.00012
Zn11 0.00000 0.00000 -0.00334
Zn12 0.00000 0.00000 -0.00001

Zn9 moved by 0.00040 -0.00070 0.01498; energy -110885.015154
Se1 0.00000 0.00000 -0.00160
Se2 0.00001 -0.00001 -0.00314
Se3 0.00000 0.00000 -0.00279
Se4 0.00000 0.00000 -0.00277
Se5 0.00104 -0.00181 0.04631
Se6 0.00001 -0.00001 -0.00129
Na1 0.00000 0.00000 0.00155
Na2 0.00004 -0.00008 0.00867
Na3 -0.00001 0.00001 0.00212
Na4 0.00000 0.00000 0.00217
Na5 -0.00001 0.00001 0.00226
Na6 0.00000 0.00000 0.00177
As1 0.00000 0.00000 -0.00119
As2 0.00000 0.00000 -0.00290
As3 0.00000 0.00000 -0.00270
As4 0.00000 0.00000 -0.00273
As5 0.00002 -0.00004 0.07514
As6 0.00000 0.00000 -0.00139
Zn1 0.00000 0.00000 0.00083
Zn2 0.00000 0.00000 0.00021
Zn3 0.00000 0.00000 0.00122
Zn4 0.00000 0.00000 0.00256
Zn5 0.00000 0.00000 0.00153
Zn6 0.00000 0.00000 0.00213
Zn7 0.00000 0.00000 0.00128
Zn8 0.00000 0.00000 0.00242
Zn9 -0.00121 0.00211 -0.12147
Zn10 0.00009 -0.00016 -0.00905
Zn11 0.00000 0.00000 -0.00071
Zn12 0.00000 0.00000 0.00154

Zn9 moved by -0.00040 0.00070 -0.01498; energy -110885.015177
Se1 0.00000 0.00000 0.00218
Se2 0.00000 0.00001 0.00107
Se3 0.00000 0.00000 0.00128
Se4 0.00000 0.00000 0.00133
Se5 -0.00095 0.00165 -0.04569
Se6 -0.00001 0.00001 0.00311
Na1 0.00000 0.00000 -0.00144
Na2 -0.00005 0.00009 -0.00821
Na3 -0.00001 0.00001 -0.00130
Na4 0.00000 0.00000 -0.00172
Na5 0.00000 0.00001 -0.00229
Na6 0.00000 0.00000 -0.00135
As1 0.00000 0.00000 0.00210
As2 0.00000 0.00000 0.00053
As3 0.00000 0.00000 0.00071
As4 0.00000 0.00000 0.00072
As5 0.00000 0.00001 -0.07945
As6 0.00000 0.00000 0.00202
Zn1 0.00000 0.00000 -0.00216
Zn2 0.00000 0.00000 -0.00046
Zn3 0.00000 0.00000 -0.00037
Zn4 0.00000 0.00000 0.00009
Zn5 0.00000 0.00000 0.00001
Zn6 0.00000 0.00000 -0.00040
Zn7 0.00000 0.00000 -0.00029
Zn8 0.00000 0.00000 -0.00017
Zn9 0.00110 -0.00191 0.12325
Zn10 -0.00010 0.00017 0.01041
Zn11 0.00000 0.00000 -0.00344
Zn12 0.00000 0.00000 -0.00006

Zn10 moved by 0.00040 -0.00070 0.01498; energy -110885.015957
Se1 0.00000 0.00000 -0.00082
Se2 0.00000 0.00000 -0.00236
Se3 0.00000 0.00000 -0.00195
Se4 0.00000 0.00000 -0.00192
Se5 -0.00001 0.00002 0.01077
Se6 0.00000 -0.00001 0.00011
Na1 0.00000 0.00000 0.00093
Na2 0.00000 0.00001 0.00097
Na3 -0.00001 0.00001 0.00141
Na4 0.00000 0.00000 0.00137
Na5 0.00008 -0.00013 0.00752
Na6 0.00000 0.00000 0.00112
As1 0.00000 0.00000 -0.00051
As2 0.00000 0.00000 -0.00219
As3 0.00000 0.00000 -0.00200
As4 0.00000 0.00000 -0.00202
As5 0.00348 -0.00602 0.01016
As6 0.00000 0.00000 -0.00067
Zn1 0.00000 0.00000 0.00021
Zn2 0.00000 0.00000 0.00007
Zn3 0.00000 0.00000 0.00089
Zn4 0.00000 0.00000 0.00212
Zn5 0.00000 0.00000 0.00122
Zn6 0.00000 0.00000 0.00161
Zn7 0.00000 0.00000 0.00096
Zn8 0.00000 0.00000 0.00189
Zn9 0.00010 -0.00017 -0.01145
Zn10 -0.00365 0.00632 -0.01718
Zn11 0.00000 0.00000 -0.00146
Zn12 0.00000 0.00000 0.00119

Zn10 moved by -0.00040 0.00070 -0.01498; energy -110885.015942
Se1 0.00000 0.00000 0.00141
Se2 0.00000 0.00000 0.00030
Se3 0.00000 0.00000 0.00045
Se4 0.00000 0.00000 0.00050
Se5 0.00001 -0.00002 -0.00936
Se6 -0.00001 0.00001 0.00171
Na1 0.00000 0.00000 -0.00083
Na2 0.00000 0.00000 -0.00059
Na3 -0.00001 0.00001 -0.00060
Na4 0.00000 0.00000 -0.00093
Na5 -0.00009 0.00016 -0.00754
Na6 0.00000 0.00000 -0.00072
As1 0.00000 0.00000 0.00143
As2 0.00000 0.00000 -0.00018
As3 0.00000 0.00000 0.00002
As4 0.00000 0.00000 0.00002
As5 -0.00357 0.00618 -0.00915
As6 0.00000 0.00000 0.00131
Zn1 0.00000 0.00000 -0.00155
Zn2 0.00000 0.00000 -0.00032
Zn3 0.00000 0.00000 -0.00004
Zn4 0.00000 0.00000 0.00052
Zn5 0.00000 0.00000 0.00031
Zn6 0.00000 0.00000 0.00012
Zn7 0.00000 0.00000 0.00003
Zn8 0.00000 0.00000 0.00036
Zn9 -0.00009 0.00015 0.00801
Zn10 0.00374 -0.00647 0.01772
Zn11 0.00000 0.00000 -0.00268
Zn12 0.00000 0.00000 0.00029

Zn11 moved by 0.00040 -0.00070 0.01498; energy -110885.015150
Se1 0.00000 0.00000 -0.00154
Se2 0.00000 0.00000 -0.00303
Se3 0.00000 0.00000 -0.00275
Se4 0.00000 0.00000 -0.00271
Se5 0.00000 0.00000 -0.00153
Se6 0.00105 -0.00182 0.04634
Na1 0.00000 0.00000 0.00149
Na2 0.00000 0.00001 0.00199
Na3 -0.00001 0.00001 0.00208
Na4 0.00000 0.00000 0.00211
Na5 0.00004 -0.00007 0.00852
Na6 0.00000 0.00000 0.00229
As1 0.00000 0.00000 -0.00113
As2 0.00000 0.00000 -0.00285
As3 0.00000 -0.00001 -0.00272
As4 0.00000 0.00000 -0.00268
As5 0.00000 0.00000 -0.00161
As6 0.00002 -0.00004 0.07509
Zn1 0.00000 0.00000 0.00078
Zn2 0.00000 0.00000 0.00020
Zn3 0.00000 0.00000 0.00115
Zn4 0.00000 0.00000 0.00257
Zn5 0.00000 0.00000 0.00163
Zn6 0.00000 0.00000 0.00207
Zn7 0.00000 0.00000 0.00126
Zn8 0.00000 0.00000 0.00238
Zn9 0.00000 0.00000 -0.00021
Zn10 0.00000 0.00000 0.00125
Zn11 -0.00122 0.00211 -0.12160
Zn12 0.00009 -0.00015 -0.00885

Zn11 moved by -0.00040 0.00070 -0.01498; energy -110885.015187
Se1 0.00000 0.00000 0.00212
Se2 0.00000 0.00000 0.00096
Se3 0.00000 0.00001 0.00124
Se4 0.00000 0.00000 0.00127
Se5 0.00000 0.00000 0.00257
Se6 -0.00096 0.00166 -0.04493
Na1 0.00000 0.00000 -0.00139
Na2 0.00000 0.00001 -0.00159
Na3 -0.00001 0.00001 -0.00126
Na4 0.00000 0.00000 -0.00167
Na5 -0.00005 0.00009 -0.00845
Na6 0.00000 0.00000 -0.00193
As1 0.00000 0.00000 0.00205
As2 0.00000 0.00000 0.00047
As3 0.00000 0.00000 0.00073
As4 0.00000 0.00000 0.00067
As5 0.00000 0.00001 0.00188
As6 0.00000 0.00001 -0.07905
Zn1 0.00000 0.00000 -0.00211
Zn2 0.00000 0.00000 -0.00045
Zn3 0.00000 0.00000 -0.00030
Zn4 0.00000 0.00000 0.00007
Zn5 0.00000 0.00000 -0.00009
Zn6 0.00000 0.00000 -0.00033
Zn7 0.00000 0.00000 -0.00026
Zn8 0.00000 0.00000 -0.00013
Zn9 0.00000 0.00000 -0.00294
Zn10 0.00000 0.00000 0.00004
Zn11 0.00110 -0.00192 0.12238
Zn12 -0.00010 0.00016 0.01040

Zn12 moved by 0.00040 -0.00070 0.01498; energy -110885.015960
Se1 0.00000 0.00000 -0.00079
Se2 0.00000 0.00000 -0.00221
Se3 0.00000 0.00000 -0.00199
Se4 0.00000 0.00000 -0.00189
Se5 0.00000 0.00000 -0.00068
Se6 -0.00001 0.00002 0.01112
Na1 0.00000 0.00000 0.00090
Na2 0.00000 0.00001 0.00126
Na3 -0.00001 0.00001 0.00139
Na4 0.00000 0.00000 0.00134
Na5 -0.00001 0.00001 0.00068
Na6 0.00008 -0.00014 0.00776
As1 0.00000 0.00000 -0.00048
As2 0.00000 0.00000 -0.00217
As3 0.00000 0.00000 -0.00188
As4 0.00000 0.00000 -0.00199
As5 0.00000 0.00000 -0.00094
As6 0.00348 -0.00603 0.01005
Zn1 0.00000 0.00000 0.00018
Zn2 0.00000 0.00000 0.00007
Zn3 0.00000 0.00000 0.00086
Zn4 0.00000 0.00000 0.00206
Zn5 0.00000 0.00000 0.00122
Zn6 0.00000 0.00000 0.00171
Zn7 0.00000 0.00000 0.00095
Zn8 0.00000 0.00000 0.00187
Zn9 0.00000 0.00000 -0.00078
Zn10 0.00000 0.00000 0.00109
Zn11 0.00010 -0.00017 -0.01185
Zn12 -0.00365 0.00633 -0.01688

Zn12 moved by -0.00040 0.00070 -0.01498; energy -110885.015942
Se1 0.00000 0.00000 0.00138
Se2 0.00000 0.00000 0.00015
Se3 0.00000 0.00001 0.00049
Se4 0.00000 0.00000 0.00047
Se5 0.00000 0.00000 0.00173
Se6 0.00001 -0.00002 -0.00893
Na1 0.00000 0.00000 -0.00080
Na2 0.00000 0.00001 -0.00087
Na3 -0.00001 0.00001 -0.00058
Na4 0.00000 0.00000 -0.00090
Na5 0.00000 0.00001 -0.00068
Na6 -0.00009 0.00015 -0.00739
As1 0.00000 0.00000 0.00140
As2 0.00000 0.00000 -0.00020
As3 0.00000 0.00000 -0.00010
As4 0.00000 0.00000 -0.00001
As5 0.00000 0.00000 0.00123
As6 -0.00357 0.00619 -0.00870
Zn1 0.00000 0.00000 -0.00153
Zn2 0.00000 0.00000 -0.00032
Zn3 0.00000 0.00000 -0.00001
Zn4 0.00000 0.00000 0.00058
Zn5 0.00000 0.00000 0.00032
Zn6 0.00000 0.00000 0.00001
Zn7 0.00000 0.00000 0.00004
Zn8 0.00000 0.00000 0.00038
Zn9 0.00000 0.00000 -0.00238
Zn10 0.00000 0.00000 0.00020
Zn11 -0.00009 0.00015 0.00741
Zn12 0.00374 -0.00648 0.01760
```

The force constants are Φ(iα, jβ) = −ΔF(jβ)/Δu(iα), with the forces at rest taken off. In the first cell the force on Se1 changes by -0.07586 eV/Å along its shift, so its spring that way is 0.07586/0.015 = 5.058 eV/Å² from this one sense. The two senses are averaged, and symmetry supplies the other atoms.

An exact Φ is symmetric, and each row sums to zero over the atoms, since moving the whole crystal costs nothing. The raw one is asymmetric by 0.00016 eV/Å² in root mean square and 0.0045 at most, and its sums miss zero by up to 0.015. Both faults were taken out. That repair, weighted by the masses and applied to a mode's eigenvector, measures the mode's noise, which is taken as no less than the root-mean-square asymmetry divided by the mode's mean mass, weighted by the squared displacements. For the lowest mode its size is 2.12e-05 eV/Å²/amu, which is worth 521.47 × √2.12e-05 = 2.4 cm⁻¹. A mode whose frequency is under its own noise can't be told from zero.

Each site's own block of Φ gives the springs that hold it when all other atoms stand still, and the frequencies at which it would rattle alone:

| Site | Atoms | Principal springs (eV/Å²) | Lone frequencies (cm⁻¹) |
| --- | --- | --- | --- |
| Se1 | 1 | 3.53 3.53 5.05 | 110 110 132 |
| Se2 | 1 | 3.35 3.35 5.69 | 107 107 140 |
| Se3 | 1 | 3.34 3.34 5.68 | 107 107 140 |
| Se4 | 1 | 3.33 3.33 5.68 | 107 107 140 |
| Se5 | 1 | 3.33 3.33 5.68 | 107 107 140 |
| Se6 | 1 | 3.33 3.33 5.67 | 107 107 140 |
| Na1 | 1 | 1.48 1.48 3.30 | 132 132 198 |
| Na2 | 1 | 1.24 1.24 3.09 | 121 121 191 |
| Na3 | 1 | 1.34 1.34 3.20 | 126 126 194 |
| Na4 | 1 | 0.87 0.87 3.57 | 101 101 205 |
| Na5 | 1 | 1.35 1.35 3.19 | 126 126 194 |
| Na6 | 1 | 1.48 1.48 3.31 | 132 132 198 |
| As1 | 1 | 6.61 10.58 10.58 | 155 196 196 |
| As2 | 1 | 7.79 9.42 9.42 | 168 185 185 |
| As3 | 1 | 7.81 9.42 9.42 | 168 185 185 |
| As4 | 1 | 7.85 9.40 9.40 | 169 185 185 |
| As5 | 1 | 7.75 9.58 9.58 | 168 187 187 |
| As6 | 1 | 7.71 9.60 9.60 | 167 187 187 |
| Zn1 | 1 | 2.80 2.80 8.62 | 108 108 189 |
| Zn2 | 1 | 1.12 10.04 10.04 | 68 204 204 |
| Zn3 | 1 | 1.27 8.98 8.98 | 73 193 193 |
| Zn4 | 1 | 2.95 2.95 8.05 | 111 111 183 |
| Zn5 | 1 | 1.27 8.98 8.98 | 73 193 193 |
| Zn6 | 1 | 2.95 2.95 8.04 | 111 111 183 |
| Zn7 | 1 | 1.28 8.97 8.97 | 73 193 193 |
| Zn8 | 1 | 2.95 2.95 8.07 | 111 111 183 |
| Zn9 | 1 | 2.88 2.88 8.17 | 109 109 184 |
| Zn10 | 1 | 1.16 9.17 9.17 | 70 195 195 |
| Zn11 | 1 | 2.89 2.89 8.14 | 110 110 184 |
| Zn12 | 1 | 1.15 9.18 9.18 | 69 195 195 |

#### The modes

Dividing Φ by the square roots of the two masses gives the dynamical matrix, whose eigenvalues are the squared frequencies. Three are the crystal's rigid translations, which leaves 87 optical modes. The matrix was first split by the point group's representations, so that each mode has a label however close two frequencies lie. By symmetry the optical modes are 29A1 + 29E, allowed in both Raman and infrared spectra.

For the highest mode the eigenvalue is 0.2863 eV/Å²/amu, and 521.47 × √0.2863 = 279.0 cm⁻¹. These are transverse frequencies, without the field of a long polar wave. The number of atoms that take part is the inverse of the sum of the squares of their shares of the kinetic energy.

| Mode | cm⁻¹ | THz | Symmetry | Allowed in | Atoms taking part | Kinetic energy and motion |
| --- | --- | --- | --- | --- | --- | --- |
| 1 | 14.1 | 0.42 | E | Raman and infrared | 19.2 | Zn 44%, As 29%, Se 20% |
| 2 | 14.6 | 0.44 | E | Raman and infrared | 17.6 | Zn 42%, Se 30%, As 21% |
| 3 | 25.7 | 0.77 | A1 | Raman and infrared | 18.0 | Zn 48%, As 24%, Se 22% |
| 4 | 26.5 | 0.79 | E | Raman and infrared | 18.5 | Zn 44%, As 31%, Se 18% |
| 5 | 26.6 | 0.80 | A1 | Raman and infrared | 17.1 | Zn 42%, Se 28%, As 23% |
| 6 | 28.9 | 0.87 | E | Raman and infrared | 16.4 | Zn 44%, Se 36%, As 15% |
| 7 | 37.4 | 1.12 | E | Raman and infrared | 20.3 | Zn 48%, Se 31%, As 20% |
| 8 | 41.5 | 1.25 | E | Raman and infrared | 26.9 | Zn 41%, Se 25%, As 24% |
| 9 | 46.6 | 1.40 | A1 | Raman and infrared | 15.8 | Zn 59%, As 21%, Se 18% |
| 10 | 47.6 | 1.43 | E | Raman and infrared | 17.9 | Zn 46%, Se 31%, As 19% |
| 11 | 48.7 | 1.46 | A1 | Raman and infrared | 17.0 | Zn 49%, Se 28%, As 20% |
| 12 | 49.4 | 1.48 | E | Raman and infrared | 17.1 | Zn 45%, As 32%, Se 19% |
| 13 | 53.8 | 1.61 | E | Raman and infrared | 18.4 | Zn 47%, As 28%, Se 23% |
| 14 | 56.2 | 1.68 | E | Raman and infrared | 14.7 | Zn 47%, As 28%, Se 24% |
| 15 | 57.2 | 1.72 | A1 | Raman and infrared | 16.8 | Zn 64%, Se 19%, As 17% |
| 16 | 57.9 | 1.74 | E | Raman and infrared | 16.2 | Zn 48%, As 29%, Se 23% |
| 17 | 64.7 | 1.94 | A1 | Raman and infrared | 7.0 | Zn 84% |
| 18 | 72.5 | 2.17 | A1 | Raman and infrared | 6.0 | Zn 84% |
| 19 | 73.4 | 2.20 | A1 | Raman and infrared | 5.3 | Zn 87% |
| 20 | 75.5 | 2.26 | A1 | Raman and infrared | 3.3 | Zn 85% |
| 21 | 77.6 | 2.33 | A1 | Raman and infrared | 4.8 | Zn 78% |
| 22 | 79.0 | 2.37 | A1 | Raman and infrared | 6.1 | Zn 73% |
| 23 | 103.0 | 3.09 | E | Raman and infrared | 1.5 | Na 82%, Zn 16% |
| 24 | 122.8 | 3.68 | E | Raman and infrared | 1.5 | Na 80%, Zn 20% |
| 25 | 129.1 | 3.87 | E | Raman and infrared | 1.6 | Na 79%, Zn 18% |
| 26 | 129.6 | 3.89 | E | Raman and infrared | 1.5 | Na 82% |
| 27 | 137.8 | 4.13 | E | Raman and infrared | 1.2 | Na 91% |
| 28 | 137.8 | 4.13 | E | Raman and infrared | 1.3 | Na 91% |
| 29 | 138.2 | 4.14 | A1 | Raman and infrared | 8.4 | Se 47%, As 34%, Na 15% |
| 30 | 142.5 | 4.27 | A1 | Raman and infrared | 8.6 | Se 53%, As 29% |
| 31 | 145.0 | 4.35 | A1 | Raman and infrared | 12.0 | Se 45%, As 36% |
| 32 | 145.9 | 4.38 | E | Raman and infrared | 3.7 | Zn 50%, Se 49% |
| 33 | 147.1 | 4.41 | E | Raman and infrared | 2.2 | Zn 50%, Se 49% |
| 34 | 147.8 | 4.43 | E | Raman and infrared | 2.5 | Se 48%, Zn 40% |
| 35 | 148.4 | 4.45 | E | Raman and infrared | 2.4 | Se 48%, Zn 43% |
| 36 | 148.8 | 4.46 | E | Raman and infrared | 4.2 | Se 49%, Zn 40% |
| 37 | 150.7 | 4.52 | A1 | Raman and infrared | 8.3 | Se 57%, As 31% |
| 38 | 151.6 | 4.55 | E | Raman and infrared | 2.3 | Se 50%, Zn 45% |
| 39 | 154.1 | 4.62 | A1 | Raman and infrared | 8.9 | Se 58%, As 30% |
| 40 | 157.8 | 4.73 | A1 | Raman and infrared | 10.1 | Se 63%, As 32% |
| 41 | 172.1 | 5.16 | A1 | Raman and infrared | 7.6 | Na 72%, As 18% |
| 42 | 203.1 | 6.09 | A1 | Raman and infrared | 2.6 | Na 68%, Zn 24% |
| 43 | 204.8 | 6.14 | A1 | Raman and infrared | 2.4 | Na 70%, Zn 24% |
| 44 | 206.6 | 6.19 | A1 | Raman and infrared | 3.5 | Na 75% |
| 45 | 208.4 | 6.25 | A1 | Raman and infrared | 5.3 | Na 70%, Se 19% |
| 46 | 212.9 | 6.38 | A1 | Raman and infrared | 5.3 | Na 72%, Se 15% |
| 47 | 227.7 | 6.83 | A1 | Raman and infrared | 11.9 | Zn 49%, As 33%, Na 16%; stretches Zn–As |
| 48 | 232.9 | 6.98 | A1 | Raman and infrared | 4.6 | Zn 58%, As 36%; stretches Zn–As |
| 49 | 233.6 | 7.00 | A1 | Raman and infrared | 5.6 | Zn 50%, As 23%, Na 23%; stretches Zn–As |
| 50 | 236.3 | 7.08 | A1 | Raman and infrared | 5.6 | Zn 49%, As 37%; stretches Zn–As |
| 51 | 236.8 | 7.10 | A1 | Raman and infrared | 8.7 | Zn 45%, As 33%, Na 18%; stretches Zn–As |
| 52 | 238.0 | 7.14 | A1 | Raman and infrared | 10.1 | Zn 44%, As 38%, Na 16%; stretches Zn–As |
| 53 | 262.6 | 7.87 | E | Raman and infrared | 2.0 | Zn 52%, As 48%; stretches Zn–As |
| 54 | 262.9 | 7.88 | E | Raman and infrared | 2.0 | Zn 52%, As 48%; stretches Zn–As |
| 55 | 262.9 | 7.88 | E | Raman and infrared | 2.0 | Zn 52%, As 48%; stretches Zn–As |
| 56 | 265.5 | 7.96 | E | Raman and infrared | 2.0 | Zn 52%, As 48%; stretches Zn–As |
| 57 | 265.7 | 7.97 | E | Raman and infrared | 2.0 | Zn 52%, As 48%; stretches Zn–As |
| 58 | 279.0 | 8.37 | E | Raman and infrared | 2.0 | Zn 52%, As 48%; stretches Zn–As |

The eigenvectors of the lowest and highest modes follow, weighted by mass and of unit length, with one partner of any degenerate set:

| Atom | 14 cm⁻¹ (E) | 15 cm⁻¹ (E) | 26 cm⁻¹ (A1) | 266 cm⁻¹ (E) | 279 cm⁻¹ (E) |
| --- | --- | --- | --- | --- | --- |
| Se1 | 0.130 -0.080 0.000 | -0.131 -0.222 0.000 | 0.000 0.000 -0.263 | 0.000 0.000 0.000 | 0.005 -0.019 0.000 |
| Se2 | 0.217 -0.134 0.000 | 0.044 0.075 0.000 | 0.000 0.000 -0.203 | 0.000 0.000 0.000 | 0.000 0.000 0.000 |
| Se3 | -0.227 0.140 0.000 | -0.047 -0.080 0.000 | 0.000 0.000 0.188 | 0.000 0.000 0.000 | 0.000 0.000 0.000 |
| Se4 | -0.089 0.055 0.000 | -0.153 -0.259 0.000 | 0.000 0.000 -0.089 | 0.000 0.000 0.000 | 0.000 0.000 0.000 |
| Se5 | 0.128 -0.079 0.000 | 0.118 0.200 0.000 | 0.000 0.000 0.023 | 0.000 0.000 0.000 | 0.000 0.000 0.000 |
| Se6 | -0.088 0.054 0.000 | 0.136 0.230 0.000 | 0.000 0.000 0.252 | -0.013 0.008 0.000 | 0.000 0.000 0.000 |
| Na1 | 0.129 -0.079 0.000 | -0.030 -0.052 0.000 | 0.000 0.000 -0.140 | 0.000 0.000 0.000 | 0.002 -0.008 0.000 |
| Na2 | 0.093 -0.057 0.000 | 0.045 0.077 0.000 | 0.000 0.000 -0.044 | 0.000 0.000 0.000 | 0.000 0.000 0.000 |
| Na3 | -0.108 0.067 0.000 | -0.049 -0.083 0.000 | 0.000 0.000 0.044 | 0.000 0.000 0.000 | 0.000 0.000 0.000 |
| Na4 | -0.013 0.008 0.000 | -0.082 -0.139 0.000 | 0.000 0.000 -0.100 | 0.000 0.000 0.000 | 0.000 0.001 0.000 |
| Na5 | -0.013 0.008 0.000 | 0.079 0.133 0.000 | 0.000 0.000 0.095 | 0.001 -0.001 0.000 | 0.000 0.000 0.000 |
| Na6 | -0.110 0.068 0.000 | 0.032 0.054 0.000 | 0.000 0.000 0.143 | -0.022 0.013 0.000 | 0.000 0.000 0.000 |
| As1 | 0.212 -0.131 0.000 | -0.088 -0.150 0.000 | 0.000 0.000 -0.265 | 0.000 0.000 0.000 | -0.180 0.668 0.000 |
| As2 | 0.243 -0.150 0.000 | -0.020 -0.034 0.000 | 0.000 0.000 -0.226 | 0.000 0.000 0.000 | -0.001 0.002 0.000 |
| As3 | -0.223 0.137 0.000 | 0.022 0.037 0.000 | 0.000 0.000 0.215 | 0.018 -0.011 0.000 | 0.000 0.000 0.000 |
| As4 | -0.168 0.104 0.000 | -0.120 -0.204 0.000 | 0.000 0.000 -0.042 | 0.000 0.000 0.000 | 0.000 0.000 0.000 |
| As5 | 0.036 -0.022 0.000 | 0.144 0.245 0.000 | 0.000 0.000 0.067 | 0.006 -0.003 0.000 | 0.000 0.000 0.000 |
| As6 | -0.169 0.104 0.000 | 0.094 0.160 0.000 | 0.000 0.000 0.262 | 0.596 -0.348 0.000 | 0.000 0.000 0.000 |
| Zn1 | 0.137 -0.084 0.000 | -0.117 -0.198 0.000 | 0.000 0.000 -0.238 | 0.000 0.000 0.000 | -0.002 0.007 0.000 |
| Zn2 | 0.200 -0.123 0.000 | -0.082 -0.139 0.000 | 0.000 0.000 -0.274 | 0.000 0.000 0.000 | 0.188 -0.697 0.000 |
| Zn3 | 0.227 -0.140 0.000 | -0.018 -0.031 0.000 | 0.000 0.000 -0.241 | 0.000 0.000 0.000 | 0.000 -0.002 0.000 |
| Zn4 | 0.202 -0.124 0.000 | 0.036 0.062 0.000 | 0.000 0.000 -0.193 | 0.000 0.000 0.000 | 0.000 0.000 0.000 |
| Zn5 | -0.208 0.129 0.000 | 0.020 0.034 0.000 | 0.000 0.000 0.246 | -0.017 0.010 0.000 | 0.000 0.000 0.000 |
| Zn6 | -0.208 0.128 0.000 | -0.039 -0.066 0.000 | 0.000 0.000 0.184 | 0.000 0.000 0.000 | 0.000 0.000 0.000 |
| Zn7 | -0.157 0.097 0.000 | -0.113 -0.191 0.000 | 0.000 0.000 0.002 | 0.000 0.000 0.000 | 0.000 0.000 0.000 |
| Zn8 | -0.087 0.054 0.000 | -0.138 -0.234 0.000 | 0.000 0.000 -0.066 | 0.000 0.000 0.000 | 0.000 0.000 0.000 |
| Zn9 | 0.111 -0.069 0.000 | 0.110 0.187 0.000 | 0.000 0.000 0.037 | 0.000 0.000 0.000 | 0.000 0.000 0.000 |
| Zn10 | 0.034 -0.021 0.000 | 0.135 0.229 0.000 | 0.000 0.000 0.113 | -0.006 0.004 0.000 | 0.000 0.000 0.000 |
| Zn11 | -0.087 0.053 0.000 | 0.122 0.207 0.000 | 0.000 0.000 0.237 | 0.011 -0.006 0.000 | 0.000 0.000 0.000 |
| Zn12 | -0.158 0.097 0.000 | 0.088 0.150 0.000 | 0.000 0.000 0.284 | -0.624 0.364 0.000 | 0.000 0.000 0.000 |

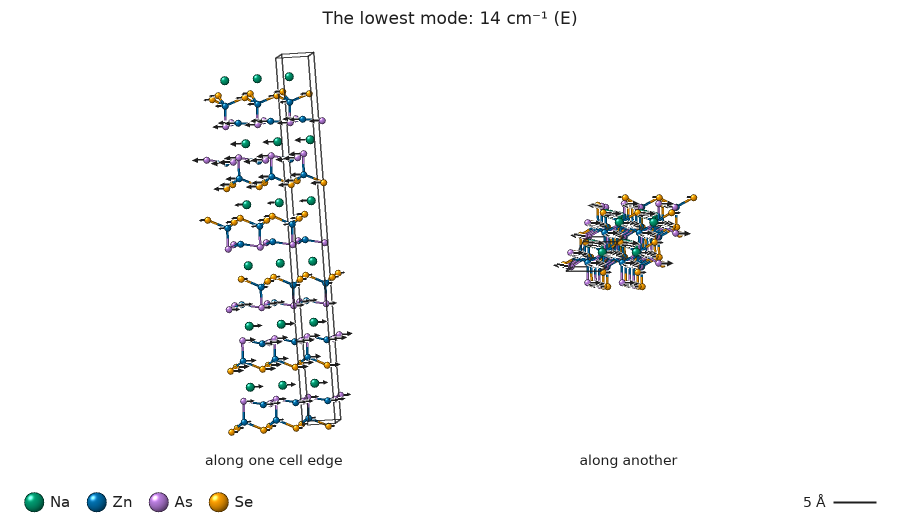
The lowest mode of ordering F2-37 (R3m), at 14 cm⁻¹ (E). Its kinetic energy and motion: Zn 44%, As 29%, Se 20%. One of its partners is drawn. The arrows give the atoms' displacements, much enlarged and seen along two edges of the cell. Those under 15% of the largest are left out.

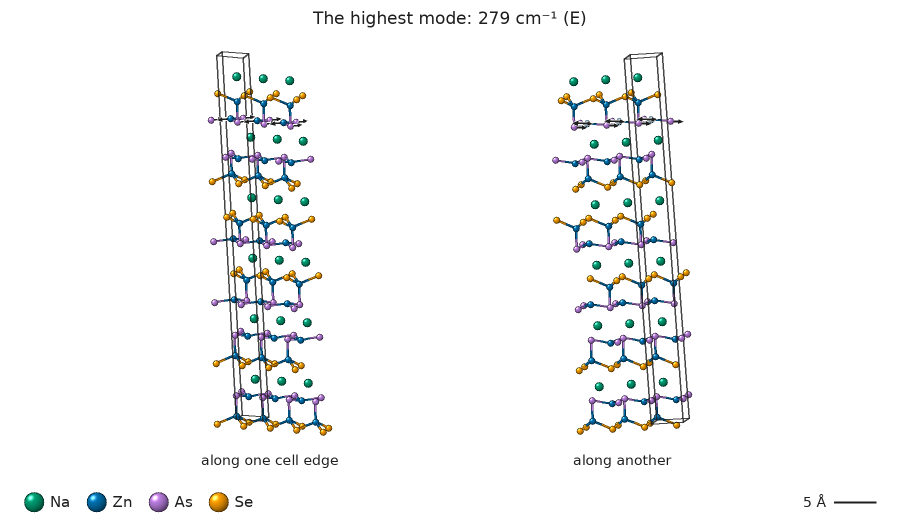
The highest mode of ordering F2-37 (R3m), at 279 cm⁻¹ (E). Its kinetic energy and motion: Zn 52%, As 48%; stretches Zn–As. One of its partners is drawn. The arrows give the atoms' displacements, much enlarged and seen along two edges of the cell. Those under 15% of the largest are left out.

#### Convergence and error bars

To test the settings, a mode was frozen in, by 0.03 Å for the atom that moves most, in both senses. The table has its normal coordinate Q in Å √amu, and the returned forces projected on it, in eV/(Å √amu). The frequency is 521.47 times the root of (F₋ − F₊)/2Q.

| Mode | k-mesh | Cutoff (eV) | Q | F₊ | F₋ | cm⁻¹ |
| --- | --- | --- | --- | --- | --- | --- |
| 65 cm⁻¹ (A1) | 8×8×1 | 500 | 0.44771 | -0.007048 | 0.006770 | 64.78 |
| 65 cm⁻¹ (A1) | 12×12×1 | 500 | 0.44771 | -0.007071 | 0.006766 | 64.82 |
| 65 cm⁻¹ (A1) | 8×8×1 | 650 | 0.44771 | -0.007036 | 0.006774 | 64.76 |
| 279 cm⁻¹ (E) | 8×8×1 | 500 | 0.33596 | -0.091229 | 0.102066 | 279.69 |
| 279 cm⁻¹ (E) | 12×12×1 | 500 | 0.33596 | -0.091198 | 0.102018 | 279.64 |
| 279 cm⁻¹ (E) | 8×8×1 | 650 | 0.33596 | -0.091256 | 0.102089 | 279.73 |

So the mode at 65 cm⁻¹ (A1) moves by 0.04 for the finer mesh, 0.02 for the higher cutoff, 0.06 for freezing the mode in place of single atoms and 0.01 for the noise in the force constants, which add in quadrature to ±0.1 cm⁻¹.

So the mode at 279 cm⁻¹ (E) moves by 0.06 for the finer mesh, 0.04 for the higher cutoff, 0.66 for freezing the mode in place of single atoms and 0.00 for the noise in the force constants, which add in quadrature to ±0.7 cm⁻¹.

The error bars are numerical, and rounded up. They leave out the functional's own error, which is usually the larger, and all effects of temperature.

#### Against the learned potential

The search kept no frequencies for this cell, so they can't be compared.

```
Our DFT code, r²SCAN+rVV10, a relaxation of the cell and the atoms: 30 atoms (Cm at rest), 8×8×1 k-points, 500 eV, 20 s on one NVIDIA GB200 GPU
Our DFT code, r²SCAN+rVV10, the forces and stress at rest: 30 atoms (Cm at rest), 8×8×1 k-points, 500 eV, 6 s on one NVIDIA GB200 GPU
Our DFT code, r²SCAN+rVV10, the forces of a displaced cell: 30 atoms (Cm at rest), 8×8×1 k-points, 500 eV, 6 s (median of 120 runs) on one NVIDIA GB200 GPU
Our DFT code, r²SCAN+rVV10, the forces of a frozen mode: 30 atoms (Cm at rest), 8×8×1 k-points, 500 eV, 6 s (median of 4 runs) on one NVIDIA GB200 GPU
Our DFT code, r²SCAN+rVV10, the forces of a frozen mode: 30 atoms (Cm at rest), 12×12×1 k-points, 500 eV, 9 s (median of 4 runs) on one NVIDIA GB200 GPU
Our DFT code, r²SCAN+rVV10, the forces of a frozen mode: 30 atoms (Cm at rest), 8×8×1 k-points, 650 eV, 9 s (median of 4 runs) on one NVIDIA GB200 GPU
Our DFT code, r²SCAN+rVV10, a relaxation of the cell and the atoms: 30 atoms (R3m at rest), 8×8×1 k-points, 500 eV, 24 s on one NVIDIA GB200 GPU
Our DFT code, r²SCAN+rVV10, the forces and stress at rest: 30 atoms (R3m at rest), 8×8×1 k-points, 500 eV, 6 s on one NVIDIA GB200 GPU
Our DFT code, r²SCAN+rVV10, the forces of a displaced cell: 30 atoms (R3m at rest), 8×8×1 k-points, 500 eV, 5 s (median of 60 runs) on one NVIDIA GB200 GPU
Our DFT code, r²SCAN+rVV10, the forces of a frozen mode: 30 atoms (R3m at rest), 8×8×1 k-points, 500 eV, 5 s (median of 4 runs) on one NVIDIA GB200 GPU
Our DFT code, r²SCAN+rVV10, the forces of a frozen mode: 30 atoms (R3m at rest), 12×12×1 k-points, 500 eV, 8 s (median of 4 runs) on one NVIDIA GB200 GPU
Our DFT code, r²SCAN+rVV10, the forces of a frozen mode: 30 atoms (R3m at rest), 8×8×1 k-points, 650 eV, 8 s (median of 4 runs) on one NVIDIA GB200 GPU
Our DFT code, r²SCAN+rVV10, a relaxation of the cell and the atoms: 30 atoms (R3m at rest), 8×8×1 k-points, 500 eV, 25 s on one NVIDIA GB200 GPU
Our DFT code, r²SCAN+rVV10, the forces and stress at rest: 30 atoms (R3m at rest), 8×8×1 k-points, 500 eV, 5 s on one NVIDIA GB200 GPU
Our DFT code, r²SCAN+rVV10, the forces of a displaced cell: 30 atoms (R3m at rest), 8×8×1 k-points, 500 eV, 5 s (median of 60 runs) on one NVIDIA GB200 GPU
Our DFT code, r²SCAN+rVV10, the forces of a frozen mode: 30 atoms (R3m at rest), 8×8×1 k-points, 500 eV, 5 s (median of 4 runs) on one NVIDIA GB200 GPU
Our DFT code, r²SCAN+rVV10, the forces of a frozen mode: 30 atoms (R3m at rest), 12×12×1 k-points, 500 eV, 8 s (median of 4 runs) on one NVIDIA GB200 GPU
Our DFT code, r²SCAN+rVV10, the forces of a frozen mode: 30 atoms (R3m at rest), 8×8×1 k-points, 650 eV, 8 s (median of 4 runs) on one NVIDIA GB200 GPU
```

### Limits

Only Γ was calculated, so these modes say nothing of distortions that enlarge the cell. They are harmonic, at 0 K.

## Permittivity and Born charges: polymorph F2 of NaZn2AsSe

Polymorph F2 of NaZn2AsSe has several orderings, and each that is calculated stands for those nearest to it. At 300 K, ordering F2-56 (Cm) stands for 45%, ordering F2-17 (R3m) stands for 23% and ordering F2-37 (R3m) stands for 18% of the polymorph. Orderings that stand for the other 14% weren't taken further.

### Ordering F2-56 (Cm)

#### The electrons' response

A steady field polarises the electrons while the nuclei stay where they are. Density-functional perturbation theory gives that response, local fields included, here in r²SCAN in our DFT code, starting from a mesh of 10×10×1 k-points. The cell is the one that was relaxed for the vibrations, in r²SCAN+rVV10, and the axes are its Cartesian ones. The gap in this run is 0.79 eV. Our DFT code warns that this mesh is coarse for a field, which can put ε∞ off by several percent.

It printed the following, with the sites numbered from 0 in the order Se1, Se2, Se3, Se4, Se5, Se6, Na1, Na2, Na3, Na4, Na5, Na6, As1, As2, As3, As4, As5, As6, Zn1, Zn2, Zn3, Zn4, Zn5, Zn6, Zn7, Zn8, Zn9, Zn10, Zn11, Zn12.

```
  ε∞ (high-frequency dielectric tensor):
        8.136680     0.000000     0.000156
        0.000000     8.118738    -0.000000
        0.000156    -0.000000     5.801586
  Born effective charges Z* (e; rows j = field, columns β = displacement):
    site 0:
        -2.65149   -0.00000    0.00132
        -0.00000   -2.63564    0.00000
         0.00025    0.00000   -1.94664
    site 1:
        -2.62215   -0.00000    0.00068
        -0.00000   -2.60974    0.00000
        -0.00094    0.00000   -2.10090
    site 2:
        -2.62068   -0.00000   -0.00011
        -0.00000   -2.60612    0.00000
        -0.00010    0.00000   -2.08841
    site 3:
        -2.61752   -0.00000    0.00144
        -0.00000   -2.60451    0.00000
         0.00078    0.00000   -2.10996
    site 4:
        -2.62109   -0.00000   -0.00009
        -0.00000   -2.60884    0.00000
        -0.00075    0.00000   -2.09522
    site 5:
        -2.62813   -0.00000    0.00174
        -0.00000   -2.61528    0.00000
         0.00072    0.00000   -2.09485
    site 6:
         1.09860   -0.00000    0.00008
        -0.00000    1.10594    0.00000
         0.00025    0.00000    1.67972
    site 7:
         1.10823    0.00000    0.00142
        -0.00000    1.11527    0.00000
         0.00053    0.00000    1.75566
    site 8:
         1.10887   -0.00000    0.00067
        -0.00000    1.11575    0.00000
         0.00013    0.00000    1.76636
    site 9:
         1.09236    0.00000    0.00092
        -0.00000    1.09916    0.00000
         0.00013    0.00000    2.01340
    site 10:
         1.10797   -0.00000    0.00092
        -0.00000    1.11496    0.00000
         0.00066    0.00000    1.75476
    site 11:
         1.08338   -0.00000    0.00054
        -0.00000    1.09029    0.00000
        -0.00012    0.00000    1.60544
    site 12:
        -2.56686   -0.00000   -0.00047
        -0.00000   -2.55203    0.00000
        -0.00040    0.00000   -1.70328
    site 13:
        -2.57473   -0.00000   -0.00043
        -0.00000   -2.56068    0.00000
        -0.00054    0.00000   -1.74571
    site 14:
        -2.58869   -0.00000   -0.00078
        -0.00000   -2.57316    0.00000
         0.00103    0.00000   -1.75634
    site 15:
        -2.58752   -0.00000    0.00109
        -0.00000   -2.57181    0.00000
         0.00188    0.00000   -1.77712
    site 16:
        -2.57604   -0.00000   -0.00104
        -0.00000   -2.56196    0.00000
         0.00026    0.00000   -1.75006
    site 17:
        -2.57512   -0.00000   -0.00091
        -0.00000   -2.56190    0.00000
         0.00060    0.00000   -1.73076
    site 18:
         2.04523    0.00000    0.00317
         0.00000    2.04346   -0.00000
         0.00295   -0.00000    1.53320
    site 19:
         2.13208    0.00000   -0.00296
         0.00000    2.08649   -0.00000
        -0.00095   -0.00000    0.35562
    site 20:
         2.06816    0.00000   -0.00010
         0.00000    2.06733   -0.00000
         0.00013   -0.00000    1.28156
    site 21:
         2.01776    0.00000   -0.00004
         0.00000    1.98896   -0.00000
        -0.00008   -0.00000    0.78863
    site 22:
         2.02384    0.00000    0.00017
         0.00000    1.99234   -0.00000
        -0.00058   -0.00000    0.77909
    site 23:
         2.06916   -0.00000   -0.00151
        -0.00000    2.06564   -0.00000
        -0.00177   -0.00000    1.29718
    site 24:
         2.02280    0.00000   -0.00047
         0.00000    1.98931   -0.00000
        -0.00182   -0.00000    0.80352
    site 25:
         2.07511   -0.00000   -0.00251
        -0.00000    2.07215   -0.00000
        -0.00138   -0.00000    1.32708
    site 26:
         2.07083    0.00000   -0.00016
        -0.00000    2.06857   -0.00000
        -0.00050   -0.00000    1.30383
    site 27:
         2.01722    0.00000   -0.00144
         0.00000    1.99152   -0.00000
         0.00024   -0.00000    0.78521
    site 28:
         2.06526    0.00000   -0.00015
         0.00000    2.06322   -0.00000
         0.00025   -0.00000    1.30063
    site 29:
         2.02315    0.00000   -0.00099
         0.00000    1.99131   -0.00000
        -0.00085   -0.00000    0.76836
  Z* charge neutrality: 1.441e-1 e pre-enforcement
  solved inside a basis spanned on kpoints, on 16×16×1 k-points, which do not settle them: ε∞ is read to err by 4.2e-1, Z* by 2.6e-1 e
```

From the change between its meshes, our DFT code puts the error of ε∞ at 0.42 and that of the charges at 0.26 e.

The principal values of the electronic permittivity ε∞ are 5.802, 8.119 and 8.137, with a mean of 7.352. Their square roots, 2.409, 2.849 and 2.852, are the refractive indices well below the gap and above the vibrations.

The log of the vibrations tells of the occupations.

#### Born charges

A Born charge Z*(αβ) is the dipole along α that appears for each Å that the atom moves along β, which is also the force along β in a field along α. The charges have to sum to zero over the cell. Our DFT code's raw ones missed that by 0.14 e, which it took off itself. The printed tensors come to the following in e, for one atom of each site:

| Site | Atoms | Mean | Principal values of the symmetric part |
| --- | --- | --- | --- |
| Se1 | 1 | -2.411 | -2.65 -2.64 -1.95 |
| Se2 | 1 | -2.444 | -2.62 -2.61 -2.10 |
| Se3 | 1 | -2.438 | -2.62 -2.61 -2.09 |
| Se4 | 1 | -2.444 | -2.62 -2.60 -2.11 |
| Se5 | 1 | -2.442 | -2.62 -2.61 -2.10 |
| Se6 | 1 | -2.446 | -2.63 -2.62 -2.09 |
| Na1 | 1 | 1.295 | 1.10 1.11 1.68 |
| Na2 | 1 | 1.326 | 1.11 1.12 1.76 |
| Na3 | 1 | 1.330 | 1.11 1.12 1.77 |
| Na4 | 1 | 1.402 | 1.09 1.10 2.01 |
| Na5 | 1 | 1.326 | 1.11 1.11 1.75 |
| Na6 | 1 | 1.260 | 1.08 1.09 1.61 |
| As1 | 1 | -2.274 | -2.57 -2.55 -1.70 |
| As2 | 1 | -2.294 | -2.57 -2.56 -1.75 |
| As3 | 1 | -2.306 | -2.59 -2.57 -1.76 |
| As4 | 1 | -2.312 | -2.59 -2.57 -1.78 |
| As5 | 1 | -2.296 | -2.58 -2.56 -1.75 |
| As6 | 1 | -2.289 | -2.58 -2.56 -1.73 |
| Zn1 | 1 | 1.874 | 1.53 2.04 2.05 |
| Zn2 | 1 | 1.525 | 0.36 2.09 2.13 |
| Zn3 | 1 | 1.806 | 1.28 2.07 2.07 |
| Zn4 | 1 | 1.598 | 0.79 1.99 2.02 |
| Zn5 | 1 | 1.598 | 0.78 1.99 2.02 |
| Zn6 | 1 | 1.811 | 1.30 2.07 2.07 |
| Zn7 | 1 | 1.605 | 0.80 1.99 2.02 |
| Zn8 | 1 | 1.825 | 1.33 2.07 2.08 |
| Zn9 | 1 | 1.814 | 1.30 2.07 2.07 |
| Zn10 | 1 | 1.598 | 0.79 1.99 2.02 |
| Zn11 | 1 | 1.810 | 1.30 2.06 2.07 |
| Zn12 | 1 | 1.594 | 0.77 1.99 2.02 |

The mean Born charges are -2.44 on Se (nominally -2), +1.32 on Na (nominally +1), -2.30 on As (nominally -3) and +1.70 on Zn (nominally +2). A Born charge differs from the ion's own charge because electrons shift along the bonds as their lengths change. The nominal charges are only those assumed for the formula, and needn't be the ions' own.

#### The lattice's part

In a slow field the ions move too, along the modes that were calculated for the vibrations at Γ. A mode with the mass-weighted eigenvector e has the dipole p(α) = Σ Z*(αβ) e(β)/√m, summed over the atoms, and adds 4π(e²/4πε₀) p(α) p(β)/(V ω²) to the permittivity, where e²/4πε₀ = 14.400 eV Å.

For the mode that adds most, at 65 cm⁻¹ (A′), |p|² is 0.17555 e²/amu, ω² is 0.01556 eV/Å²/amu and V is 635.41 Å³. So it adds 4π × 14.400 × 0.17555/(635.41 × 0.01556) = 3.212 to the trace, or 1.071 to the mean. All the real modes that carry a dipole follow.

| cm⁻¹ | Symmetry | Dipole p (e/√amu) | Δε xx | yy | zz | yz | xz | xy | Mean |
| --- | --- | --- | --- | --- | --- | --- | --- | --- | --- |
| 13.9 | A′ | 0.0022 0.0000 -0.0001 | 0.002 | 0.000 | 0.000 | 0.000 | 0.000 | 0.000 | 0.001 |
| 14.0 | A″ | 0.0000 0.0019 0.0000 | 0.000 | 0.001 | 0.000 | 0.000 | 0.000 | 0.000 | 0.000 |
| 14.9 | A′ | -0.0023 0.0000 0.0001 | 0.002 | 0.000 | 0.000 | 0.000 | 0.000 | 0.000 | 0.001 |
| 14.9 | A″ | 0.0000 0.0020 0.0000 | 0.000 | 0.001 | 0.000 | 0.000 | 0.000 | 0.000 | 0.000 |
| 25.9 | A′ | -0.0001 0.0000 0.0361 | 0.000 | 0.000 | 0.151 | 0.000 | -0.001 | 0.000 | 0.050 |
| 26.4 | A′ | 0.0000 0.0000 0.0030 | 0.000 | 0.000 | 0.001 | 0.000 | 0.000 | 0.000 | 0.000 |
| 26.6 | A′ | -0.0020 0.0000 0.0005 | 0.000 | 0.000 | 0.000 | 0.000 | 0.000 | 0.000 | 0.000 |
| 26.6 | A″ | 0.0000 -0.0028 0.0000 | 0.000 | 0.001 | 0.000 | 0.000 | 0.000 | 0.000 | 0.000 |
| 28.7 | A′ | 0.0041 0.0000 -0.0001 | 0.002 | 0.000 | 0.000 | 0.000 | 0.000 | 0.000 | 0.001 |
| 28.7 | A″ | 0.0000 -0.0034 0.0000 | 0.000 | 0.001 | 0.000 | 0.000 | 0.000 | 0.000 | 0.000 |
| 37.6 | A′ | 0.0066 0.0000 -0.0002 | 0.002 | 0.000 | 0.000 | 0.000 | 0.000 | 0.000 | 0.001 |
| 37.6 | A″ | 0.0000 0.0062 0.0000 | 0.000 | 0.002 | 0.000 | 0.000 | 0.000 | 0.000 | 0.001 |
| 41.7 | A′ | 0.0068 0.0000 -0.0001 | 0.002 | 0.000 | 0.000 | 0.000 | 0.000 | 0.000 | 0.001 |
| 41.7 | A″ | 0.0000 0.0061 0.0000 | 0.000 | 0.002 | 0.000 | 0.000 | 0.000 | 0.000 | 0.001 |
| 47.3 | A′ | -0.0002 0.0000 -0.0211 | 0.000 | 0.000 | 0.015 | 0.000 | 0.000 | 0.000 | 0.005 |
| 47.6 | A′ | -0.0145 0.0000 0.0012 | 0.007 | 0.000 | 0.000 | 0.000 | -0.001 | 0.000 | 0.002 |
| 47.6 | A″ | 0.0000 0.0133 0.0000 | 0.000 | 0.006 | 0.000 | 0.000 | 0.000 | 0.000 | 0.002 |
| 48.0 | A′ | -0.0003 0.0000 -0.0191 | 0.000 | 0.000 | 0.012 | 0.000 | 0.000 | 0.000 | 0.004 |
| 49.5 | A′ | -0.0062 0.0000 0.0001 | 0.001 | 0.000 | 0.000 | 0.000 | 0.000 | 0.000 | 0.000 |
| 49.5 | A″ | 0.0000 -0.0040 0.0000 | 0.000 | 0.001 | 0.000 | 0.000 | 0.000 | 0.000 | 0.000 |
| 53.7 | A′ | -0.0082 0.0000 -0.0002 | 0.002 | 0.000 | 0.000 | 0.000 | 0.000 | 0.000 | 0.001 |
| 53.8 | A″ | 0.0000 0.0090 0.0000 | 0.000 | 0.002 | 0.000 | 0.000 | 0.000 | 0.000 | 0.001 |
| 56.0 | A″ | 0.0000 0.0021 0.0000 | 0.000 | 0.000 | 0.000 | 0.000 | 0.000 | 0.000 | 0.000 |
| 56.0 | A′ | -0.0049 0.0000 -0.0004 | 0.001 | 0.000 | 0.000 | 0.000 | 0.000 | 0.000 | 0.000 |
| 57.2 | A′ | -0.0001 0.0000 -0.0108 | 0.000 | 0.000 | 0.003 | 0.000 | 0.000 | 0.000 | 0.001 |
| 58.0 | A″ | 0.0000 0.0012 0.0000 | 0.000 | 0.000 | 0.000 | 0.000 | 0.000 | 0.000 | 0.000 |
| 58.0 | A′ | 0.0000 0.0000 -0.0004 | 0.000 | 0.000 | 0.000 | 0.000 | 0.000 | 0.000 | 0.000 |
| 65.1 | A′ | -0.0003 0.0000 0.4190 | 0.000 | 0.000 | 3.212 | 0.000 | -0.002 | 0.000 | 1.071 |
| 73.3 | A′ | 0.0003 0.0000 -0.0003 | 0.000 | 0.000 | 0.000 | 0.000 | 0.000 | 0.000 | 0.000 |
| 73.5 | A′ | 0.0001 0.0000 0.0174 | 0.000 | 0.000 | 0.004 | 0.000 | 0.000 | 0.000 | 0.001 |
| 74.1 | A′ | 0.0000 0.0000 0.0131 | 0.000 | 0.000 | 0.002 | 0.000 | 0.000 | 0.000 | 0.001 |
| 75.8 | A′ | -0.0003 0.0000 -0.0555 | 0.000 | 0.000 | 0.041 | 0.000 | 0.000 | 0.000 | 0.014 |
| 79.3 | A′ | 0.0003 0.0000 0.0239 | 0.000 | 0.000 | 0.007 | 0.000 | 0.000 | 0.000 | 0.002 |
| 103.0 | A′ | -0.0898 0.0000 0.0014 | 0.059 | 0.000 | 0.000 | 0.000 | -0.001 | 0.000 | 0.020 |
| 103.3 | A″ | 0.0000 0.0887 0.0000 | 0.000 | 0.057 | 0.000 | 0.000 | 0.000 | 0.000 | 0.019 |
| 128.7 | A″ | 0.0000 -0.1289 0.0000 | 0.000 | 0.078 | 0.000 | 0.000 | 0.000 | 0.000 | 0.026 |
| 128.8 | A′ | 0.1246 0.0000 0.0027 | 0.072 | 0.000 | 0.000 | 0.000 | 0.002 | 0.000 | 0.024 |
| 129.2 | A″ | 0.0000 0.0029 0.0000 | 0.000 | 0.000 | 0.000 | 0.000 | 0.000 | 0.000 | 0.000 |
| 129.3 | A′ | 0.0004 0.0000 0.0011 | 0.000 | 0.000 | 0.000 | 0.000 | 0.000 | 0.000 | 0.000 |
| 129.4 | A′ | 0.1043 0.0000 -0.0023 | 0.050 | 0.000 | 0.000 | 0.000 | -0.001 | 0.000 | 0.017 |
| 129.5 | A″ | 0.0000 0.0403 0.0000 | 0.000 | 0.008 | 0.000 | 0.000 | 0.000 | 0.000 | 0.003 |
| 129.6 | A′ | -0.0264 0.0000 -0.0002 | 0.003 | 0.000 | 0.000 | 0.000 | 0.000 | 0.000 | 0.001 |
| 129.7 | A″ | 0.0000 -0.1026 0.0000 | 0.000 | 0.049 | 0.000 | 0.000 | 0.000 | 0.000 | 0.016 |
| 137.6 | A′ | 0.2150 0.0000 -0.0013 | 0.189 | 0.000 | 0.000 | 0.000 | -0.001 | 0.000 | 0.063 |
| 137.6 | A″ | 0.0000 0.2172 0.0000 | 0.000 | 0.193 | 0.000 | 0.000 | 0.000 | 0.000 | 0.064 |
| 138.6 | A′ | 0.0016 0.0000 -0.0880 | 0.000 | 0.000 | 0.031 | 0.000 | -0.001 | 0.000 | 0.010 |
| 142.5 | A′ | -0.0013 0.0000 0.2461 | 0.000 | 0.000 | 0.231 | 0.000 | -0.001 | 0.000 | 0.077 |
| 145.5 | A′ | -0.0009 0.0000 0.0467 | 0.000 | 0.000 | 0.008 | 0.000 | 0.000 | 0.000 | 0.003 |
| 147.1 | A′ | -0.3435 0.0000 0.0027 | 0.422 | 0.000 | 0.000 | 0.000 | -0.003 | 0.000 | 0.141 |
| 147.1 | A″ | 0.0000 -0.3428 0.0000 | 0.000 | 0.421 | 0.000 | 0.000 | 0.000 | 0.000 | 0.140 |
| 147.5 | A″ | 0.0000 -0.3704 0.0000 | 0.000 | 0.488 | 0.000 | 0.000 | 0.000 | 0.000 | 0.163 |
| 147.6 | A″ | 0.0000 -0.4555 0.0000 | 0.000 | 0.737 | 0.000 | 0.000 | 0.000 | 0.000 | 0.246 |
| 147.7 | A″ | 0.0000 0.4913 0.0000 | 0.000 | 0.857 | 0.000 | 0.000 | 0.000 | 0.000 | 0.286 |
| 147.7 | A′ | -0.0747 0.0000 0.0039 | 0.020 | 0.000 | 0.000 | 0.000 | -0.001 | 0.000 | 0.007 |
| 147.7 | A′ | -0.5101 0.0000 -0.0113 | 0.924 | 0.000 | 0.000 | 0.000 | 0.021 | 0.000 | 0.308 |
| 147.7 | A′ | -0.5707 0.0000 -0.0061 | 1.155 | 0.000 | 0.000 | 0.000 | 0.012 | 0.000 | 0.385 |
| 148.3 | A′ | 0.4556 0.0000 -0.0099 | 0.731 | 0.000 | 0.000 | 0.000 | -0.016 | 0.000 | 0.244 |
| 148.5 | A″ | 0.0000 -0.4541 0.0000 | 0.000 | 0.725 | 0.000 | 0.000 | 0.000 | 0.000 | 0.242 |
| 149.9 | A′ | 0.0111 0.0000 -0.5301 | 0.000 | 0.000 | 0.968 | 0.000 | -0.020 | 0.000 | 0.323 |
| 151.5 | A″ | 0.0000 0.5096 0.0000 | 0.000 | 0.877 | 0.000 | 0.000 | 0.000 | 0.000 | 0.292 |
| 151.5 | A′ | 0.5039 0.0000 0.0097 | 0.856 | 0.000 | 0.000 | 0.000 | 0.016 | 0.000 | 0.286 |
| 151.8 | A′ | -0.0508 0.0000 0.0451 | 0.009 | 0.000 | 0.007 | 0.000 | -0.008 | 0.000 | 0.005 |
| 157.3 | A′ | 0.0010 0.0000 -0.0594 | 0.000 | 0.000 | 0.011 | 0.000 | 0.000 | 0.000 | 0.004 |
| 175.5 | A′ | -0.0011 0.0000 -0.9705 | 0.000 | 0.000 | 2.368 | 0.000 | 0.003 | 0.000 | 0.789 |
| 204.4 | A′ | -0.0015 0.0000 0.0159 | 0.000 | 0.000 | 0.000 | 0.000 | 0.000 | 0.000 | 0.000 |
| 205.2 | A′ | 0.0008 0.0000 0.0664 | 0.000 | 0.000 | 0.008 | 0.000 | 0.000 | 0.000 | 0.003 |
| 206.5 | A′ | -0.0006 0.0000 -0.0197 | 0.000 | 0.000 | 0.001 | 0.000 | 0.000 | 0.000 | 0.000 |
| 207.9 | A′ | -0.0001 0.0000 -0.0100 | 0.000 | 0.000 | 0.000 | 0.000 | 0.000 | 0.000 | 0.000 |
| 210.4 | A′ | -0.0004 0.0000 -0.1891 | 0.000 | 0.000 | 0.063 | 0.000 | 0.000 | 0.000 | 0.021 |
| 228.2 | A′ | -0.0006 0.0000 0.2762 | 0.000 | 0.000 | 0.113 | 0.000 | 0.000 | 0.000 | 0.038 |
| 233.0 | A′ | -0.0002 0.0000 -0.0006 | 0.000 | 0.000 | 0.000 | 0.000 | 0.000 | 0.000 | 0.000 |
| 234.9 | A′ | 0.0001 0.0000 0.0107 | 0.000 | 0.000 | 0.000 | 0.000 | 0.000 | 0.000 | 0.000 |
| 236.3 | A′ | 0.0001 0.0000 0.0137 | 0.000 | 0.000 | 0.000 | 0.000 | 0.000 | 0.000 | 0.000 |
| 236.8 | A′ | 0.0000 0.0000 -0.0027 | 0.000 | 0.000 | 0.000 | 0.000 | 0.000 | 0.000 | 0.000 |
| 238.0 | A′ | 0.0002 0.0000 0.0338 | 0.000 | 0.000 | 0.002 | 0.000 | 0.000 | 0.000 | 0.001 |
| 262.3 | A′ | -0.3847 0.0000 0.0003 | 0.167 | 0.000 | 0.000 | 0.000 | 0.000 | 0.000 | 0.056 |
| 262.3 | A″ | 0.0000 0.3806 0.0000 | 0.000 | 0.163 | 0.000 | 0.000 | 0.000 | 0.000 | 0.054 |
| 262.7 | A′ | -0.3757 0.0000 0.0002 | 0.158 | 0.000 | 0.000 | 0.000 | 0.000 | 0.000 | 0.053 |
| 262.7 | A″ | 0.0000 -0.3717 0.0000 | 0.000 | 0.155 | 0.000 | 0.000 | 0.000 | 0.000 | 0.052 |
| 265.3 | A″ | 0.0000 -0.3754 0.0000 | 0.000 | 0.155 | 0.000 | 0.000 | 0.000 | 0.000 | 0.052 |
| 265.4 | A′ | -0.3783 0.0000 0.0000 | 0.157 | 0.000 | 0.000 | 0.000 | 0.000 | 0.000 | 0.052 |
| 265.5 | A″ | 0.0000 -0.3812 0.0000 | 0.000 | 0.160 | 0.000 | 0.000 | 0.000 | 0.000 | 0.053 |
| 265.6 | A′ | 0.3851 0.0000 0.0000 | 0.163 | 0.000 | 0.000 | 0.000 | 0.000 | 0.000 | 0.054 |
| 265.8 | A′ | 0.3972 0.0000 -0.0001 | 0.173 | 0.000 | 0.000 | 0.000 | 0.000 | 0.000 | 0.058 |
| 265.8 | A″ | 0.0000 0.3931 0.0000 | 0.000 | 0.169 | 0.000 | 0.000 | 0.000 | 0.000 | 0.056 |
| 279.0 | A″ | 0.0000 -0.3846 0.0000 | 0.000 | 0.147 | 0.000 | 0.000 | 0.000 | 0.000 | 0.049 |
| 279.0 | A′ | -0.3899 0.0000 0.0001 | 0.151 | 0.000 | 0.000 | 0.000 | 0.000 | 0.000 | 0.050 |

With ε∞, the static permittivity is:

```
13.618   0.000  -0.003
 0.000  13.574   0.000
-0.003   0.000  13.065
```

Its principal values are 13.06, 13.57 and 13.62, with a mean of 13.42, of which the lattice gives 45%. It is the value at fixed cell shape, harmonic and at 0 K.

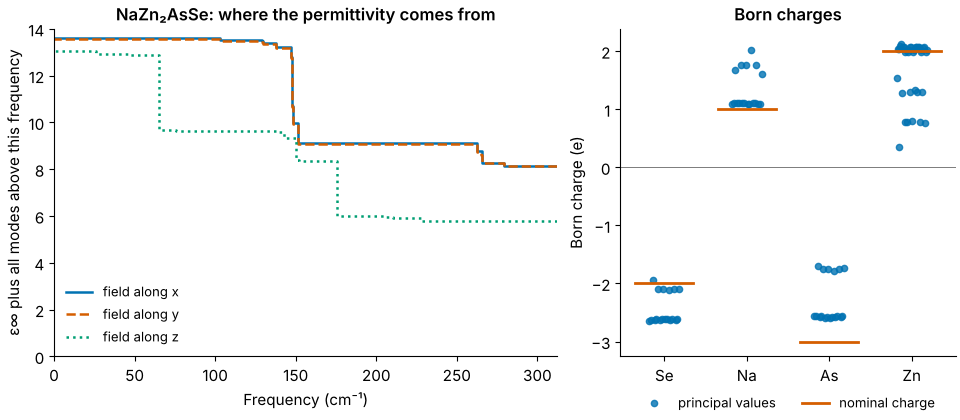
Left: the diagonal entries of the permittivity of ordering F2-56 (Cm), as ε∞ plus what each real polar mode adds, summed from the highest mode down, so that they reach the static values at zero frequency. Right: the three principal values of the Born charge of each site, by element.

#### Longitudinal modes

A long longitudinal wave of polarisation carries its own field, which stiffens it. For a wave along the unit vector q, the dynamical matrix gains 4π(e²/4πε₀) (q·p)(q·p)′/(V q·ε∞·q) between any two polar modes. The table has the polar modes' frequencies in cm⁻¹, in order, without that field and for waves along each axis. A row needn't be one mode throughout, since the field mixes them.

| No field | q along x | q along y | q along z |
| --- | --- | --- | --- |
| 13.9 | 13.9 | 13.9 | 13.9 |
| 14.0 | 14.0 | 14.0 | 14.0 |
| 14.9 | 14.9 | 14.9 | 14.9 |
| 14.9 | 14.9 | 14.9 | 14.9 |
| 25.9 | 25.9 | 25.9 | 26.0 |
| 26.4 | 26.4 | 26.4 | 26.4 |
| 26.6 | 26.6 | 26.6 | 26.6 |
| 26.6 | 26.6 | 26.6 | 26.6 |
| 28.7 | 28.7 | 28.7 | 28.7 |
| 28.7 | 28.7 | 28.7 | 28.7 |
| 37.6 | 37.6 | 37.6 | 37.6 |
| 37.6 | 37.6 | 37.6 | 37.6 |
| 41.7 | 41.7 | 41.7 | 41.7 |
| 41.7 | 41.7 | 41.7 | 41.7 |
| 47.3 | 47.3 | 47.3 | 47.3 |
| 47.6 | 47.6 | 47.6 | 47.6 |
| 47.6 | 47.6 | 47.6 | 47.6 |
| 48.0 | 48.0 | 48.0 | 48.1 |
| 49.5 | 49.5 | 49.5 | 49.5 |
| 49.5 | 49.5 | 49.5 | 49.5 |
| 53.7 | 53.8 | 53.7 | 53.7 |
| 53.8 | 53.8 | 53.8 | 53.8 |
| 56.0 | 56.0 | 56.0 | 56.0 |
| 56.0 | 56.0 | 56.0 | 56.0 |
| 57.2 | 57.2 | 57.2 | 57.2 |
| 58.0 | 58.0 | 58.0 | 58.0 |
| 58.0 | 58.0 | 58.0 | 58.0 |
| 65.1 | 65.1 | 65.1 | 73.3 |
| 73.3 | 73.3 | 73.3 | 73.3 |
| 73.5 | 73.5 | 73.5 | 73.8 |
| 74.1 | 74.1 | 74.1 | 74.2 |
| 75.8 | 75.8 | 75.8 | 76.5 |
| 79.3 | 79.3 | 79.3 | 79.4 |
| 103.0 | 103.1 | 103.0 | 103.0 |
| 103.3 | 103.3 | 103.5 | 103.3 |
| 128.7 | 128.7 | 128.8 | 128.7 |
| 128.8 | 129.0 | 128.9 | 128.8 |
| 129.2 | 129.2 | 129.2 | 129.2 |
| 129.3 | 129.3 | 129.3 | 129.3 |
| 129.4 | 129.5 | 129.4 | 129.4 |
| 129.5 | 129.6 | 129.5 | 129.5 |
| 129.6 | 129.6 | 129.6 | 129.6 |
| 129.7 | 129.7 | 129.8 | 129.7 |
| 137.6 | 137.6 | 137.6 | 137.6 |
| 137.6 | 137.9 | 138.0 | 137.6 |
| 138.6 | 138.6 | 138.6 | 138.6 |
| 142.5 | 142.5 | 142.5 | 143.2 |
| 145.5 | 145.5 | 145.5 | 145.5 |
| 147.1 | 147.1 | 147.1 | 147.1 |
| 147.1 | 147.2 | 147.2 | 147.1 |
| 147.5 | 147.5 | 147.6 | 147.5 |
| 147.6 | 147.6 | 147.6 | 147.6 |
| 147.7 | 147.7 | 147.7 | 147.7 |
| 147.7 | 147.7 | 147.7 | 147.7 |
| 147.7 | 147.7 | 147.7 | 147.7 |
| 147.7 | 148.2 | 148.2 | 147.7 |
| 148.3 | 148.5 | 148.3 | 148.3 |
| 148.5 | 149.9 | 149.9 | 148.5 |
| 149.9 | 150.7 | 150.6 | 151.5 |
| 151.5 | 151.5 | 151.5 | 151.5 |
| 151.5 | 151.8 | 151.8 | 151.8 |
| 151.8 | 157.3 | 157.3 | 154.7 |
| 157.3 | 175.5 | 175.5 | 157.5 |
| 175.5 | 178.1 | 178.2 | 204.2 |
| 204.4 | 204.4 | 204.4 | 204.5 |
| 205.2 | 205.2 | 205.2 | 206.4 |
| 206.5 | 206.5 | 206.5 | 207.0 |
| 207.9 | 207.9 | 207.9 | 207.9 |
| 210.4 | 210.4 | 210.4 | 217.0 |
| 228.2 | 228.2 | 228.2 | 233.0 |
| 233.0 | 233.0 | 233.0 | 234.9 |
| 234.9 | 234.9 | 234.9 | 235.9 |
| 236.3 | 236.3 | 236.3 | 236.5 |
| 236.8 | 236.8 | 236.8 | 236.8 |
| 238.0 | 238.0 | 238.0 | 238.4 |
| 262.3 | 262.3 | 262.3 | 262.3 |
| 262.3 | 262.5 | 262.5 | 262.3 |
| 262.7 | 262.7 | 262.7 | 262.7 |
| 262.7 | 263.6 | 263.6 | 262.7 |
| 265.3 | 265.3 | 265.4 | 265.3 |
| 265.4 | 265.4 | 265.4 | 265.4 |
| 265.5 | 265.5 | 265.6 | 265.5 |
| 265.6 | 265.7 | 265.7 | 265.6 |
| 265.8 | 265.8 | 265.8 | 265.8 |
| 265.8 | 274.3 | 274.3 | 265.8 |
| 279.0 | 279.0 | 279.0 | 279.0 |
| 279.0 | 288.3 | 288.0 | 279.0 |

The Lyddane–Sachs–Teller relation checks the bookkeeping: the product of the squared frequencies with the field, over that without it, has to equal ε(0)/ε∞ along q. Along x the product is 1.674, and 13.618/8.137 = 1.674. Along y the product is 1.672, and 13.574/8.119 = 1.672. Along z the product is 2.252, and 13.065/5.802 = 2.252.

Over all directions the highest polar vibration reaches 288 cm⁻¹, against 279 without the field.

#### Error bars

The mean of ε∞ is 7.35 ± 0.42. Worked out again, it changes by 0.420 with ε∞ raised by the program's estimate of its error.

The mean static permittivity is 13.42 ± 1.32. Worked out again, it changes by 0.018 with every frequency raised by 0.15%, as the tests moved the first frozen mode, with its noise added in quadrature; by 1.248 with the Born charges raised by the program's estimate of their error; by 0.420 with ε∞ raised by the program's estimate of its error. In quadrature those give 1.317.

By our DFT code's own warning the response is unsettled on its k-mesh, so the true error from the mesh may be several times these bars.

The error bars are numerical, and rounded up. They leave out the functional's own error, which is usually the larger, and all effects of temperature.

### Ordering F2-17 (R3m)

#### The electrons' response

A steady field polarises the electrons while the nuclei stay where they are. Density-functional perturbation theory gives that response, local fields included, here in r²SCAN in our DFT code, starting from a mesh of 7×7×1 k-points. The cell is the one that was relaxed for the vibrations, in r²SCAN+rVV10, and the axes are its Cartesian ones. The gap in this run is 0.79 eV. Our DFT code warns that this mesh is coarse for a field, which can put ε∞ off by several percent.

It printed the following, with the sites numbered from 0 in the order Na1, Na2, Na3, Na4, Na5, Na6, Zn1, Zn2, Zn3, Zn4, Zn5, Zn6, Zn7, Zn8, Zn9, Zn10, Zn11, Zn12, As1, As2, As3, As4, As5, As6, Se1, Se2, Se3, Se4, Se5, Se6.

```
  ε∞ (high-frequency dielectric tensor):
        8.127728    -0.000000     0.000033
       -0.000000     8.127728     0.000031
        0.000033     0.000031     5.799428
  Born effective charges Z* (e; rows j = field, columns β = displacement):
    site 0:
         1.10466    0.00000   -0.00001
         0.00000    1.10466   -0.00001
        -0.00001   -0.00001    1.67963
    site 1:
         1.11443    0.00000   -0.00001
         0.00000    1.11443   -0.00001
        -0.00001   -0.00001    1.75408
    site 2:
         1.11367    0.00000   -0.00001
         0.00000    1.11367   -0.00001
        -0.00001   -0.00001    1.75355
    site 3:
         1.07473    0.00000   -0.00001
         0.00000    1.07473   -0.00001
        -0.00001   -0.00001    1.87561
    site 4:
         1.08878    0.00000   -0.00001
         0.00000    1.08878   -0.00001
        -0.00001   -0.00001    1.60396
    site 5:
         1.13893    0.00000   -0.00001
         0.00000    1.13893   -0.00001
        -0.00001   -0.00001    1.89790
    site 6:
         2.04961   -0.00000    0.00001
        -0.00000    2.04961    0.00001
         0.00001    0.00001    1.51821
    site 7:
         2.11179   -0.00000    0.00002
        -0.00000    2.11179    0.00002
         0.00002    0.00002    0.35406
    site 8:
         2.06889   -0.00000    0.00001
        -0.00000    2.06889    0.00001
         0.00001    0.00001    1.28140
    site 9:
         2.00540   -0.00000    0.00002
        -0.00000    2.00540    0.00002
         0.00002    0.00002    0.78617
    site 10:
         2.06920   -0.00000    0.00001
        -0.00000    2.06920    0.00001
         0.00001    0.00001    1.33976
    site 11:
         2.00696   -0.00000    0.00002
        -0.00000    2.00696    0.00002
         0.00002    0.00002    0.78671
    site 12:
         2.06856   -0.00000    0.00001
        -0.00000    2.06856    0.00001
         0.00001    0.00001    1.30461
    site 13:
         2.00917   -0.00000    0.00002
        -0.00000    2.00917    0.00002
         0.00002    0.00002    0.77528
    site 14:
         2.06483   -0.00000    0.00001
        -0.00000    2.06483    0.00001
         0.00001    0.00001    1.30063
    site 15:
         2.00951   -0.00000    0.00002
        -0.00000    2.00951    0.00002
         0.00002    0.00002    0.76748
    site 16:
         2.01180   -0.00000    0.00002
        -0.00000    2.01180    0.00002
         0.00002    0.00002    0.78093
    site 17:
         2.06798   -0.00000    0.00001
        -0.00000    2.06798    0.00001
         0.00001    0.00001    1.33020
    site 18:
        -2.56780    0.00000   -0.00001
         0.00000   -2.56780   -0.00001
        -0.00001   -0.00001   -1.70178
    site 19:
        -2.57347    0.00000   -0.00001
         0.00000   -2.57347   -0.00001
        -0.00001   -0.00001   -1.74509
    site 20:
        -2.57248    0.00000   -0.00001
         0.00000   -2.57248   -0.00001
        -0.00001   -0.00001   -1.75333
    site 21:
        -2.57926    0.00000   -0.00001
         0.00000   -2.57926   -0.00001
        -0.00001   -0.00001   -1.74910
    site 22:
        -2.57385    0.00000   -0.00001
         0.00000   -2.57385   -0.00001
        -0.00001   -0.00001   -1.72870
    site 23:
        -2.58628    0.00000   -0.00001
         0.00000   -2.58628   -0.00001
        -0.00001   -0.00001   -1.76214
    site 24:
        -2.65386    0.00000   -0.00001
         0.00000   -2.65386   -0.00001
        -0.00001   -0.00001   -1.93631
    site 25:
        -2.61655    0.00000   -0.00001
         0.00000   -2.61655   -0.00001
        -0.00001   -0.00001   -2.10143
    site 26:
        -2.61096    0.00000   -0.00001
         0.00000   -2.61096   -0.00001
        -0.00001   -0.00001   -2.11421
    site 27:
        -2.61861    0.00000   -0.00001
         0.00000   -2.61861   -0.00001
        -0.00001   -0.00001   -2.09864
    site 28:
        -2.62076    0.00000   -0.00001
         0.00000   -2.62076   -0.00001
        -0.00001   -0.00001   -2.09291
    site 29:
        -2.60501    0.00000   -0.00001
         0.00000   -2.60501   -0.00001
        -0.00001   -0.00001   -2.10651
  Z* charge neutrality: 8.377e-2 e pre-enforcement
  solved inside a basis spanned on kpoints, on 16×16×1 k-points, which do not settle them: ε∞ is read to err by 4.3e-1, Z* by 2.5e-1 e
```

From the change between its meshes, our DFT code puts the error of ε∞ at 0.43 and that of the charges at 0.25 e.

The principal values of the electronic permittivity ε∞ are 5.799, 8.128 and 8.128, with a mean of 7.352. Their square roots, 2.408, 2.851 and 2.851, are the refractive indices well below the gap and above the vibrations.

#### Born charges

A Born charge Z*(αβ) is the dipole along α that appears for each Å that the atom moves along β, which is also the force along β in a field along α. The charges have to sum to zero over the cell. Our DFT code's raw ones missed that by 0.084 e, which it took off itself. The printed tensors come to the following in e, for one atom of each site:

| Site | Atoms | Mean | Principal values of the symmetric part |
| --- | --- | --- | --- |
| Na1 | 1 | 1.296 | 1.10 1.10 1.68 |
| Na2 | 1 | 1.328 | 1.11 1.11 1.75 |
| Na3 | 1 | 1.327 | 1.11 1.11 1.75 |
| Na4 | 1 | 1.342 | 1.07 1.07 1.88 |
| Na5 | 1 | 1.261 | 1.09 1.09 1.60 |
| Na6 | 1 | 1.392 | 1.14 1.14 1.90 |
| Zn1 | 1 | 1.872 | 1.52 2.05 2.05 |
| Zn2 | 1 | 1.526 | 0.35 2.11 2.11 |
| Zn3 | 1 | 1.806 | 1.28 2.07 2.07 |
| Zn4 | 1 | 1.599 | 0.79 2.01 2.01 |
| Zn5 | 1 | 1.826 | 1.34 2.07 2.07 |
| Zn6 | 1 | 1.600 | 0.79 2.01 2.01 |
| Zn7 | 1 | 1.814 | 1.30 2.07 2.07 |
| Zn8 | 1 | 1.598 | 0.78 2.01 2.01 |
| Zn9 | 1 | 1.810 | 1.30 2.06 2.06 |
| Zn10 | 1 | 1.595 | 0.77 2.01 2.01 |
| Zn11 | 1 | 1.602 | 0.78 2.01 2.01 |
| Zn12 | 1 | 1.822 | 1.33 2.07 2.07 |
| As1 | 1 | -2.279 | -2.57 -2.57 -1.70 |
| As2 | 1 | -2.297 | -2.57 -2.57 -1.75 |
| As3 | 1 | -2.299 | -2.57 -2.57 -1.75 |
| As4 | 1 | -2.303 | -2.58 -2.58 -1.75 |
| As5 | 1 | -2.292 | -2.57 -2.57 -1.73 |
| As6 | 1 | -2.312 | -2.59 -2.59 -1.76 |
| Se1 | 1 | -2.415 | -2.65 -2.65 -1.94 |
| Se2 | 1 | -2.445 | -2.62 -2.62 -2.10 |
| Se3 | 1 | -2.445 | -2.61 -2.61 -2.11 |
| Se4 | 1 | -2.445 | -2.62 -2.62 -2.10 |
| Se5 | 1 | -2.445 | -2.62 -2.62 -2.09 |
| Se6 | 1 | -2.439 | -2.61 -2.61 -2.11 |

The mean Born charges are +1.32 on Na (nominally +1), +1.71 on Zn (nominally +2), -2.30 on As (nominally -3) and -2.44 on Se (nominally -2). A Born charge differs from the ion's own charge because electrons shift along the bonds as their lengths change. The nominal charges are only those assumed for the formula, and needn't be the ions' own.

#### The lattice's part

In a slow field the ions move too, along the modes that were calculated for the vibrations at Γ. A mode with the mass-weighted eigenvector e has the dipole p(α) = Σ Z*(αβ) e(β)/√m, summed over the atoms, and adds 4π(e²/4πε₀) p(α) p(β)/(V ω²) to the permittivity, where e²/4πε₀ = 14.400 eV Å.

For the mode that adds most, at 64 cm⁻¹ (A1), |p|² is 0.16958 e²/amu, ω² is 0.01504 eV/Å²/amu and V is 635.55 Å³. So it adds 4π × 14.400 × 0.16958/(635.55 × 0.01504) = 3.211 to the trace, or 1.070 to the mean. All the real modes that carry a dipole follow.

| cm⁻¹ | Symmetry | Dipole p (e/√amu) | Δε xx | yy | zz | yz | xz | xy | Mean |
| --- | --- | --- | --- | --- | --- | --- | --- | --- | --- |
| 13.7 | E | 0.0006 0.0004 0.0000; -0.0004 0.0006 0.0000 | 0.000 | 0.000 | 0.000 | 0.000 | 0.000 | 0.000 | 0.000 |
| 14.7 | E | 0.0009 -0.0003 0.0000; -0.0003 -0.0009 0.0000 | 0.000 | 0.000 | 0.000 | 0.000 | 0.000 | 0.000 | 0.000 |
| 25.7 | A1 | 0.0000 0.0000 -0.0058 | 0.000 | 0.000 | 0.004 | 0.000 | 0.000 | 0.000 | 0.001 |
| 26.7 | A1 | 0.0000 0.0000 0.0090 | 0.000 | 0.000 | 0.009 | 0.000 | 0.000 | 0.000 | 0.003 |
| 27.0 | E | 0.0034 0.0045 0.0000; 0.0045 -0.0034 0.0000 | 0.003 | 0.003 | 0.000 | 0.000 | 0.000 | 0.000 | 0.002 |
| 28.0 | E | 0.0006 0.0000 0.0000; 0.0000 -0.0006 0.0000 | 0.000 | 0.000 | 0.000 | 0.000 | 0.000 | 0.000 | 0.000 |
| 37.2 | E | 0.0059 0.0024 0.0000; -0.0024 0.0059 0.0000 | 0.002 | 0.002 | 0.000 | 0.000 | 0.000 | 0.000 | 0.002 |
| 41.6 | E | 0.0004 -0.0076 0.0000; 0.0076 0.0004 0.0000 | 0.003 | 0.003 | 0.000 | 0.000 | 0.000 | 0.000 | 0.002 |
| 46.5 | A1 | 0.0000 0.0000 0.0432 | 0.000 | 0.000 | 0.067 | 0.000 | 0.000 | 0.000 | 0.022 |
| 47.2 | E | 0.0147 0.0018 0.0000; -0.0018 0.0147 0.0000 | 0.008 | 0.008 | 0.000 | 0.000 | 0.000 | 0.000 | 0.005 |
| 48.8 | A1 | 0.0000 0.0000 0.0584 | 0.000 | 0.000 | 0.111 | 0.000 | 0.000 | 0.000 | 0.037 |
| 49.6 | E | 0.0006 -0.0003 0.0000; -0.0003 -0.0006 0.0000 | 0.000 | 0.000 | 0.000 | 0.000 | 0.000 | 0.000 | 0.000 |
| 53.9 | E | 0.0114 -0.0029 0.0000; -0.0029 -0.0114 0.0000 | 0.004 | 0.004 | 0.000 | 0.000 | 0.000 | 0.000 | 0.002 |
| 55.7 | E | -0.0014 0.0013 0.0000; 0.0013 0.0014 0.0000 | 0.000 | 0.000 | 0.000 | 0.000 | 0.000 | 0.000 | 0.000 |
| 57.0 | A1 | 0.0000 0.0000 -0.0176 | 0.000 | 0.000 | 0.007 | 0.000 | 0.000 | 0.000 | 0.002 |
| 57.9 | E | 0.0010 0.0004 0.0000; -0.0004 0.0010 0.0000 | 0.000 | 0.000 | 0.000 | 0.000 | 0.000 | 0.000 | 0.000 |
| 63.9 | A1 | 0.0000 0.0000 -0.4118 | 0.000 | 0.000 | 3.211 | 0.000 | 0.000 | 0.000 | 1.070 |
| 72.3 | A1 | 0.0000 0.0000 0.0384 | 0.000 | 0.000 | 0.022 | 0.000 | 0.000 | 0.000 | 0.007 |
| 73.5 | A1 | 0.0000 0.0000 0.0185 | 0.000 | 0.000 | 0.005 | 0.000 | 0.000 | 0.000 | 0.002 |
| 73.8 | A1 | 0.0000 0.0000 0.0078 | 0.000 | 0.000 | 0.001 | 0.000 | 0.000 | 0.000 | 0.000 |
| 76.1 | A1 | 0.0000 0.0000 0.0284 | 0.000 | 0.000 | 0.011 | 0.000 | 0.000 | 0.000 | 0.004 |
| 77.5 | A1 | 0.0000 0.0000 -0.0268 | 0.000 | 0.000 | 0.009 | 0.000 | 0.000 | 0.000 | 0.003 |
| 111.1 | E | -0.1163 0.0256 0.0000; 0.0256 0.1163 0.0000 | 0.089 | 0.089 | 0.000 | 0.000 | 0.000 | 0.000 | 0.059 |
| 122.5 | E | 0.0399 -0.0210 0.0000; 0.0210 0.0399 0.0000 | 0.010 | 0.010 | 0.000 | 0.000 | 0.000 | 0.000 | 0.007 |
| 128.7 | E | 0.0464 0.0419 0.0000; -0.0419 0.0464 0.0000 | 0.018 | 0.018 | 0.000 | 0.000 | 0.000 | 0.000 | 0.012 |
| 129.1 | E | -0.0987 0.0421 0.0000; -0.0421 -0.0987 0.0000 | 0.053 | 0.053 | 0.000 | 0.000 | 0.000 | 0.000 | 0.036 |
| 129.6 | E | 0.0044 0.0049 0.0000; -0.0049 0.0044 0.0000 | 0.000 | 0.000 | 0.000 | 0.000 | 0.000 | 0.000 | 0.000 |
| 137.6 | E | 0.1267 0.1805 0.0000; 0.1805 -0.1267 0.0000 | 0.199 | 0.199 | 0.000 | 0.000 | 0.000 | 0.000 | 0.133 |
| 138.3 | A1 | 0.0000 0.0000 -0.1415 | 0.000 | 0.000 | 0.081 | 0.000 | 0.000 | 0.000 | 0.027 |
| 142.3 | A1 | 0.0000 0.0000 -0.1290 | 0.000 | 0.000 | 0.064 | 0.000 | 0.000 | 0.000 | 0.021 |
| 145.3 | A1 | 0.0000 0.0000 0.0325 | 0.000 | 0.000 | 0.004 | 0.000 | 0.000 | 0.000 | 0.001 |
| 145.9 | E | -0.0834 -0.0631 0.0000; -0.0631 0.0834 0.0000 | 0.040 | 0.040 | 0.000 | 0.000 | 0.000 | 0.000 | 0.027 |
| 147.6 | E | 0.4032 0.1933 0.0000; -0.1933 0.4032 0.0000 | 0.711 | 0.711 | 0.000 | 0.000 | 0.000 | 0.000 | 0.474 |
| 147.7 | E | -0.1852 -0.0270 0.0000; 0.0270 -0.1852 0.0000 | 0.124 | 0.124 | 0.000 | 0.000 | 0.000 | 0.000 | 0.083 |
| 147.7 | E | -0.6003 0.0829 0.0000; -0.0829 -0.6003 0.0000 | 1.303 | 1.303 | 0.000 | 0.000 | 0.000 | 0.000 | 0.869 |
| 148.3 | A1 | 0.0000 0.0000 -0.4822 | 0.000 | 0.000 | 0.819 | 0.000 | 0.000 | 0.000 | 0.273 |
| 148.8 | E | 0.5377 0.2533 0.0000; -0.2533 0.5377 0.0000 | 1.236 | 1.236 | 0.000 | 0.000 | 0.000 | 0.000 | 0.824 |
| 151.5 | E | -0.4492 0.0909 0.0000; -0.0909 -0.4492 0.0000 | 0.709 | 0.709 | 0.000 | 0.000 | 0.000 | 0.000 | 0.472 |
| 153.9 | A1 | 0.0000 0.0000 0.1276 | 0.000 | 0.000 | 0.053 | 0.000 | 0.000 | 0.000 | 0.018 |
| 156.8 | A1 | 0.0000 0.0000 -0.2211 | 0.000 | 0.000 | 0.154 | 0.000 | 0.000 | 0.000 | 0.051 |
| 174.1 | A1 | 0.0000 0.0000 -0.9768 | 0.000 | 0.000 | 2.438 | 0.000 | 0.000 | 0.000 | 0.813 |
| 204.5 | A1 | 0.0000 0.0000 0.0241 | 0.000 | 0.000 | 0.001 | 0.000 | 0.000 | 0.000 | 0.000 |
| 205.0 | A1 | 0.0000 0.0000 -0.0501 | 0.000 | 0.000 | 0.005 | 0.000 | 0.000 | 0.000 | 0.002 |
| 207.1 | A1 | 0.0000 0.0000 0.0176 | 0.000 | 0.000 | 0.001 | 0.000 | 0.000 | 0.000 | 0.000 |
| 208.5 | A1 | 0.0000 0.0000 0.0678 | 0.000 | 0.000 | 0.008 | 0.000 | 0.000 | 0.000 | 0.003 |
| 212.4 | A1 | 0.0000 0.0000 -0.1230 | 0.000 | 0.000 | 0.026 | 0.000 | 0.000 | 0.000 | 0.009 |
| 224.5 | A1 | 0.0000 0.0000 -0.3045 | 0.000 | 0.000 | 0.142 | 0.000 | 0.000 | 0.000 | 0.047 |
| 233.0 | A1 | 0.0000 0.0000 -0.0062 | 0.000 | 0.000 | 0.000 | 0.000 | 0.000 | 0.000 | 0.000 |
| 233.9 | A1 | 0.0000 0.0000 -0.1006 | 0.000 | 0.000 | 0.014 | 0.000 | 0.000 | 0.000 | 0.005 |
| 236.2 | A1 | 0.0000 0.0000 0.0042 | 0.000 | 0.000 | 0.000 | 0.000 | 0.000 | 0.000 | 0.000 |
| 237.7 | A1 | 0.0000 0.0000 0.0434 | 0.000 | 0.000 | 0.003 | 0.000 | 0.000 | 0.000 | 0.001 |
| 240.0 | A1 | 0.0000 0.0000 -0.0268 | 0.000 | 0.000 | 0.001 | 0.000 | 0.000 | 0.000 | 0.000 |
| 262.7 | E | 0.3476 -0.1390 0.0000; -0.1390 -0.3476 0.0000 | 0.157 | 0.157 | 0.000 | 0.000 | 0.000 | 0.000 | 0.105 |
| 265.4 | E | -0.2660 0.2706 0.0000; -0.2706 -0.2660 0.0000 | 0.158 | 0.158 | 0.000 | 0.000 | 0.000 | 0.000 | 0.106 |
| 265.5 | E | -0.2297 -0.3026 0.0000; 0.3026 -0.2297 0.0000 | 0.159 | 0.159 | 0.000 | 0.000 | 0.000 | 0.000 | 0.106 |
| 265.7 | E | 0.2512 0.2924 0.0000; -0.2924 0.2512 0.0000 | 0.163 | 0.163 | 0.000 | 0.000 | 0.000 | 0.000 | 0.109 |
| 265.9 | E | 0.3650 -0.1494 0.0000; 0.1494 0.3650 0.0000 | 0.170 | 0.170 | 0.000 | 0.000 | 0.000 | 0.000 | 0.114 |
| 278.8 | E | 0.3808 0.0743 0.0000; 0.0743 -0.3808 0.0000 | 0.150 | 0.150 | 0.000 | 0.000 | 0.000 | 0.000 | 0.100 |

With ε∞, the static permittivity is:

```
13.598   0.000   0.000
 0.000  13.598   0.000
 0.000   0.000  13.068
```

Its principal values are 13.07, 13.60 and 13.60, with a mean of 13.42, of which the lattice gives 45%. It is the value at fixed cell shape, harmonic and at 0 K.

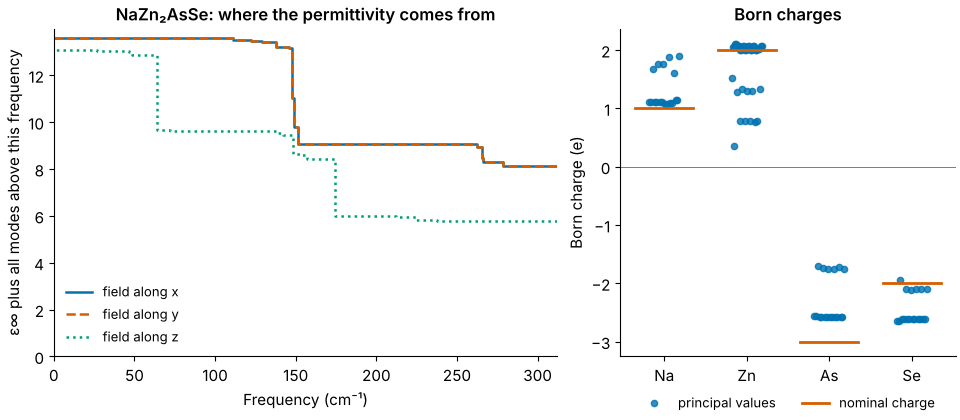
Left: the diagonal entries of the permittivity of ordering F2-17 (R3m), as ε∞ plus what each real polar mode adds, summed from the highest mode down, so that they reach the static values at zero frequency. Right: the three principal values of the Born charge of each site, by element.

#### Longitudinal modes

A long longitudinal wave of polarisation carries its own field, which stiffens it. For a wave along the unit vector q, the dynamical matrix gains 4π(e²/4πε₀) (q·p)(q·p)′/(V q·ε∞·q) between any two polar modes. The table has the polar modes' frequencies in cm⁻¹, in order, without that field and for waves along each axis. A row needn't be one mode throughout, since the field mixes them.

| No field | q along x | q along y | q along z |
| --- | --- | --- | --- |
| 13.7 | 13.7 | 13.7 | 13.7 |
| 13.7 | 13.7 | 13.7 | 13.7 |
| 14.7 | 14.7 | 14.7 | 14.7 |
| 14.7 | 14.7 | 14.7 | 14.7 |
| 25.7 | 25.7 | 25.7 | 25.7 |
| 26.7 | 26.7 | 26.7 | 26.7 |
| 27.0 | 27.0 | 27.0 | 27.0 |
| 27.0 | 27.0 | 27.0 | 27.0 |
| 28.0 | 28.0 | 28.0 | 28.0 |
| 28.0 | 28.0 | 28.0 | 28.0 |
| 37.2 | 37.2 | 37.2 | 37.2 |
| 37.2 | 37.2 | 37.2 | 37.2 |
| 41.6 | 41.6 | 41.6 | 41.6 |
| 41.6 | 41.6 | 41.6 | 41.6 |
| 46.5 | 46.5 | 46.5 | 46.6 |
| 47.2 | 47.2 | 47.2 | 47.2 |
| 47.2 | 47.2 | 47.2 | 47.2 |
| 48.8 | 48.8 | 48.8 | 48.9 |
| 49.6 | 49.6 | 49.6 | 49.6 |
| 49.6 | 49.6 | 49.6 | 49.6 |
| 53.9 | 53.9 | 53.9 | 53.9 |
| 53.9 | 53.9 | 53.9 | 53.9 |
| 55.7 | 55.7 | 55.7 | 55.7 |
| 55.7 | 55.7 | 55.7 | 55.7 |
| 57.0 | 57.0 | 57.0 | 57.0 |
| 57.9 | 57.9 | 57.9 | 57.9 |
| 57.9 | 57.9 | 57.9 | 57.9 |
| 63.9 | 63.9 | 63.9 | 71.8 |
| 72.3 | 72.3 | 72.3 | 73.2 |
| 73.5 | 73.5 | 73.5 | 73.7 |
| 73.8 | 73.8 | 73.8 | 73.9 |
| 76.1 | 76.1 | 76.1 | 76.2 |
| 77.5 | 77.5 | 77.5 | 77.6 |
| 111.1 | 111.1 | 111.1 | 111.1 |
| 111.1 | 111.3 | 111.3 | 111.1 |
| 122.5 | 122.5 | 122.5 | 122.5 |
| 122.5 | 122.5 | 122.5 | 122.5 |
| 128.7 | 128.7 | 128.7 | 128.7 |
| 128.7 | 128.7 | 128.7 | 128.7 |
| 129.1 | 129.1 | 129.1 | 129.1 |
| 129.1 | 129.2 | 129.2 | 129.1 |
| 129.6 | 129.6 | 129.6 | 129.6 |
| 129.6 | 129.6 | 129.6 | 129.6 |
| 137.6 | 137.6 | 137.6 | 137.6 |
| 137.6 | 138.0 | 138.0 | 137.6 |
| 138.3 | 138.3 | 138.3 | 138.6 |
| 142.3 | 142.3 | 142.3 | 142.5 |
| 145.3 | 145.3 | 145.3 | 145.3 |
| 145.9 | 145.9 | 145.9 | 145.9 |
| 145.9 | 145.9 | 145.9 | 145.9 |
| 147.6 | 147.6 | 147.6 | 147.6 |
| 147.6 | 147.6 | 147.6 | 147.6 |
| 147.7 | 147.7 | 147.7 | 147.7 |
| 147.7 | 147.7 | 147.7 | 147.7 |
| 147.7 | 147.7 | 147.7 | 147.7 |
| 147.7 | 148.3 | 148.3 | 147.7 |
| 148.3 | 148.3 | 148.3 | 148.8 |
| 148.8 | 148.8 | 148.8 | 148.8 |
| 148.8 | 150.9 | 150.9 | 151.5 |
| 151.5 | 151.5 | 151.5 | 151.5 |
| 151.5 | 153.9 | 153.9 | 151.5 |
| 153.9 | 156.8 | 156.8 | 154.3 |
| 156.8 | 174.1 | 174.1 | 157.8 |
| 174.1 | 178.3 | 178.3 | 204.2 |
| 204.5 | 204.5 | 204.5 | 204.6 |
| 205.0 | 205.0 | 205.0 | 206.7 |
| 207.1 | 207.1 | 207.1 | 207.3 |
| 208.5 | 208.5 | 208.5 | 209.5 |
| 212.4 | 212.4 | 212.4 | 214.6 |
| 224.5 | 224.5 | 224.5 | 231.7 |
| 233.0 | 233.0 | 233.0 | 233.0 |
| 233.9 | 233.9 | 233.9 | 236.1 |
| 236.2 | 236.2 | 236.2 | 236.4 |
| 237.7 | 237.7 | 237.7 | 238.4 |
| 240.0 | 240.0 | 240.0 | 240.2 |
| 262.7 | 262.7 | 262.7 | 262.7 |
| 262.7 | 263.2 | 263.2 | 262.7 |
| 265.4 | 265.4 | 265.4 | 265.4 |
| 265.4 | 265.4 | 265.4 | 265.4 |
| 265.5 | 265.5 | 265.5 | 265.5 |
| 265.5 | 265.6 | 265.6 | 265.5 |
| 265.7 | 265.7 | 265.7 | 265.7 |
| 265.7 | 265.8 | 265.8 | 265.7 |
| 265.9 | 265.9 | 265.9 | 265.9 |
| 265.9 | 274.5 | 274.5 | 265.9 |
| 278.8 | 278.8 | 278.8 | 278.8 |
| 278.8 | 288.4 | 288.4 | 278.8 |

The Lyddane–Sachs–Teller relation checks the bookkeeping: the product of the squared frequencies with the field, over that without it, has to equal ε(0)/ε∞ along q. Along x the product is 1.673, and 13.598/8.128 = 1.673. Along y the product is 1.673, and 13.598/8.128 = 1.673. Along z the product is 2.253, and 13.068/5.799 = 2.253.

Over all directions the highest polar vibration reaches 288 cm⁻¹, against 279 without the field.

#### Error bars

The mean of ε∞ is 7.35 ± 0.43. Worked out again, it changes by 0.430 with ε∞ raised by the program's estimate of its error.

The mean static permittivity is 13.42 ± 1.28. Worked out again, it changes by 0.017 with every frequency raised by 0.13%, as the tests moved the first frozen mode, with its noise added in quadrature; by 1.197 with the Born charges raised by the program's estimate of their error; by 0.430 with ε∞ raised by the program's estimate of its error. In quadrature those give 1.272.

By our DFT code's own warning the response is unsettled on its k-mesh, so the true error from the mesh may be several times these bars.

The error bars are numerical, and rounded up. They leave out the functional's own error, which is usually the larger, and all effects of temperature.

### Ordering F2-37 (R3m)

#### The electrons' response

A steady field polarises the electrons while the nuclei stay where they are. Density-functional perturbation theory gives that response, local fields included, here in r²SCAN in our DFT code, starting from a mesh of 7×7×1 k-points. The cell is the one that was relaxed for the vibrations, in r²SCAN+rVV10, and the axes are its Cartesian ones. The gap in this run is 0.81 eV. Our DFT code warns that this mesh is coarse for a field, which can put ε∞ off by several percent.

It printed the following, with the sites numbered from 0 in the order Se1, Se2, Se3, Se4, Se5, Se6, Na1, Na2, Na3, Na4, Na5, Na6, As1, As2, As3, As4, As5, As6, Zn1, Zn2, Zn3, Zn4, Zn5, Zn6, Zn7, Zn8, Zn9, Zn10, Zn11, Zn12.

```
  ε∞ (high-frequency dielectric tensor):
        8.137747     0.000000     0.000114
        0.000000     8.137747    -0.000000
        0.000114    -0.000000     5.803316
  Born effective charges Z* (e; rows j = field, columns β = displacement):
    site 0:
        -2.64880   -0.00000   -0.00003
        -0.00000   -2.64880    0.00000
        -0.00003    0.00000   -1.94595
    site 1:
        -2.60580   -0.00000   -0.00002
        -0.00000   -2.60580    0.00000
        -0.00002    0.00000   -2.10663
    site 2:
        -2.61363   -0.00000   -0.00003
        -0.00000   -2.61363    0.00000
        -0.00003    0.00000   -2.08877
    site 3:
        -2.61191   -0.00000   -0.00002
        -0.00000   -2.61191    0.00000
        -0.00002    0.00000   -2.10841
    site 4:
        -2.60888   -0.00000   -0.00002
        -0.00000   -2.60888    0.00000
        -0.00002    0.00000   -2.11335
    site 5:
        -2.62079   -0.00000   -0.00003
        -0.00000   -2.62079    0.00000
        -0.00003    0.00000   -2.09371
    site 6:
         1.08016   -0.00000   -0.00002
        -0.00000    1.08016    0.00000
        -0.00002    0.00000    1.53383
    site 7:
         1.13893   -0.00000   -0.00004
        -0.00000    1.13893    0.00000
        -0.00004    0.00000    1.89972
    site 8:
         1.11428   -0.00000   -0.00003
        -0.00000    1.11428    0.00000
        -0.00003    0.00000    1.76593
    site 9:
         1.09820   -0.00000   -0.00004
        -0.00000    1.09820    0.00000
        -0.00004    0.00000    2.01433
    site 10:
         1.11392   -0.00000   -0.00003
        -0.00000    1.11392    0.00000
        -0.00003    0.00000    1.75511
    site 11:
         1.08937   -0.00000   -0.00003
        -0.00000    1.08937    0.00000
        -0.00003    0.00000    1.60609
    site 12:
        -2.56821   -0.00000   -0.00004
        -0.00000   -2.56821    0.00000
        -0.00004    0.00000   -1.69032
    site 13:
        -2.58755   -0.00000   -0.00004
        -0.00000   -2.58755    0.00000
        -0.00004    0.00000   -1.76081
    site 14:
        -2.58673   -0.00000   -0.00004
        -0.00000   -2.58673    0.00000
        -0.00004    0.00000   -1.75569
    site 15:
        -2.58478   -0.00000   -0.00004
        -0.00000   -2.58478    0.00000
        -0.00004    0.00000   -1.77724
    site 16:
        -2.57424   -0.00000   -0.00004
        -0.00000   -2.57424    0.00000
        -0.00004    0.00000   -1.75788
    site 17:
        -2.57341   -0.00000   -0.00004
        -0.00000   -2.57341    0.00000
        -0.00004    0.00000   -1.73298
    site 18:
         2.04270    0.00000    0.00003
         0.00000    2.04270   -0.00000
         0.00003   -0.00000    1.52873
    site 19:
         2.11540    0.00000    0.00009
         0.00000    2.11540   -0.00000
         0.00009   -0.00000    0.33914
    site 20:
         2.01055    0.00000    0.00006
         0.00000    2.01055   -0.00000
         0.00006   -0.00000    0.76771
    site 21:
         2.06893    0.00000    0.00004
         0.00000    2.06893   -0.00000
         0.00004   -0.00000    1.31665
    site 22:
         2.00872    0.00000    0.00006
         0.00000    2.00872   -0.00000
         0.00006   -0.00000    0.77752
    site 23:
         2.06984    0.00000    0.00004
         0.00000    2.06984   -0.00000
         0.00004   -0.00000    1.29804
    site 24:
         2.00792    0.00000    0.00006
         0.00000    2.00792   -0.00000
         0.00006   -0.00000    0.80175
    site 25:
         2.07529    0.00000    0.00004
         0.00000    2.07529   -0.00000
         0.00004   -0.00000    1.32883
    site 26:
         2.06894    0.00000    0.00004
         0.00000    2.06894   -0.00000
         0.00004   -0.00000    1.34109
    site 27:
         2.00678    0.00000    0.00006
         0.00000    2.00678   -0.00000
         0.00006   -0.00000    0.78784
    site 28:
         2.06574    0.00000    0.00004
         0.00000    2.06574   -0.00000
         0.00004   -0.00000    1.30153
    site 29:
         2.00905    0.00000    0.00006
         0.00000    2.00905   -0.00000
         0.00006   -0.00000    0.76787
  Z* charge neutrality: 8.283e-2 e pre-enforcement
  solved inside a basis spanned on kpoints, on 16×16×1 k-points, which do not settle them: ε∞ is read to err by 4.2e-1, Z* by 2.4e-1 e
```

From the change between its meshes, our DFT code puts the error of ε∞ at 0.42 and that of the charges at 0.24 e.

The principal values of the electronic permittivity ε∞ are 5.803, 8.138 and 8.138, with a mean of 7.360. Their square roots, 2.409, 2.853 and 2.853, are the refractive indices well below the gap and above the vibrations.

#### Born charges

A Born charge Z*(αβ) is the dipole along α that appears for each Å that the atom moves along β, which is also the force along β in a field along α. The charges have to sum to zero over the cell. Our DFT code's raw ones missed that by 0.083 e, which it took off itself. The printed tensors come to the following in e, for one atom of each site:

| Site | Atoms | Mean | Principal values of the symmetric part |
| --- | --- | --- | --- |
| Se1 | 1 | -2.415 | -2.65 -2.65 -1.95 |
| Se2 | 1 | -2.439 | -2.61 -2.61 -2.11 |
| Se3 | 1 | -2.439 | -2.61 -2.61 -2.09 |
| Se4 | 1 | -2.444 | -2.61 -2.61 -2.11 |
| Se5 | 1 | -2.444 | -2.61 -2.61 -2.11 |
| Se6 | 1 | -2.445 | -2.62 -2.62 -2.09 |
| Na1 | 1 | 1.231 | 1.08 1.08 1.53 |
| Na2 | 1 | 1.393 | 1.14 1.14 1.90 |
| Na3 | 1 | 1.331 | 1.11 1.11 1.77 |
| Na4 | 1 | 1.404 | 1.10 1.10 2.01 |
| Na5 | 1 | 1.328 | 1.11 1.11 1.76 |
| Na6 | 1 | 1.262 | 1.09 1.09 1.61 |
| As1 | 1 | -2.276 | -2.57 -2.57 -1.69 |
| As2 | 1 | -2.312 | -2.59 -2.59 -1.76 |
| As3 | 1 | -2.310 | -2.59 -2.59 -1.76 |
| As4 | 1 | -2.316 | -2.58 -2.58 -1.78 |
| As5 | 1 | -2.302 | -2.57 -2.57 -1.76 |
| As6 | 1 | -2.293 | -2.57 -2.57 -1.73 |
| Zn1 | 1 | 1.871 | 1.53 2.04 2.04 |
| Zn2 | 1 | 1.523 | 0.34 2.12 2.12 |
| Zn3 | 1 | 1.596 | 0.77 2.01 2.01 |
| Zn4 | 1 | 1.818 | 1.32 2.07 2.07 |
| Zn5 | 1 | 1.598 | 0.78 2.01 2.01 |
| Zn6 | 1 | 1.813 | 1.30 2.07 2.07 |
| Zn7 | 1 | 1.606 | 0.80 2.01 2.01 |
| Zn8 | 1 | 1.826 | 1.33 2.08 2.08 |
| Zn9 | 1 | 1.826 | 1.34 2.07 2.07 |
| Zn10 | 1 | 1.600 | 0.79 2.01 2.01 |
| Zn11 | 1 | 1.811 | 1.30 2.07 2.07 |
| Zn12 | 1 | 1.595 | 0.77 2.01 2.01 |

The mean Born charges are -2.44 on Se (nominally -2), +1.32 on Na (nominally +1), -2.30 on As (nominally -3) and +1.71 on Zn (nominally +2). A Born charge differs from the ion's own charge because electrons shift along the bonds as their lengths change. The nominal charges are only those assumed for the formula, and needn't be the ions' own.

#### The lattice's part

In a slow field the ions move too, along the modes that were calculated for the vibrations at Γ. A mode with the mass-weighted eigenvector e has the dipole p(α) = Σ Z*(αβ) e(β)/√m, summed over the atoms, and adds 4π(e²/4πε₀) p(α) p(β)/(V ω²) to the permittivity, where e²/4πε₀ = 14.400 eV Å.

For the mode that adds most, at 65 cm⁻¹ (A1), |p|² is 0.16461 e²/amu, ω² is 0.01541 eV/Å²/amu and V is 635.23 Å³. So it adds 4π × 14.400 × 0.16461/(635.23 × 0.01541) = 3.044 to the trace, or 1.015 to the mean. All the real modes that carry a dipole follow.

| cm⁻¹ | Symmetry | Dipole p (e/√amu) | Δε xx | yy | zz | yz | xz | xy | Mean |
| --- | --- | --- | --- | --- | --- | --- | --- | --- | --- |
| 14.1 | E | -0.0017 0.0010 0.0000; 0.0010 0.0017 0.0000 | 0.002 | 0.002 | 0.000 | 0.000 | 0.000 | 0.000 | 0.001 |
| 14.6 | E | 0.0003 0.0005 0.0000; -0.0005 0.0003 0.0000 | 0.000 | 0.000 | 0.000 | 0.000 | 0.000 | 0.000 | 0.000 |
| 25.7 | A1 | 0.0000 0.0000 0.0233 | 0.000 | 0.000 | 0.064 | 0.000 | 0.000 | 0.000 | 0.021 |
| 26.5 | E | 0.0000 -0.0006 0.0000; -0.0006 0.0000 0.0000 | 0.000 | 0.000 | 0.000 | 0.000 | 0.000 | 0.000 | 0.000 |
| 26.6 | A1 | 0.0000 0.0000 0.0143 | 0.000 | 0.000 | 0.022 | 0.000 | 0.000 | 0.000 | 0.007 |
| 28.9 | E | 0.0020 0.0027 0.0000; 0.0027 -0.0020 0.0000 | 0.001 | 0.001 | 0.000 | 0.000 | 0.000 | 0.000 | 0.001 |
| 37.4 | E | 0.0008 -0.0073 0.0000; 0.0073 0.0008 0.0000 | 0.003 | 0.003 | 0.000 | 0.000 | 0.000 | 0.000 | 0.002 |
| 41.5 | E | 0.0015 -0.0072 0.0000; -0.0072 -0.0015 0.0000 | 0.002 | 0.002 | 0.000 | 0.000 | 0.000 | 0.000 | 0.002 |
| 46.6 | A1 | 0.0000 0.0000 0.0599 | 0.000 | 0.000 | 0.128 | 0.000 | 0.000 | 0.000 | 0.043 |
| 47.6 | E | -0.0059 0.0136 0.0000; -0.0136 -0.0059 0.0000 | 0.008 | 0.008 | 0.000 | 0.000 | 0.000 | 0.000 | 0.005 |
| 48.7 | A1 | 0.0000 0.0000 0.0210 | 0.000 | 0.000 | 0.014 | 0.000 | 0.000 | 0.000 | 0.005 |
| 49.4 | E | 0.0037 0.0048 0.0000; -0.0048 0.0037 0.0000 | 0.001 | 0.001 | 0.000 | 0.000 | 0.000 | 0.000 | 0.001 |
| 53.8 | E | -0.0085 -0.0018 0.0000; -0.0018 0.0085 0.0000 | 0.002 | 0.002 | 0.000 | 0.000 | 0.000 | 0.000 | 0.001 |
| 56.2 | E | -0.0022 0.0021 0.0000; 0.0021 0.0022 0.0000 | 0.000 | 0.000 | 0.000 | 0.000 | 0.000 | 0.000 | 0.000 |
| 57.2 | A1 | 0.0000 0.0000 0.0015 | 0.000 | 0.000 | 0.000 | 0.000 | 0.000 | 0.000 | 0.000 |
| 57.9 | E | -0.0001 0.0001 0.0000; 0.0001 0.0001 0.0000 | 0.000 | 0.000 | 0.000 | 0.000 | 0.000 | 0.000 | 0.000 |
| 64.7 | A1 | 0.0000 0.0000 -0.4057 | 0.000 | 0.000 | 3.044 | 0.000 | 0.000 | 0.000 | 1.015 |
| 72.5 | A1 | 0.0000 0.0000 -0.0407 | 0.000 | 0.000 | 0.024 | 0.000 | 0.000 | 0.000 | 0.008 |
| 73.4 | A1 | 0.0000 0.0000 0.0022 | 0.000 | 0.000 | 0.000 | 0.000 | 0.000 | 0.000 | 0.000 |
| 75.5 | A1 | 0.0000 0.0000 -0.0695 | 0.000 | 0.000 | 0.066 | 0.000 | 0.000 | 0.000 | 0.022 |
| 77.6 | A1 | 0.0000 0.0000 0.0218 | 0.000 | 0.000 | 0.006 | 0.000 | 0.000 | 0.000 | 0.002 |
| 79.0 | A1 | 0.0000 0.0000 0.0161 | 0.000 | 0.000 | 0.003 | 0.000 | 0.000 | 0.000 | 0.001 |
| 103.0 | E | -0.0592 0.0657 0.0000; 0.0657 0.0592 0.0000 | 0.057 | 0.057 | 0.000 | 0.000 | 0.000 | 0.000 | 0.038 |
| 122.8 | E | 0.0103 0.0460 0.0000; 0.0460 -0.0103 0.0000 | 0.011 | 0.011 | 0.000 | 0.000 | 0.000 | 0.000 | 0.008 |
| 129.1 | E | -0.0793 0.0275 0.0000; 0.0275 0.0793 0.0000 | 0.033 | 0.033 | 0.000 | 0.000 | 0.000 | 0.000 | 0.022 |
| 129.6 | E | -0.0764 0.0679 0.0000; -0.0679 -0.0764 0.0000 | 0.048 | 0.048 | 0.000 | 0.000 | 0.000 | 0.000 | 0.032 |
| 137.8 | E | 0.0755 0.2264 0.0000; 0.2264 -0.0755 0.0000 | 0.232 | 0.232 | 0.000 | 0.000 | 0.000 | 0.000 | 0.155 |
| 137.8 | E | 0.0859 -0.1668 0.0000; -0.1668 -0.0859 0.0000 | 0.144 | 0.144 | 0.000 | 0.000 | 0.000 | 0.000 | 0.096 |
| 138.2 | A1 | 0.0000 0.0000 0.2076 | 0.000 | 0.000 | 0.175 | 0.000 | 0.000 | 0.000 | 0.058 |
| 142.5 | A1 | 0.0000 0.0000 0.2231 | 0.000 | 0.000 | 0.190 | 0.000 | 0.000 | 0.000 | 0.063 |
| 145.0 | A1 | 0.0000 0.0000 -0.1047 | 0.000 | 0.000 | 0.040 | 0.000 | 0.000 | 0.000 | 0.013 |
| 145.9 | E | -0.0501 -0.0846 0.0000; -0.0846 0.0501 0.0000 | 0.035 | 0.035 | 0.000 | 0.000 | 0.000 | 0.000 | 0.023 |
| 147.1 | E | 0.0566 0.3205 0.0000; -0.3205 0.0566 0.0000 | 0.379 | 0.379 | 0.000 | 0.000 | 0.000 | 0.000 | 0.253 |
| 147.8 | E | -0.2043 -0.4074 0.0000; 0.4074 -0.2043 0.0000 | 0.737 | 0.737 | 0.000 | 0.000 | 0.000 | 0.000 | 0.491 |
| 148.4 | E | -0.0190 0.4556 0.0000; -0.4556 -0.0190 0.0000 | 0.731 | 0.731 | 0.000 | 0.000 | 0.000 | 0.000 | 0.488 |
| 148.8 | E | 0.1279 0.5818 0.0000; 0.5818 -0.1279 0.0000 | 1.241 | 1.241 | 0.000 | 0.000 | 0.000 | 0.000 | 0.827 |
| 150.7 | A1 | 0.0000 0.0000 0.2669 | 0.000 | 0.000 | 0.243 | 0.000 | 0.000 | 0.000 | 0.081 |
| 151.6 | E | -0.4030 0.2955 0.0000; 0.2955 0.4030 0.0000 | 0.841 | 0.841 | 0.000 | 0.000 | 0.000 | 0.000 | 0.561 |
| 154.1 | A1 | 0.0000 0.0000 -0.2579 | 0.000 | 0.000 | 0.217 | 0.000 | 0.000 | 0.000 | 0.072 |
| 157.8 | A1 | 0.0000 0.0000 -0.0008 | 0.000 | 0.000 | 0.000 | 0.000 | 0.000 | 0.000 | 0.000 |
| 172.1 | A1 | 0.0001 0.0000 -1.0349 | 0.000 | 0.000 | 2.800 | 0.000 | 0.000 | 0.000 | 0.933 |
| 203.1 | A1 | 0.0000 0.0000 0.0032 | 0.000 | 0.000 | 0.000 | 0.000 | 0.000 | 0.000 | 0.000 |
| 204.8 | A1 | 0.0000 0.0000 -0.0606 | 0.000 | 0.000 | 0.007 | 0.000 | 0.000 | 0.000 | 0.002 |
| 206.6 | A1 | 0.0000 0.0000 0.0092 | 0.000 | 0.000 | 0.000 | 0.000 | 0.000 | 0.000 | 0.000 |
| 208.4 | A1 | 0.0000 0.0000 0.0596 | 0.000 | 0.000 | 0.006 | 0.000 | 0.000 | 0.000 | 0.002 |
| 212.9 | A1 | 0.0000 0.0000 0.1446 | 0.000 | 0.000 | 0.036 | 0.000 | 0.000 | 0.000 | 0.012 |
| 227.7 | A1 | 0.0000 0.0000 -0.2914 | 0.000 | 0.000 | 0.127 | 0.000 | 0.000 | 0.000 | 0.042 |
| 232.9 | A1 | 0.0000 0.0000 -0.0047 | 0.000 | 0.000 | 0.000 | 0.000 | 0.000 | 0.000 | 0.000 |
| 233.6 | A1 | 0.0000 0.0000 0.0540 | 0.000 | 0.000 | 0.004 | 0.000 | 0.000 | 0.000 | 0.001 |
| 236.3 | A1 | 0.0000 0.0000 0.0040 | 0.000 | 0.000 | 0.000 | 0.000 | 0.000 | 0.000 | 0.000 |
| 236.8 | A1 | 0.0000 0.0000 -0.0252 | 0.000 | 0.000 | 0.001 | 0.000 | 0.000 | 0.000 | 0.000 |
| 238.0 | A1 | 0.0000 0.0000 0.0221 | 0.000 | 0.000 | 0.001 | 0.000 | 0.000 | 0.000 | 0.000 |
| 262.6 | E | -0.3707 -0.0947 0.0000; 0.0947 -0.3707 0.0000 | 0.164 | 0.164 | 0.000 | 0.000 | 0.000 | 0.000 | 0.110 |
| 262.9 | E | -0.2383 -0.2988 0.0000; 0.2988 -0.2383 0.0000 | 0.164 | 0.164 | 0.000 | 0.000 | 0.000 | 0.000 | 0.109 |
| 262.9 | E | -0.0393 -0.3731 0.0000; 0.3731 -0.0393 0.0000 | 0.158 | 0.158 | 0.000 | 0.000 | 0.000 | 0.000 | 0.105 |
| 265.5 | E | -0.2265 0.3028 0.0000; -0.3028 -0.2265 0.0000 | 0.157 | 0.157 | 0.000 | 0.000 | 0.000 | 0.000 | 0.105 |
| 265.7 | E | -0.3430 0.2000 0.0000; 0.2000 0.3430 0.0000 | 0.173 | 0.173 | 0.000 | 0.000 | 0.000 | 0.000 | 0.115 |
| 279.0 | E | 0.1015 -0.3757 0.0000; 0.3757 0.1015 0.0000 | 0.151 | 0.151 | 0.000 | 0.000 | 0.000 | 0.000 | 0.100 |

With ε∞, the static permittivity is:

```
13.613   0.000   0.000
 0.000  13.613   0.000
 0.000   0.000  13.022
```

Its principal values are 13.02, 13.61 and 13.61, with a mean of 13.42, of which the lattice gives 45%. It is the value at fixed cell shape, harmonic and at 0 K.

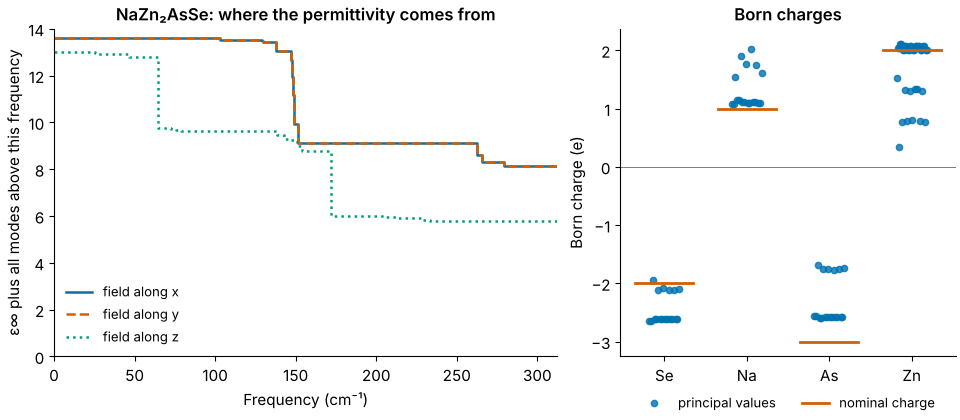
Left: the diagonal entries of the permittivity of ordering F2-37 (R3m), as ε∞ plus what each real polar mode adds, summed from the highest mode down, so that they reach the static values at zero frequency. Right: the three principal values of the Born charge of each site, by element.

#### Longitudinal modes

A long longitudinal wave of polarisation carries its own field, which stiffens it. For a wave along the unit vector q, the dynamical matrix gains 4π(e²/4πε₀) (q·p)(q·p)′/(V q·ε∞·q) between any two polar modes. The table has the polar modes' frequencies in cm⁻¹, in order, without that field and for waves along each axis. A row needn't be one mode throughout, since the field mixes them.

| No field | q along x | q along y | q along z |
| --- | --- | --- | --- |
| 14.1 | 14.1 | 14.1 | 14.1 |
| 14.1 | 14.1 | 14.1 | 14.1 |
| 14.6 | 14.6 | 14.6 | 14.6 |
| 14.6 | 14.6 | 14.6 | 14.6 |
| 25.7 | 25.7 | 25.7 | 25.7 |
| 26.5 | 26.5 | 26.5 | 26.5 |
| 26.5 | 26.5 | 26.5 | 26.5 |
| 26.6 | 26.6 | 26.6 | 26.6 |
| 28.9 | 28.9 | 28.9 | 28.9 |
| 28.9 | 28.9 | 28.9 | 28.9 |
| 37.4 | 37.4 | 37.4 | 37.4 |
| 37.4 | 37.4 | 37.4 | 37.4 |
| 41.5 | 41.5 | 41.5 | 41.5 |
| 41.5 | 41.5 | 41.5 | 41.5 |
| 46.6 | 46.6 | 46.6 | 46.8 |
| 47.6 | 47.6 | 47.6 | 47.6 |
| 47.6 | 47.6 | 47.6 | 47.6 |
| 48.7 | 48.7 | 48.7 | 48.8 |
| 49.4 | 49.4 | 49.4 | 49.4 |
| 49.4 | 49.4 | 49.4 | 49.4 |
| 53.8 | 53.8 | 53.8 | 53.8 |
| 53.8 | 53.8 | 53.8 | 53.8 |
| 56.2 | 56.2 | 56.2 | 56.2 |
| 56.2 | 56.2 | 56.2 | 56.2 |
| 57.2 | 57.2 | 57.2 | 57.2 |
| 57.9 | 57.9 | 57.9 | 57.9 |
| 57.9 | 57.9 | 57.9 | 57.9 |
| 64.7 | 64.7 | 64.7 | 72.0 |
| 72.5 | 72.5 | 72.5 | 73.3 |
| 73.4 | 73.4 | 73.4 | 73.4 |
| 75.5 | 75.5 | 75.5 | 76.3 |
| 77.6 | 77.6 | 77.6 | 77.7 |
| 79.0 | 79.0 | 79.0 | 79.0 |
| 103.0 | 103.0 | 103.0 | 103.0 |
| 103.0 | 103.1 | 103.1 | 103.0 |
| 122.8 | 122.8 | 122.8 | 122.8 |
| 122.8 | 122.9 | 122.9 | 122.8 |
| 129.1 | 129.1 | 129.1 | 129.1 |
| 129.1 | 129.2 | 129.2 | 129.1 |
| 129.6 | 129.6 | 129.6 | 129.6 |
| 129.6 | 129.7 | 129.7 | 129.6 |
| 137.8 | 137.8 | 137.8 | 137.8 |
| 137.8 | 137.8 | 137.8 | 137.8 |
| 137.8 | 137.8 | 137.8 | 137.8 |
| 137.8 | 138.2 | 138.2 | 137.8 |
| 138.2 | 138.5 | 138.5 | 138.8 |
| 142.5 | 142.5 | 142.5 | 143.2 |
| 145.0 | 145.0 | 145.0 | 145.2 |
| 145.9 | 145.9 | 145.9 | 145.9 |
| 145.9 | 146.0 | 146.0 | 145.9 |
| 147.1 | 147.1 | 147.1 | 147.1 |
| 147.1 | 147.3 | 147.3 | 147.1 |
| 147.8 | 147.8 | 147.8 | 147.8 |
| 147.8 | 148.0 | 148.0 | 147.8 |
| 148.4 | 148.4 | 148.4 | 148.4 |
| 148.4 | 148.6 | 148.6 | 148.4 |
| 148.8 | 148.8 | 148.8 | 148.8 |
| 148.8 | 150.7 | 150.7 | 148.8 |
| 150.7 | 150.9 | 150.9 | 151.5 |
| 151.6 | 151.6 | 151.6 | 151.6 |
| 151.6 | 154.1 | 154.1 | 151.6 |
| 154.1 | 157.8 | 157.8 | 155.2 |
| 157.8 | 172.1 | 172.1 | 157.8 |
| 172.1 | 178.3 | 178.3 | 203.1 |
| 203.1 | 203.1 | 203.1 | 204.2 |
| 204.8 | 204.8 | 204.8 | 206.6 |
| 206.6 | 206.6 | 206.6 | 207.2 |
| 208.4 | 208.4 | 208.4 | 209.5 |
| 212.9 | 212.9 | 212.9 | 216.4 |
| 227.7 | 227.7 | 227.7 | 232.9 |
| 232.9 | 232.9 | 232.9 | 233.2 |
| 233.6 | 233.6 | 233.6 | 236.2 |
| 236.3 | 236.3 | 236.3 | 236.3 |
| 236.8 | 236.8 | 236.8 | 237.3 |
| 238.0 | 238.0 | 238.0 | 238.3 |
| 262.6 | 262.6 | 262.6 | 262.6 |
| 262.6 | 262.7 | 262.7 | 262.6 |
| 262.9 | 262.9 | 262.9 | 262.9 |
| 262.9 | 262.9 | 262.9 | 262.9 |
| 262.9 | 262.9 | 262.9 | 262.9 |
| 262.9 | 264.3 | 264.3 | 262.9 |
| 265.5 | 265.5 | 265.5 | 265.5 |
| 265.5 | 265.6 | 265.6 | 265.5 |
| 265.7 | 265.7 | 265.7 | 265.7 |
| 265.7 | 274.1 | 274.1 | 265.7 |
| 279.0 | 279.0 | 279.0 | 279.0 |
| 279.0 | 288.1 | 288.1 | 279.0 |

The Lyddane–Sachs–Teller relation checks the bookkeeping: the product of the squared frequencies with the field, over that without it, has to equal ε(0)/ε∞ along q. Along x the product is 1.673, and 13.613/8.138 = 1.673. Along y the product is 1.673, and 13.613/8.138 = 1.673. Along z the product is 2.244, and 13.022/5.803 = 2.244.

Over all directions the highest polar vibration reaches 288 cm⁻¹, against 279 without the field.

#### Error bars

The mean of ε∞ is 7.36 ± 0.42. Worked out again, it changes by 0.420 with ε∞ raised by the program's estimate of its error.

The mean static permittivity is 13.42 ± 1.23. Worked out again, it changes by 0.015 with every frequency raised by 0.11%, as the tests moved the first frozen mode, with its noise added in quadrature; by 1.147 with the Born charges raised by the program's estimate of their error; by 0.420 with ε∞ raised by the program's estimate of its error. In quadrature those give 1.222.

By our DFT code's own warning the response is unsettled on its k-mesh, so the true error from the mesh may be several times these bars.

The error bars are numerical, and rounded up. They leave out the functional's own error, which is usually the larger, and all effects of temperature.

Weighted over these orderings, which stand for 86% of the polymorph, the mean of ε∞ is 7.35 ± 0.43, with a spread among them of 0.00, and that of the static permittivity is 13.4 ± 1.3, with a spread among them of 0.0.

```
Our DFT code, r²SCAN, ε∞ and the Born charges: 30 atoms (Cm at rest), 10×10×1 k-points, 500 eV, 5.9 min on one NVIDIA GB200 GPU
Our DFT code, r²SCAN, ε∞ and the Born charges: 30 atoms (R3m at rest), 7×7×1 k-points, 500 eV, 4.2 min on one NVIDIA GB200 GPU
Our DFT code, r²SCAN, ε∞ and the Born charges: 30 atoms (R3m at rest), 7×7×1 k-points, 500 eV, 4.0 min on one NVIDIA GB200 GPU
```

### Limits

The static value is harmonic, at 0 K and fixed cell shape, and leaves out any conduction by ions or electrons. The gap in r²SCAN is 0.79 eV. Such functionals usually make gaps too narrow, which makes ε∞ too high. At a narrow gap ε∞ converges slowly with the k-points, and our DFT code's own estimate of that error, on which the error bars rest, can be too small.

## Piezoelectricity, polarisation and second harmonics: polymorph F2 of NaZn2AsSe

Polymorph F2 of NaZn2AsSe has several orderings, and each that is calculated stands for those nearest to it. At 300 K, ordering F2-56 (Cm) stands for 45%, ordering F2-17 (R3m) stands for 23% and ordering F2-37 (R3m) stands for 18% of the polymorph. Orderings that stand for the other 14% weren't taken further.

### Ordering F2-56 (Cm)

#### Strained cells

The point group m has no inversion centre, so a strain can polarise the crystal. The relaxed cell was strained in each of the six ways, in both senses, with the atoms held at their fractional places. Each cell gave its polarisation as a Berry phase, its stress and its forces, in r²SCAN+rVV10 in our DFT code, on a mesh of 9×9×1 k-points. Shears are engineering strains, and a positive stress is a tension. The phases are along the cell's three vectors, in cycles, and only their changes mean anything. For each cell our DFT code printed the axis, the mesh, and the electronic, ionic and total phases, and returned the stress in GPa, as xx, yy, zz, yz, xz and xy, and the forces in eV/Å:

```
strain xx +1%
b1 9×9×1 -0.82230710 227.66445849 226.84215139
b2 9×9×1 0.68024479 156.49408547 157.17433026
b3 9×9×1 -0.32486510 193.83483151 193.50996641
stress 1.2999 0.3430 0.2241 0.0000 -0.0531 0.0000
Se1 -0.01299 0.00000 -0.02207
Se2 0.00981 0.00000 -0.02698
Se3 -0.01037 0.00000 0.03220
Se4 -0.00992 0.00000 0.03221
Se5 0.00883 0.00000 -0.02699
Se6 0.00928 0.00000 -0.02690
Na1 0.00509 0.00000 -0.00247
Na2 0.00372 0.00001 -0.00173
Na3 -0.00216 0.00001 -0.00251
Na4 -0.00246 0.00000 0.00752
Na5 0.00368 0.00000 -0.00176
Na6 0.00085 -0.00001 -0.00191
As1 -0.07087 0.00000 0.00785
As2 -0.07318 0.00000 0.02068
As3 0.07052 0.00000 -0.01888
As4 0.07030 0.00000 -0.01963
As5 -0.07341 0.00000 0.01946
As6 -0.07341 0.00000 0.01991
Zn1 0.00276 0.00000 0.01658
Zn2 0.07679 0.00000 -0.00970
Zn3 -0.01039 0.00000 0.01812
Zn4 0.07057 0.00000 -0.00981
Zn5 -0.06888 0.00000 0.00874
Zn6 0.01107 0.00000 -0.01967
Zn7 -0.06887 0.00000 0.01014
Zn8 0.01052 0.00000 -0.02056
Zn9 -0.00969 0.00000 0.01710
Zn10 0.07107 0.00000 -0.00782
Zn11 -0.00963 0.00000 0.01724
Zn12 0.07134 0.00000 -0.00839

strain xx -1%
b1 9×9×1 -0.83330323 227.66445849 226.83115526
b2 9×9×1 0.65921122 156.49408547 157.15329669
b3 9×9×1 -0.32582317 193.83483151 193.50900834
stress -1.4098 -0.3600 -0.2400 0.0000 0.0718 0.0000
Se1 0.01940 0.00000 0.02454
Se2 -0.01507 0.00000 0.02711
Se3 0.01614 0.00000 -0.03434
Se4 0.01619 0.00000 -0.03413
Se5 -0.01495 0.00000 0.02782
Se6 -0.01482 0.00000 0.02791
Na1 -0.00667 0.00000 0.00304
Na2 -0.00346 0.00000 0.00289
Na3 0.00258 0.00001 0.00253
Na4 0.00250 0.00000 -0.00708
Na5 -0.00356 0.00000 0.00281
Na6 -0.00051 0.00000 0.00246
As1 0.08675 0.00000 -0.01496
As2 0.08799 0.00000 -0.02397
As3 -0.08432 0.00000 0.02040
As4 -0.08419 0.00000 0.02011
As5 0.08823 0.00000 -0.02497
As6 0.08835 0.00000 -0.02404
Zn1 -0.01006 0.00000 -0.01792
Zn2 -0.09366 0.00000 0.01593
Zn3 0.01622 0.00000 -0.01808
Zn4 -0.08640 0.00000 0.01154
Zn5 0.08398 0.00000 -0.00989
Zn6 -0.01731 0.00000 0.02112
Zn7 0.08331 0.00000 -0.00858
Zn8 -0.01790 0.00000 0.02010
Zn9 0.01691 0.00000 -0.01900
Zn10 -0.08612 0.00000 0.01329
Zn11 0.01669 0.00000 -0.01902
Zn12 -0.08627 0.00000 0.01238

strain yy +1%
b1 9×9×1 -0.83320944 227.66445849 226.83124905
b2 9×9×1 0.65844054 156.49408547 157.15252602
b3 9×9×1 -0.32486578 193.83483151 193.50996573
stress 0.3411 1.3016 0.2240 0.0000 0.0563 0.0000
Se1 0.01359 0.00000 -0.02192
Se2 -0.01060 0.00000 -0.02700
Se3 0.01142 0.00000 0.03218
Se4 0.01144 0.00000 0.03217
Se5 -0.01039 0.00000 -0.02697
Se6 -0.01025 0.00000 -0.02689
Na1 -0.00624 0.00001 -0.00242
Na2 -0.00324 0.00001 -0.00173
Na3 0.00245 0.00001 -0.00250
Na4 0.00233 0.00000 0.00749
Na5 -0.00334 0.00001 -0.00177
Na6 -0.00048 0.00000 -0.00192
As1 0.07345 0.00000 0.00783
As2 0.07627 0.00000 0.02068
As3 -0.07285 0.00000 -0.01888
As4 -0.07274 0.00000 -0.01962
As5 0.07649 0.00000 0.01944
As6 0.07656 0.00000 0.01989
Zn1 -0.00446 0.00000 0.01652
Zn2 -0.08028 0.00000 -0.00970
Zn3 0.01087 0.00000 0.01810
Zn4 -0.07404 0.00000 -0.00977
Zn5 0.07195 0.00000 0.00876
Zn6 -0.01192 0.00000 -0.01968
Zn7 0.07134 0.00000 0.01016
Zn8 -0.01247 0.00000 -0.02057
Zn9 0.01148 0.00000 0.01705
Zn10 -0.07376 0.00000 -0.00779
Zn11 0.01131 0.00000 0.01723
Zn12 -0.07392 0.00000 -0.00837

strain yy -1%
b1 9×9×1 -0.82284230 227.66445849 226.84161619
b2 9×9×1 0.68013276 156.49408547 157.17421823
b3 9×9×1 -0.32582254 193.83483151 193.50900897
stress -0.3621 -1.4074 -0.2400 0.0000 -0.0685 0.0000
Se1 -0.01864 0.00000 0.02438
Se2 0.01434 0.00000 0.02714
Se3 -0.01498 0.00000 -0.03432
Se4 -0.01444 0.00000 -0.03409
Se5 0.01330 0.00000 0.02780
Se6 0.01375 0.00000 0.02791
Na1 0.00543 0.00000 0.00298
Na2 0.00396 0.00000 0.00288
Na3 -0.00229 0.00001 0.00252
Na4 -0.00256 -0.00001 -0.00704
Na5 0.00392 0.00000 0.00282
Na6 0.00091 -0.00001 0.00248
As1 -0.08392 0.00000 -0.01494
As2 -0.08477 0.00000 -0.02397
As3 0.08175 0.00000 0.02040
As4 0.08150 0.00000 0.02010
As5 -0.08502 0.00000 -0.02495
As6 -0.08500 0.00000 -0.02402
Zn1 0.00805 0.00000 -0.01784
Zn2 0.08992 0.00000 0.01593
Zn3 -0.01565 0.00000 -0.01806
Zn4 0.08264 0.00000 0.01151
Zn5 -0.08077 0.00000 -0.00991
Zn6 0.01649 0.00000 0.02114
Zn7 -0.08076 0.00000 -0.00860
Zn8 0.01589 0.00000 0.02011
Zn9 -0.01488 0.00000 -0.01894
Zn10 0.08318 0.00000 0.01326
Zn11 -0.01488 0.00000 -0.01900
Zn12 0.08348 0.00000 0.01236

strain zz +1%
b1 9×9×1 -0.82804863 227.66445849 226.83640986
b2 9×9×1 0.66969680 156.49408547 157.16378227
b3 9×9×1 -0.32579836 193.83483151 193.50903314
stress 0.2260 0.2262 0.9220 0.0000 -0.0001 0.0000
Se1 -0.00034 0.00000 -0.04417
Se2 0.00014 0.00000 -0.05194
Se3 -0.00003 0.00000 0.04880
Se4 0.00023 0.00001 0.05147
Se5 -0.00028 0.00000 -0.05148
Se6 0.00002 0.00000 -0.05124
Na1 -0.00050 0.00000 0.00198
Na2 0.00026 0.00000 0.00261
Na3 0.00014 -0.00001 -0.00092
Na4 -0.00004 0.00001 -0.01834
Na5 0.00019 0.00000 0.00257
Na6 0.00019 0.00000 0.00069
As1 -0.00016 0.00000 0.09798
As2 0.00022 0.00000 0.12040
As3 0.00027 0.00000 -0.12325
As4 0.00025 0.00000 -0.12480
As5 0.00017 0.00000 0.11910
As6 0.00015 0.00000 0.11899
Zn1 -0.00030 0.00000 -0.04332
Zn2 -0.00023 0.00000 0.00512
Zn3 -0.00040 0.00000 -0.06476
Zn4 -0.00031 0.00000 -0.00674
Zn5 0.00009 0.00000 0.00974
Zn6 0.00014 0.00000 0.06579
Zn7 -0.00022 0.00000 0.01123
Zn8 -0.00043 0.00000 0.06527
Zn9 0.00029 0.00000 -0.06528
Zn10 0.00009 0.00000 -0.00491
Zn11 0.00025 0.00000 -0.06502
Zn12 0.00016 0.00000 -0.00555

strain zz -1%
b1 9×9×1 -0.82776200 227.66445849 226.83669649
b2 9×9×1 0.66938566 156.49408547 157.16347113
b3 9×9×1 -0.32491619 193.83483151 193.50991532
stress -0.2380 -0.2378 -1.0007 0.0000 -0.0002 0.0000
Se1 -0.00045 0.00000 0.04505
Se2 0.00019 0.00000 0.05207
Se3 0.00002 0.00000 -0.05115
Se4 0.00030 0.00000 -0.05404
Se5 -0.00024 0.00000 0.05223
Se6 0.00005 0.00000 0.05217
Na1 -0.00058 0.00000 -0.00153
Na2 0.00029 0.00000 -0.00157
Na3 0.00014 0.00001 0.00126
Na4 -0.00004 -0.00001 0.02129
Na5 0.00022 0.00000 -0.00163
Na6 0.00021 -0.00001 -0.00005
As1 -0.00018 0.00000 -0.11658
As2 -0.00001 0.00000 -0.13507
As3 0.00014 0.00000 0.13562
As4 0.00002 0.00000 0.13623
As5 0.00003 0.00000 -0.13600
As6 0.00015 0.00000 -0.13440
Zn1 -0.00030 0.00000 0.05544
Zn2 -0.00023 0.00000 -0.00130
Zn3 -0.00028 0.00000 0.08104
Zn4 -0.00030 0.00000 0.00383
Zn5 0.00011 0.00000 -0.00599
Zn6 0.00026 0.00000 -0.08027
Zn7 -0.00021 0.00000 -0.00469
Zn8 -0.00031 0.00000 -0.08172
Zn9 0.00041 0.00000 0.07957
Zn10 0.00011 0.00000 0.00578
Zn11 0.00028 0.00000 0.07941
Zn12 0.00017 0.00000 0.00498

strain yz +2%
b1 9×9×1 -0.81319908 227.66445841 226.85125933
b2 9×9×1 0.66951941 156.49408547 157.16360488
b3 9×9×1 -0.32537009 193.83483151 193.50946142
stress -0.0017 -0.0102 -0.0188 0.4437 -0.0041 0.1247
Se1 -0.00323 -0.04867 0.00066
Se2 0.00202 -0.04037 -0.00123
Se3 -0.00190 0.04305 0.00009
Se4 -0.00151 0.04399 0.00008
Se5 0.00160 -0.04033 -0.00092
Se6 0.00187 -0.04045 -0.00082
Na1 -0.00007 0.00512 -0.00019
Na2 0.00054 0.00278 0.00010
Na3 -0.00001 -0.00601 0.00070
Na4 -0.00006 0.01514 -0.00006
Na5 0.00047 0.00279 0.00005
Na6 0.00027 -0.00150 0.00038
As1 0.00089 0.04346 -0.00210
As2 -0.00050 0.06129 0.00069
As3 0.00090 -0.06227 -0.00184
As4 0.00081 -0.06231 -0.00236
As5 -0.00049 0.06116 -0.00042
As6 -0.00048 0.06120 0.00029
Zn1 0.00146 0.03093 -0.00053
Zn2 -0.00074 -0.04898 0.00312
Zn3 -0.00218 0.04194 0.00017
Zn4 0.00002 -0.06581 0.00020
Zn5 -0.00035 0.06851 0.00018
Zn6 0.00206 -0.04311 0.00063
Zn7 -0.00065 0.06863 0.00159
Zn8 0.00142 -0.04293 -0.00037
Zn9 -0.00149 0.04205 -0.00079
Zn10 0.00041 -0.06569 0.00207
Zn11 -0.00160 0.04211 -0.00072
Zn12 0.00049 -0.06573 0.00137

strain yz -2%
b1 9×9×1 -0.84264689 227.66445841 226.82181151
b2 9×9×1 0.66951816 156.49408547 157.16360364
b3 9×9×1 -0.32537015 193.83483151 193.50946136
stress -0.0017 -0.0102 -0.0188 -0.4437 -0.0041 -0.1247
Se1 -0.00323 0.04867 0.00066
Se2 0.00202 0.04037 -0.00123
Se3 -0.00190 -0.04304 0.00010
Se4 -0.00151 -0.04399 0.00008
Se5 0.00160 0.04033 -0.00092
Se6 0.00187 0.04045 -0.00083
Na1 -0.00007 -0.00512 -0.00019
Na2 0.00054 -0.00277 0.00010
Na3 -0.00001 0.00603 0.00071
Na4 -0.00006 -0.01515 -0.00006
Na5 0.00047 -0.00278 0.00004
Na6 0.00027 0.00149 0.00038
As1 0.00089 -0.04346 -0.00210
As2 -0.00050 -0.06129 0.00069
As3 0.00090 0.06226 -0.00184
As4 0.00081 0.06231 -0.00236
As5 -0.00050 -0.06115 -0.00042
As6 -0.00048 -0.06120 0.00028
Zn1 0.00146 -0.03093 -0.00053
Zn2 -0.00074 0.04898 0.00312
Zn3 -0.00218 -0.04194 0.00017
Zn4 0.00002 0.06581 0.00020
Zn5 -0.00035 -0.06851 0.00018
Zn6 0.00206 0.04311 0.00063
Zn7 -0.00065 -0.06863 0.00159
Zn8 0.00142 0.04293 -0.00037
Zn9 -0.00149 -0.04205 -0.00079
Zn10 0.00041 0.06569 0.00207
Zn11 -0.00160 -0.04211 -0.00072
Zn12 0.00049 0.06573 0.00137

strain xz +2%
b1 9×9×1 -0.81939882 227.66445849 226.84505967
b2 9×9×1 0.68656770 156.49408547 157.18065317
b3 9×9×1 -0.32537120 193.83483151 193.50946031
stress -0.1351 0.1231 -0.0188 0.0000 0.4475 0.0000
Se1 -0.04648 0.00000 0.00073
Se2 -0.04204 0.00000 -0.00134
Se3 0.04488 0.00000 -0.00002
Se4 0.04601 0.00000 -0.00005
Se5 -0.04255 0.00000 -0.00101
Se6 -0.04229 0.00000 -0.00086
Na1 0.00398 0.00000 -0.00010
Na2 0.00277 0.00001 0.00005
Na3 -0.00576 0.00001 0.00068
Na4 0.01521 0.00000 -0.00005
Na5 0.00273 0.00000 0.00000
Na6 -0.00133 -0.00001 0.00033
As1 0.04225 0.00000 -0.00206
As2 0.06203 0.00000 0.00092
As3 -0.06270 0.00000 -0.00173
As4 -0.06280 0.00000 -0.00217
As5 0.06190 0.00000 -0.00027
As6 0.06200 0.00000 0.00029
Zn1 0.02898 0.00000 -0.00052
Zn2 -0.04869 0.00000 0.00312
Zn3 0.04348 0.00000 0.00006
Zn4 -0.06646 0.00000 0.00025
Zn5 0.06902 0.00000 0.00023
Zn6 -0.04469 0.00000 0.00053
Zn7 0.06880 0.00000 0.00166
Zn8 -0.04506 0.00000 -0.00048
Zn9 0.04435 0.00000 -0.00090
Zn10 -0.06593 0.00000 0.00209
Zn11 0.04427 0.00000 -0.00074
Zn12 -0.06589 0.00000 0.00135

strain xz -2%
b1 9×9×1 -0.83639311 227.66445849 226.82806538
b2 9×9×1 0.65257906 156.49408547 157.14666453
b3 9×9×1 -0.32536906 193.83483151 193.50946244
stress 0.1142 -0.1261 -0.0188 0.0000 -0.4400 0.0000
Se1 0.05136 0.00000 0.00060
Se2 0.03866 0.00000 -0.00112
Se3 -0.04110 0.00000 0.00020
Se4 -0.04193 0.00000 0.00021
Se5 0.03831 0.00000 -0.00083
Se6 0.03868 0.00000 -0.00079
Na1 -0.00605 0.00000 -0.00027
Na2 -0.00276 0.00000 0.00015
Na3 0.00633 0.00001 0.00074
Na4 -0.01524 -0.00001 -0.00008
Na5 -0.00287 0.00000 0.00009
Na6 0.00159 -0.00001 0.00042
As1 -0.04471 0.00000 -0.00214
As2 -0.06059 0.00000 0.00046
As3 0.06174 0.00000 -0.00195
As4 0.06175 0.00000 -0.00255
As5 -0.06048 0.00000 -0.00057
As6 -0.06043 0.00000 0.00028
Zn1 -0.03312 0.00000 -0.00054
Zn2 0.04925 0.00000 0.00312
Zn3 -0.04050 0.00000 0.00027
Zn4 0.06521 0.00000 0.00015
Zn5 -0.06793 0.00000 0.00013
Zn6 0.04137 0.00000 0.00072
Zn7 -0.06837 0.00000 0.00151
Zn8 0.04071 0.00000 -0.00027
Zn9 -0.03998 0.00000 -0.00069
Zn10 0.06550 0.00000 0.00204
Zn11 -0.04001 0.00000 -0.00069
Zn12 0.06557 0.00000 0.00140

strain xy +2%
b1 9×9×1 -0.84633320 227.66445841 226.81812521
b2 9×9×1 0.66965357 156.49408547 157.16373904
b3 9×9×1 -0.32534095 193.83483151 193.50949056
stress -0.0312 -0.0383 -0.0068 0.1247 -0.0073 1.0025
Se1 -0.00332 0.03222 0.00166
Se2 0.00234 -0.02496 0.00011
Se3 -0.00223 0.02644 -0.00111
Se4 -0.00194 0.02592 -0.00097
Se5 0.00190 -0.02369 0.00050
Se6 0.00220 -0.02403 0.00061
Na1 -0.00036 -0.01167 0.00015
Na2 0.00037 -0.00721 0.00040
Na3 0.00008 0.00474 0.00016
Na4 -0.00001 0.00489 0.00013
Na5 0.00030 -0.00727 0.00034
Na6 0.00022 -0.00140 0.00026
As1 -0.00625 0.15739 -0.00367
As2 -0.00573 0.16108 -0.00211
As3 0.00593 -0.15465 0.00131
As4 0.00584 -0.15429 0.00077
As5 -0.00575 0.16156 -0.00322
As6 -0.00573 0.16160 -0.00254
Zn1 0.00219 -0.01251 -0.00140
Zn2 0.00606 -0.17023 0.00378
Zn3 -0.00276 0.02655 -0.00054
Zn4 0.00570 -0.15674 0.00199
Zn5 -0.00579 0.15273 -0.00174
Zn6 0.00266 -0.02841 0.00125
Zn7 -0.00609 0.15211 -0.00039
Zn8 0.00208 -0.02835 0.00028
Zn9 -0.00207 0.02639 -0.00149
Zn10 0.00612 -0.15700 0.00385
Zn11 -0.00215 0.02620 -0.00145
Zn12 0.00619 -0.15745 0.00309

strain xy -2%
b1 9×9×1 -0.80934857 227.66445841 226.85510984
b2 9×9×1 0.66965324 156.49408547 157.16373871
b3 9×9×1 -0.32534102 193.83483151 193.50949049
stress -0.0312 -0.0383 -0.0068 -0.1247 -0.0073 -1.0025
Se1 -0.00332 -0.03222 0.00165
Se2 0.00234 0.02496 0.00011
Se3 -0.00223 -0.02643 -0.00111
Se4 -0.00194 -0.02592 -0.00097
Se5 0.00190 0.02369 0.00050
Se6 0.00219 0.02402 0.00061
Na1 -0.00036 0.01168 0.00015
Na2 0.00037 0.00721 0.00039
Na3 0.00008 -0.00473 0.00017
Na4 -0.00001 -0.00490 0.00013
Na5 0.00030 0.00727 0.00034
Na6 0.00022 0.00139 0.00026
As1 -0.00625 -0.15739 -0.00367
As2 -0.00573 -0.16108 -0.00211
As3 0.00593 0.15464 0.00131
As4 0.00584 0.15429 0.00077
As5 -0.00575 -0.16156 -0.00322
As6 -0.00573 -0.16160 -0.00254
Zn1 0.00219 0.01251 -0.00140
Zn2 0.00606 0.17022 0.00378
Zn3 -0.00276 -0.02655 -0.00054
Zn4 0.00570 0.15673 0.00199
Zn5 -0.00579 -0.15273 -0.00174
Zn6 0.00266 0.02841 0.00125
Zn7 -0.00609 -0.15211 -0.00039
Zn8 0.00208 0.02835 0.00028
Zn9 -0.00207 -0.02639 -0.00149
Zn10 0.00612 0.15700 0.00385
Zn11 -0.00215 -0.02620 -0.00145
Zn12 0.00619 0.15744 0.00309
```

A change of one cycle is a polarisation of one electron's charge times that vector over the volume. For the strain yy the phases change by -0.01037, -0.02169, 0.00096 over 2%. Multiplying by the unstrained vectors, dividing by 635.41 Å³ and by the strain, and taking 1 e/Å² as 16.022 C/m² gives 0.095, 0.000, -0.053 C/m² along x, y and z. Here and below a 3×6 matrix has the polarisation along x, y and z as rows and the strains xx, yy, zz, yz, xz and xy as columns. With the atoms held, and averaged over the symmetry, the piezoelectric tensor e in C/m² is:

```
-0.095   0.095   0.000   0.000  -0.076   0.000
 0.000   0.000   0.000  -0.076   0.000   0.095
-0.053  -0.053   0.049   0.000   0.000   0.000
```

Real atoms don't stay put. The strain's forces on them, Λ, shift them by Φ⁻¹Λ, where Φ is the force constants, and the Born charges turn those shifts into a polarisation. The shifts, in Å for a strain of 1, are the following for one atom of each site, along x, y and z:

| Site | xx | yy | zz | yz | xz | xy |
| --- | --- | --- | --- | --- | --- | --- |
| Se1 | -1.33 0.00 -0.25 | 1.35 0.00 -0.24 | 0.03 0.00 -0.78 | 0.00 -1.24 0.00 | -1.27 0.00 0.01 | 0.00 1.35 0.00 |
| Se2 | 1.46 0.00 -0.39 | -1.44 0.00 -0.39 | 0.02 0.00 -0.74 | 0.00 -0.92 0.00 | -0.94 0.00 0.00 | 0.00 -1.44 0.00 |
| Se3 | -0.86 0.00 0.60 | 0.85 0.00 0.60 | -0.02 0.00 0.96 | 0.00 0.92 0.00 | 0.93 0.00 -0.01 | 0.00 0.85 0.00 |
| Se4 | -1.51 0.00 0.77 | 1.50 0.00 0.77 | 0.00 0.00 0.87 | 0.00 1.28 0.00 | 1.29 0.00 0.00 | 0.00 1.50 0.00 |
| Se5 | 0.81 0.00 -0.30 | -0.81 0.00 -0.30 | -0.01 0.00 -0.87 | 0.00 -0.54 0.00 | -0.54 0.00 0.00 | 0.00 -0.81 0.00 |
| Se6 | 0.18 0.00 -0.21 | -0.19 0.00 -0.21 | -0.02 0.00 -1.01 | 0.00 -0.15 0.00 | -0.14 0.00 -0.01 | 0.00 -0.19 0.00 |
| Na1 | 1.80 0.00 -0.31 | -1.78 0.00 -0.31 | 0.03 0.00 0.24 | 0.00 -0.78 0.00 | -0.81 0.00 0.01 | 0.00 -1.78 0.00 |
| Na2 | 1.10 0.00 -0.20 | -1.09 0.00 -0.20 | 0.00 0.00 0.09 | 0.00 -0.42 0.00 | -0.43 0.00 0.00 | 0.00 -1.09 0.00 |
| Na3 | -1.07 0.00 0.15 | 1.06 0.00 0.15 | -0.01 0.00 -0.24 | 0.00 0.64 0.00 | 0.65 0.00 0.00 | 0.00 1.06 0.00 |
| Na4 | -1.76 0.00 0.34 | 1.75 0.00 0.34 | 0.01 0.00 -0.57 | 0.00 1.18 0.00 | 1.19 0.00 0.00 | 0.00 1.75 0.00 |
| Na5 | 0.47 0.00 -0.11 | -0.47 0.00 -0.11 | -0.02 0.00 -0.04 | 0.00 -0.03 0.00 | -0.03 0.00 -0.01 | 0.00 -0.47 0.00 |
| Na6 | -0.30 0.00 -0.02 | 0.29 0.00 -0.02 | -0.02 0.00 -0.15 | 0.00 0.33 0.00 | 0.35 0.00 -0.01 | 0.00 0.28 0.00 |
| As1 | 0.99 0.00 0.24 | -0.97 0.00 0.24 | 0.03 0.00 1.53 | 0.00 -1.03 0.00 | -1.05 0.00 0.01 | 0.00 -0.97 0.00 |
| As2 | 0.67 0.00 0.39 | -0.65 0.00 0.40 | 0.02 0.00 1.42 | 0.00 -0.53 0.00 | -0.54 0.00 0.01 | 0.00 -0.65 0.00 |
| As3 | -0.05 0.00 -0.26 | 0.04 0.00 -0.26 | -0.02 0.00 -1.23 | 0.00 0.52 0.00 | 0.54 0.00 -0.01 | 0.00 0.04 0.00 |
| As4 | -0.75 0.00 -0.08 | 0.75 0.00 -0.08 | 0.00 0.00 -1.33 | 0.00 0.85 0.00 | 0.85 0.00 0.00 | 0.00 0.75 0.00 |
| As5 | 0.03 0.00 0.48 | -0.03 0.00 0.48 | -0.01 0.00 1.29 | 0.00 -0.15 0.00 | -0.14 0.00 0.00 | 0.00 -0.03 0.00 |
| As6 | -0.66 0.00 0.58 | 0.65 0.00 0.57 | -0.02 0.00 1.15 | 0.00 0.23 0.00 | 0.25 0.00 -0.01 | 0.00 0.65 0.00 |
| Zn1 | -0.85 0.00 0.27 | 0.88 0.00 0.27 | 0.03 0.00 -0.14 | 0.00 -0.84 0.00 | -0.88 0.00 0.01 | 0.00 0.88 0.00 |
| Zn2 | 1.86 0.00 -1.33 | -1.84 0.00 -1.32 | 0.03 0.00 0.48 | 0.00 -1.26 0.00 | -1.29 0.00 0.01 | 0.00 -1.84 0.00 |
| Zn3 | 1.00 0.00 0.39 | -0.99 0.00 0.39 | 0.02 0.00 -0.28 | 0.00 -0.18 0.00 | -0.19 0.00 0.01 | 0.00 -0.99 0.00 |
| Zn4 | 1.54 0.00 -1.30 | -1.53 0.00 -1.29 | 0.02 0.00 -0.02 | 0.00 -0.88 0.00 | -0.89 0.00 0.00 | 0.00 -1.52 0.00 |
| Zn5 | -0.91 0.00 1.01 | 0.90 0.00 1.01 | -0.02 0.00 0.04 | 0.00 0.89 0.00 | 0.91 0.00 0.00 | 0.00 0.90 0.00 |
| Zn6 | -0.39 0.00 -0.29 | 0.37 0.00 -0.29 | -0.02 0.00 0.44 | 0.00 0.17 0.00 | 0.18 0.00 -0.01 | 0.00 0.37 0.00 |
| Zn7 | -1.62 0.00 1.17 | 1.61 0.00 1.17 | 0.00 0.00 -0.05 | 0.00 1.21 0.00 | 1.22 0.00 0.00 | 0.00 1.61 0.00 |
| Zn8 | -1.04 0.00 -0.11 | 1.03 0.00 -0.11 | 0.00 0.00 0.33 | 0.00 0.53 0.00 | 0.54 0.00 0.00 | 0.00 1.03 0.00 |
| Zn9 | 0.36 0.00 0.48 | -0.36 0.00 0.48 | -0.01 0.00 -0.40 | 0.00 0.21 0.00 | 0.21 0.00 0.00 | 0.00 -0.36 0.00 |
| Zn10 | 0.90 0.00 -1.20 | -0.90 0.00 -1.20 | -0.01 0.00 -0.17 | 0.00 -0.49 0.00 | -0.49 0.00 0.00 | 0.00 -0.90 0.00 |
| Zn11 | -0.27 0.00 0.58 | 0.26 0.00 0.57 | -0.02 0.00 -0.54 | 0.00 0.60 0.00 | 0.61 0.00 -0.01 | 0.00 0.26 0.00 |
| Zn12 | 0.21 0.00 -1.12 | -0.22 0.00 -1.12 | -0.02 0.00 -0.29 | 0.00 -0.11 0.00 | -0.10 0.00 -0.01 | 0.00 -0.22 0.00 |

They add this to e, in C/m²:

```
 0.121  -0.121   0.000   0.000   0.066   0.000
 0.000   0.000   0.000   0.066   0.000  -0.119
-0.070  -0.071  -0.099   0.000   0.000   0.000
```

So the whole tensor is:

```
 0.026  -0.025   0.000   0.000  -0.010   0.000
 0.000   0.000   0.000  -0.010   0.000  -0.024
-0.123  -0.124  -0.051   0.000   0.000   0.000
```

Its largest entry has a size of 0.12 ± 0.01 C/m². Worked out again, it changes by 0.007 with the Born charges raised by the program's estimate of their error.

The same shifts lower the elastic constants by ΛᵀΦ⁻¹Λ/V, from a mean of 122.4 GPa for C₁₁, C₂₂ and C₃₃ with the atoms held to 98.4. At zero field, in GPa, they are:

```
117.4   41.4   16.7    0.0   -1.1    0.0
 41.4  117.4   16.7    0.0    1.1    0.0
 16.7   16.7   60.3    0.0    0.0    0.0
  0.0    0.0    0.0   17.8    0.0    1.1
 -1.1    1.1    0.0    0.0   17.8    0.0
  0.0    0.0    0.0    1.1    0.0   38.0
```

The response to a stress is d = e C⁻¹, in pC/N:

```
 0.33  -0.33  -0.01   0.00  -0.51   0.00
 0.00   0.00   0.00  -0.51   0.00  -0.61
-0.73  -0.73  -0.43   0.00  -0.01   0.00
```

Over all directions, the largest longitudinal coefficient, the charge on two faces for a force across them, is 0.7 ± 0.1 pC/N, along (0.83, -0.01, -0.55). Worked out again, it changes by 0.02 with the Born charges raised by the program's estimate of their error. The strained cells' mesh, cutoff and step weren't tested, and aren't in these error bars. In Kelvin's form, which doubles the shear constants, the lowest eigenvalue of the elastic constants is 35.5 GPa.

The log of the vibrations tells of the occupations.

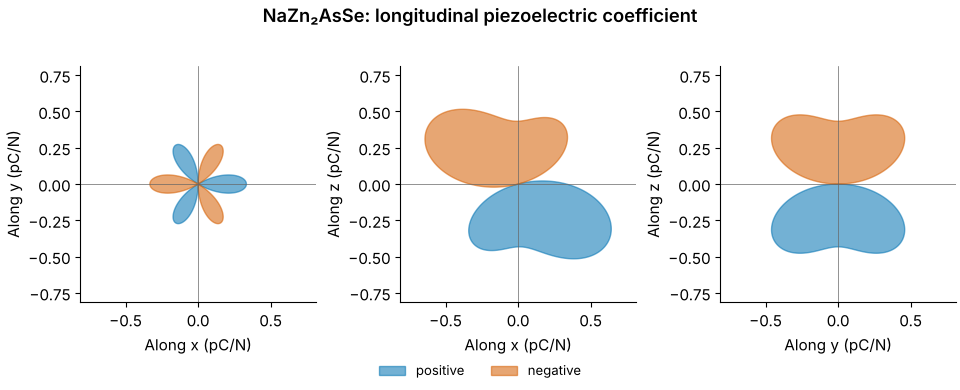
The longitudinal piezoelectric coefficient of ordering F2-56 (Cm) in the three Cartesian planes. The distance from the centre is its size along that direction, and the colour its sign. A plane that looks empty has almost none.

#### Polarisation

The point group m is polar. A polarisation has a meaning only against a non-polar reference, and the nearest centrosymmetric arrangement that was found in this cell needs an atom to move by 2.10 Å, so none is given.

#### Second harmonics

Third-order perturbation theory in r²SCAN gives the electrons' static second-order susceptibility, half of which is the second-harmonic tensor. In pm/V, with the harmonic's polarisation as rows and the pump's pairs xx, yy, zz, yz, xz and xy as columns, it returned the susceptibility:

```
 10.9734  -10.9147   -0.0124    0.0000    3.7783    0.0000
  0.0000    0.0000    0.0000    3.9037    0.0000  -10.9147
  3.7783    3.9037  -18.7382    0.0000   -0.0124    0.0000
```

Halved and averaged over the symmetry, that is:

```
 5.487  -5.457  -0.006   0.000   1.889   0.000
 0.000   0.000   0.000   1.952   0.000  -5.457
 1.889   1.952  -9.369   0.000  -0.006   0.000
```

The largest static second-harmonic coefficient is d₃₃ = -9 ± 10 pm/V, and the root mean square for a powder is 5.40. That error bar is the program's own bound, by which they aren't converged. These are the limits at long wavelength. The indices' dispersion, which decides whether the phases can be matched, isn't included.

### Ordering F2-17 (R3m)

#### Strained cells

The point group 3m has no inversion centre, so a strain can polarise the crystal. The relaxed cell was strained in each of the six ways, in both senses, with the atoms held at their fractional places. Each cell gave its polarisation as a Berry phase, its stress and its forces, in r²SCAN+rVV10 in our DFT code, on a mesh of 9×9×1 k-points. Shears are engineering strains, and a positive stress is a tension. The phases are along the cell's three vectors, in cycles, and only their changes mean anything. For each cell our DFT code printed the axis, the mesh, and the electronic, ionic and total phases, and returned the stress in GPa, as xx, yy, zz, yz, xz and xy, and the forces in eV/Å:

```
strain xx +1%
b1 9×9×1 -0.58687116 176.24100326 175.65413210
b2 9×9×1 -0.89048789 155.70962164 154.81913375
b3 9×9×1 -0.23515501 182.74601509 182.51086009
stress 1.2974 0.3354 0.2217 0.0559 0.0000 0.0000
Na1 -0.00001 0.00570 0.00425
Na2 0.00000 0.00355 0.00379
Na3 0.00000 0.00360 0.00390
Na4 0.00000 0.00072 -0.00560
Na5 -0.00001 0.00069 0.00348
Na6 -0.00001 0.00057 0.00413
Zn1 0.00000 0.00434 -0.01583
Zn2 0.00000 0.07999 0.01100
Zn3 0.00000 -0.01119 -0.01538
Zn4 0.00000 0.07385 0.00882
Zn5 0.00000 -0.01106 -0.01495
Zn6 0.00000 0.07397 0.00848
Zn7 0.00000 -0.01101 -0.01521
Zn8 0.00000 0.07377 0.00870
Zn9 0.00000 -0.01101 -0.01540
Zn10 0.00000 0.07412 0.00854
Zn11 0.00000 -0.07187 -0.00769
Zn12 0.00000 0.01207 0.02126
As1 0.00000 -0.07358 -0.01068
As2 0.00000 -0.07632 -0.02215
As3 0.00000 -0.07650 -0.02189
As4 0.00000 -0.07610 -0.02197
As5 0.00000 -0.07648 -0.02176
As6 0.00000 0.07306 0.01676
Se1 0.00000 -0.01461 0.02106
Se2 -0.00001 0.01075 0.02453
Se3 0.00000 0.01057 0.02453
Se4 0.00000 0.01012 0.02477
Se5 0.00000 0.01026 0.02474
Se6 0.00000 -0.01196 -0.03425

strain xx -1%
b1 9×9×1 -0.57555910 176.24100326 175.66544416
b2 9×9×1 -0.86948356 155.70962164 154.84013808
b3 9×9×1 -0.23677398 182.74601509 182.50924111
stress -1.4135 -0.3662 -0.2407 -0.0677 0.0000 0.0000
Na1 -0.00001 -0.00599 -0.00359
Na2 -0.00001 -0.00373 -0.00328
Na3 0.00000 -0.00378 -0.00316
Na4 0.00000 -0.00071 0.00668
Na5 0.00000 -0.00072 -0.00317
Na6 0.00000 -0.00060 -0.00375
Zn1 0.00000 -0.00851 0.01648
Zn2 0.00000 -0.09009 -0.01522
Zn3 0.00000 0.01529 0.01907
Zn4 0.00000 -0.08308 -0.01348
Zn5 0.00000 0.01516 0.01920
Zn6 0.00000 -0.08320 -0.01352
Zn7 0.00000 0.01511 0.01876
Zn8 0.00000 -0.08299 -0.01342
Zn9 0.00000 0.01512 0.01903
Zn10 0.00000 -0.08336 -0.01322
Zn11 0.00000 0.08088 0.00972
Zn12 0.00000 -0.01625 -0.02153
As1 0.00000 0.08370 0.01455
As2 0.00000 0.08507 0.02469
As3 0.00000 0.08525 0.02470
As4 0.00000 0.08481 0.02477
As5 0.00000 0.08523 0.02444
As6 0.00000 -0.08156 -0.01989
Se1 0.00000 0.01886 -0.02245
Se2 -0.00001 -0.01417 -0.02656
Se3 0.00000 -0.01399 -0.02696
Se4 0.00000 -0.01355 -0.02686
Se5 -0.00001 -0.01369 -0.02703
Se6 0.00000 0.01551 0.03502

strain yy +1%
b1 9×9×1 -0.57629629 176.24100326 175.66470697
b2 9×9×1 -0.86933867 155.70962164 154.84028297
b3 9×9×1 -0.23515506 182.74601509 182.51086004
stress 0.3371 1.2958 0.2218 -0.0525 0.0000 0.0000
Na1 -0.00001 -0.00560 0.00426
Na2 -0.00001 -0.00350 0.00379
Na3 0.00000 -0.00355 0.00390
Na4 0.00000 -0.00066 -0.00560
Na5 -0.00001 -0.00067 0.00348
Na6 0.00000 -0.00055 0.00413
Zn1 0.00000 -0.00313 -0.01584
Zn2 0.00000 -0.07696 0.01100
Zn3 0.00000 0.01002 -0.01539
Zn4 0.00000 -0.07094 0.00884
Zn5 0.00000 0.00990 -0.01496
Zn6 0.00000 -0.07106 0.00849
Zn7 0.00000 0.00984 -0.01522
Zn8 0.00000 -0.07087 0.00872
Zn9 0.00000 0.00984 -0.01541
Zn10 0.00000 -0.07120 0.00855
Zn11 0.00000 0.06902 -0.00770
Zn12 0.00000 -0.01088 0.02127
As1 0.00000 0.07065 -0.01069
As2 0.00000 0.07349 -0.02216
As3 0.00000 0.07367 -0.02190
As4 0.00000 0.07327 -0.02198
As5 0.00000 0.07364 -0.02177
As6 0.00000 -0.07030 0.01677
Se1 0.00000 0.01319 0.02107
Se2 -0.00001 -0.00970 0.02453
Se3 0.00000 -0.00953 0.02453
Se4 0.00000 -0.00909 0.02477
Se5 -0.00001 -0.00922 0.02475
Se6 0.00000 0.01089 -0.03425

strain yy -1%
b1 9×9×1 -0.58544479 176.24100326 175.65555847
b2 9×9×1 -0.88925459 155.70962164 154.82036706
b3 9×9×1 -0.23677392 182.74601509 182.50924117
stress -0.3642 -1.4156 -0.2407 0.0714 0.0000 0.0000
Na1 -0.00001 0.00608 -0.00359
Na2 -0.00001 0.00378 -0.00328
Na3 0.00000 0.00384 -0.00316
Na4 0.00000 0.00077 0.00668
Na5 -0.00001 0.00074 -0.00318
Na6 0.00000 0.00063 -0.00376
Zn1 0.00000 0.00980 0.01649
Zn2 0.00000 0.09335 -0.01523
Zn3 0.00000 -0.01653 0.01908
Zn4 0.00000 0.08619 -0.01349
Zn5 0.00000 -0.01640 0.01921
Zn6 0.00000 0.08632 -0.01353
Zn7 0.00000 -0.01636 0.01877
Zn8 0.00000 0.08609 -0.01343
Zn9 0.00000 -0.01636 0.01904
Zn10 0.00000 0.08648 -0.01323
Zn11 0.00000 -0.08393 0.00974
Zn12 0.00000 0.01752 -0.02154
As1 0.00000 -0.08686 0.01455
As2 0.00000 -0.08810 0.02470
As3 0.00000 -0.08830 0.02471
As4 0.00000 -0.08784 0.02478
As5 0.00000 -0.08828 0.02445
As6 0.00000 0.08453 -0.01990
Se1 0.00000 -0.02036 -0.02246
Se2 -0.00001 0.01529 -0.02657
Se3 0.00000 0.01510 -0.02697
Se4 0.00000 0.01467 -0.02687
Se5 -0.00001 0.01482 -0.02703
Se6 0.00000 -0.01666 0.03503

strain zz +1%
b1 9×9×1 -0.58077936 176.24100326 175.66022390
b2 9×9×1 -0.87950969 155.70962164 154.83011195
b3 9×9×1 -0.23636095 182.74601509 182.50965414
stress 0.2204 0.2204 0.9200 0.0000 0.0000 0.0000
Na1 0.00001 0.00000 -0.00107
Na2 0.00000 0.00000 -0.00147
Na3 0.00001 0.00000 -0.00138
Na4 0.00000 0.00000 0.01771
Na5 0.00000 0.00000 0.00002
Na6 0.00001 0.00000 -0.00019
Zn1 0.00000 0.00000 0.04340
Zn2 0.00000 0.00000 -0.00409
Zn3 0.00000 0.00000 0.06676
Zn4 0.00000 0.00000 0.00531
Zn5 0.00000 0.00000 0.06620
Zn6 0.00000 0.00000 0.00507
Zn7 0.00000 0.00000 0.06617
Zn8 0.00000 0.00000 0.00507
Zn9 0.00000 0.00000 0.06615
Zn10 0.00000 0.00000 0.00525
Zn11 0.00000 0.00000 -0.00915
Zn12 0.00000 0.00000 -0.06465
As1 0.00000 0.00000 -0.09990
As2 0.00000 0.00000 -0.12081
As3 0.00000 0.00000 -0.12049
As4 0.00000 0.00000 -0.12204
As5 0.00000 0.00000 -0.11989
As6 0.00000 0.00000 0.12204
Se1 0.00000 0.00000 0.04390
Se2 0.00000 0.00000 0.05057
Se3 0.00000 0.00000 0.05128
Se4 0.00000 0.00000 0.05063
Se5 0.00000 0.00000 0.05025
Se6 0.00000 0.00000 -0.05062

strain zz -1%
b1 9×9×1 -0.58125829 176.24100326 175.65974497
b2 9×9×1 -0.87974916 155.70962164 154.82987249
b3 9×9×1 -0.23564318 182.74601509 182.51037191
stress -0.2420 -0.2420 -1.0017 0.0000 0.0000 0.0000
Na1 0.00000 0.00000 0.00173
Na2 -0.00001 0.00000 0.00198
Na3 0.00000 0.00000 0.00211
Na4 0.00000 0.00000 -0.01911
Na5 0.00000 0.00000 0.00006
Na6 0.00000 0.00000 0.00032
Zn1 0.00000 0.00000 -0.05635
Zn2 0.00000 0.00000 0.00222
Zn3 0.00000 0.00000 -0.07941
Zn4 0.00000 0.00000 -0.00546
Zn5 0.00000 0.00000 -0.07819
Zn6 0.00000 0.00000 -0.00564
Zn7 0.00000 0.00000 -0.07890
Zn8 0.00000 0.00000 -0.00522
Zn9 0.00000 0.00000 -0.07878
Zn10 0.00000 0.00000 -0.00549
Zn11 0.00000 0.00000 0.00621
Zn12 0.00000 0.00000 0.08016
As1 0.00000 0.00000 0.11541
As2 0.00000 0.00000 0.13489
As3 0.00000 0.00000 0.13485
As4 0.00000 0.00000 0.13659
As5 0.00000 0.00000 0.13401
As6 0.00000 0.00000 -0.13586
Se1 0.00000 0.00000 -0.04342
Se2 0.00000 0.00000 -0.05238
Se3 0.00000 0.00000 -0.05363
Se4 0.00000 0.00000 -0.05243
Se5 0.00000 0.00000 -0.05223
Se6 0.00000 0.00000 0.05199

strain yz +2%
b1 9×9×1 -0.56617851 176.24100326 175.67482475
b2 9×9×1 -0.84995140 155.70962164 154.85967024
b3 9×9×1 -0.23600316 182.74601509 182.51001193
stress 0.1169 -0.1387 -0.0204 0.4470 0.0000 0.0000
Na1 -0.00001 -0.00452 0.00076
Na2 -0.00001 -0.00247 0.00070
Na3 0.00000 -0.00245 0.00081
Na4 0.00000 -0.01942 0.00138
Na5 -0.00001 0.00161 0.00002
Na6 -0.00001 0.00191 0.00004
Zn1 0.00000 -0.02912 0.00020
Zn2 0.00000 0.04859 -0.00211
Zn3 0.00000 -0.04381 0.00167
Zn4 0.00000 0.06590 -0.00167
Zn5 0.00000 -0.04384 0.00190
Zn6 0.00000 0.06586 -0.00185
Zn7 0.00000 -0.04418 0.00160
Zn8 0.00000 0.06617 -0.00169
Zn9 0.00000 -0.04395 0.00162
Zn10 0.00000 0.06591 -0.00173
Zn11 0.00000 -0.06890 0.00022
Zn12 0.00000 0.04487 -0.00002
As1 0.00000 -0.04257 0.00049
As2 0.00000 -0.06168 -0.00104
As3 0.00000 -0.06162 -0.00090
As4 0.00000 -0.06248 -0.00082
As5 0.00000 -0.06171 -0.00098
As6 0.00000 0.06283 0.00108
Se1 0.00000 0.04552 -0.00002
Se2 -0.00001 0.04221 0.00032
Se3 0.00000 0.04211 0.00012
Se4 0.00000 0.04180 0.00035
Se5 0.00000 0.04226 0.00024
Se6 0.00000 -0.04481 -0.00068

strain yz -2%
b1 9×9×1 -0.59582074 176.24100326 175.64518252
b2 9×9×1 -0.90923904 155.70962164 154.80038260
b3 9×9×1 -0.23600310 182.74601509 182.51001199
stress -0.1300 0.1085 -0.0204 -0.4391 0.0000 0.0000
Na1 -0.00001 0.00549 0.00078
Na2 -0.00001 0.00301 0.00070
Na3 0.00000 0.00301 0.00082
Na4 0.00000 0.01982 0.00139
Na5 -0.00001 -0.00146 0.00002
Na6 0.00000 -0.00179 0.00004
Zn1 0.00000 0.03264 0.00020
Zn2 0.00000 -0.04960 -0.00213
Zn3 0.00000 0.04015 0.00168
Zn4 0.00000 -0.06528 -0.00171
Zn5 0.00000 0.04021 0.00190
Zn6 0.00000 -0.06526 -0.00189
Zn7 0.00000 0.04051 0.00160
Zn8 0.00000 -0.06558 -0.00173
Zn9 0.00000 0.04023 0.00162
Zn10 0.00000 -0.06527 -0.00176
Zn11 0.00000 0.06804 0.00026
Zn12 0.00000 -0.04119 -0.00002
As1 0.00000 0.04470 0.00054
As2 0.00000 0.06048 -0.00101
As3 0.00000 0.06042 -0.00088
As4 0.00000 0.06141 -0.00080
As5 0.00000 0.06046 -0.00096
As6 0.00000 -0.06144 0.00106
Se1 0.00000 -0.05108 -0.00007
Se2 -0.00001 -0.03850 0.00033
Se3 0.00000 -0.03857 0.00012
Se4 0.00000 -0.03811 0.00036
Se5 -0.00001 -0.03859 0.00024
Se6 0.00000 0.04119 -0.00069

strain xz +2%
b1 9×9×1 -0.55536323 176.24100327 175.68564004
b2 9×9×1 -0.87966341 155.70962164 154.82995823
b3 9×9×1 -0.23600315 182.74601509 182.51001195
stress -0.0151 -0.0065 -0.0204 -0.0039 0.4431 0.1235
Na1 -0.00501 -0.00048 0.00077
Na2 -0.00275 -0.00027 0.00070
Na3 -0.00273 -0.00027 0.00082
Na4 -0.01962 -0.00020 0.00138
Na5 0.00153 -0.00007 0.00002
Na6 0.00185 -0.00005 0.00003
Zn1 -0.03088 -0.00176 0.00020
Zn2 0.04910 0.00051 -0.00212
Zn3 -0.04198 0.00184 0.00167
Zn4 0.06560 -0.00031 -0.00169
Zn5 -0.04202 0.00182 0.00190
Zn6 0.06556 -0.00030 -0.00187
Zn7 -0.04235 0.00183 0.00160
Zn8 0.06588 -0.00029 -0.00171
Zn9 -0.04209 0.00186 0.00162
Zn10 0.06559 -0.00032 -0.00174
Zn11 -0.06848 0.00043 0.00024
Zn12 0.04303 -0.00184 -0.00001
As1 -0.04364 -0.00106 0.00051
As2 -0.06109 0.00060 -0.00102
As3 -0.06103 0.00060 -0.00089
As4 -0.06195 0.00053 -0.00081
As5 -0.06109 0.00063 -0.00097
As6 0.06213 -0.00069 0.00107
Se1 0.04830 0.00278 -0.00005
Se2 0.04035 -0.00186 0.00033
Se3 0.04034 -0.00177 0.00011
Se4 0.03995 -0.00184 0.00035
Se5 0.04042 -0.00184 0.00024
Se6 -0.04300 0.00181 -0.00069

strain xz -2%
b1 9×9×1 -0.60670378 176.24100327 175.63429949
b2 9×9×1 -0.87966078 155.70962164 154.82996087
b3 9×9×1 -0.23600311 182.74601509 182.51001198
stress -0.0151 -0.0065 -0.0204 -0.0039 -0.4431 -0.1235
Na1 0.00500 -0.00048 0.00077
Na2 0.00273 -0.00027 0.00070
Na3 0.00273 -0.00027 0.00082
Na4 0.01962 -0.00020 0.00138
Na5 -0.00154 -0.00007 0.00002
Na6 -0.00185 -0.00005 0.00004
Zn1 0.03088 -0.00176 0.00020
Zn2 -0.04910 0.00050 -0.00212
Zn3 0.04198 0.00184 0.00168
Zn4 -0.06560 -0.00032 -0.00169
Zn5 0.04202 0.00182 0.00191
Zn6 -0.06556 -0.00030 -0.00187
Zn7 0.04235 0.00183 0.00160
Zn8 -0.06588 -0.00030 -0.00171
Zn9 0.04209 0.00187 0.00163
Zn10 -0.06559 -0.00032 -0.00174
Zn11 0.06848 0.00044 0.00024
Zn12 -0.04303 -0.00184 -0.00002
As1 0.04364 -0.00106 0.00051
As2 0.06109 0.00060 -0.00103
As3 0.06103 0.00060 -0.00089
As4 0.06195 0.00054 -0.00081
As5 0.06109 0.00063 -0.00097
As6 -0.06214 -0.00070 0.00108
Se1 -0.04830 0.00278 -0.00005
Se2 -0.04036 -0.00186 0.00033
Se3 -0.04034 -0.00177 0.00012
Se4 -0.03996 -0.00184 0.00035
Se5 -0.04043 -0.00184 0.00024
Se6 0.04300 0.00182 -0.00068

strain xy +2%
b1 9×9×1 -0.59876806 176.24100327 175.64223521
b2 9×9×1 -0.87964874 155.70962164 154.82997290
b3 9×9×1 -0.23595618 182.74601509 182.51005891
stress -0.0435 -0.0360 -0.0083 -0.0071 0.1236 1.0042
Na1 0.01168 -0.00019 0.00049
Na2 0.00727 -0.00010 0.00047
Na3 0.00737 -0.00010 0.00058
Na4 0.00143 -0.00011 0.00083
Na5 0.00140 -0.00002 0.00020
Na6 0.00117 -0.00002 0.00023
Zn1 0.01286 -0.00249 0.00107
Zn2 0.17011 -0.00629 -0.00278
Zn3 -0.02649 0.00242 0.00243
Zn4 0.15697 -0.00602 -0.00344
Zn5 -0.02623 0.00241 0.00271
Zn6 0.15721 -0.00602 -0.00362
Zn7 -0.02613 0.00241 0.00235
Zn8 0.15679 -0.00600 -0.00346
Zn9 -0.02614 0.00242 0.00240
Zn10 0.15751 -0.00603 -0.00343
Zn11 -0.15279 0.00589 0.00219
Zn12 0.02834 -0.00246 -0.00065
As1 -0.15731 0.00608 0.00202
As2 -0.16143 0.00586 0.00170
As3 -0.16180 0.00587 0.00183
As4 -0.16095 0.00586 0.00183
As5 -0.16176 0.00589 0.00178
As6 0.15466 -0.00573 -0.00213
Se1 -0.03349 0.00291 -0.00114
Se2 0.02494 -0.00218 -0.00109
Se3 0.02457 -0.00214 -0.00131
Se4 0.02370 -0.00216 -0.00117
Se5 0.02398 -0.00216 -0.00127
Se6 -0.02750 0.00221 0.00037

strain xy -2%
b1 9×9×1 -0.56333262 176.24100327 175.67767064
b2 9×9×1 -0.87964746 155.70962164 154.82997418
b3 9×9×1 -0.23595611 182.74601509 182.51005899
stress -0.0434 -0.0360 -0.0083 -0.0071 -0.1236 -1.0042
Na1 -0.01169 -0.00019 0.00049
Na2 -0.00729 -0.00010 0.00047
Na3 -0.00737 -0.00010 0.00058
Na4 -0.00143 -0.00011 0.00083
Na5 -0.00141 -0.00002 0.00020
Na6 -0.00117 -0.00001 0.00024
Zn1 -0.01286 -0.00249 0.00107
Zn2 -0.17011 -0.00628 -0.00278
Zn3 0.02649 0.00242 0.00244
Zn4 -0.15697 -0.00601 -0.00344
Zn5 0.02623 0.00240 0.00271
Zn6 -0.15721 -0.00602 -0.00362
Zn7 0.02613 0.00241 0.00235
Zn8 -0.15680 -0.00600 -0.00346
Zn9 0.02614 0.00242 0.00240
Zn10 -0.15751 -0.00603 -0.00343
Zn11 0.15279 0.00589 0.00219
Zn12 -0.02834 -0.00246 -0.00065
As1 0.15731 0.00608 0.00202
As2 0.16143 0.00585 0.00170
As3 0.16180 0.00587 0.00183
As4 0.16095 0.00586 0.00184
As5 0.16176 0.00589 0.00178
As6 -0.15467 -0.00573 -0.00213
Se1 0.03348 0.00291 -0.00114
Se2 -0.02495 -0.00218 -0.00109
Se3 -0.02458 -0.00214 -0.00131
Se4 -0.02370 -0.00215 -0.00117
Se5 -0.02399 -0.00216 -0.00128
Se6 0.02750 0.00221 0.00037
```

A change of one cycle is a polarisation of one electron's charge times that vector over the volume. For the strain yz the phases change by 0.02964, 0.05929, 0.00000 over 4%. Multiplying by the unstrained vectors, dividing by 635.55 Å³ and by the strain, and taking 1 e/Å² as 16.022 C/m² gives 0.000, 0.132, 0.000 C/m² along x, y and z. Here and below a 3×6 matrix has the polarisation along x, y and z as rows and the strains xx, yy, zz, yz, xz and xy as columns. With the atoms held, and averaged over the symmetry, the piezoelectric tensor e in C/m² is:

```
 0.000   0.000   0.000   0.000   0.132  -0.091
-0.091   0.091   0.000   0.132   0.000   0.000
 0.090   0.090  -0.040   0.000   0.000   0.000
```

Real atoms don't stay put. The strain's forces on them, Λ, shift them by Φ⁻¹Λ, where Φ is the force constants, and the Born charges turn those shifts into a polarisation. The shifts, in Å for a strain of 1, are the following for one atom of each site, along x, y and z:

| Site | xx | yy | zz | yz | xz | xy |
| --- | --- | --- | --- | --- | --- | --- |
| Na1 | 0.00 1.84 0.39 | 0.00 -1.84 0.39 | 0.00 0.00 -0.23 | 0.00 0.79 0.00 | 0.79 0.00 0.00 | 1.84 0.00 0.00 |
| Na2 | 0.00 1.13 0.28 | 0.00 -1.13 0.28 | 0.00 0.00 -0.07 | 0.00 0.43 0.00 | 0.43 0.00 0.00 | 1.13 0.00 0.00 |
| Na3 | 0.00 -0.85 -0.15 | 0.00 0.86 -0.15 | 0.00 0.00 0.31 | 0.00 -0.76 0.00 | -0.76 0.00 0.00 | -0.85 0.00 0.00 |
| Na4 | 0.00 -1.59 -0.24 | 0.00 1.59 -0.24 | 0.00 0.00 0.62 | 0.00 -1.30 0.00 | -1.30 0.00 0.00 | -1.59 0.00 0.00 |
| Na5 | 0.00 0.39 0.20 | 0.00 -0.39 0.20 | 0.00 0.00 0.05 | 0.00 0.07 0.00 | 0.07 0.00 0.00 | 0.39 0.00 0.00 |
| Na6 | 0.00 -0.29 -0.05 | 0.00 0.29 -0.05 | 0.00 0.00 0.12 | 0.00 -0.28 0.00 | -0.28 0.00 0.00 | -0.29 0.00 0.00 |
| Zn1 | 0.00 -0.85 -0.25 | 0.00 0.85 -0.25 | 0.00 0.00 0.10 | 0.00 0.83 0.00 | 0.83 0.00 0.00 | -0.85 0.00 0.00 |
| Zn2 | 0.00 1.89 1.40 | 0.00 -1.89 1.40 | 0.00 0.00 -0.48 | 0.00 1.26 0.00 | 1.26 0.00 0.00 | 1.89 0.00 0.00 |
| Zn3 | 0.00 1.04 -0.43 | 0.00 -1.04 -0.43 | 0.00 0.00 0.19 | 0.00 0.19 0.00 | 0.19 0.00 0.00 | 1.05 0.00 0.00 |
| Zn4 | 0.00 1.57 1.41 | 0.00 -1.57 1.41 | 0.00 0.00 0.07 | 0.00 0.89 0.00 | 0.89 0.00 0.00 | 1.57 0.00 0.00 |
| Zn5 | 0.00 -0.94 -0.85 | 0.00 0.94 -0.85 | 0.00 0.00 0.56 | 0.00 -0.96 0.00 | -0.96 0.00 0.00 | -0.94 0.00 0.00 |
| Zn6 | 0.00 -0.41 0.98 | 0.00 0.41 0.98 | 0.00 0.00 0.46 | 0.00 -0.28 0.00 | -0.28 0.00 0.00 | -0.41 0.00 0.00 |
| Zn7 | 0.00 -1.58 -0.93 | 0.00 1.58 -0.93 | 0.00 0.00 0.70 | 0.00 -1.38 0.00 | -1.38 0.00 0.00 | -1.58 0.00 0.00 |
| Zn8 | 0.00 -1.07 0.87 | 0.00 1.08 0.88 | 0.00 0.00 0.61 | 0.00 -0.74 0.00 | -0.74 0.00 0.00 | -1.08 0.00 0.00 |
| Zn9 | 0.00 0.40 -0.51 | 0.00 -0.40 -0.51 | 0.00 0.00 0.33 | 0.00 -0.20 0.00 | -0.20 0.00 0.00 | 0.40 0.00 0.00 |
| Zn10 | 0.00 0.89 1.33 | 0.00 -0.89 1.33 | 0.00 0.00 0.22 | 0.00 0.51 0.00 | 0.51 0.00 0.00 | 0.89 0.00 0.00 |
| Zn11 | 0.00 -0.23 -0.82 | 0.00 0.23 -0.83 | 0.00 0.00 -0.15 | 0.00 -0.49 0.00 | -0.49 0.00 0.00 | -0.23 0.00 0.00 |
| Zn12 | 0.00 0.30 0.32 | 0.00 -0.30 0.32 | 0.00 0.00 -0.67 | 0.00 0.22 0.00 | 0.22 0.00 0.00 | 0.30 0.00 0.00 |
| As1 | 0.00 1.02 -0.27 | 0.00 -1.02 -0.27 | 0.00 0.00 -1.62 | 0.00 1.03 0.00 | 1.03 0.00 0.00 | 1.02 0.00 0.00 |
| As2 | 0.00 0.70 -0.45 | 0.00 -0.70 -0.45 | 0.00 0.00 -1.52 | 0.00 0.54 0.00 | 0.54 0.00 0.00 | 0.70 0.00 0.00 |
| As3 | 0.00 -1.28 -0.87 | 0.00 1.28 -0.87 | 0.00 0.00 -1.15 | 0.00 -0.63 0.00 | -0.63 0.00 0.00 | -1.28 0.00 0.00 |
| As4 | 0.00 -1.95 -0.95 | 0.00 1.95 -0.95 | 0.00 0.00 -1.01 | 0.00 -1.09 0.00 | -1.09 0.00 0.00 | -1.95 0.00 0.00 |
| As5 | 0.00 0.02 -0.53 | 0.00 -0.02 -0.53 | 0.00 0.00 -1.38 | 0.00 0.17 0.00 | 0.17 0.00 0.00 | 0.02 0.00 0.00 |
| As6 | 0.00 0.63 0.28 | 0.00 -0.63 0.28 | 0.00 0.00 0.98 | 0.00 -0.13 0.00 | -0.13 0.00 0.00 | 0.63 0.00 0.00 |
| Se1 | 0.00 -1.33 0.20 | 0.00 1.33 0.20 | 0.00 0.00 0.67 | 0.00 1.23 0.00 | 1.23 0.00 0.00 | -1.33 0.00 0.00 |
| Se2 | 0.00 1.50 0.32 | 0.00 -1.50 0.32 | 0.00 0.00 0.62 | 0.00 0.93 0.00 | 0.93 0.00 0.00 | 1.50 0.00 0.00 |
| Se3 | 0.00 -0.48 -0.11 | 0.00 0.48 -0.11 | 0.00 0.00 1.01 | 0.00 -0.21 0.00 | -0.21 0.00 0.00 | -0.48 0.00 0.00 |
| Se4 | 0.00 -1.13 -0.19 | 0.00 1.13 -0.19 | 0.00 0.00 1.14 | 0.00 -0.64 0.00 | -0.64 0.00 0.00 | -1.13 0.00 0.00 |
| Se5 | 0.00 0.85 0.24 | 0.00 -0.85 0.24 | 0.00 0.00 0.76 | 0.00 0.54 0.00 | 0.54 0.00 0.00 | 0.85 0.00 0.00 |
| Se6 | 0.00 -0.18 -0.61 | 0.00 0.18 -0.61 | 0.00 0.00 -1.24 | 0.00 -0.53 0.00 | -0.53 0.00 0.00 | -0.18 0.00 0.00 |

They add this to e, in C/m²:

```
 0.000   0.000   0.000   0.000  -0.117   0.180
 0.180  -0.180   0.000  -0.117   0.000   0.000
 0.146   0.146   0.191   0.000   0.000   0.000
```

So the whole tensor is:

```
 0.000   0.000   0.000   0.000   0.015   0.089
 0.089  -0.089   0.000   0.015   0.000   0.000
 0.236   0.236   0.151   0.000   0.000   0.000
```

Its largest entry has a size of 0.24 ± 0.02 C/m². Worked out again, it changes by 0.014 with the Born charges raised by the program's estimate of their error.

The same shifts lower the elastic constants by ΛᵀΦ⁻¹Λ/V, from a mean of 122.4 GPa for C₁₁, C₂₂ and C₃₃ with the atoms held to 98.2. At zero field, in GPa, they are:

```
117.2   41.2   16.4    1.1    0.0    0.0
 41.2  117.2   16.4   -1.1    0.0    0.0
 16.4   16.4   60.1    0.0    0.0    0.0
  1.1   -1.1    0.0   17.8    0.0    0.0
  0.0    0.0    0.0    0.0   17.8    1.1
  0.0    0.0    0.0    0.0    1.1   38.0
```

The response to a stress is d = e C⁻¹, in pC/N:

```
 0.00   0.00   0.00   0.00   0.71   2.31
 1.16  -1.16   0.00   0.71   0.00   0.00
 1.30   1.30   1.81   0.00   0.00   0.00
```

Over all directions, the largest longitudinal coefficient, the charge on two faces for a force across them, is 1.8 ± 0.3 pC/N, along (0.00, 0.00, 1.00). Worked out again, it changes by 0.01 with every frequency raised by 0.13%, as the tests moved the first frozen mode, with its noise added in quadrature; by 0.27 with the Born charges raised by the program's estimate of their error. In quadrature those give 0.27. The strained cells' mesh, cutoff and step weren't tested, and aren't in these error bars. In Kelvin's form, which doubles the shear constants, the lowest eigenvalue of the elastic constants is 35.5 GPa.

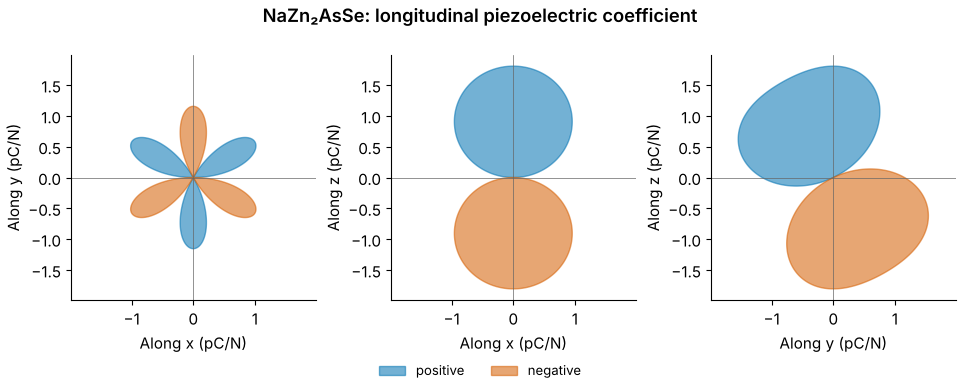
The longitudinal piezoelectric coefficient of ordering F2-17 (R3m) in the three Cartesian planes. The distance from the centre is its size along that direction, and the colour its sign. A plane that looks empty has almost none.

#### Polarisation

The point group 3m is polar. A polarisation has a meaning only against a non-polar reference, and the nearest centrosymmetric arrangement that was found in this cell needs an atom to move by 2.19 Å, so none is given.

#### Second harmonics

Third-order perturbation theory in r²SCAN gives the electrons' static second-order susceptibility, half of which is the second-harmonic tensor. In pm/V, with the harmonic's polarisation as rows and the pump's pairs xx, yy, zz, yz, xz and xy as columns, it returned the susceptibility:

```
  0.0001    0.0000   -0.0005    0.0002   -3.3884   14.8896
 14.8896  -14.8895   -0.0005   -3.3888    0.0002    0.0000
 -3.3884   -3.3888   29.1119   -0.0005   -0.0005    0.0002
```

Halved and averaged over the symmetry, that is:

```
 0.000   0.000   0.000   0.000  -1.694   7.445
 7.445  -7.445   0.000  -1.694   0.000   0.000
-1.694  -1.694  14.556   0.000   0.000   0.000
```

The largest static second-harmonic coefficient is d₃₃ = 15 ± 8 pm/V, and the root mean square for a powder is 7.83. That error bar is the program's own bound, by which they aren't converged. These are the limits at long wavelength. The indices' dispersion, which decides whether the phases can be matched, isn't included.

### Ordering F2-37 (R3m)

#### Strained cells

The point group 3m has no inversion centre, so a strain can polarise the crystal. The relaxed cell was strained in each of the six ways, in both senses, with the atoms held at their fractional places. Each cell gave its polarisation as a Berry phase, its stress and its forces, in r²SCAN+rVV10 in our DFT code, on a mesh of 9×9×1 k-points. Shears are engineering strains, and a positive stress is a tension. The phases are along the cell's three vectors, in cycles, and only their changes mean anything. For each cell our DFT code printed the axis, the mesh, and the electronic, ionic and total phases, and returned the stress in GPa, as xx, yy, zz, yz, xz and xy, and the forces in eV/Å:

```
strain xx +1%
b1 9×9×1 0.42526695 207.57496660 208.00023356
b2 9×9×1 0.85895870 156.63251659 157.49147529
b3 9×9×1 0.43369214 190.05754999 190.49124213
stress 1.2980 0.3410 0.2259 0.0000 -0.0534 0.0000
Se1 -0.01256 0.00000 -0.02342
Se2 -0.01079 0.00000 0.03001
Se3 -0.01034 0.00000 0.03025
Se4 -0.01015 0.00000 0.03017
Se5 0.00964 0.00000 -0.02767
Se6 0.00935 0.00000 -0.02740
Na1 0.00277 0.00000 -0.00142
Na2 0.00047 0.00000 -0.00097
Na3 -0.00236 0.00001 -0.00070
Na4 -0.00243 0.00000 0.00891
Na5 0.00344 0.00001 -0.00102
Na6 0.00060 0.00000 -0.00077
As1 -0.07044 0.00000 0.00995
As2 0.07070 0.00000 -0.02047
As3 0.07050 0.00000 -0.02053
As4 0.07048 0.00000 -0.02075
As5 -0.07349 0.00000 0.01985
As6 -0.07349 0.00000 0.01983
Zn1 0.00324 0.00000 0.01651
Zn2 0.07709 0.00000 -0.01159
Zn3 -0.06910 0.00000 0.00874
Zn4 0.01101 0.00000 -0.01742
Zn5 -0.06914 0.00000 0.00899
Zn6 0.01088 0.00000 -0.01768
Zn7 -0.06893 0.00000 0.00876
Zn8 0.01088 0.00000 -0.01736
Zn9 -0.01001 0.00000 0.01643
Zn10 0.07097 0.00000 -0.00771
Zn11 -0.00996 0.00000 0.01603
Zn12 0.07114 0.00000 -0.00754

strain xx -1%
b1 9×9×1 0.43624953 207.57496660 208.01121614
b2 9×9×1 0.87023080 156.63251659 157.50274739
b3 9×9×1 0.43398112 190.05754999 190.49153111
stress -1.4126 -0.3630 -0.2394 0.0000 0.0725 0.0000
Se1 0.01976 0.00000 0.02591
Se2 0.01655 0.00000 -0.03346
Se3 0.01611 0.00000 -0.03318
Se4 0.01588 0.00000 -0.03301
Se5 -0.01523 0.00000 0.03004
Se6 -0.01497 0.00000 0.03057
Na1 -0.00303 0.00000 0.00153
Na2 -0.00054 0.00000 0.00141
Na3 0.00252 0.00001 0.00175
Na4 0.00256 0.00000 -0.00862
Na5 -0.00372 0.00001 0.00093
Na6 -0.00066 0.00000 0.00124
As1 0.08667 0.00000 -0.01006
As2 -0.08495 0.00000 0.02072
As3 -0.08475 0.00000 0.02115
As4 -0.08469 0.00000 0.02129
As5 0.08810 0.00000 -0.02207
As6 0.08812 0.00000 -0.02175
Zn1 -0.00994 0.00000 -0.02025
Zn2 -0.09349 0.00000 0.01316
Zn3 0.08404 0.00000 -0.01119
Zn4 -0.01764 0.00000 0.02200
Zn5 0.08408 0.00000 -0.01076
Zn6 -0.01753 0.00000 0.02137
Zn7 0.08384 0.00000 -0.01110
Zn8 -0.01751 0.00000 0.02158
Zn9 0.01652 0.00000 -0.02151
Zn10 -0.08622 0.00000 0.01222
Zn11 0.01649 0.00000 -0.02211
Zn12 -0.08640 0.00000 0.01219

strain yy +1%
b1 9×9×1 0.43653788 207.57496660 208.01150448
b2 9×9×1 0.87023001 156.63251659 157.50274660
b3 9×9×1 0.43369217 190.05754999 190.49124216
stress 0.3393 1.2996 0.2259 0.0000 0.0569 0.0000
Se1 0.01399 0.00000 -0.02341
Se2 0.01185 0.00000 0.03000
Se3 0.01141 0.00000 0.03024
Se4 0.01121 0.00000 0.03016
Se5 -0.01067 0.00000 -0.02767
Se6 -0.01039 0.00000 -0.02739
Na1 -0.00283 0.00000 -0.00142
Na2 -0.00049 0.00000 -0.00097
Na3 0.00238 0.00001 -0.00070
Na4 0.00242 0.00000 0.00891
Na5 -0.00350 0.00001 -0.00102
Na6 -0.00062 0.00000 -0.00077
As1 0.07338 0.00000 0.00995
As2 -0.07347 0.00000 -0.02047
As3 -0.07327 0.00000 -0.02052
As4 -0.07323 0.00000 -0.02074
As5 0.07632 0.00000 0.01984
As6 0.07633 0.00000 0.01982
Zn1 -0.00445 0.00000 0.01650
Zn2 -0.08013 0.00000 -0.01159
Zn3 0.07195 0.00000 0.00873
Zn4 -0.01220 0.00000 -0.01742
Zn5 0.07199 0.00000 0.00899
Zn6 -0.01208 0.00000 -0.01767
Zn7 0.07177 0.00000 0.00875
Zn8 -0.01207 0.00000 -0.01735
Zn9 0.01117 0.00000 0.01642
Zn10 -0.07388 0.00000 -0.00771
Zn11 0.01113 0.00000 0.01602
Zn12 -0.07405 0.00000 -0.00753

strain yy -1%
b1 9×9×1 0.42516923 207.57496660 208.00013583
b2 9×9×1 0.85915023 156.63251659 157.49166683
b3 9×9×1 0.43398109 190.05754999 190.49153108
stress -0.3650 -1.4105 -0.2394 0.0000 -0.0688 0.0000
Se1 -0.01826 0.00000 0.02590
Se2 -0.01541 0.00000 -0.03346
Se3 -0.01496 0.00000 -0.03317
Se4 -0.01473 0.00000 -0.03301
Se5 0.01411 0.00000 0.03003
Se6 0.01383 0.00000 0.03057
Na1 0.00297 0.00000 0.00153
Na2 0.00052 0.00001 0.00141
Na3 -0.00250 0.00001 0.00175
Na4 -0.00257 0.00000 -0.00862
Na5 0.00366 0.00000 0.00093
Na6 0.00065 0.00000 0.00124
As1 -0.08349 0.00000 -0.01006
As2 0.08197 0.00000 0.02072
As3 0.08177 0.00000 0.02115
As4 0.08173 0.00000 0.02128
As5 -0.08506 0.00000 -0.02207
As6 -0.08507 0.00000 -0.02175
Zn1 0.00865 0.00000 -0.02024
Zn2 0.09022 0.00000 0.01316
Zn3 -0.08098 0.00000 -0.01119
Zn4 0.01637 0.00000 0.02199
Zn5 -0.08102 0.00000 -0.01075
Zn6 0.01625 0.00000 0.02136
Zn7 -0.08079 0.00000 -0.01109
Zn8 0.01624 0.00000 0.02158
Zn9 -0.01527 0.00000 -0.02150
Zn10 0.08310 0.00000 0.01222
Zn11 -0.01524 0.00000 -0.02210
Zn12 0.08328 0.00000 0.01219

strain zz +1%
b1 9×9×1 0.43044167 207.57496661 208.00540828
b2 9×9×1 0.86477927 156.63251659 157.49729586
b3 9×9×1 0.43433653 190.05754999 190.49188652
stress 0.2242 0.2242 0.9223 0.0000 0.0000 0.0000
Se1 0.00000 0.00000 -0.04436
Se2 0.00000 0.00000 0.04848
Se3 0.00000 0.00000 0.04808
Se4 -0.00001 0.00000 0.05059
Se5 0.00000 0.00000 -0.05198
Se6 0.00001 -0.00001 -0.05046
Na1 0.00000 0.00000 0.00023
Na2 0.00000 0.00000 0.00119
Na3 0.00000 -0.00001 -0.00013
Na4 0.00000 0.00000 -0.01807
Na5 0.00000 0.00000 0.00232
Na6 0.00000 0.00000 0.00093
As1 0.00000 0.00000 0.10052
As2 0.00001 0.00000 -0.12396
As3 0.00001 0.00000 -0.12380
As4 0.00001 0.00000 -0.12471
As5 -0.00001 0.00000 0.12030
As6 -0.00001 0.00000 0.11972
Zn1 0.00000 0.00000 -0.04403
Zn2 0.00000 0.00000 0.00276
Zn3 0.00000 0.00000 0.00908
Zn4 0.00000 0.00000 0.06725
Zn5 0.00000 0.00000 0.00945
Zn6 0.00000 0.00000 0.06704
Zn7 0.00000 0.00000 0.00929
Zn8 0.00000 0.00000 0.06768
Zn9 0.00000 0.00000 -0.06607
Zn10 0.00000 0.00000 -0.00528
Zn11 0.00000 0.00000 -0.06681
Zn12 0.00000 0.00000 -0.00520

strain zz -1%
b1 9×9×1 0.43112350 207.57496661 208.00609011
b2 9×9×1 0.86443835 156.63251659 157.49695495
b3 9×9×1 0.43331509 190.05754999 190.49086508
stress -0.2411 -0.2411 -0.9985 0.0000 0.0000 0.0000
Se1 0.00000 0.00000 0.04544
Se2 0.00000 0.00000 -0.05213
Se3 0.00000 0.00000 -0.05101
Se4 0.00000 0.00000 -0.05387
Se5 0.00000 0.00000 0.05465
Se6 0.00000 0.00000 0.05373
Na1 0.00000 0.00000 -0.00016
Na2 0.00000 0.00001 -0.00083
Na3 -0.00001 0.00001 0.00134
Na4 0.00000 0.00000 0.02069
Na5 0.00000 0.00001 -0.00267
Na6 0.00000 0.00000 -0.00050
As1 0.00000 0.00000 -0.11187
As2 -0.00001 0.00000 0.13525
As3 -0.00001 0.00000 0.13544
As4 -0.00001 0.00000 0.13637
As5 0.00001 0.00000 -0.13373
As6 0.00001 0.00000 -0.13275
Zn1 0.00000 0.00000 0.05359
Zn2 0.00000 0.00000 -0.00358
Zn3 0.00000 0.00000 -0.00672
Zn4 0.00000 0.00000 -0.07869
Zn5 0.00000 0.00000 -0.00643
Zn6 0.00000 0.00000 -0.07939
Zn7 0.00000 0.00000 -0.00679
Zn8 0.00000 0.00000 -0.07954
Zn9 0.00000 0.00000 0.07701
Zn10 0.00000 0.00000 0.00509
Zn11 0.00000 0.00000 0.07678
Zn12 0.00000 0.00000 0.00521

strain yz +2%
b1 9×9×1 0.43465819 207.57496660 208.00962480
b2 9×9×1 0.86074107 156.63251659 157.49325767
b3 9×9×1 0.43385106 190.05754999 190.49140104
stress -0.0041 -0.0129 -0.0176 0.4444 -0.0039 0.1256
Se1 -0.00284 -0.04903 0.00072
Se2 -0.00181 0.04296 -0.00059
Se3 -0.00190 0.04294 -0.00026
Se4 -0.00178 0.04396 -0.00034
Se5 0.00177 -0.04057 -0.00007
Se6 0.00184 -0.04065 0.00029
Na1 0.00027 0.00093 0.00010
Na2 0.00004 -0.00159 0.00029
Na3 -0.00016 -0.00592 0.00119
Na4 -0.00002 0.01533 -0.00018
Na5 0.00026 0.00298 -0.00056
Na6 0.00006 -0.00134 0.00030
As1 0.00102 0.04349 0.00146
As2 0.00068 -0.06262 -0.00241
As3 0.00069 -0.06223 -0.00225
As4 0.00066 -0.06216 -0.00229
As5 -0.00061 0.06123 0.00126
As6 -0.00063 0.06127 0.00142
Zn1 0.00174 0.03114 -0.00175
Zn2 -0.00049 -0.04900 0.00083
Zn3 -0.00043 0.06854 -0.00046
Zn4 0.00184 -0.04304 0.00213
Zn5 -0.00044 0.06840 -0.00014
Zn6 0.00186 -0.04307 0.00172
Zn7 -0.00042 0.06842 -0.00038
Zn8 0.00180 -0.04297 0.00195
Zn9 -0.00182 0.04213 -0.00236
Zn10 0.00031 -0.06587 0.00156
Zn11 -0.00186 0.04223 -0.00289
Zn12 0.00033 -0.06587 0.00169

strain yz -2%
b1 9×9×1 0.42689021 207.57496660 208.00185682
b2 9×9×1 0.86850943 156.63251659 157.50102603
b3 9×9×1 0.43385104 190.05754999 190.49140102
stress -0.0041 -0.0129 -0.0176 -0.4444 -0.0039 -0.1256
Se1 -0.00284 0.04903 0.00072
Se2 -0.00181 -0.04296 -0.00058
Se3 -0.00190 -0.04294 -0.00026
Se4 -0.00178 -0.04396 -0.00034
Se5 0.00178 0.04057 -0.00007
Se6 0.00184 0.04065 0.00029
Na1 0.00027 -0.00093 0.00010
Na2 0.00004 0.00160 0.00029
Na3 -0.00016 0.00593 0.00119
Na4 -0.00003 -0.01533 -0.00019
Na5 0.00026 -0.00297 -0.00056
Na6 0.00006 0.00134 0.00030
As1 0.00102 -0.04349 0.00146
As2 0.00068 0.06262 -0.00241
As3 0.00069 0.06222 -0.00225
As4 0.00066 0.06216 -0.00229
As5 -0.00061 -0.06123 0.00126
As6 -0.00063 -0.06126 0.00142
Zn1 0.00174 -0.03114 -0.00175
Zn2 -0.00049 0.04900 0.00083
Zn3 -0.00043 -0.06854 -0.00046
Zn4 0.00184 0.04304 0.00213
Zn5 -0.00044 -0.06840 -0.00015
Zn6 0.00186 0.04307 0.00172
Zn7 -0.00042 -0.06842 -0.00038
Zn8 0.00180 0.04296 0.00195
Zn9 -0.00182 -0.04213 -0.00236
Zn10 0.00031 0.06587 0.00156
Zn11 -0.00187 -0.04223 -0.00289
Zn12 0.00033 0.06587 0.00169

strain xz +2%
b1 9×9×1 0.42851447 207.57496660 208.00348108
b2 9×9×1 0.86236522 156.63251659 157.49488181
b3 9×9×1 0.43385105 190.05754999 190.49140104
stress -0.1385 0.1214 -0.0176 0.0000 0.4483 0.0000
Se1 -0.04619 0.00000 0.00070
Se2 0.04476 0.00000 -0.00058
Se3 0.04483 0.00000 -0.00026
Se4 0.04573 0.00000 -0.00034
Se5 -0.04234 0.00000 -0.00007
Se6 -0.04249 0.00000 0.00029
Na1 0.00065 0.00000 0.00011
Na2 -0.00165 0.00000 0.00029
Na3 -0.00578 0.00001 0.00119
Na4 0.01536 0.00000 -0.00018
Na5 0.00270 0.00001 -0.00056
Na6 -0.00140 0.00000 0.00030
As1 0.04245 0.00000 0.00148
As2 -0.06329 0.00000 -0.00242
As3 -0.06289 0.00000 -0.00226
As4 -0.06280 0.00000 -0.00230
As5 0.06182 0.00000 0.00127
As6 0.06188 0.00000 0.00143
Zn1 0.02940 0.00000 -0.00174
Zn2 -0.04849 0.00000 0.00082
Zn3 0.06895 0.00000 -0.00043
Zn4 -0.04488 0.00000 0.00212
Zn5 0.06882 0.00000 -0.00012
Zn6 -0.04493 0.00000 0.00171
Zn7 0.06882 0.00000 -0.00036
Zn8 -0.04476 0.00000 0.00194
Zn9 0.04395 0.00000 -0.00235
Zn10 -0.06616 0.00000 0.00154
Zn11 0.04409 0.00000 -0.00288
Zn12 -0.06618 0.00000 0.00167

strain xz -2%
b1 9×9×1 0.43300150 207.57496660 208.00796810
b2 9×9×1 0.86685294 156.63251659 157.49936953
b3 9×9×1 0.43385102 190.05754999 190.49140101
stress 0.1128 -0.1296 -0.0175 0.0000 -0.4405 0.0000
Se1 0.05188 0.00000 0.00075
Se2 -0.04114 0.00000 -0.00059
Se3 -0.04105 0.00000 -0.00026
Se4 -0.04219 0.00000 -0.00034
Se5 0.03879 0.00000 -0.00007
Se6 0.03881 0.00000 0.00029
Na1 -0.00121 0.00000 0.00010
Na2 0.00155 0.00001 0.00029
Na3 0.00607 0.00001 0.00119
Na4 -0.01531 0.00000 -0.00018
Na5 -0.00325 0.00001 -0.00056
Na6 0.00127 0.00000 0.00030
As1 -0.04449 0.00000 0.00145
As2 0.06193 0.00000 -0.00241
As3 0.06153 0.00000 -0.00224
As4 0.06149 0.00000 -0.00228
As5 -0.06060 0.00000 0.00125
As6 -0.06062 0.00000 0.00142
Zn1 -0.03288 0.00000 -0.00175
Zn2 0.04947 0.00000 0.00084
Zn3 -0.06810 0.00000 -0.00048
Zn4 0.04119 0.00000 0.00214
Zn5 -0.06795 0.00000 -0.00017
Zn6 0.04121 0.00000 0.00173
Zn7 -0.06799 0.00000 -0.00040
Zn8 0.04116 0.00000 0.00195
Zn9 -0.04031 0.00000 -0.00237
Zn10 0.06555 0.00000 0.00158
Zn11 -0.04036 0.00000 -0.00290
Zn12 0.06553 0.00000 0.00171

strain xy +2%
b1 9×9×1 0.41129562 207.57496660 207.98626222
b2 9×9×1 0.88385036 156.63251659 157.51636696
b3 9×9×1 0.43383899 190.05754999 190.49138898
stress -0.0335 -0.0408 -0.0056 0.1257 -0.0072 1.0024
Se1 -0.00293 0.03227 0.00163
Se2 -0.00220 0.02728 -0.00177
Se3 -0.00223 0.02639 -0.00154
Se4 -0.00221 0.02596 -0.00147
Se5 0.00214 -0.02481 0.00121
Se6 0.00217 -0.02425 0.00166
Na1 0.00011 -0.00580 0.00011
Na2 0.00001 -0.00101 0.00023
Na3 -0.00006 0.00489 0.00071
Na4 0.00003 0.00499 0.00009
Na5 0.00009 -0.00715 -0.00020
Na6 0.00002 -0.00127 0.00025
As1 -0.00611 0.15690 -0.00023
As2 0.00574 -0.15548 0.00061
As3 0.00573 -0.15509 0.00083
As4 0.00571 -0.15501 0.00077
As5 -0.00586 0.16143 -0.00160
As6 -0.00588 0.16145 -0.00147
Zn1 0.00250 -0.01312 -0.00257
Zn2 0.00631 -0.17038 0.00146
Zn3 -0.00591 0.15297 -0.00239
Zn4 0.00246 -0.02859 0.00285
Zn5 -0.00590 0.15305 -0.00204
Zn6 0.00246 -0.02834 0.00239
Zn7 -0.00589 0.15260 -0.00233
Zn8 0.00245 -0.02833 0.00265
Zn9 -0.00241 0.02646 -0.00307
Zn10 0.00601 -0.15701 0.00338
Zn11 -0.00242 0.02639 -0.00357
Zn12 0.00602 -0.15736 0.00344

strain xy -2%
b1 9×9×1 0.45001139 207.57496660 208.02497800
b2 9×9×1 0.84513429 156.63251659 157.47765088
b3 9×9×1 0.43383897 190.05754999 190.49138895
stress -0.0335 -0.0408 -0.0056 -0.1257 -0.0072 -1.0024
Se1 -0.00293 -0.03227 0.00163
Se2 -0.00220 -0.02728 -0.00177
Se3 -0.00223 -0.02638 -0.00154
Se4 -0.00221 -0.02596 -0.00147
Se5 0.00214 0.02481 0.00121
Se6 0.00217 0.02425 0.00166
Na1 0.00011 0.00580 0.00011
Na2 0.00002 0.00101 0.00024
Na3 -0.00007 -0.00488 0.00071
Na4 0.00003 -0.00499 0.00008
Na5 0.00009 0.00716 -0.00020
Na6 0.00002 0.00126 0.00025
As1 -0.00611 -0.15690 -0.00023
As2 0.00574 0.15548 0.00061
As3 0.00573 0.15508 0.00083
As4 0.00571 0.15501 0.00077
As5 -0.00586 -0.16142 -0.00160
As6 -0.00588 -0.16144 -0.00147
Zn1 0.00250 0.01312 -0.00257
Zn2 0.00631 0.17038 0.00146
Zn3 -0.00591 -0.15297 -0.00239
Zn4 0.00246 0.02859 0.00285
Zn5 -0.00590 -0.15305 -0.00204
Zn6 0.00246 0.02834 0.00239
Zn7 -0.00589 -0.15260 -0.00233
Zn8 0.00245 0.02833 0.00265
Zn9 -0.00241 -0.02646 -0.00307
Zn10 0.00601 0.15701 0.00338
Zn11 -0.00242 -0.02638 -0.00357
Zn12 0.00602 0.15736 0.00344
```

A change of one cycle is a polarisation of one electron's charge times that vector over the volume. For the strain xy the phases change by -0.03872, 0.03872, 0.00000 over 4%. Multiplying by the unstrained vectors, dividing by 635.23 Å³ and by the strain, and taking 1 e/Å² as 16.022 C/m² gives 0.000, 0.100, 0.000 C/m² along x, y and z. Here and below a 3×6 matrix has the polarisation along x, y and z as rows and the strains xx, yy, zz, yz, xz and xy as columns. With the atoms held, and averaged over the symmetry, the piezoelectric tensor e in C/m² is:

```
-0.100   0.100   0.000   0.000  -0.020   0.000
 0.000   0.000   0.000  -0.020   0.000   0.100
-0.016  -0.016   0.057   0.000   0.000   0.000
```

Real atoms don't stay put. The strain's forces on them, Λ, shift them by Φ⁻¹Λ, where Φ is the force constants, and the Born charges turn those shifts into a polarisation. The shifts, in Å for a strain of 1, are the following for one atom of each site, along x, y and z:

| Site | xx | yy | zz | yz | xz | xy |
| --- | --- | --- | --- | --- | --- | --- |
| Se1 | -1.39 0.00 -0.38 | 1.39 0.00 -0.38 | 0.00 0.00 -0.90 | 0.00 -1.22 0.00 | -1.22 0.00 0.00 | 0.00 1.39 0.00 |
| Se2 | 1.05 0.00 0.14 | -1.05 0.00 0.14 | 0.00 0.00 1.23 | 0.00 -0.26 0.00 | -0.26 0.00 0.00 | 0.00 -1.05 0.00 |
| Se3 | -0.88 0.00 0.52 | 0.88 0.00 0.52 | 0.00 0.00 0.86 | 0.00 0.92 0.00 | 0.92 0.00 0.00 | 0.00 0.88 0.00 |
| Se4 | -1.63 0.00 0.65 | 1.62 0.00 0.65 | 0.00 0.00 0.74 | 0.00 1.37 0.00 | 1.37 0.00 0.00 | 0.00 1.62 0.00 |
| Se5 | 0.81 0.00 -0.39 | -0.80 0.00 -0.39 | 0.00 0.00 -1.03 | 0.00 -0.61 0.00 | -0.61 0.00 0.00 | 0.00 -0.80 0.00 |
| Se6 | 0.21 0.00 -0.27 | -0.21 0.00 -0.27 | 0.00 0.00 -1.11 | 0.00 -0.21 0.00 | -0.21 0.00 0.00 | 0.00 -0.21 0.00 |
| Na1 | 1.69 0.00 -0.32 | -1.68 0.00 -0.32 | 0.00 0.00 0.28 | 0.00 -0.81 0.00 | -0.81 0.00 0.00 | 0.00 -1.69 0.00 |
| Na2 | 0.95 0.00 -0.16 | -0.95 0.00 -0.16 | 0.00 0.00 0.11 | 0.00 -0.50 0.00 | -0.50 0.00 0.00 | 0.00 -0.95 0.00 |
| Na3 | -1.12 0.00 0.21 | 1.11 0.00 0.21 | 0.00 0.00 -0.21 | 0.00 0.68 0.00 | 0.68 0.00 0.00 | 0.00 1.12 0.00 |
| Na4 | -1.89 0.00 0.36 | 1.88 0.00 0.36 | 0.00 0.00 -0.56 | 0.00 1.30 0.00 | 1.30 0.00 0.00 | 0.00 1.88 0.00 |
| Na5 | 0.49 0.00 -0.03 | -0.49 0.00 -0.03 | 0.00 0.00 -0.02 | 0.00 -0.10 0.00 | -0.10 0.00 0.00 | 0.00 -0.49 0.00 |
| Na6 | -0.28 0.00 0.09 | 0.28 0.00 0.09 | 0.00 0.00 -0.10 | 0.00 0.29 0.00 | 0.29 0.00 0.00 | 0.00 0.28 0.00 |
| As1 | 0.93 0.00 0.12 | -0.93 0.00 0.12 | 0.00 0.00 1.42 | 0.00 -1.04 0.00 | -1.04 0.00 0.00 | 0.00 -0.93 0.00 |
| As2 | 1.89 0.00 -0.69 | -1.89 0.00 -0.69 | 0.00 0.00 -0.94 | 0.00 -0.65 0.00 | -0.65 0.00 0.00 | 0.00 -1.89 0.00 |
| As3 | -0.04 0.00 -0.31 | 0.04 0.00 -0.31 | 0.00 0.00 -1.30 | 0.00 0.49 0.00 | 0.49 0.00 0.00 | 0.00 0.04 0.00 |
| As4 | -0.82 0.00 -0.17 | 0.82 0.00 -0.17 | 0.00 0.00 -1.44 | 0.00 0.90 0.00 | 0.90 0.00 0.00 | 0.00 0.82 0.00 |
| As5 | 0.05 0.00 0.41 | -0.05 0.00 0.41 | 0.00 0.00 1.17 | 0.00 -0.21 0.00 | -0.21 0.00 0.00 | 0.00 -0.05 0.00 |
| As6 | -0.63 0.00 0.53 | 0.63 0.00 0.53 | 0.00 0.00 1.07 | 0.00 0.18 0.00 | 0.18 0.00 0.00 | 0.00 0.63 0.00 |
| Zn1 | -0.90 0.00 0.20 | 0.90 0.00 0.20 | 0.00 0.00 -0.21 | 0.00 -0.82 0.00 | -0.82 0.00 0.00 | 0.00 0.90 0.00 |
| Zn2 | 1.81 0.00 -1.33 | -1.80 0.00 -1.33 | 0.00 0.00 0.48 | 0.00 -1.27 0.00 | -1.27 0.00 0.00 | 0.00 -1.80 0.00 |
| Zn3 | 1.03 0.00 0.74 | -1.03 0.00 0.73 | 0.00 0.00 0.47 | 0.00 -0.28 0.00 | -0.28 0.00 0.00 | 0.00 -1.03 0.00 |
| Zn4 | 1.53 0.00 -0.71 | -1.53 0.00 -0.71 | 0.00 0.00 0.74 | 0.00 -1.01 0.00 | -1.01 0.00 0.00 | 0.00 -1.53 0.00 |
| Zn5 | -0.90 0.00 1.13 | 0.90 0.00 1.13 | 0.00 0.00 0.11 | 0.00 0.86 0.00 | 0.86 0.00 0.00 | 0.00 0.90 0.00 |
| Zn6 | -0.40 0.00 -0.32 | 0.40 0.00 -0.32 | 0.00 0.00 0.38 | 0.00 0.17 0.00 | 0.17 0.00 0.00 | 0.00 0.40 0.00 |
| Zn7 | -1.68 0.00 1.25 | 1.68 0.00 1.25 | 0.00 0.00 -0.01 | 0.00 1.26 0.00 | 1.26 0.00 0.00 | 0.00 1.68 0.00 |
| Zn8 | -1.15 0.00 -0.18 | 1.14 0.00 -0.18 | 0.00 0.00 0.24 | 0.00 0.62 0.00 | 0.62 0.00 0.00 | 0.00 1.15 0.00 |
| Zn9 | 0.35 0.00 0.43 | -0.35 0.00 0.43 | 0.00 0.00 -0.51 | 0.00 0.14 0.00 | 0.14 0.00 0.00 | 0.00 -0.35 0.00 |
| Zn10 | 0.92 0.00 -1.09 | -0.92 0.00 -1.09 | 0.00 0.00 -0.13 | 0.00 -0.56 0.00 | -0.56 0.00 0.00 | 0.00 -0.92 0.00 |
| Zn11 | -0.24 0.00 0.56 | 0.24 0.00 0.55 | 0.00 0.00 -0.60 | 0.00 0.53 0.00 | 0.53 0.00 0.00 | 0.00 0.24 0.00 |
| Zn12 | 0.24 0.00 -0.98 | -0.24 0.00 -0.98 | 0.00 0.00 -0.22 | 0.00 -0.17 0.00 | -0.17 0.00 0.00 | 0.00 -0.24 0.00 |

They add this to e, in C/m²:

```
 0.062  -0.062   0.000   0.000   0.016   0.000
 0.000   0.000   0.000   0.016   0.000  -0.062
 0.009   0.009  -0.006   0.000   0.000   0.000
```

So the whole tensor is:

```
-0.038   0.038   0.000   0.000  -0.004   0.000
 0.000   0.000   0.000  -0.004   0.000   0.038
-0.007  -0.007   0.050   0.000   0.000   0.000
```

Its largest entry has a size of 0.05 ± 0.01 C/m². Worked out again, it changes by 0.001 with the Born charges raised by the program's estimate of their error.

The same shifts lower the elastic constants by ΛᵀΦ⁻¹Λ/V, from a mean of 122.3 GPa for C₁₁, C₂₂ and C₃₃ with the atoms held to 98.5. At zero field, in GPa, they are:

```
117.5   41.4   16.8    0.0   -1.1    0.0
 41.4  117.5   16.8    0.0    1.1    0.0
 16.8   16.8   60.3    0.0    0.0    0.0
  0.0    0.0    0.0   17.8    0.0    1.1
 -1.1    1.1    0.0    0.0   17.8    0.0
  0.0    0.0    0.0    1.1    0.0   38.1
```

The response to a stress is d = e C⁻¹, in pC/N:

```
-0.51   0.51   0.00   0.00  -0.28   0.00
 0.00   0.00   0.00  -0.28   0.00   1.01
-0.14  -0.14   0.91   0.00   0.00   0.00
```

Over all directions, the largest longitudinal coefficient, the charge on two faces for a force across them, is 0.9 ± 0.1 pC/N, along (0.00, 0.00, 1.00). Worked out again, it changes by 0.01 with the Born charges raised by the program's estimate of their error. The strained cells' mesh, cutoff and step weren't tested, and aren't in these error bars. In Kelvin's form, which doubles the shear constants, the lowest eigenvalue of the elastic constants is 35.4 GPa.

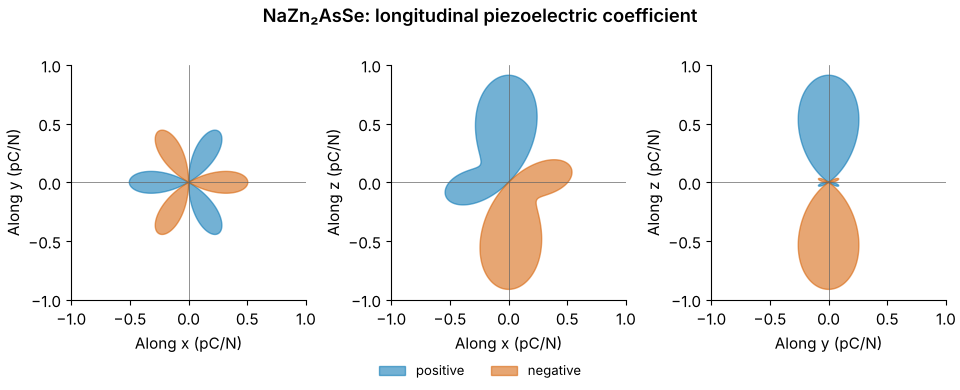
The longitudinal piezoelectric coefficient of ordering F2-37 (R3m) in the three Cartesian planes. The distance from the centre is its size along that direction, and the colour its sign. A plane that looks empty has almost none.

#### Polarisation

The point group 3m is polar. A polarisation has a meaning only against a non-polar reference, and the nearest centrosymmetric arrangement that was found in this cell needs an atom to move by 1.62 Å, so none is given.

#### Second harmonics

Third-order perturbation theory in r²SCAN gives the electrons' static second-order susceptibility, half of which is the second-harmonic tensor. In pm/V, with the harmonic's polarisation as rows and the pump's pairs xx, yy, zz, yz, xz and xy as columns, it returned the susceptibility:

```
 7.8317  -7.8326   0.0009   0.0000   4.9355   0.0000
 0.0000   0.0000   0.0000   4.9347   0.0000  -7.8326
 4.9355   4.9347  -9.0608   0.0000   0.0009   0.0000
```

Halved and averaged over the symmetry, that is:

```
 3.916  -3.916   0.000   0.000   2.468   0.000
 0.000   0.000   0.000   2.467   0.000  -3.916
 2.468   2.467  -4.530   0.000   0.000   0.000
```

The largest static second-harmonic coefficient is d₃₃ = -5 ± 4 pm/V, and the root mean square for a powder is 3.76. That error bar is the program's own bound, by which they aren't converged. These are the limits at long wavelength. The indices' dispersion, which decides whether the phases can be matched, isn't included.

These values belong to single orderings and aren't averaged. A disordered crystal that holds each ordering and its inverse equally has no net piezoelectricity, polarisation or second harmonic.

The error bars are numerical, and rounded up. They leave out the functional's own error, which is usually the larger, and all effects of temperature.

```
Our DFT code, r²SCAN+rVV10, the stress and forces of a strained cell: 30 atoms (Cm at rest), 9×9×1 k-points, 500 eV, 20 s (median of 12 runs) on one NVIDIA GB200 GPU
Our DFT code, r²SCAN+rVV10, the stress and forces of a strained cell: 30 atoms (R3m at rest), 9×9×1 k-points, 500 eV, 20 s (median of 12 runs) on one NVIDIA GB200 GPU
Our DFT code, r²SCAN+rVV10, the stress and forces of a strained cell: 30 atoms (R3m at rest), 9×9×1 k-points, 500 eV, 20 s (median of 12 runs) on one NVIDIA GB200 GPU
```

### Limits

All values are at 0 K, for a single domain.

## Infrared spectrum and reflectivity: polymorph F2 of NaZn2AsSe

Polymorph F2 of NaZn2AsSe has several orderings, and each that is calculated stands for those nearest to it. At 300 K, ordering F2-56 (Cm) stands for 45%, ordering F2-17 (R3m) stands for 23% and ordering F2-37 (R3m) stands for 18% of the polymorph. Orderings that stand for the other 14% weren't taken further.

### Ordering F2-56 (Cm)

#### The lines

A vibration absorbs infrared light if it moves charge. Its dipole p is the sum over the atoms of the Born charge times the mass-weighted eigenvector over the root of the mass. The modes are from r²SCAN+rVV10 and the Born charges from r²SCAN, both in our DFT code. A line's strength, averaged over directions, is 974.88 |p|² in km/mol of cells, with p in e/√amu. For the strongest, at 175 cm⁻¹ (A′), that is 974.88 × 0.94185 = 918.2 km/mol, or 153.0 for each of the cell's 6 formula units.

The log of the vibrations tells of the occupations.

| cm⁻¹ | µm | Symmetry | Strength (km/mol per formula unit) | Share of all (%) | Share along x, y, z (%) | Kinetic energy and motion |
| --- | --- | --- | --- | --- | --- | --- |
| 13.9 | 718.5 | A′ (⊥ b) | 0.0008 | 0.0 | 100 0 0 | Zn 43%, As 27%, Se 22% |
| 14.0 | 716.4 | A″ (∥ b) | 0.0006 | 0.0 | 0 100 0 | Zn 43%, As 27%, Se 22% |
| 14.9 | 671.0 | A′ (⊥ b) | 0.0009 | 0.0 | 100 0 0 | Zn 42%, Se 29%, As 22% |
| 14.9 | 670.4 | A″ (∥ b) | 0.0007 | 0.0 | 0 100 0 | Zn 42%, Se 29%, As 22% |
| 25.9 | 386.1 | A′ (⊥ b) | 0.212 | 0.0 | 0 0 100 | Zn 46%, Se 24%, As 24% |
| 26.4 | 379.1 | A′ (⊥ b) | 0.0015 | 0.0 | 0 0 100 | Zn 44%, Se 26%, As 23% |
| 26.6 | 376.4 | A′ (⊥ b) | 0.0007 | 0.0 | 95 0 5 | Zn 45%, As 31%, Se 19% |
| 26.6 | 375.9 | A″ (∥ b) | 0.0013 | 0.0 | 0 100 0 | Zn 45%, As 31%, Se 19% |
| 28.7 | 348.1 | A′ (⊥ b) | 0.0028 | 0.0 | 100 0 0 | Zn 44%, Se 30%, As 20% |
| 28.7 | 348.1 | A″ (∥ b) | 0.0019 | 0.0 | 0 100 0 | Zn 44%, Se 30%, As 20% |
| 37.6 | 266.3 | A′ (⊥ b) | 0.0070 | 0.0 | 100 0 0 | Zn 48%, Se 31%, As 20% |
| 37.6 | 266.2 | A″ (∥ b) | 0.0062 | 0.0 | 0 100 0 | Zn 48%, Se 31%, As 20% |
| 41.7 | 239.9 | A′ (⊥ b) | 0.0074 | 0.0 | 100 0 0 | Zn 41%, Se 25%, As 24% |
| 41.7 | 239.9 | A″ (∥ b) | 0.0061 | 0.0 | 0 100 0 | Zn 41%, Se 25%, As 24% |
| 47.3 | 211.4 | A′ (⊥ b) | 0.0727 | 0.0 | 0 0 100 | Zn 58%, As 20%, Se 19% |
| 47.6 | 210.2 | A′ (⊥ b) | 0.0346 | 0.0 | 99 0 1 | Zn 46%, Se 28%, As 21% |
| 47.6 | 210.0 | A″ (∥ b) | 0.0287 | 0.0 | 0 100 0 | Zn 46%, Se 28%, As 21% |
| 48.0 | 208.2 | A′ (⊥ b) | 0.0593 | 0.0 | 0 0 100 | Zn 53%, Se 24%, As 20% |
| 49.5 | 202.0 | A′ (⊥ b) | 0.0062 | 0.0 | 100 0 0 | Zn 45%, As 29%, Se 21% |
| 49.5 | 202.0 | A″ (∥ b) | 0.0026 | 0.0 | 0 100 0 | Zn 45%, As 29%, Se 21% |
| 53.7 | 186.1 | A′ (⊥ b) | 0.0109 | 0.0 | 100 0 0 | Zn 47%, Se 27%, As 24% |
| 53.8 | 186.0 | A″ (∥ b) | 0.0131 | 0.0 | 0 100 0 | Zn 47%, Se 27%, As 24% |
| 56.0 | 178.5 | A″ (∥ b) | 0.0007 | 0.0 | 0 100 0 | Zn 47%, As 28%, Se 24% |
| 56.0 | 178.5 | A′ (⊥ b) | 0.0040 | 0.0 | 99 0 1 | Zn 47%, As 28%, Se 24% |
| 57.2 | 174.9 | A′ (⊥ b) | 0.0189 | 0.0 | 0 0 100 | Zn 65%, Se 19%, As 17% |
| 58.0 | 172.6 | A″ (∥ b) | 0.0002 | 0.0 | 0 100 0 | Zn 48%, As 31%, Se 22% |
| 58.0 | 172.5 | A′ (⊥ b) | 0 | 0.0 | 0 0 100 | Zn 48%, As 31%, Se 22% |
| 65.1 | 153.7 | A′ (⊥ b) | 28.5 | 3.0 | 0 0 100 | Zn 83% |
| 73.3 | 136.3 | A′ (⊥ b) | 0 | 0.0 | 40 0 60 | Zn 82% |
| 73.5 | 136.0 | A′ (⊥ b) | 0.0492 | 0.0 | 0 0 100 | Zn 81% |
| 74.1 | 135.0 | A′ (⊥ b) | 0.0278 | 0.0 | 0 0 100 | Zn 82% |
| 75.8 | 131.9 | A′ (⊥ b) | 0.500 | 0.1 | 0 0 100 | Zn 85% |
| 79.3 | 126.1 | A′ (⊥ b) | 0.0930 | 0.0 | 0 0 100 | Zn 73% |
| 103.0 | 97.1 | A′ (⊥ b) | 1.31 | 0.1 | 100 0 0 | Na 82%, Zn 15% |
| 103.3 | 96.8 | A″ (∥ b) | 1.28 | 0.1 | 0 100 0 | Na 82%, Zn 15% |
| 128.7 | 77.7 | A″ (∥ b) | 2.70 | 0.3 | 0 100 0 | Na 80%, Zn 17% |
| 128.8 | 77.6 | A′ (⊥ b) | 2.52 | 0.3 | 100 0 0 | Na 80%, Zn 17% |
| 129.2 | 77.4 | A″ (∥ b) | 0.0014 | 0.0 | 0 100 0 | Na 78%, Zn 18% |
| 129.3 | 77.4 | A′ (⊥ b) | 0.0002 | 0.0 | 11 0 89 | Na 78%, Zn 18% |
| 129.4 | 77.3 | A′ (⊥ b) | 1.77 | 0.2 | 100 0 0 | Na 82% |
| 129.5 | 77.2 | A″ (∥ b) | 0.264 | 0.0 | 0 100 0 | Na 77%, Zn 19% |
| 129.6 | 77.2 | A′ (⊥ b) | 0.113 | 0.0 | 100 0 0 | Na 77%, Zn 19% |
| 129.7 | 77.1 | A″ (∥ b) | 1.71 | 0.2 | 0 100 0 | Na 82% |
| 137.6 | 72.7 | A′ (⊥ b) | 7.51 | 0.8 | 100 0 0 | Na 91% |
| 137.6 | 72.7 | A″ (∥ b) | 7.67 | 0.8 | 0 100 0 | Na 91% |
| 138.6 | 72.2 | A′ (⊥ b) | 1.26 | 0.1 | 0 0 100 | Se 44%, As 37%, Na 16% |
| 142.5 | 70.2 | A′ (⊥ b) | 9.84 | 1.0 | 0 0 100 | Se 53%, As 29% |
| 145.5 | 68.7 | A′ (⊥ b) | 0.354 | 0.0 | 0 0 100 | Se 49%, As 33% |
| 147.1 | 68.0 | A′ (⊥ b) | 19.2 | 2.0 | 100 0 0 | Zn 50%, Se 49% |
| 147.1 | 68.0 | A″ (∥ b) | 19.1 | 2.0 | 0 100 0 | Zn 50%, Se 49% |
| 147.5 | 67.8 | A″ (∥ b) | 22.3 | 2.3 | 0 100 0 | Se 47%, Zn 40% |
| 147.6 | 67.7 | A″ (∥ b) | 33.7 | 3.5 | 0 100 0 | Se 47%, Zn 40% |
| 147.7 | 67.7 | A″ (∥ b) | 39.2 | 4.1 | 0 100 0 | Se 47%, Zn 40% |
| 147.7 | 67.7 | A′ (⊥ b) | 0.910 | 0.1 | 100 0 0 | Se 48%, Zn 39% |
| 147.7 | 67.7 | A′ (⊥ b) | 42.3 | 4.4 | 100 0 0 | Se 47%, Zn 40% |
| 147.7 | 67.7 | A′ (⊥ b) | 52.9 | 5.5 | 100 0 0 | Se 47%, Zn 40% |
| 148.3 | 67.4 | A′ (⊥ b) | 33.7 | 3.5 | 100 0 0 | Se 48%, Zn 44% |
| 148.5 | 67.4 | A″ (∥ b) | 33.5 | 3.5 | 0 100 0 | Se 48%, Zn 44% |
| 149.9 | 66.7 | A′ (⊥ b) | 45.7 | 4.8 | 0 0 100 | Se 59%, As 22% |
| 151.5 | 66.0 | A″ (∥ b) | 42.2 | 4.4 | 0 100 0 | Se 50%, Zn 45% |
| 151.5 | 66.0 | A′ (⊥ b) | 41.3 | 4.3 | 100 0 0 | Se 50%, Zn 44% |
| 151.8 | 65.9 | A′ (⊥ b) | 0.750 | 0.1 | 56 0 44 | Se 57%, As 33% |
| 157.3 | 63.6 | A′ (⊥ b) | 0.573 | 0.1 | 0 0 100 | Se 60%, As 33% |
| 175.5 | 57.0 | A′ (⊥ b) | 153 | 16.0 | 0 0 100 | Na 71%, As 24% |
| 204.4 | 48.9 | A′ (⊥ b) | 0.0417 | 0.0 | 1 0 99 | Na 74%, Zn 18% |
| 205.2 | 48.7 | A′ (⊥ b) | 0.716 | 0.1 | 0 0 100 | Na 65%, Zn 23% |
| 206.5 | 48.4 | A′ (⊥ b) | 0.0633 | 0.0 | 0 0 100 | Na 75% |
| 207.9 | 48.1 | A′ (⊥ b) | 0.0164 | 0.0 | 0 0 100 | Na 69%, Se 19% |
| 210.4 | 47.5 | A′ (⊥ b) | 5.81 | 0.6 | 0 0 100 | Na 63%, Zn 18% |
| 228.2 | 43.8 | A′ (⊥ b) | 12.4 | 1.3 | 0 0 100 | Zn 41%, As 29%, Na 28%; stretches Zn–As |
| 233.0 | 42.9 | A′ (⊥ b) | 0.0001 | 0.0 | 7 0 93 | Zn 58%, As 36%; stretches Zn–As |
| 234.9 | 42.6 | A′ (⊥ b) | 0.0185 | 0.0 | 0 0 100 | Zn 48%, As 24%, Na 22%; stretches Zn–As |
| 236.3 | 42.3 | A′ (⊥ b) | 0.0304 | 0.0 | 0 0 100 | Zn 49%, As 35%; stretches Zn–As |
| 236.8 | 42.2 | A′ (⊥ b) | 0.0012 | 0.0 | 0 0 100 | Zn 49%, As 37%; stretches Zn–As |
| 238.0 | 42.0 | A′ (⊥ b) | 0.186 | 0.0 | 0 0 100 | Zn 44%, As 38%, Na 15%; stretches Zn–As |
| 262.3 | 38.1 | A′ (⊥ b) | 24.0 | 2.5 | 100 0 0 | Zn 52%, As 48%; stretches Zn–As |
| 262.3 | 38.1 | A″ (∥ b) | 23.5 | 2.5 | 0 100 0 | Zn 52%, As 48%; stretches Zn–As |
| 262.7 | 38.1 | A′ (⊥ b) | 22.9 | 2.4 | 100 0 0 | Zn 52%, As 48%; stretches Zn–As |
| 262.7 | 38.1 | A″ (∥ b) | 22.5 | 2.4 | 0 100 0 | Zn 52%, As 48%; stretches Zn–As |
| 265.3 | 37.7 | A″ (∥ b) | 22.9 | 2.4 | 0 100 0 | Zn 52%, As 48%; stretches Zn–As |
| 265.4 | 37.7 | A′ (⊥ b) | 23.3 | 2.4 | 100 0 0 | Zn 52%, As 48%; stretches Zn–As |
| 265.5 | 37.7 | A″ (∥ b) | 23.6 | 2.5 | 0 100 0 | Zn 52%, As 48%; stretches Zn–As |
| 265.6 | 37.7 | A′ (⊥ b) | 24.1 | 2.5 | 100 0 0 | Zn 52%, As 48%; stretches Zn–As |
| 265.8 | 37.6 | A′ (⊥ b) | 25.6 | 2.7 | 100 0 0 | Zn 52%, As 48%; stretches Zn–As |
| 265.8 | 37.6 | A″ (∥ b) | 25.1 | 2.6 | 0 100 0 | Zn 52%, As 48%; stretches Zn–As |
| 279.0 | 35.8 | A″ (∥ b) | 24.0 | 2.5 | 0 100 0 | Zn 52%, As 48%; stretches Zn–As |
| 279.0 | 35.8 | A′ (⊥ b) | 24.7 | 2.6 | 100 0 0 | Zn 52%, As 48%; stretches Zn–As |

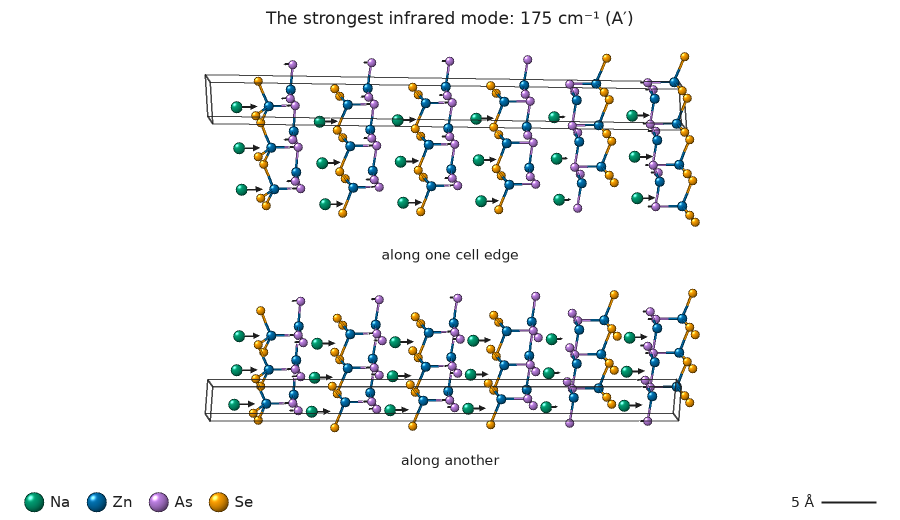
The strongest infrared mode of ordering F2-56 (Cm), at 175 cm⁻¹ (A′). Its kinetic energy and motion: Na 71%, As 24%. The arrows give the atoms' displacements, much enlarged and seen along two edges of the cell. Those under 15% of the largest are left out.

#### The spectrum

A line's oscillator tensor is S(αβ) = 4π(e²/4πε₀) p(α) p(β)/V, with e²/4πε₀ = 14.400 eV Å and V = 635.41 Å³, times 521.47² to put it in cm⁻². With ε∞, from the permittivity's run, in the last row:

| cm⁻¹ | S xx | yy | zz | yz | xz | xy |
| --- | --- | --- | --- | --- | --- | --- |
| 13.9 | 0 | 0 | 0 | 0 | 0 | 0 |
| 14.0 | 0 | 0 | 0 | 0 | 0 | 0 |
| 14.9 | 0 | 0 | 0 | 0 | 0 | 0 |
| 14.9 | 0 | 0 | 0 | 0 | 0 | 0 |
| 25.9 | 0 | 0 | 101 | 0 | 0 | 0 |
| 26.4 | 0 | 0 | 1 | 0 | 0 | 0 |
| 26.6 | 0 | 0 | 0 | 0 | 0 | 0 |
| 26.6 | 0 | 1 | 0 | 0 | 0 | 0 |
| 28.7 | 1 | 0 | 0 | 0 | 0 | 0 |
| 28.7 | 0 | 1 | 0 | 0 | 0 | 0 |
| 37.6 | 3 | 0 | 0 | 0 | 0 | 0 |
| 37.6 | 0 | 3 | 0 | 0 | 0 | 0 |
| 41.7 | 4 | 0 | 0 | 0 | 0 | 0 |
| 41.7 | 0 | 3 | 0 | 0 | 0 | 0 |
| 47.3 | 0 | 0 | 35 | 0 | 0 | 0 |
| 47.6 | 16 | 0 | 0 | 0 | -1 | 0 |
| 47.6 | 0 | 14 | 0 | 0 | 0 | 0 |
| 48.0 | 0 | 0 | 28 | 0 | 0 | 0 |
| 49.5 | 3 | 0 | 0 | 0 | 0 | 0 |
| 49.5 | 0 | 1 | 0 | 0 | 0 | 0 |
| 53.7 | 5 | 0 | 0 | 0 | 0 | 0 |
| 53.8 | 0 | 6 | 0 | 0 | 0 | 0 |
| 56.0 | 0 | 0 | 0 | 0 | 0 | 0 |
| 56.0 | 2 | 0 | 0 | 0 | 0 | 0 |
| 57.2 | 0 | 0 | 9 | 0 | 0 | 0 |
| 58.0 | 0 | 0 | 0 | 0 | 0 | 0 |
| 58.0 | 0 | 0 | 0 | 0 | 0 | 0 |
| 65.1 | 0 | 0 | 13594 | 0 | -10 | 0 |
| 73.3 | 0 | 0 | 0 | 0 | 0 | 0 |
| 73.5 | 0 | 0 | 23 | 0 | 0 | 0 |
| 74.1 | 0 | 0 | 13 | 0 | 0 | 0 |
| 75.8 | 0 | 0 | 238 | 0 | 1 | 0 |
| 79.3 | 0 | 0 | 44 | 0 | 1 | 0 |
| 103.0 | 624 | 0 | 0 | 0 | -10 | 0 |
| 103.3 | 0 | 609 | 0 | 0 | 0 | 0 |
| 128.7 | 0 | 1287 | 0 | 0 | 0 | 0 |
| 128.8 | 1203 | 0 | 1 | 0 | 26 | 0 |
| 129.2 | 0 | 1 | 0 | 0 | 0 | 0 |
| 129.3 | 0 | 0 | 0 | 0 | 0 | 0 |
| 129.4 | 843 | 0 | 0 | 0 | -18 | 0 |
| 129.5 | 0 | 126 | 0 | 0 | 0 | 0 |
| 129.6 | 54 | 0 | 0 | 0 | 0 | 0 |
| 129.7 | 0 | 815 | 0 | 0 | 0 | 0 |
| 137.6 | 3579 | 0 | 0 | 0 | -21 | 0 |
| 137.6 | 0 | 3653 | 0 | 0 | 0 | 0 |
| 138.6 | 0 | 0 | 599 | 0 | -11 | 0 |
| 142.5 | 0 | 0 | 4689 | 0 | -24 | 0 |
| 145.5 | 0 | 0 | 169 | 0 | -3 | 0 |
| 147.1 | 9138 | 0 | 1 | 0 | -71 | 0 |
| 147.1 | 0 | 9100 | 0 | 0 | 0 | 0 |
| 147.5 | 0 | 10622 | 0 | 0 | 0 | 0 |
| 147.6 | 0 | 16065 | 0 | 0 | 0 | 0 |
| 147.7 | 0 | 18693 | 0 | 0 | 0 | 0 |
| 147.7 | 433 | 0 | 1 | 0 | -22 | 0 |
| 147.7 | 20153 | 0 | 10 | 0 | 448 | 0 |
| 147.7 | 25220 | 0 | 3 | 0 | 267 | 0 |
| 148.3 | 16073 | 0 | 8 | 0 | -350 | 0 |
| 148.5 | 0 | 15970 | 0 | 0 | 0 | 0 |
| 149.9 | 9 | 0 | 21760 | 0 | -454 | 0 |
| 151.5 | 0 | 20114 | 0 | 0 | 0 | 0 |
| 151.5 | 19662 | 0 | 7 | 0 | 377 | 0 |
| 151.8 | 200 | 0 | 158 | 0 | -177 | 0 |
| 157.3 | 0 | 0 | 273 | 0 | -5 | 0 |
| 175.5 | 0 | 0 | 72937 | 0 | 81 | 0 |
| 204.4 | 0 | 0 | 20 | 0 | -2 | 0 |
| 205.2 | 0 | 0 | 341 | 0 | 4 | 0 |
| 206.5 | 0 | 0 | 30 | 0 | 1 | 0 |
| 207.9 | 0 | 0 | 8 | 0 | 0 | 0 |
| 210.4 | 0 | 0 | 2770 | 0 | 5 | 0 |
| 228.2 | 0 | 0 | 5907 | 0 | -12 | 0 |
| 233.0 | 0 | 0 | 0 | 0 | 0 | 0 |
| 234.9 | 0 | 0 | 9 | 0 | 0 | 0 |
| 236.3 | 0 | 0 | 15 | 0 | 0 | 0 |
| 236.8 | 0 | 0 | 1 | 0 | 0 | 0 |
| 238.0 | 0 | 0 | 89 | 0 | 0 | 0 |
| 262.3 | 11461 | 0 | 0 | 0 | -9 | 0 |
| 262.3 | 0 | 11216 | 0 | 0 | 0 | 0 |
| 262.7 | 10928 | 0 | 0 | 0 | -5 | 0 |
| 262.7 | 0 | 10701 | 0 | 0 | 0 | 0 |
| 265.3 | 0 | 10911 | 0 | 0 | 0 | 0 |
| 265.4 | 11083 | 0 | 0 | 0 | 0 | 0 |
| 265.5 | 0 | 11253 | 0 | 0 | 0 | 0 |
| 265.6 | 11482 | 0 | 0 | 0 | 1 | 0 |
| 265.8 | 12220 | 0 | 0 | 0 | -3 | 0 |
| 265.8 | 0 | 11969 | 0 | 0 | 0 | 0 |
| 279.0 | 0 | 11458 | 0 | 0 | 0 | 0 |
| 279.0 | 11771 | 0 | 0 | 0 | -2 | 0 |
| ε∞ | 8.137 | 8.119 | 5.802 | 0.000 | 0.000 | 0.000 |

Each line is a damped oscillator, which adds S/(ω₀² − ω² − iγω) to ε∞. A harmonic calculation gives no γ, so for drawing and tabulating the curves it is set to 3 cm⁻¹ plus 2% of ω₀, which is a setting and not a result. The peaks' heights rest on that, and their areas don't. With the complex index N = √ε, the reflectivity at normal incidence is |(N − 1)/(N + 1)|² and the absorption coefficient is 4πω Im N, with ω in cm⁻¹. Where a line is strong enough for its longitudinal frequency to lie well above it compared with the damping, the real part of the permittivity along its polarisation is negative over much of the range between the two, so light of that polarisation is strongly reflected there (a reststrahlen band), with a peak reflectivity that depends on the assumed damping. The permittivity has off-diagonal entries, which mix the polarisations, so these curves from its diagonal are approximate.

| cm⁻¹ | ε xx (real, imaginary) | ε yy (real, imaginary) | ε zz (real, imaginary) | Reflectivity along x, y, z (%) | Mean absorption (cm⁻¹) |
| --- | --- | --- | --- | --- | --- |
| 4 | 13.62, 0.01 | 13.58, 0.01 | 13.08, 0.02 | 32.9 32.8 32.1 | 0.0736 |
| 8 | 13.63, 0.01 | 13.59, 0.01 | 13.14, 0.04 | 32.9 32.9 32.2 | 0.306 |
| 12 | 13.66, 0.02 | 13.61, 0.02 | 13.24, 0.07 | 33.0 32.9 32.4 | 0.777 |
| 16 | 13.67, 0.03 | 13.63, 0.03 | 13.40, 0.11 | 33.0 32.9 32.6 | 1.54 |
| 20 | 13.71, 0.03 | 13.66, 0.03 | 13.66, 0.19 | 33.0 33.0 33.0 | 2.87 |
| 24 | 13.76, 0.04 | 13.71, 0.04 | 14.11, 0.66 | 33.1 33.0 33.6 | 9.91 |
| 28 | 13.81, 0.06 | 13.76, 0.05 | 13.26, 0.62 | 33.2 33.1 32.4 | 11.7 |
| 32 | 13.86, 0.06 | 13.82, 0.05 | 13.85, 0.30 | 33.2 33.2 33.2 | 7.44 |
| 36 | 13.94, 0.08 | 13.90, 0.07 | 14.40, 0.32 | 33.4 33.3 34.0 | 9.40 |
| 40 | 14.01, 0.09 | 13.96, 0.09 | 15.06, 0.42 | 33.4 33.4 34.8 | 13.0 |
| 44 | 14.10, 0.11 | 14.05, 0.10 | 15.94, 0.62 | 33.6 33.5 36.0 | 19.4 |
| 48 | 14.16, 0.18 | 14.12, 0.16 | 16.92, 1.12 | 33.7 33.6 37.1 | 36.5 |
| 52 | 14.26, 0.13 | 14.22, 0.12 | 18.69, 1.40 | 33.8 33.7 39.1 | 42.6 |
| 56 | 14.38, 0.13 | 14.34, 0.12 | 21.96, 2.72 | 33.9 33.9 42.2 | 75.8 |
| 60 | 14.53, 0.12 | 14.49, 0.12 | 28.67, 7.63 | 34.1 34.1 47.9 | 186 |
| 64 | 14.70, 0.13 | 14.66, 0.13 | 30.03, 39.79 | 34.4 34.3 60.2 | 853 |
| 68 | 14.89, 0.15 | 14.85, 0.15 | -11.69, 16.80 | 34.6 34.6 67.3 | 1153 |
| 72 | 15.11, 0.17 | 15.06, 0.17 | -2.05, 4.57 | 34.9 34.8 42.4 | 580 |
| 76 | 15.35, 0.19 | 15.31, 0.19 | 2.12, 2.68 | 35.2 35.1 14.1 | 272 |
| 80 | 15.62, 0.22 | 15.58, 0.22 | 4.28, 1.37 | 35.5 35.5 13.5 | 129 |
| 84 | 15.95, 0.26 | 15.90, 0.26 | 5.94, 0.82 | 35.9 35.9 17.8 | 81.9 |
| 88 | 16.32, 0.31 | 16.27, 0.30 | 7.11, 0.60 | 36.4 36.3 20.8 | 69.4 |
| 92 | 16.78, 0.38 | 16.72, 0.37 | 8.01, 0.49 | 36.9 36.9 22.9 | 68.8 |
| 96 | 17.35, 0.51 | 17.29, 0.50 | 8.75, 0.44 | 37.6 37.5 24.5 | 78.4 |
| 100 | 18.09, 0.95 | 18.03, 0.88 | 9.41, 0.41 | 38.4 38.3 25.9 | 118 |
| 104 | 17.71, 1.55 | 17.79, 1.60 | 10.03, 0.41 | 38.1 38.2 27.1 | 191 |
| 108 | 18.44, 0.89 | 18.40, 0.91 | 10.64, 0.43 | 38.7 38.7 28.2 | 125 |
| 112 | 19.57, 0.91 | 19.54, 0.91 | 11.28, 0.47 | 39.9 39.9 29.3 | 130 |
| 116 | 20.89, 1.12 | 20.87, 1.12 | 11.98, 0.54 | 41.1 41.1 30.5 | 157 |
| 120 | 22.58, 1.52 | 22.58, 1.54 | 12.78, 0.64 | 42.6 42.6 31.7 | 207 |
| 124 | 24.92, 2.41 | 24.94, 2.46 | 13.73, 0.81 | 44.5 44.5 33.1 | 310 |
| 128 | 27.32, 5.08 | 27.29, 5.23 | 14.94, 1.08 | 46.6 46.6 34.8 | 602 |
| 132 | 28.93, 5.67 | 28.80, 5.77 | 16.58, 1.61 | 47.6 47.6 36.8 | 695 |
| 136 | 34.70, 9.63 | 34.66, 9.66 | 18.96, 2.97 | 51.4 51.4 39.6 | 1118 |
| 140 | 40.00, 14.65 | 39.87, 14.83 | 21.37, 6.58 | 54.5 54.5 42.8 | 1759 |
| 144 | 55.07, 35.40 | 54.84, 35.74 | 20.16, 10.48 | 62.1 62.2 43.8 | 3448 |
| 148 | 13.27, 88.70 | 12.43, 87.84 | 22.19, 19.84 | 72.7 72.6 50.2 | 8867 |
| 152 | -32.00, 48.18 | -32.17, 47.87 | 1.93, 18.16 | 78.2 78.3 50.4 | 10354 |
| 156 | -26.19, 16.24 | -26.07, 16.06 | 5.92, 7.04 | 82.5 82.6 29.9 | 7804 |
| 160 | -15.54, 7.07 | -15.48, 7.02 | 11.49, 5.05 | 82.3 82.4 32.3 | 5895 |
| 164 | -9.28, 3.93 | -9.26, 3.91 | 17.36, 6.02 | 79.5 79.6 39.2 | 4761 |
| 168 | -5.35, 2.51 | -5.35, 2.50 | 25.23, 11.01 | 73.4 73.5 47.1 | 4093 |
| 172 | -2.67, 1.75 | -2.68, 1.74 | 34.55, 30.56 | 60.8 61.0 57.5 | 4203 |
| 176 | -0.73, 1.30 | -0.75, 1.30 | -7.04, 62.56 | 33.6 34.2 71.6 | 5918 |
| 180 | 0.76, 1.01 | 0.73, 1.01 | -26.44, 22.01 | 5.9 6.1 79.7 | 4921 |
| 184 | 1.93, 0.82 | 1.90, 0.82 | -17.05, 8.39 | 4.4 4.3 82.0 | 3718 |
| 188 | 2.90, 0.69 | 2.86, 0.68 | -10.97, 4.30 | 7.4 7.3 81.9 | 2971 |
| 192 | 3.71, 0.59 | 3.66, 0.59 | -7.20, 2.65 | 10.3 10.2 79.8 | 2439 |
| 196 | 4.40, 0.52 | 4.36, 0.52 | -4.64, 1.88 | 12.8 12.6 75.0 | 2005 |
| 200 | 5.02, 0.47 | 4.97, 0.47 | -2.70, 1.55 | 14.8 14.6 63.8 | 1605 |
| 204 | 5.58, 0.44 | 5.52, 0.44 | -1.18, 1.68 | 16.5 16.3 39.7 | 1245 |
| 208 | 6.09, 0.42 | 6.03, 0.41 | -0.26, 2.27 | 18.0 17.8 24.0 | 1130 |
| 212 | 6.58, 0.41 | 6.52, 0.41 | -0.84, 2.33 | 19.3 19.2 31.5 | 1285 |
| 216 | 7.05, 0.41 | 6.99, 0.41 | -0.10, 1.33 | 20.6 20.4 19.6 | 908 |
| 220 | 7.53, 0.43 | 7.46, 0.43 | 1.02, 1.24 | 21.7 21.6 6.4 | 643 |
| 224 | 8.02, 0.46 | 7.94, 0.46 | 2.03, 2.01 | 22.9 22.7 10.4 | 754 |
| 228 | 8.54, 0.51 | 8.45, 0.51 | 1.00, 3.79 | 24.1 23.9 22.1 | 1322 |
| 232 | 9.11, 0.59 | 9.01, 0.58 | -0.48, 2.02 | 25.3 25.1 26.5 | 1288 |
| 236 | 9.76, 0.72 | 9.66, 0.70 | 0.23, 0.96 | 26.6 26.4 12.1 | 834 |
| 240 | 10.55, 0.91 | 10.43, 0.89 | 0.83, 0.59 | 28.1 27.9 2.4 | 586 |
| 244 | 11.54, 1.23 | 11.41, 1.20 | 1.30, 0.40 | 29.9 29.7 1.1 | 542 |
| 248 | 12.87, 1.80 | 12.71, 1.76 | 1.68, 0.30 | 32.1 31.9 2.0 | 636 |
| 252 | 14.77, 2.95 | 14.57, 2.89 | 1.99, 0.24 | 35.1 34.8 3.1 | 892 |
| 256 | 17.51, 5.76 | 17.26, 5.63 | 2.25, 0.20 | 39.2 38.9 4.1 | 1519 |
| 260 | 19.39, 13.62 | 19.15, 13.32 | 2.48, 0.18 | 45.4 45.0 5.0 | 3233 |
| 264 | 9.42, 23.28 | 9.34, 22.92 | 2.67, 0.15 | 51.7 51.4 5.8 | 6219 |
| 268 | -3.70, 16.11 | -3.56, 15.77 | 2.85, 0.14 | 55.2 54.7 6.6 | 7142 |
| 272 | -2.23, 7.67 | -2.09, 7.51 | 3.00, 0.12 | 45.2 44.5 7.2 | 5149 |
| 276 | 0.59, 6.41 | 0.67, 6.27 | 3.14, 0.11 | 33.0 32.3 7.8 | 3953 |
| 280 | -0.96, 6.44 | -0.83, 6.28 | 3.27, 0.10 | 38.5 37.7 8.3 | 4518 |
| 284 | -1.00, 3.24 | -0.85, 3.16 | 3.39, 0.09 | 33.5 32.0 8.8 | 3499 |
| 288 | 0.43, 1.73 | 0.55, 1.69 | 3.50, 0.08 | 14.0 12.6 9.2 | 1968 |
| 292 | 1.54, 1.10 | 1.64, 1.07 | 3.59, 0.08 | 4.9 4.9 9.6 | 1027 |
| 296 | 2.36, 0.77 | 2.44, 0.76 | 3.69, 0.07 | 5.6 5.9 9.9 | 628 |
| 300 | 2.98, 0.58 | 3.05, 0.57 | 3.77, 0.07 | 7.6 7.8 10.3 | 436 |
| 304 | 3.47, 0.46 | 3.52, 0.45 | 3.85, 0.06 | 9.3 9.5 10.6 | 327 |
| 308 | 3.86, 0.37 | 3.91, 0.36 | 3.93, 0.06 | 10.7 10.9 10.8 | 259 |
| 312 | 4.19, 0.31 | 4.23, 0.30 | 4.00, 0.05 | 11.9 12.0 11.1 | 212 |
| 316 | 4.47, 0.26 | 4.51, 0.26 | 4.06, 0.05 | 12.8 13.0 11.3 | 178 |
| 320 | 4.71, 0.22 | 4.74, 0.22 | 4.12, 0.05 | 13.7 13.8 11.6 | 153 |
| 324 | 4.92, 0.20 | 4.95, 0.19 | 4.18, 0.04 | 14.3 14.4 11.8 | 133 |
| 328 | 5.10, 0.17 | 5.13, 0.17 | 4.23, 0.04 | 14.9 15.0 12.0 | 118 |
| 332 | 5.27, 0.15 | 5.29, 0.15 | 4.29, 0.04 | 15.5 15.5 12.2 | 105 |

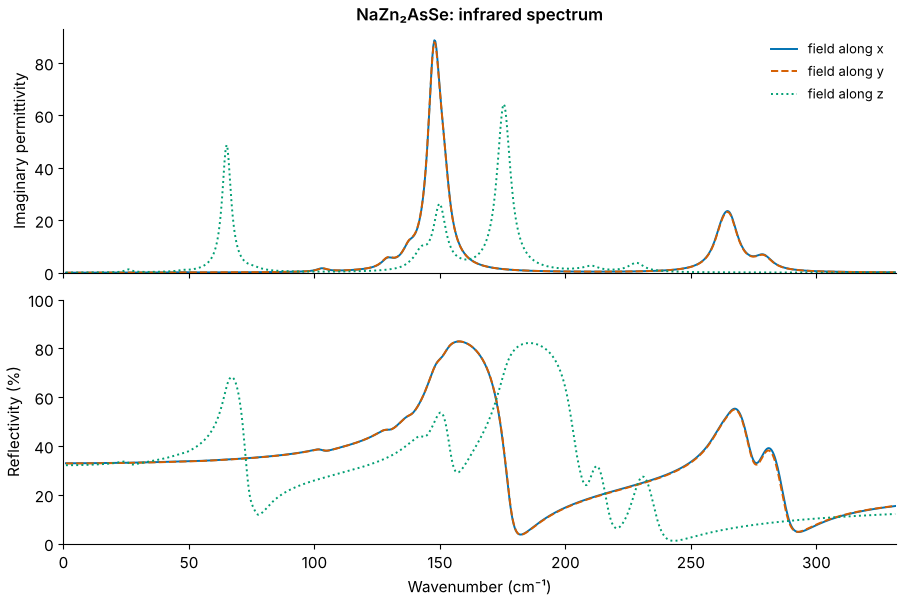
The imaginary permittivity (top) and the reflectivity at normal incidence (bottom) of ordering F2-56 (Cm), for light polarised along each Cartesian axis. Each line has an assumed width of 3 cm⁻¹ plus 2% of its frequency.

Without damping, the widest bands of negative permittivity are 152–178 cm⁻¹ along x and y; 176–204 cm⁻¹ along z.

#### Error bars

The whole strength is 954 ± 197 km/mol per formula unit. Worked out again, it changes by 196.3 with the Born charges raised by the program's estimate of their error.

The error bars are numerical, and rounded up. They leave out the functional's own error, which is usually the larger, and all effects of temperature.

### Ordering F2-17 (R3m)

#### The lines

A vibration absorbs infrared light if it moves charge. Its dipole p is the sum over the atoms of the Born charge times the mass-weighted eigenvector over the root of the mass. The modes are from r²SCAN+rVV10 and the Born charges from r²SCAN, both in our DFT code. A line's strength, averaged over directions, is 974.88 |p|² in km/mol of cells, with p in e/√amu. For the strongest, at 174 cm⁻¹ (A1), that is 974.88 × 0.95422 = 930.3 km/mol, or 155.0 for each of the cell's 6 formula units.

| cm⁻¹ | µm | Symmetry | Strength (km/mol per formula unit) | Share of all (%) | Share along x, y, z (%) | Kinetic energy and motion |
| --- | --- | --- | --- | --- | --- | --- |
| 13.7 | 730.8 | E (⊥ c) | 0.0002 | 0.0 | 50 50 0 | Zn 43%, Se 27%, As 23% |
| 14.7 | 682.6 | E (⊥ c) | 0.0003 | 0.0 | 50 50 0 | Zn 43%, As 27%, Se 23% |
| 25.7 | 388.5 | A1 (∥ c) | 0.0054 | 0.0 | 0 0 100 | Zn 47%, As 24%, Se 23% |
| 26.7 | 375.0 | A1 (∥ c) | 0.0133 | 0.0 | 0 0 100 | Zn 43%, Se 27%, As 23% |
| 27.0 | 369.8 | E (⊥ c) | 0.0104 | 0.0 | 50 50 0 | Zn 44%, Se 29%, As 21% |
| 28.0 | 356.9 | E (⊥ c) | 0.0001 | 0.0 | 50 50 0 | Zn 44%, As 31%, Se 18% |
| 37.2 | 268.9 | E (⊥ c) | 0.0134 | 0.0 | 50 50 0 | Zn 48%, As 27%, Se 24% |
| 41.6 | 240.2 | E (⊥ c) | 0.0186 | 0.0 | 50 50 0 | Zn 41%, Se 29%, As 20% |
| 46.5 | 214.9 | A1 (∥ c) | 0.303 | 0.0 | 0 0 100 | Zn 57%, As 20%, Se 19% |
| 47.2 | 211.8 | E (⊥ c) | 0.0709 | 0.0 | 50 50 0 | Zn 46%, As 29%, Se 20% |
| 48.8 | 205.0 | A1 (∥ c) | 0.554 | 0.1 | 0 0 100 | Zn 53%, Se 25%, As 19% |
| 49.6 | 201.4 | E (⊥ c) | 0.0001 | 0.0 | 50 50 0 | Zn 46%, Se 34%, As 16% |
| 53.9 | 185.5 | E (⊥ c) | 0.0448 | 0.0 | 50 50 0 | Zn 47%, As 29%, Se 22% |
| 55.7 | 179.4 | E (⊥ c) | 0.0012 | 0.0 | 50 50 0 | Zn 47%, Se 29%, As 22% |
| 57.0 | 175.5 | A1 (∥ c) | 0.0505 | 0.0 | 0 0 100 | Zn 66%, Se 17%, As 16% |
| 57.9 | 172.6 | E (⊥ c) | 0.0004 | 0.0 | 50 50 0 | Zn 48%, As 28%, Se 24% |
| 63.9 | 156.4 | A1 (∥ c) | 27.6 | 2.9 | 0 0 100 | Zn 83% |
| 72.3 | 138.3 | A1 (∥ c) | 0.239 | 0.0 | 0 0 100 | Zn 87% |
| 73.5 | 136.1 | A1 (∥ c) | 0.0554 | 0.0 | 0 0 100 | Zn 77% |
| 73.8 | 135.5 | A1 (∥ c) | 0.0099 | 0.0 | 0 0 100 | Zn 84% |
| 76.1 | 131.5 | A1 (∥ c) | 0.131 | 0.0 | 0 0 100 | Zn 76% |
| 77.5 | 129.0 | A1 (∥ c) | 0.117 | 0.0 | 0 0 100 | Zn 77% |
| 111.1 | 90.0 | E (⊥ c) | 4.61 | 0.5 | 50 50 0 | Na 82% |
| 122.5 | 81.6 | E (⊥ c) | 0.661 | 0.1 | 50 50 0 | Na 79%, Zn 20% |
| 128.7 | 77.7 | E (⊥ c) | 1.27 | 0.1 | 50 50 0 | Na 78%, Zn 19% |
| 129.1 | 77.5 | E (⊥ c) | 3.74 | 0.4 | 50 50 0 | Na 80%, Zn 17% |
| 129.6 | 77.2 | E (⊥ c) | 0.0142 | 0.0 | 50 50 0 | Na 77%, Zn 19% |
| 137.6 | 72.7 | E (⊥ c) | 15.8 | 1.7 | 50 50 0 | Na 91% |
| 138.3 | 72.3 | A1 (∥ c) | 3.25 | 0.3 | 0 0 100 | Se 45%, As 35%, Na 16% |
| 142.3 | 70.2 | A1 (∥ c) | 2.71 | 0.3 | 0 0 100 | Se 46%, As 35% |
| 145.3 | 68.8 | A1 (∥ c) | 0.171 | 0.0 | 0 0 100 | Se 51%, As 33% |
| 145.9 | 68.6 | E (⊥ c) | 3.55 | 0.4 | 50 50 0 | Zn 50%, Se 49% |
| 147.6 | 67.8 | E (⊥ c) | 65.0 | 6.8 | 50 50 0 | Se 47%, Zn 40% |
| 147.7 | 67.7 | E (⊥ c) | 11.4 | 1.2 | 50 50 0 | Se 48%, Zn 39% |
| 147.7 | 67.7 | E (⊥ c) | 119 | 12.5 | 50 50 0 | Se 47%, Zn 40% |
| 148.3 | 67.4 | A1 (∥ c) | 37.8 | 4.0 | 0 0 100 | Se 59%, As 24% |
| 148.8 | 67.2 | E (⊥ c) | 115 | 12.0 | 50 50 0 | Se 49%, Zn 40% |
| 151.5 | 66.0 | E (⊥ c) | 68.3 | 7.1 | 50 50 0 | Se 49%, Zn 45% |
| 153.9 | 65.0 | A1 (∥ c) | 2.65 | 0.3 | 0 0 100 | Se 55%, As 34% |
| 156.8 | 63.8 | A1 (∥ c) | 7.94 | 0.8 | 0 0 100 | Se 63%, As 29% |
| 174.1 | 57.4 | A1 (∥ c) | 155 | 16.2 | 0 0 100 | Na 72%, As 21% |
| 204.5 | 48.9 | A1 (∥ c) | 0.0947 | 0.0 | 0 0 100 | Na 70%, Zn 17% |
| 205.0 | 48.8 | A1 (∥ c) | 0.408 | 0.0 | 0 0 100 | Na 70%, Zn 23% |
| 207.1 | 48.3 | A1 (∥ c) | 0.0503 | 0.0 | 0 0 100 | Na 71%, Se 16% |
| 208.5 | 48.0 | A1 (∥ c) | 0.747 | 0.1 | 0 0 100 | Na 71%, Se 18% |
| 212.4 | 47.1 | A1 (∥ c) | 2.46 | 0.3 | 0 0 100 | Na 71% |
| 224.5 | 44.5 | A1 (∥ c) | 15.1 | 1.6 | 0 0 100 | Zn 54%, As 25%, Na 18%; stretches Zn–As |
| 233.0 | 42.9 | A1 (∥ c) | 0.0062 | 0.0 | 0 0 100 | Zn 58%, As 36%; stretches Zn–As |
| 233.9 | 42.8 | A1 (∥ c) | 1.64 | 0.2 | 0 0 100 | Zn 53%, As 33%; stretches Zn–As |
| 236.2 | 42.3 | A1 (∥ c) | 0.0028 | 0.0 | 0 0 100 | Zn 50%, As 37%; stretches Zn–As |
| 237.7 | 42.1 | A1 (∥ c) | 0.306 | 0.0 | 0 0 100 | Zn 45%, As 38%; stretches Zn–As |
| 240.0 | 41.7 | A1 (∥ c) | 0.117 | 0.0 | 0 0 100 | Zn 41%, As 30%, Na 28%; stretches Zn–As |
| 262.7 | 38.1 | E (⊥ c) | 45.6 | 4.8 | 50 50 0 | Zn 52%, As 48%; stretches Zn–As |
| 265.4 | 37.7 | E (⊥ c) | 46.8 | 4.9 | 50 50 0 | Zn 52%, As 48%; stretches Zn–As |
| 265.5 | 37.7 | E (⊥ c) | 46.9 | 4.9 | 50 50 0 | Zn 52%, As 48%; stretches Zn–As |
| 265.7 | 37.6 | E (⊥ c) | 48.3 | 5.1 | 50 50 0 | Zn 52%, As 48%; stretches Zn–As |
| 265.9 | 37.6 | E (⊥ c) | 50.5 | 5.3 | 50 50 0 | Zn 52%, As 48%; stretches Zn–As |
| 278.8 | 35.9 | E (⊥ c) | 48.9 | 5.1 | 50 50 0 | Zn 52%, As 48%; stretches Zn–As |

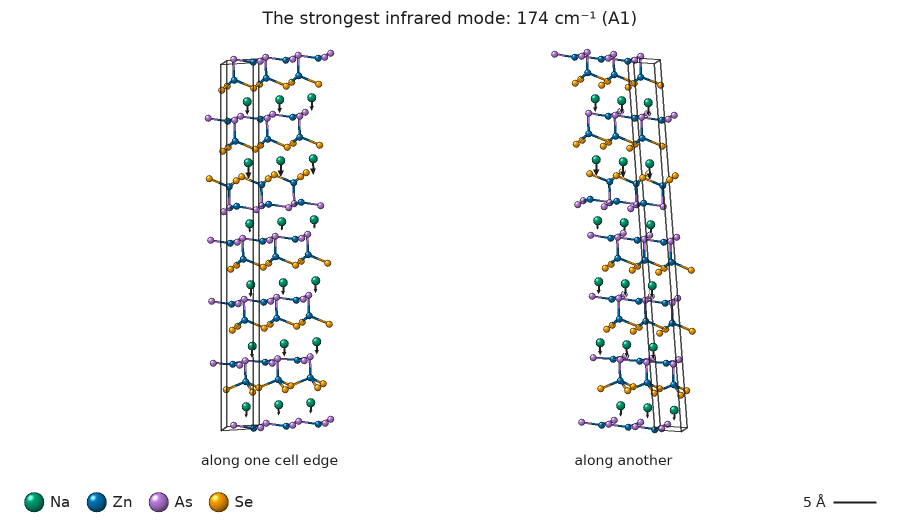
The strongest infrared mode of ordering F2-17 (R3m), at 174 cm⁻¹ (A1). Its kinetic energy and motion: Na 72%, As 21%. The arrows give the atoms' displacements, much enlarged and seen along two edges of the cell. Those under 15% of the largest are left out.

#### The spectrum

A line's oscillator tensor is S(αβ) = 4π(e²/4πε₀) p(α) p(β)/V, with e²/4πε₀ = 14.400 eV Å and V = 635.55 Å³, times 521.47² to put it in cm⁻². With ε∞, from the permittivity's run, in the last row:

| cm⁻¹ | S xx | yy | zz | yz | xz | xy |
| --- | --- | --- | --- | --- | --- | --- |
| 13.7 | 0 | 0 | 0 | 0 | 0 | 0 |
| 14.7 | 0 | 0 | 0 | 0 | 0 | 0 |
| 25.7 | 0 | 0 | 3 | 0 | 0 | 0 |
| 26.7 | 0 | 0 | 6 | 0 | 0 | 0 |
| 27.0 | 2 | 2 | 0 | 0 | 0 | 0 |
| 28.0 | 0 | 0 | 0 | 0 | 0 | 0 |
| 37.2 | 3 | 3 | 0 | 0 | 0 | 0 |
| 41.6 | 4 | 4 | 0 | 0 | 0 | 0 |
| 46.5 | 0 | 0 | 144 | 0 | 0 | 0 |
| 47.2 | 17 | 17 | 0 | 0 | 0 | 0 |
| 48.8 | 0 | 0 | 264 | 0 | 0 | 0 |
| 49.6 | 0 | 0 | 0 | 0 | 0 | 0 |
| 53.9 | 11 | 11 | 0 | 0 | 0 | 0 |
| 55.7 | 0 | 0 | 0 | 0 | 0 | 0 |
| 57.0 | 0 | 0 | 24 | 0 | 0 | 0 |
| 57.9 | 0 | 0 | 0 | 0 | 0 | 0 |
| 63.9 | 0 | 0 | 13129 | 0 | 0 | 0 |
| 72.3 | 0 | 0 | 114 | 0 | 0 | 0 |
| 73.5 | 0 | 0 | 26 | 0 | 0 | 0 |
| 73.8 | 0 | 0 | 5 | 0 | 0 | 0 |
| 76.1 | 0 | 0 | 62 | 0 | 0 | 0 |
| 77.5 | 0 | 0 | 56 | 0 | 0 | 0 |
| 111.1 | 1098 | 1098 | 0 | 0 | 0 | 0 |
| 122.5 | 157 | 157 | 0 | 0 | 0 | 0 |
| 128.7 | 302 | 302 | 0 | 0 | 0 | 0 |
| 129.1 | 891 | 891 | 0 | 0 | 0 | 0 |
| 129.6 | 3 | 3 | 0 | 0 | 0 | 0 |
| 137.6 | 3765 | 3765 | 0 | 0 | 0 | 0 |
| 138.3 | 0 | 0 | 1550 | 0 | 0 | 0 |
| 142.3 | 0 | 0 | 1289 | 0 | 0 | 0 |
| 145.3 | 0 | 0 | 82 | 0 | 0 | 0 |
| 145.9 | 846 | 846 | 0 | 0 | 0 | 0 |
| 147.6 | 15478 | 15478 | 0 | 0 | 0 | 0 |
| 147.7 | 2711 | 2711 | 0 | 0 | 0 | 0 |
| 147.7 | 28435 | 28435 | 0 | 0 | 0 | 0 |
| 148.3 | 0 | 0 | 18006 | 0 | 0 | 0 |
| 148.8 | 27355 | 27355 | 0 | 0 | 0 | 0 |
| 151.5 | 16265 | 16265 | 0 | 0 | 0 | 0 |
| 153.9 | 0 | 0 | 1261 | 0 | 0 | 0 |
| 156.8 | 0 | 0 | 3785 | 0 | 0 | 0 |
| 174.1 | 0 | 0 | 73880 | -1 | -1 | 0 |
| 204.5 | 0 | 0 | 45 | 0 | 0 | 0 |
| 205.0 | 0 | 0 | 195 | 0 | 0 | 0 |
| 207.1 | 0 | 0 | 24 | 0 | 0 | 0 |
| 208.5 | 0 | 0 | 356 | 0 | 0 | 0 |
| 212.4 | 0 | 0 | 1170 | 0 | 0 | 0 |
| 224.5 | 0 | 0 | 7179 | 0 | 0 | 0 |
| 233.0 | 0 | 0 | 3 | 0 | 0 | 0 |
| 233.9 | 0 | 0 | 784 | 0 | 0 | 0 |
| 236.2 | 0 | 0 | 1 | 0 | 0 | 0 |
| 237.7 | 0 | 0 | 146 | 0 | 0 | 0 |
| 240.0 | 0 | 0 | 56 | 0 | 0 | 0 |
| 262.7 | 10854 | 10854 | 0 | 0 | 0 | 0 |
| 265.4 | 11149 | 11149 | 0 | 0 | 0 | 0 |
| 265.5 | 11175 | 11175 | 0 | 0 | 0 | 0 |
| 265.7 | 11504 | 11504 | 0 | 0 | 0 | 0 |
| 265.9 | 12042 | 12042 | 0 | 0 | 0 | 0 |
| 278.8 | 11654 | 11654 | 0 | 0 | 0 | 0 |
| ε∞ | 8.128 | 8.128 | 5.799 | 0.000 | 0.000 | 0.000 |

Each line is a damped oscillator, which adds S/(ω₀² − ω² − iγω) to ε∞. A harmonic calculation gives no γ, so for drawing and tabulating the curves it is set to 3 cm⁻¹ plus 2% of ω₀, which is a setting and not a result. The peaks' heights rest on that, and their areas don't. With the complex index N = √ε, the reflectivity at normal incidence is |(N − 1)/(N + 1)|² and the absorption coefficient is 4πω Im N, with ω in cm⁻¹. Where a line is strong enough for its longitudinal frequency to lie well above it compared with the damping, the real part of the permittivity along its polarisation is negative over much of the range between the two, so light of that polarisation is strongly reflected there (a reststrahlen band), with a peak reflectivity that depends on the assumed damping.

| cm⁻¹ | ε xx (real, imaginary) | ε yy (real, imaginary) | ε zz (real, imaginary) | Reflectivity along x, y, z (%) | Mean absorption (cm⁻¹) |
| --- | --- | --- | --- | --- | --- |
| 4 | 13.60, 0.01 | 13.60, 0.01 | 13.08, 0.02 | 32.9 32.9 32.1 | 0.0691 |
| 8 | 13.61, 0.01 | 13.61, 0.01 | 13.13, 0.04 | 32.9 32.9 32.2 | 0.281 |
| 12 | 13.63, 0.02 | 13.63, 0.02 | 13.22, 0.06 | 32.9 32.9 32.3 | 0.660 |
| 16 | 13.66, 0.02 | 13.66, 0.02 | 13.35, 0.08 | 33.0 33.0 32.5 | 1.22 |
| 20 | 13.70, 0.03 | 13.70, 0.03 | 13.53, 0.12 | 33.0 33.0 32.8 | 2.03 |
| 24 | 13.74, 0.04 | 13.74, 0.04 | 13.77, 0.18 | 33.1 33.1 33.1 | 3.61 |
| 28 | 13.78, 0.06 | 13.78, 0.06 | 13.98, 0.24 | 33.1 33.1 33.4 | 5.80 |
| 32 | 13.84, 0.06 | 13.84, 0.06 | 14.40, 0.26 | 33.2 33.2 34.0 | 6.68 |
| 36 | 13.92, 0.08 | 13.92, 0.08 | 14.95, 0.36 | 33.3 33.3 34.7 | 10.1 |
| 40 | 14.00, 0.09 | 14.00, 0.09 | 15.73, 0.54 | 33.4 33.4 35.7 | 15.6 |
| 44 | 14.08, 0.11 | 14.08, 0.11 | 16.95, 1.09 | 33.5 33.5 37.2 | 29.7 |
| 48 | 14.12, 0.17 | 14.12, 0.17 | 17.42, 2.59 | 33.6 33.6 38.0 | 71.2 |
| 52 | 14.25, 0.13 | 14.25, 0.13 | 18.58, 2.02 | 33.8 33.8 39.0 | 58.6 |
| 56 | 14.35, 0.13 | 14.35, 0.13 | 22.74, 3.54 | 33.9 33.9 43.0 | 95.0 |
| 60 | 14.51, 0.12 | 14.51, 0.12 | 31.01, 11.22 | 34.1 34.1 50.0 | 257 |
| 64 | 14.68, 0.13 | 14.68, 0.13 | 9.04, 48.07 | 34.3 34.3 64.5 | 1206 |
| 68 | 14.87, 0.15 | 14.87, 0.15 | -8.48, 10.53 | 34.6 34.6 64.1 | 956 |
| 72 | 15.08, 0.17 | 15.08, 0.17 | -0.54, 3.72 | 34.9 34.9 30.4 | 455 |
| 76 | 15.32, 0.19 | 15.32, 0.19 | 2.88, 1.99 | 35.2 35.2 11.5 | 193 |
| 80 | 15.59, 0.22 | 15.59, 0.22 | 4.84, 1.11 | 35.5 35.5 14.8 | 102 |
| 84 | 15.90, 0.25 | 15.90, 0.25 | 6.31, 0.72 | 35.9 35.9 18.7 | 72.4 |
| 88 | 16.26, 0.29 | 16.26, 0.29 | 7.37, 0.55 | 36.3 36.3 21.4 | 63.9 |
| 92 | 16.69, 0.35 | 16.69, 0.35 | 8.19, 0.46 | 36.8 36.8 23.3 | 63.6 |
| 96 | 17.20, 0.42 | 17.20, 0.42 | 8.88, 0.41 | 37.4 37.4 24.8 | 68.7 |
| 100 | 17.83, 0.53 | 17.83, 0.53 | 9.51, 0.40 | 38.1 38.1 26.1 | 79.8 |
| 104 | 18.65, 0.75 | 18.65, 0.75 | 10.10, 0.40 | 39.0 39.0 27.2 | 103 |
| 108 | 19.73, 1.44 | 19.73, 1.44 | 10.70, 0.42 | 40.1 40.1 28.3 | 176 |
| 112 | 19.12, 2.47 | 19.12, 2.47 | 11.32, 0.46 | 39.6 39.6 29.4 | 296 |
| 116 | 20.16, 1.46 | 20.16, 1.46 | 12.00, 0.53 | 40.5 40.5 30.5 | 196 |
| 120 | 22.02, 1.67 | 22.02, 1.67 | 12.78, 0.63 | 42.2 42.2 31.7 | 223 |
| 124 | 24.08, 2.37 | 24.08, 2.37 | 13.72, 0.79 | 43.9 43.9 33.1 | 306 |
| 128 | 26.63, 4.11 | 26.63, 4.11 | 14.91, 1.07 | 45.9 45.9 34.7 | 500 |
| 132 | 29.36, 5.09 | 29.36, 5.09 | 16.53, 1.63 | 47.8 47.8 36.8 | 628 |
| 136 | 34.98, 9.53 | 34.98, 9.53 | 18.71, 3.24 | 51.5 51.5 39.4 | 1122 |
| 140 | 39.81, 14.51 | 39.81, 14.51 | 19.80, 5.56 | 54.4 54.4 41.2 | 1690 |
| 144 | 54.87, 34.21 | 54.87, 34.21 | 22.66, 9.39 | 61.9 61.9 44.9 | 3252 |
| 148 | 17.98, 89.85 | 17.98, 89.85 | 16.89, 22.44 | 72.4 72.4 50.8 | 8991 |
| 152 | -33.98, 48.57 | -33.98, 48.57 | 7.42, 11.77 | 78.9 78.9 39.1 | 9843 |
| 156 | -26.41, 16.14 | -26.41, 16.14 | 10.58, 9.49 | 82.8 82.8 36.7 | 7880 |
| 160 | -15.66, 7.08 | -15.66, 7.08 | 12.94, 6.76 | 82.5 82.5 35.5 | 6043 |
| 164 | -9.38, 3.94 | -9.38, 3.94 | 19.71, 7.66 | 79.7 79.7 42.0 | 4877 |
| 168 | -5.43, 2.52 | -5.43, 2.52 | 29.17, 15.43 | 73.8 73.8 50.6 | 4337 |
| 172 | -2.74, 1.76 | -2.74, 1.76 | 32.46, 47.23 | 61.5 61.5 62.6 | 5036 |
| 176 | -0.79, 1.31 | -0.79, 1.31 | -25.41, 48.62 | 35.1 35.1 75.8 | 6257 |
| 180 | 0.70, 1.02 | 0.70, 1.02 | -23.59, 15.35 | 6.4 6.4 81.2 | 4615 |
| 184 | 1.88, 0.82 | 1.88, 0.82 | -14.96, 6.58 | 4.2 4.2 82.5 | 3501 |
| 188 | 2.84, 0.69 | 2.84, 0.69 | -9.76, 3.62 | 7.2 7.2 81.8 | 2819 |
| 192 | 3.65, 0.59 | 3.65, 0.59 | -6.46, 2.32 | 10.1 10.1 79.5 | 2322 |
| 196 | 4.35, 0.52 | 4.35, 0.52 | -4.16, 1.68 | 12.6 12.6 74.3 | 1910 |
| 200 | 4.96, 0.47 | 4.96, 0.47 | -2.41, 1.37 | 14.6 14.6 63.1 | 1525 |
| 204 | 5.51, 0.44 | 5.51, 0.44 | -1.04, 1.37 | 16.3 16.3 40.0 | 1162 |
| 208 | 6.03, 0.41 | 6.03, 0.41 | -0.06, 1.54 | 17.8 17.8 19.2 | 925 |
| 212 | 6.51, 0.41 | 6.51, 0.41 | 0.52, 1.82 | 19.1 19.1 13.7 | 876 |
| 216 | 6.98, 0.41 | 6.98, 0.41 | 1.13, 1.61 | 20.4 20.4 8.7 | 723 |
| 220 | 7.45, 0.42 | 7.45, 0.42 | 2.32, 2.32 | 21.5 21.5 12.3 | 782 |
| 224 | 7.92, 0.45 | 7.92, 0.45 | 1.38, 4.66 | 22.7 22.7 24.8 | 1389 |
| 228 | 8.43, 0.50 | 8.43, 0.50 | -0.83, 2.76 | 23.8 23.8 31.4 | 1466 |
| 232 | 8.98, 0.57 | 8.98, 0.57 | -0.06, 1.52 | 25.0 25.0 19.2 | 1049 |
| 236 | 9.62, 0.69 | 9.62, 0.69 | 0.34, 1.06 | 26.3 26.3 10.7 | 834 |
| 240 | 10.37, 0.86 | 10.37, 0.86 | 0.81, 0.65 | 27.8 27.8 3.0 | 611 |
| 244 | 11.31, 1.15 | 11.31, 1.15 | 1.27, 0.43 | 29.5 29.5 1.2 | 539 |
| 248 | 12.55, 1.65 | 12.55, 1.65 | 1.66, 0.31 | 31.6 31.6 1.9 | 609 |
| 252 | 14.30, 2.64 | 14.30, 2.64 | 1.97, 0.25 | 34.4 34.4 3.0 | 827 |
| 256 | 16.87, 4.92 | 16.87, 4.92 | 2.24, 0.21 | 38.2 38.2 4.0 | 1347 |
| 260 | 19.56, 11.27 | 19.56, 11.27 | 2.47, 0.18 | 43.9 43.9 5.0 | 2736 |
| 264 | 13.02, 23.18 | 13.02, 23.18 | 2.66, 0.16 | 51.2 51.2 5.8 | 5813 |
| 268 | -3.37, 18.08 | -3.37, 18.08 | 2.84, 0.14 | 55.9 55.9 6.5 | 7452 |
| 272 | -2.62, 8.39 | -2.62, 8.39 | 3.00, 0.12 | 47.2 47.2 7.2 | 5484 |
| 276 | 0.24, 6.77 | 0.24, 6.77 | 3.14, 0.11 | 35.0 35.0 7.8 | 4217 |
| 280 | -1.30, 6.42 | -1.30, 6.42 | 3.27, 0.10 | 39.9 39.9 8.3 | 4678 |
| 284 | -1.08, 3.19 | -1.08, 3.19 | 3.39, 0.09 | 34.2 34.2 8.8 | 3578 |
| 288 | 0.39, 1.73 | 0.39, 1.73 | 3.49, 0.08 | 14.3 14.3 9.2 | 2035 |
| 292 | 1.51, 1.10 | 1.51, 1.10 | 3.59, 0.08 | 4.9 4.9 9.6 | 1062 |
| 296 | 2.34, 0.78 | 2.34, 0.78 | 3.69, 0.07 | 5.6 5.6 9.9 | 646 |
| 300 | 2.96, 0.59 | 2.96, 0.59 | 3.77, 0.07 | 7.5 7.5 10.3 | 447 |
| 304 | 3.45, 0.46 | 3.45, 0.46 | 3.85, 0.06 | 9.2 9.2 10.6 | 335 |
| 308 | 3.85, 0.37 | 3.85, 0.37 | 3.93, 0.06 | 10.7 10.7 10.8 | 264 |
| 312 | 4.18, 0.31 | 4.18, 0.31 | 3.99, 0.05 | 11.8 11.8 11.1 | 216 |
| 316 | 4.46, 0.26 | 4.46, 0.26 | 4.06, 0.05 | 12.8 12.8 11.3 | 181 |
| 320 | 4.70, 0.23 | 4.70, 0.23 | 4.12, 0.05 | 13.6 13.6 11.6 | 155 |
| 324 | 4.91, 0.20 | 4.91, 0.20 | 4.18, 0.05 | 14.3 14.3 11.8 | 135 |
| 328 | 5.09, 0.17 | 5.09, 0.17 | 4.23, 0.04 | 14.9 14.9 12.0 | 119 |
| 332 | 5.26, 0.15 | 5.26, 0.15 | 4.29, 0.04 | 15.4 15.4 12.2 | 106 |

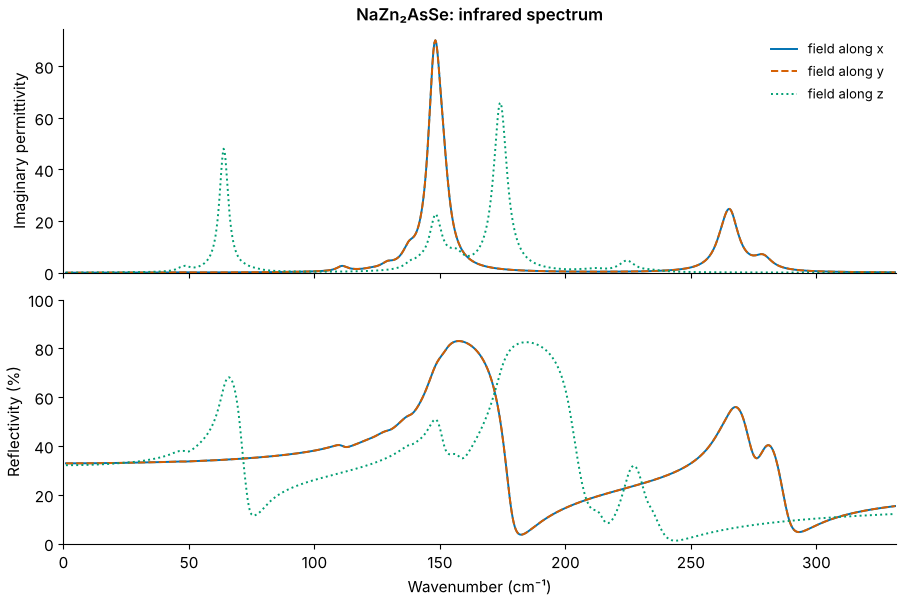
The imaginary permittivity (top) and the reflectivity at normal incidence (bottom) of ordering F2-17 (R3m), for light polarised along each Cartesian axis. Each line has an assumed width of 3 cm⁻¹ plus 2% of its frequency.

Without damping, the widest bands of negative permittivity are 152–178 cm⁻¹ along x and y; 174–204 cm⁻¹ along z.

#### Error bars

The whole strength is 955 ± 189 km/mol per formula unit. Worked out again, it changes by 188.4 with the Born charges raised by the program's estimate of their error.

The error bars are numerical, and rounded up. They leave out the functional's own error, which is usually the larger, and all effects of temperature.

### Ordering F2-37 (R3m)

#### The lines

A vibration absorbs infrared light if it moves charge. Its dipole p is the sum over the atoms of the Born charge times the mass-weighted eigenvector over the root of the mass. The modes are from r²SCAN+rVV10 and the Born charges from r²SCAN, both in our DFT code. A line's strength, averaged over directions, is 974.88 |p|² in km/mol of cells, with p in e/√amu. For the strongest, at 172 cm⁻¹ (A1), that is 974.88 × 1.07094 = 1044.0 km/mol, or 174.0 for each of the cell's 6 formula units.

| cm⁻¹ | µm | Symmetry | Strength (km/mol per formula unit) | Share of all (%) | Share along x, y, z (%) | Kinetic energy and motion |
| --- | --- | --- | --- | --- | --- | --- |
| 14.1 | 711.4 | E (⊥ c) | 0.0012 | 0.0 | 50 50 0 | Zn 44%, As 29%, Se 20% |
| 14.6 | 685.6 | E (⊥ c) | 0.0001 | 0.0 | 50 50 0 | Zn 42%, Se 30%, As 21% |
| 25.7 | 389.2 | A1 (∥ c) | 0.0882 | 0.0 | 0 0 100 | Zn 48%, As 24%, Se 22% |
| 26.5 | 377.2 | E (⊥ c) | 0.0001 | 0.0 | 50 50 0 | Zn 44%, As 31%, Se 18% |
| 26.6 | 375.7 | A1 (∥ c) | 0.0331 | 0.0 | 0 0 100 | Zn 42%, Se 28%, As 23% |
| 28.9 | 346.5 | E (⊥ c) | 0.0037 | 0.0 | 50 50 0 | Zn 44%, Se 36%, As 15% |
| 37.4 | 267.5 | E (⊥ c) | 0.0176 | 0.0 | 50 50 0 | Zn 48%, Se 31%, As 20% |
| 41.5 | 240.7 | E (⊥ c) | 0.0175 | 0.0 | 50 50 0 | Zn 41%, Se 25%, As 24% |
| 46.6 | 214.4 | A1 (∥ c) | 0.583 | 0.1 | 0 0 100 | Zn 59%, As 21%, Se 18% |
| 47.6 | 210.2 | E (⊥ c) | 0.0713 | 0.0 | 50 50 0 | Zn 46%, Se 31%, As 19% |
| 48.7 | 205.2 | A1 (∥ c) | 0.0717 | 0.0 | 0 0 100 | Zn 49%, Se 28%, As 20% |
| 49.4 | 202.4 | E (⊥ c) | 0.0119 | 0.0 | 50 50 0 | Zn 45%, As 32%, Se 19% |
| 53.8 | 185.8 | E (⊥ c) | 0.0245 | 0.0 | 50 50 0 | Zn 47%, As 28%, Se 23% |
| 56.2 | 178.0 | E (⊥ c) | 0.0030 | 0.0 | 50 50 0 | Zn 47%, As 28%, Se 24% |
| 57.2 | 174.8 | A1 (∥ c) | 0.0004 | 0.0 | 0 0 100 | Zn 64%, Se 19%, As 17% |
| 57.9 | 172.6 | E (⊥ c) | 0 | 0.0 | 50 50 0 | Zn 48%, As 29%, Se 23% |
| 64.7 | 154.5 | A1 (∥ c) | 26.7 | 2.8 | 0 0 100 | Zn 84% |
| 72.5 | 138.0 | A1 (∥ c) | 0.269 | 0.0 | 0 0 100 | Zn 84% |
| 73.4 | 136.3 | A1 (∥ c) | 0.0008 | 0.0 | 0 0 100 | Zn 87% |
| 75.5 | 132.5 | A1 (∥ c) | 0.785 | 0.1 | 0 0 100 | Zn 85% |
| 77.6 | 128.8 | A1 (∥ c) | 0.0770 | 0.0 | 0 0 100 | Zn 78% |
| 79.0 | 126.6 | A1 (∥ c) | 0.0424 | 0.0 | 0 0 100 | Zn 73% |
| 103.0 | 97.1 | E (⊥ c) | 2.54 | 0.3 | 50 50 0 | Na 82%, Zn 16% |
| 122.8 | 81.4 | E (⊥ c) | 0.722 | 0.1 | 50 50 0 | Na 80%, Zn 20% |
| 129.1 | 77.5 | E (⊥ c) | 2.29 | 0.2 | 50 50 0 | Na 79%, Zn 18% |
| 129.6 | 77.2 | E (⊥ c) | 3.40 | 0.4 | 50 50 0 | Na 82% |
| 137.8 | 72.6 | E (⊥ c) | 18.5 | 1.9 | 50 50 0 | Na 91% |
| 137.8 | 72.6 | E (⊥ c) | 11.4 | 1.2 | 50 50 0 | Na 91% |
| 138.2 | 72.3 | A1 (∥ c) | 7.00 | 0.7 | 0 0 100 | Se 47%, As 34%, Na 15% |
| 142.5 | 70.2 | A1 (∥ c) | 8.09 | 0.8 | 0 0 100 | Se 53%, As 29% |
| 145.0 | 69.0 | A1 (∥ c) | 1.78 | 0.2 | 0 0 100 | Se 45%, As 36% |
| 145.9 | 68.5 | E (⊥ c) | 3.14 | 0.3 | 50 50 0 | Zn 50%, Se 49% |
| 147.1 | 68.0 | E (⊥ c) | 34.4 | 3.6 | 50 50 0 | Zn 50%, Se 49% |
| 147.8 | 67.7 | E (⊥ c) | 67.5 | 7.1 | 50 50 0 | Se 48%, Zn 40% |
| 148.4 | 67.4 | E (⊥ c) | 67.6 | 7.1 | 50 50 0 | Se 48%, Zn 43% |
| 148.8 | 67.2 | E (⊥ c) | 115 | 12.0 | 50 50 0 | Se 49%, Zn 40% |
| 150.7 | 66.4 | A1 (∥ c) | 11.6 | 1.2 | 0 0 100 | Se 57%, As 31% |
| 151.6 | 65.9 | E (⊥ c) | 81.1 | 8.5 | 50 50 0 | Se 50%, Zn 45% |
| 154.1 | 64.9 | A1 (∥ c) | 10.8 | 1.1 | 0 0 100 | Se 58%, As 30% |
| 157.8 | 63.4 | A1 (∥ c) | 0.0001 | 0.0 | 0 0 100 | Se 63%, As 32% |
| 172.1 | 58.1 | A1 (∥ c) | 174 | 18.2 | 0 0 100 | Na 72%, As 18% |
| 203.1 | 49.2 | A1 (∥ c) | 0.0017 | 0.0 | 0 0 100 | Na 68%, Zn 24% |
| 204.8 | 48.8 | A1 (∥ c) | 0.597 | 0.1 | 0 0 100 | Na 70%, Zn 24% |
| 206.6 | 48.4 | A1 (∥ c) | 0.0138 | 0.0 | 0 0 100 | Na 75% |
| 208.4 | 48.0 | A1 (∥ c) | 0.576 | 0.1 | 0 0 100 | Na 70%, Se 19% |
| 212.9 | 47.0 | A1 (∥ c) | 3.40 | 0.4 | 0 0 100 | Na 72%, Se 15% |
| 227.7 | 43.9 | A1 (∥ c) | 13.8 | 1.4 | 0 0 100 | Zn 49%, As 33%, Na 16%; stretches Zn–As |
| 232.9 | 42.9 | A1 (∥ c) | 0.0036 | 0.0 | 0 0 100 | Zn 58%, As 36%; stretches Zn–As |
| 233.6 | 42.8 | A1 (∥ c) | 0.475 | 0.0 | 0 0 100 | Zn 50%, As 23%, Na 23%; stretches Zn–As |
| 236.3 | 42.3 | A1 (∥ c) | 0.0026 | 0.0 | 0 0 100 | Zn 49%, As 37%; stretches Zn–As |
| 236.8 | 42.2 | A1 (∥ c) | 0.103 | 0.0 | 0 0 100 | Zn 45%, As 33%, Na 18%; stretches Zn–As |
| 238.0 | 42.0 | A1 (∥ c) | 0.0793 | 0.0 | 0 0 100 | Zn 44%, As 38%, Na 16%; stretches Zn–As |
| 262.6 | 38.1 | E (⊥ c) | 47.6 | 5.0 | 50 50 0 | Zn 52%, As 48%; stretches Zn–As |
| 262.9 | 38.0 | E (⊥ c) | 47.5 | 5.0 | 50 50 0 | Zn 52%, As 48%; stretches Zn–As |
| 262.9 | 38.0 | E (⊥ c) | 45.7 | 4.8 | 50 50 0 | Zn 52%, As 48%; stretches Zn–As |
| 265.5 | 37.7 | E (⊥ c) | 46.5 | 4.9 | 50 50 0 | Zn 52%, As 48%; stretches Zn–As |
| 265.7 | 37.6 | E (⊥ c) | 51.2 | 5.4 | 50 50 0 | Zn 52%, As 48%; stretches Zn–As |
| 279.0 | 35.8 | E (⊥ c) | 49.2 | 5.1 | 50 50 0 | Zn 52%, As 48%; stretches Zn–As |

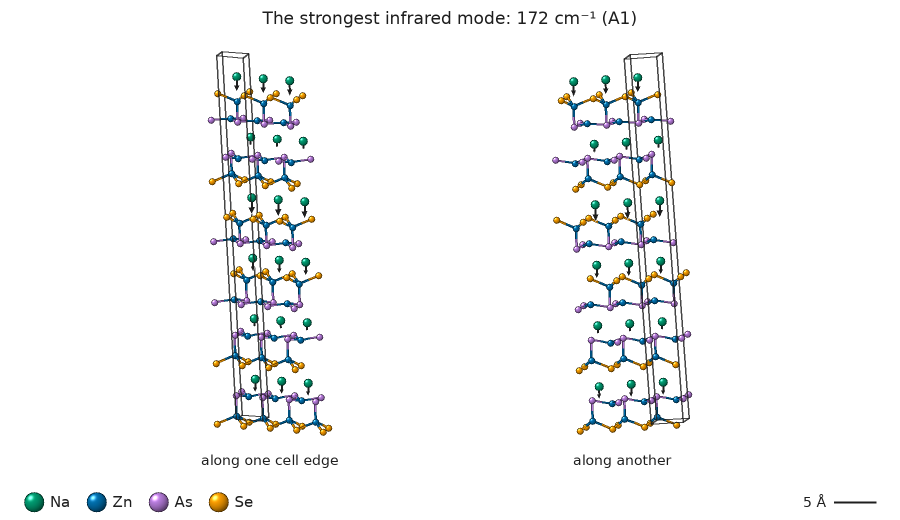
The strongest infrared mode of ordering F2-37 (R3m), at 172 cm⁻¹ (A1). Its kinetic energy and motion: Na 72%, As 18%. The arrows give the atoms' displacements, much enlarged and seen along two edges of the cell. Those under 15% of the largest are left out.

#### The spectrum

A line's oscillator tensor is S(αβ) = 4π(e²/4πε₀) p(α) p(β)/V, with e²/4πε₀ = 14.400 eV Å and V = 635.23 Å³, times 521.47² to put it in cm⁻². With ε∞, from the permittivity's run, in the last row:

| cm⁻¹ | S xx | yy | zz | yz | xz | xy |
| --- | --- | --- | --- | --- | --- | --- |
| 14.1 | 0 | 0 | 0 | 0 | 0 | 0 |
| 14.6 | 0 | 0 | 0 | 0 | 0 | 0 |
| 25.7 | 0 | 0 | 42 | 0 | 0 | 0 |
| 26.5 | 0 | 0 | 0 | 0 | 0 | 0 |
| 26.6 | 0 | 0 | 16 | 0 | 0 | 0 |
| 28.9 | 1 | 1 | 0 | 0 | 0 | 0 |
| 37.4 | 4 | 4 | 0 | 0 | 0 | 0 |
| 41.5 | 4 | 4 | 0 | 0 | 0 | 0 |
| 46.6 | 0 | 0 | 278 | 0 | 0 | 0 |
| 47.6 | 17 | 17 | 0 | 0 | 0 | 0 |
| 48.7 | 0 | 0 | 34 | 0 | 0 | 0 |
| 49.4 | 3 | 3 | 0 | 0 | 0 | 0 |
| 53.8 | 6 | 6 | 0 | 0 | 0 | 0 |
| 56.2 | 1 | 1 | 0 | 0 | 0 | 0 |
| 57.2 | 0 | 0 | 0 | 0 | 0 | 0 |
| 57.9 | 0 | 0 | 0 | 0 | 0 | 0 |
| 64.7 | 0 | 0 | 12751 | 0 | -1 | 0 |
| 72.5 | 0 | 0 | 128 | 0 | 0 | 0 |
| 73.4 | 0 | 0 | 0 | 0 | 0 | 0 |
| 75.5 | 0 | 0 | 374 | 0 | 0 | 0 |
| 77.6 | 0 | 0 | 37 | 0 | 0 | 0 |
| 79.0 | 0 | 0 | 20 | 0 | 0 | 0 |
| 103.0 | 606 | 606 | 0 | 0 | 0 | 0 |
| 122.8 | 172 | 172 | 0 | 0 | 0 | 0 |
| 129.1 | 546 | 546 | 0 | 0 | 0 | 0 |
| 129.6 | 810 | 810 | 0 | 0 | 0 | 0 |
| 137.8 | 4411 | 4411 | 0 | 0 | 0 | 0 |
| 137.8 | 2726 | 2726 | 0 | 0 | 0 | 0 |
| 138.2 | 0 | 0 | 3339 | 0 | 0 | 0 |
| 142.5 | 0 | 0 | 3857 | 0 | 0 | 0 |
| 145.0 | 0 | 0 | 850 | 0 | 0 | 0 |
| 145.9 | 748 | 748 | 0 | 0 | 0 | 0 |
| 147.1 | 8203 | 8203 | 0 | 0 | 0 | 0 |
| 147.8 | 16092 | 16092 | 0 | 0 | 1 | 0 |
| 148.4 | 16110 | 16110 | 0 | 0 | 1 | 0 |
| 148.8 | 27483 | 27483 | 0 | 0 | 1 | 0 |
| 150.7 | 0 | 0 | 5517 | 0 | 0 | 0 |
| 151.6 | 19341 | 19341 | 0 | 0 | 1 | 0 |
| 154.1 | 0 | 0 | 5152 | 0 | 0 | 0 |
| 157.8 | 0 | 0 | 0 | 0 | 0 | 0 |
| 172.1 | 0 | 0 | 82958 | 0 | -4 | 0 |
| 203.1 | 0 | 0 | 1 | 0 | 0 | 0 |
| 204.8 | 0 | 0 | 285 | 0 | 0 | 0 |
| 206.6 | 0 | 0 | 7 | 0 | 0 | 0 |
| 208.4 | 0 | 0 | 275 | 0 | 0 | 0 |
| 212.9 | 0 | 0 | 1619 | 0 | 0 | 0 |
| 227.7 | 0 | 0 | 6578 | 0 | 0 | 0 |
| 232.9 | 0 | 0 | 2 | 0 | 0 | 0 |
| 233.6 | 0 | 0 | 226 | 0 | 0 | 0 |
| 236.3 | 0 | 0 | 1 | 0 | 0 | 0 |
| 236.8 | 0 | 0 | 49 | 0 | 0 | 0 |
| 238.0 | 0 | 0 | 38 | 0 | 0 | 0 |
| 262.6 | 11342 | 11342 | 0 | 0 | 1 | 0 |
| 262.9 | 11315 | 11315 | 0 | 0 | 1 | 0 |
| 262.9 | 10902 | 10902 | 0 | 0 | 1 | 0 |
| 265.5 | 11076 | 11076 | 0 | 0 | 1 | 0 |
| 265.7 | 12214 | 12214 | 0 | 0 | 1 | 0 |
| 279.0 | 11733 | 11733 | 0 | 0 | 1 | 0 |
| ε∞ | 8.138 | 8.138 | 5.803 | 0.000 | 0.000 | 0.000 |

Each line is a damped oscillator, which adds S/(ω₀² − ω² − iγω) to ε∞. A harmonic calculation gives no γ, so for drawing and tabulating the curves it is set to 3 cm⁻¹ plus 2% of ω₀, which is a setting and not a result. The peaks' heights rest on that, and their areas don't. With the complex index N = √ε, the reflectivity at normal incidence is |(N − 1)/(N + 1)|² and the absorption coefficient is 4πω Im N, with ω in cm⁻¹. Where a line is strong enough for its longitudinal frequency to lie well above it compared with the damping, the real part of the permittivity along its polarisation is negative over much of the range between the two, so light of that polarisation is strongly reflected there (a reststrahlen band), with a peak reflectivity that depends on the assumed damping.

| cm⁻¹ | ε xx (real, imaginary) | ε yy (real, imaginary) | ε zz (real, imaginary) | Reflectivity along x, y, z (%) | Mean absorption (cm⁻¹) |
| --- | --- | --- | --- | --- | --- |
| 4 | 13.62, 0.01 | 13.62, 0.01 | 13.04, 0.02 | 32.9 32.9 32.1 | 0.0707 |
| 8 | 13.63, 0.01 | 13.63, 0.01 | 13.09, 0.04 | 32.9 32.9 32.1 | 0.291 |
| 12 | 13.65, 0.02 | 13.65, 0.02 | 13.19, 0.06 | 32.9 32.9 32.3 | 0.713 |
| 16 | 13.67, 0.03 | 13.67, 0.03 | 13.33, 0.10 | 33.0 33.0 32.5 | 1.35 |
| 20 | 13.71, 0.03 | 13.71, 0.03 | 13.55, 0.16 | 33.0 33.0 32.8 | 2.45 |
| 24 | 13.75, 0.04 | 13.75, 0.04 | 13.90, 0.44 | 33.1 33.1 33.3 | 6.95 |
| 28 | 13.81, 0.05 | 13.81, 0.05 | 13.55, 0.44 | 33.2 33.2 32.8 | 8.68 |
| 32 | 13.86, 0.06 | 13.86, 0.06 | 14.05, 0.29 | 33.2 33.2 33.5 | 7.11 |
| 36 | 13.95, 0.08 | 13.95, 0.08 | 14.61, 0.35 | 33.4 33.4 34.3 | 10.1 |
| 40 | 14.01, 0.10 | 14.01, 0.10 | 15.36, 0.51 | 33.4 33.4 35.2 | 15.3 |
| 44 | 14.10, 0.11 | 14.10, 0.11 | 16.50, 1.11 | 33.6 33.6 36.7 | 30.5 |
| 48 | 14.15, 0.18 | 14.15, 0.18 | 16.19, 1.95 | 33.6 33.6 36.4 | 58.5 |
| 52 | 14.25, 0.13 | 14.25, 0.13 | 18.09, 1.56 | 33.8 33.8 38.5 | 47.3 |
| 56 | 14.37, 0.12 | 14.37, 0.12 | 21.53, 2.79 | 33.9 33.9 41.9 | 78.1 |
| 60 | 14.53, 0.12 | 14.53, 0.12 | 28.43, 8.09 | 34.1 34.1 47.9 | 197 |
| 64 | 14.70, 0.13 | 14.70, 0.13 | 24.62, 41.77 | 34.4 34.4 60.7 | 935 |
| 68 | 14.89, 0.15 | 14.89, 0.15 | -9.40, 13.86 | 34.6 34.6 64.5 | 1041 |
| 72 | 15.10, 0.17 | 15.10, 0.17 | -0.60, 4.48 | 34.9 34.9 32.7 | 496 |
| 76 | 15.34, 0.19 | 15.34, 0.19 | 2.52, 2.94 | 35.2 35.2 15.3 | 277 |
| 80 | 15.62, 0.22 | 15.62, 0.22 | 4.51, 1.34 | 35.5 35.5 14.1 | 124 |
| 84 | 15.94, 0.26 | 15.94, 0.26 | 6.15, 0.80 | 35.9 35.9 18.3 | 79.2 |
| 88 | 16.31, 0.31 | 16.31, 0.31 | 7.29, 0.58 | 36.4 36.4 21.2 | 67.7 |
| 92 | 16.77, 0.38 | 16.77, 0.38 | 8.16, 0.48 | 36.9 36.9 23.2 | 67.7 |
| 96 | 17.34, 0.51 | 17.34, 0.51 | 8.88, 0.43 | 37.6 37.6 24.8 | 77.8 |
| 100 | 18.08, 0.94 | 18.08, 0.94 | 9.52, 0.41 | 38.4 38.4 26.1 | 120 |
| 104 | 17.72, 1.52 | 17.72, 1.52 | 10.13, 0.41 | 38.1 38.1 27.2 | 185 |
| 108 | 18.45, 0.88 | 18.45, 0.88 | 10.73, 0.43 | 38.8 38.8 28.3 | 123 |
| 112 | 19.58, 0.91 | 19.58, 0.91 | 11.35, 0.47 | 39.9 39.9 29.4 | 129 |
| 116 | 20.91, 1.13 | 20.91, 1.13 | 12.04, 0.54 | 41.1 41.1 30.6 | 157 |
| 120 | 22.60, 1.59 | 22.60, 1.59 | 12.83, 0.64 | 42.6 42.6 31.8 | 213 |
| 124 | 24.63, 2.43 | 24.63, 2.43 | 13.78, 0.82 | 44.3 44.3 33.2 | 311 |
| 128 | 27.42, 4.31 | 27.42, 4.31 | 15.02, 1.15 | 46.5 46.5 34.9 | 519 |
| 132 | 30.10, 5.87 | 30.10, 5.87 | 16.77, 1.91 | 48.4 48.4 37.1 | 718 |
| 136 | 35.67, 12.01 | 35.67, 12.01 | 18.93, 4.57 | 52.3 52.3 40.1 | 1428 |
| 140 | 35.79, 16.26 | 35.79, 16.26 | 17.20, 7.49 | 53.4 53.4 39.9 | 2074 |
| 144 | 50.33, 31.08 | 50.33, 31.08 | 15.24, 7.82 | 60.5 60.5 38.5 | 3120 |
| 148 | 23.92, 83.59 | 23.92, 83.59 | 17.85, 7.70 | 71.0 71.0 40.6 | 7512 |
| 152 | -31.60, 51.69 | -31.60, 51.69 | 15.86, 11.51 | 78.0 78.0 42.0 | 9515 |
| 156 | -26.84, 17.12 | -26.84, 17.12 | 13.85, 8.63 | 82.4 82.4 38.1 | 7805 |
| 160 | -15.90, 7.33 | -15.90, 7.33 | 19.61, 6.93 | 82.3 82.3 41.6 | 5994 |
| 164 | -9.48, 4.03 | -9.48, 4.03 | 28.17, 11.20 | 79.6 79.6 48.7 | 5032 |
| 168 | -5.47, 2.56 | -5.47, 2.56 | 39.73, 29.24 | 73.7 73.7 58.1 | 4919 |
| 172 | -2.75, 1.78 | -2.75, 1.78 | 5.98, 75.17 | 61.4 61.4 71.4 | 6747 |
| 176 | -0.78, 1.32 | -0.78, 1.32 | -32.32, 30.53 | 34.8 34.8 80.4 | 6154 |
| 180 | 0.72, 1.02 | 0.72, 1.02 | -21.39, 10.88 | 6.3 6.3 83.3 | 4370 |
| 184 | 1.90, 0.83 | 1.90, 0.83 | -13.82, 5.31 | 4.3 4.3 83.7 | 3368 |
| 188 | 2.87, 0.69 | 2.87, 0.69 | -9.26, 3.14 | 7.3 7.3 82.7 | 2749 |
| 192 | 3.69, 0.59 | 3.69, 0.59 | -6.27, 2.11 | 10.3 10.3 80.3 | 2289 |
| 196 | 4.39, 0.52 | 4.39, 0.52 | -4.12, 1.56 | 12.7 12.7 75.5 | 1901 |
| 200 | 5.01, 0.47 | 5.01, 0.47 | -2.47, 1.30 | 14.7 14.7 65.0 | 1536 |
| 204 | 5.57, 0.44 | 5.57, 0.44 | -1.18, 1.33 | 16.5 16.5 43.6 | 1199 |
| 208 | 6.09, 0.42 | 6.09, 0.42 | -0.24, 1.45 | 18.0 18.0 22.4 | 956 |
| 212 | 6.58, 0.41 | 6.58, 0.41 | 0.31, 1.86 | 19.3 19.3 15.9 | 933 |
| 216 | 7.06, 0.42 | 7.06, 0.42 | 0.44, 1.47 | 20.6 20.6 12.1 | 811 |
| 220 | 7.53, 0.43 | 7.53, 0.43 | 1.48, 1.37 | 21.8 21.8 6.6 | 623 |
| 224 | 8.03, 0.47 | 8.03, 0.47 | 2.46, 2.40 | 22.9 22.9 12.8 | 812 |
| 228 | 8.55, 0.52 | 8.55, 0.52 | 0.73, 4.19 | 24.1 24.1 24.9 | 1438 |
| 232 | 9.13, 0.60 | 9.13, 0.60 | -0.50, 2.08 | 25.3 25.3 26.9 | 1311 |
| 236 | 9.79, 0.73 | 9.79, 0.73 | 0.17, 1.03 | 26.7 26.7 13.6 | 887 |
| 240 | 10.60, 0.93 | 10.60, 0.93 | 0.78, 0.61 | 28.2 28.2 2.8 | 611 |
| 244 | 11.61, 1.26 | 11.61, 1.26 | 1.28, 0.41 | 30.0 30.0 1.1 | 561 |
| 248 | 12.98, 1.87 | 12.98, 1.87 | 1.67, 0.31 | 32.3 32.3 1.9 | 660 |
| 252 | 14.95, 3.10 | 14.95, 3.10 | 1.98, 0.25 | 35.3 35.3 3.0 | 934 |
| 256 | 17.79, 6.13 | 17.79, 6.13 | 2.24, 0.21 | 39.7 39.7 4.1 | 1612 |
| 260 | 19.48, 14.81 | 19.48, 14.81 | 2.47, 0.18 | 46.2 46.2 5.0 | 3503 |
| 264 | 6.84, 23.77 | 6.84, 23.77 | 2.66, 0.15 | 52.8 52.8 5.8 | 6668 |
| 268 | -3.99, 14.50 | -3.99, 14.50 | 2.84, 0.14 | 54.7 54.7 6.5 | 6971 |
| 272 | -1.87, 7.08 | -1.87, 7.08 | 3.00, 0.12 | 43.2 43.2 7.2 | 4927 |
| 276 | 0.87, 6.16 | 0.87, 6.16 | 3.14, 0.11 | 31.5 31.5 7.8 | 3819 |
| 280 | -0.73, 6.35 | -0.73, 6.35 | 3.27, 0.10 | 37.4 37.4 8.3 | 4459 |
| 284 | -0.86, 3.20 | -0.86, 3.20 | 3.38, 0.09 | 32.2 32.2 8.7 | 3468 |
| 288 | 0.52, 1.70 | 0.52, 1.70 | 3.49, 0.08 | 12.9 12.9 9.2 | 1943 |
| 292 | 1.62, 1.08 | 1.62, 1.08 | 3.59, 0.08 | 4.9 4.9 9.6 | 1014 |
| 296 | 2.42, 0.76 | 2.42, 0.76 | 3.68, 0.07 | 5.8 5.8 9.9 | 622 |
| 300 | 3.03, 0.57 | 3.03, 0.57 | 3.77, 0.07 | 7.7 7.7 10.2 | 432 |
| 304 | 3.51, 0.45 | 3.51, 0.45 | 3.85, 0.06 | 9.4 9.4 10.5 | 325 |
| 308 | 3.90, 0.36 | 3.90, 0.36 | 3.92, 0.06 | 10.8 10.8 10.8 | 257 |
| 312 | 4.22, 0.30 | 4.22, 0.30 | 3.99, 0.05 | 12.0 12.0 11.1 | 211 |
| 316 | 4.50, 0.26 | 4.50, 0.26 | 4.06, 0.05 | 12.9 12.9 11.3 | 177 |
| 320 | 4.73, 0.22 | 4.73, 0.22 | 4.12, 0.05 | 13.7 13.7 11.5 | 152 |
| 324 | 4.94, 0.19 | 4.94, 0.19 | 4.18, 0.04 | 14.4 14.4 11.8 | 133 |
| 328 | 5.12, 0.17 | 5.12, 0.17 | 4.23, 0.04 | 15.0 15.0 12.0 | 117 |
| 332 | 5.28, 0.15 | 5.28, 0.15 | 4.28, 0.04 | 15.5 15.5 12.1 | 105 |

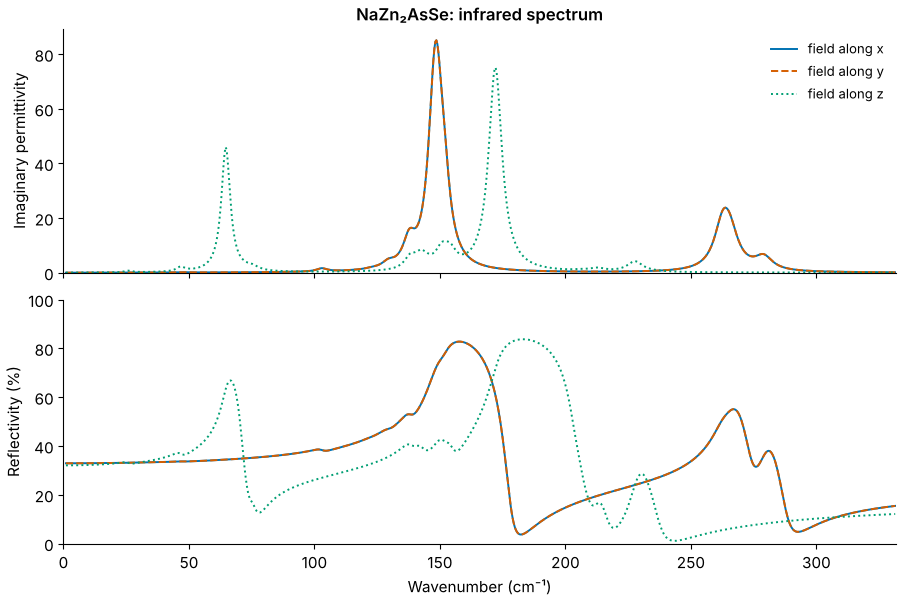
The imaginary permittivity (top) and the reflectivity at normal incidence (bottom) of ordering F2-37 (R3m), for light polarised along each Cartesian axis. Each line has an assumed width of 3 cm⁻¹ plus 2% of its frequency.

Without damping, the widest bands of negative permittivity are 152–178 cm⁻¹ along x and y; 172–204 cm⁻¹ along z.

#### Error bars

The whole strength is 957 ± 182 km/mol per formula unit. Worked out again, it changes by 181.2 with the Born charges raised by the program's estimate of their error.

The error bars are numerical, and rounded up. They leave out the functional's own error, which is usually the larger, and all effects of temperature.

### The polymorph's average

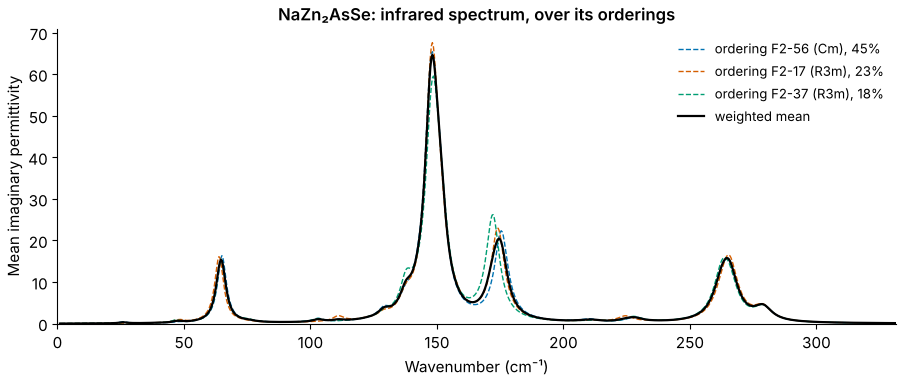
The infrared spectrum of each ordering that was calculated, with the share of the polymorph that it stands for at 300 K, and their mean, weighted by those shares alone. Real disorder would also widen the lines.

### Limits

Widths are assumed. Overtones, combinations, free carriers and the shifts that a powder's grains cause are left out.

## Phonon polaritons: polymorph F2 of NaZn2AsSe

### Ordering F2-56 (Cm)

It stands for 45% of the polymorph at 300 K. Its modes are its own, so what follows isn't averaged with other orderings.

The modes are from r²SCAN+rVV10, and the response to a field from r²SCAN, in our DFT code. The log of the vibrations tells of the occupations.

Light and a polar vibration of the same frequency mix into a phonon polariton. Its wave vector is k = 2πν√ε(ν), where ε(ν) is ε∞ plus each mode's S/(ν₀² − ν²). The strengths S follow from the Born charges and the modes, and are printed in the log of the infrared spectrum.

With ε∞ of 8.137, 8.119 and 5.802 along x, y and z, and without damping, these give the following. A dash marks a negative permittivity, at which no wave travels. Only the diagonal is used, which is approximate in a crystal of this low symmetry.

| cm⁻¹ | ε xx | ε yy | ε zz | k/2π along x, y, z's fields (cm⁻¹) |
| --- | --- | --- | --- | --- |
| 5.4 | 13.63 | 13.58 | 13.10 | 20 20 20 |
| 10.4 | 13.65 | 13.60 | 13.20 | 38 38 38 |
| 15.4 | 13.64 | 13.60 | 13.38 | 57 57 56 |
| 20.4 | 13.71 | 13.67 | 13.73 | 76 75 76 |
| 25.4 | 13.78 | 13.74 | 17.54 | 94 94 106 |
| 30.4 | 13.83 | 13.78 | 13.57 | 113 113 112 |
| 35.4 | 13.94 | 13.89 | 14.32 | 132 132 134 |
| 40.4 | 14.04 | 13.99 | 15.16 | 151 151 157 |
| 45.4 | 14.18 | 14.13 | 16.52 | 171 171 185 |
| 50.4 | 14.16 | 14.14 | 17.86 | 190 190 213 |
| 55.4 | 14.36 | 14.30 | 21.82 | 210 209 259 |
| 60.4 | 14.55 | 14.51 | 33.52 | 230 230 350 |
| 65.4 | 14.77 | 14.73 | -292.39 | 251 251 – |
| 70.4 | 15.02 | 14.98 | -7.96 | 273 272 – |
| 75.4 | 15.32 | 15.27 | 4.84 | 295 295 166 |
| 80.4 | 15.66 | 15.62 | 4.05 | 318 318 162 |
| 85.4 | 16.08 | 16.04 | 6.32 | 342 342 215 |
| 90.4 | 16.60 | 16.55 | 7.64 | 368 368 250 |
| 95.4 | 17.31 | 17.25 | 8.63 | 397 396 280 |
| 100.4 | 18.76 | 18.57 | 9.47 | 435 433 309 |
| 105.4 | 17.18 | 17.00 | 10.25 | 437 435 337 |
| 110.4 | 19.11 | 19.08 | 11.03 | 483 482 367 |
| 115.4 | 20.76 | 20.74 | 11.89 | 526 526 398 |
| 120.4 | 22.99 | 23.00 | 12.91 | 577 577 433 |
| 125.4 | 26.99 | 27.10 | 14.20 | 652 653 473 |
| 130.4 | 22.62 | 21.50 | 16.05 | 620 605 522 |
| 135.4 | 38.73 | 38.50 | 19.43 | 843 840 597 |
| 140.4 | 43.78 | 43.52 | 26.70 | 929 926 725 |
| 145.4 | 122.86 | 124.36 | 29.95 | 1612 1621 796 |
| 150.4 | -26.07 | -20.36 | -134.05 | – – – |
| 155.4 | -38.92 | -38.55 | 2.37 | – – 239 |
| 160.4 | -16.59 | -16.51 | 11.92 | – – 554 |
| 165.4 | -8.34 | -8.32 | 21.47 | – – 766 |
| 170.4 | -3.92 | -3.93 | 43.12 | – – 1119 |
| 175.4 | -1.13 | -1.16 | 2358.74 | – – 8519 |
| 180.4 | 0.80 | 0.77 | -38.49 | 161 158 – |
| 185.4 | 2.23 | 2.20 | -16.65 | 277 275 – |
| 190.4 | 3.36 | 3.32 | -9.17 | 349 347 – |
| 195.4 | 4.28 | 4.23 | -5.23 | 404 402 – |
| 200.4 | 5.06 | 5.01 | -2.54 | 451 449 – |
| 205.4 | 5.75 | 5.70 | -5.68 | 493 490 – |
| 210.4 | 6.39 | 6.32 | 366.50 | 532 529 4028 |
| 215.4 | 6.99 | 6.92 | -0.70 | 569 567 – |
| 220.4 | 7.59 | 7.51 | 1.33 | 607 604 254 |
| 225.4 | 8.22 | 8.13 | 5.06 | 646 643 507 |
| 230.4 | 8.91 | 8.82 | -4.88 | 688 684 – |
| 235.4 | 9.73 | 9.62 | -0.25 | 734 730 – |
| 240.4 | 10.77 | 10.64 | 0.71 | 789 784 202 |
| 245.4 | 12.23 | 12.08 | 1.39 | 858 853 290 |
| 250.4 | 14.59 | 14.39 | 1.85 | 956 950 340 |
| 255.4 | 19.50 | 19.19 | 2.20 | 1128 1119 379 |
| 260.4 | 40.83 | 39.76 | 2.49 | 1664 1642 411 |
| 265.4 | -280.05 | -14.85 | 2.73 | – – 438 |
| 270.4 | -10.10 | -9.77 | 2.93 | – – 463 |
| 275.4 | 2.46 | 2.50 | 3.12 | 432 435 486 |
| 280.4 | -15.20 | -14.57 | 3.28 | – – 508 |
| 285.4 | -1.72 | -1.55 | 3.42 | – – 528 |
| 290.4 | 0.80 | 0.91 | 3.55 | 259 277 547 |
| 295.4 | 2.10 | 2.19 | 3.67 | 428 437 566 |
| 300.4 | 2.95 | 3.02 | 3.78 | 516 522 584 |
| 305.4 | 3.56 | 3.62 | 3.88 | 577 581 601 |
| 310.4 | 4.03 | 4.08 | 3.97 | 623 627 618 |
| 315.4 | 4.41 | 4.44 | 4.05 | 662 665 635 |
| 320.4 | 4.71 | 4.74 | 4.13 | 696 698 651 |
| 325.4 | 4.97 | 5.00 | 4.20 | 726 727 667 |
| 330.4 | 5.19 | 5.21 | 4.26 | 753 754 682 |
| 335.4 | 5.38 | 5.40 | 4.33 | 778 780 698 |
| 340.4 | 5.55 | 5.57 | 4.38 | 802 803 713 |
| 345.4 | 5.70 | 5.71 | 4.44 | 824 826 728 |
| 350.4 | 5.83 | 5.84 | 4.49 | 846 847 742 |
| 355.4 | 5.95 | 5.96 | 4.54 | 867 868 757 |
| 360.4 | 6.06 | 6.07 | 4.58 | 887 888 771 |

Where some of the whole tensor's principal values are negative and others positive the crystal is hyperbolic, and guides light on cones. These are the ranges over which the number of negative values stays the same, leaving out those narrower than 3 cm⁻¹:

| From (cm⁻¹) | To (cm⁻¹) | Signs |
| --- | --- | --- |
| 65 | 73 | one principal value negative |
| 157 | 175 | two negative |
| 178 | 204 | one principal value negative |
| 210 | 217 | one principal value negative |
| 228 | 236 | one principal value negative |
| 266 | 274 | two negative |
| 279 | 288 | two negative |

A flat face binds a surface polariton near where ε rises through −1, and a small sphere resonates where it rises through −2. Taking each axis as if it were isotropic, and leaving out crossings that lie within 1 cm⁻¹ of a mode with strength along that axis:

| Axis | ε = −1 (cm⁻¹) | ε = −2 (cm⁻¹) |
| --- | --- | --- |
| x | 176, 274, 286 | 174, 273, 285 |
| y | 176, 274, 286 | 174, 273, 285 |
| z | 154, 203, 215, 234 | 154, 201, 213, 232 |

With a break of under 0.5 cm⁻¹ taken as none, the widest band in which ε is under −1 is 151.5–175.7 cm⁻¹ along x, 151.5–175.8 cm⁻¹ along y and 175.5–203.2 cm⁻¹ along z. Such a band can end within 1 cm⁻¹ of a mode, and so at a crossing that the table leaves out.

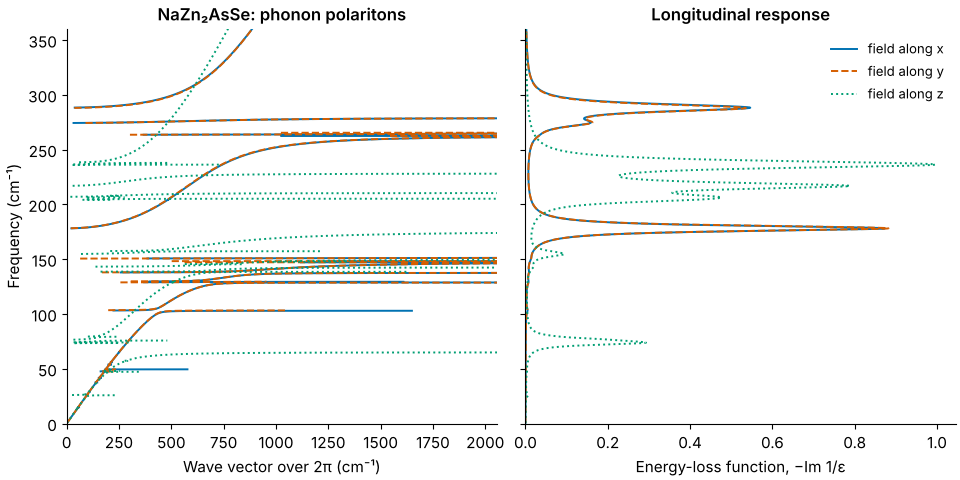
Left: the dispersion of light in ordering F2-56 (Cm), without damping, for a field along each Cartesian axis. No wave travels where a curve is missing. Right: the energy-loss function with the assumed widths, which peaks at the longitudinal frequencies.

The widest ranges over which it is hyperbolic without a break, on a grid with steps of 0.06 cm⁻¹, are 178–204, 157–175 and 279–288 cm⁻¹.

### Ordering F2-17 (R3m)

It stands for 23% of the polymorph at 300 K. Its modes are its own, so what follows isn't averaged with other orderings.

The modes are from r²SCAN+rVV10, and the response to a field from r²SCAN, in our DFT code.

Light and a polar vibration of the same frequency mix into a phonon polariton. Its wave vector is k = 2πν√ε(ν), where ε(ν) is ε∞ plus each mode's S/(ν₀² − ν²). The strengths S follow from the Born charges and the modes, and are printed in the log of the infrared spectrum.

With ε∞ of 8.128, 8.128 and 5.799 along x, y and z, and without damping, these give the following. A dash marks a negative permittivity, at which no wave travels.

| cm⁻¹ | ε xx | ε yy | ε zz | k/2π along x, y, z's fields (cm⁻¹) |
| --- | --- | --- | --- | --- |
| 5.4 | 13.61 | 13.61 | 13.10 | 20 20 20 |
| 10.4 | 13.62 | 13.62 | 13.18 | 38 38 38 |
| 15.4 | 13.65 | 13.65 | 13.33 | 57 57 56 |
| 20.4 | 13.70 | 13.70 | 13.55 | 76 76 75 |
| 25.4 | 13.78 | 13.78 | 14.07 | 94 94 95 |
| 30.4 | 13.81 | 13.81 | 14.22 | 113 113 115 |
| 35.4 | 13.93 | 13.93 | 14.87 | 132 132 137 |
| 40.4 | 14.04 | 14.04 | 15.89 | 151 151 161 |
| 45.4 | 14.18 | 14.18 | 18.69 | 171 171 196 |
| 50.4 | 14.18 | 14.18 | 16.57 | 190 190 205 |
| 55.4 | 14.29 | 14.29 | 22.66 | 209 209 264 |
| 60.4 | 14.52 | 14.52 | 39.73 | 230 230 381 |
| 65.4 | 14.74 | 14.74 | -59.60 | 251 251 – |
| 70.4 | 14.99 | 14.99 | -4.25 | 273 273 – |
| 75.4 | 15.28 | 15.28 | 2.68 | 295 295 123 |
| 80.4 | 15.63 | 15.63 | 4.82 | 318 318 176 |
| 85.4 | 16.03 | 16.03 | 6.66 | 342 342 220 |
| 90.4 | 16.53 | 16.53 | 7.85 | 367 367 253 |
| 95.4 | 17.14 | 17.14 | 8.77 | 395 395 283 |
| 100.4 | 17.95 | 17.95 | 9.57 | 425 425 311 |
| 105.4 | 19.19 | 19.19 | 10.32 | 462 462 339 |
| 110.4 | 26.89 | 26.89 | 11.08 | 572 572 367 |
| 115.4 | 19.70 | 19.70 | 11.92 | 512 512 398 |
| 120.4 | 22.55 | 22.55 | 12.91 | 572 572 433 |
| 125.4 | 25.64 | 25.64 | 14.18 | 635 635 472 |
| 130.4 | 25.68 | 25.68 | 16.03 | 661 661 522 |
| 135.4 | 39.18 | 39.18 | 19.70 | 848 848 601 |
| 140.4 | 43.20 | 43.20 | 20.91 | 923 923 642 |
| 145.4 | 120.87 | 120.87 | 31.27 | 1599 1599 813 |
| 150.4 | -57.07 | -57.07 | -11.86 | – – – |
| 155.4 | -38.76 | -38.76 | 14.66 | – – 595 |
| 160.4 | -16.70 | -16.70 | 12.51 | – – 567 |
| 165.4 | -8.43 | -8.43 | 25.26 | – – 831 |
| 170.4 | -4.00 | -4.00 | 59.91 | – – 1319 |
| 175.4 | -1.20 | -1.20 | -158.55 | – – – |
| 180.4 | 0.73 | 0.73 | -29.66 | 155 155 – |
| 185.4 | 2.17 | 2.17 | -14.31 | 273 273 – |
| 190.4 | 3.30 | 3.30 | -8.14 | 346 346 – |
| 195.4 | 4.22 | 4.22 | -4.68 | 401 401 – |
| 200.4 | 5.00 | 5.00 | -2.29 | 448 448 – |
| 205.4 | 5.69 | 5.69 | -1.61 | 490 490 – |
| 210.4 | 6.32 | 6.32 | 1.03 | 529 529 214 |
| 215.4 | 6.91 | 6.91 | 0.60 | 566 566 167 |
| 220.4 | 7.50 | 7.50 | 4.05 | 604 604 444 |
| 225.4 | 8.12 | 8.12 | -17.81 | 642 642 – |
| 230.4 | 8.79 | 8.79 | -0.93 | 683 683 – |
| 235.4 | 9.58 | 9.58 | -0.75 | 729 729 – |
| 240.4 | 10.57 | 10.57 | 0.32 | 782 782 136 |
| 245.4 | 11.94 | 11.94 | 1.35 | 848 848 285 |
| 250.4 | 14.09 | 14.09 | 1.83 | 940 940 338 |
| 255.4 | 18.31 | 18.31 | 2.18 | 1093 1093 377 |
| 260.4 | 32.90 | 32.90 | 2.47 | 1494 1494 410 |
| 265.4 | -875.92 | -875.92 | 2.72 | – – 438 |
| 270.4 | -11.74 | -11.74 | 2.93 | – – 463 |
| 275.4 | 2.25 | 2.25 | 3.11 | 413 413 486 |
| 280.4 | -13.50 | -13.50 | 3.28 | – – 507 |
| 285.4 | -1.72 | -1.72 | 3.42 | – – 528 |
| 290.4 | 0.77 | 0.77 | 3.55 | 255 255 547 |
| 295.4 | 2.08 | 2.08 | 3.67 | 426 426 566 |
| 300.4 | 2.93 | 2.93 | 3.78 | 514 514 584 |
| 305.4 | 3.55 | 3.55 | 3.88 | 575 575 601 |
| 310.4 | 4.02 | 4.02 | 3.97 | 622 622 618 |
| 315.4 | 4.40 | 4.40 | 4.05 | 661 661 635 |
| 320.4 | 4.70 | 4.70 | 4.13 | 695 695 651 |
| 325.4 | 4.96 | 4.96 | 4.20 | 725 725 667 |
| 330.4 | 5.18 | 5.18 | 4.26 | 752 752 682 |
| 335.4 | 5.38 | 5.38 | 4.33 | 778 778 698 |
| 340.4 | 5.54 | 5.54 | 4.38 | 801 801 713 |
| 345.4 | 5.69 | 5.69 | 4.44 | 824 824 728 |
| 350.4 | 5.82 | 5.82 | 4.49 | 846 846 742 |
| 355.4 | 5.94 | 5.94 | 4.54 | 867 867 757 |
| 360.4 | 6.05 | 6.05 | 4.58 | 887 887 771 |

Where some of the whole tensor's principal values are negative and others positive the crystal is hyperbolic, and guides light on cones. These are the ranges over which the number of negative values stays the same, leaving out those narrower than 3 cm⁻¹:

| From (cm⁻¹) | To (cm⁻¹) | Signs |
| --- | --- | --- |
| 64 | 72 | one principal value negative |
| 158 | 174 | two negative |
| 174 | 178 | all three negative |
| 178 | 204 | one principal value negative |
| 225 | 232 | one principal value negative |
| 266 | 275 | two negative |
| 279 | 288 | two negative |

A flat face binds a surface polariton near where ε rises through −1, and a small sphere resonates where it rises through −2. Taking each axis as if it were isotropic, and leaving out crossings that lie within 1 cm⁻¹ of a mode with strength along that axis:

| Axis | ε = −1 (cm⁻¹) | ε = −2 (cm⁻¹) |
| --- | --- | --- |
| x | 176, 274, 286 | 174, 274, 285 |
| y | 176, 274, 286 | 174, 274, 285 |
| z | 151, 203, 214, 230 | 71, 151, 201, 229 |

With a break of under 0.5 cm⁻¹ taken as none, the widest band in which ε is under −1 is 151.5–175.9 cm⁻¹ along x, 151.5–175.9 cm⁻¹ along y and 174.1–203.1 cm⁻¹ along z. Such a band can end within 1 cm⁻¹ of a mode, and so at a crossing that the table leaves out.

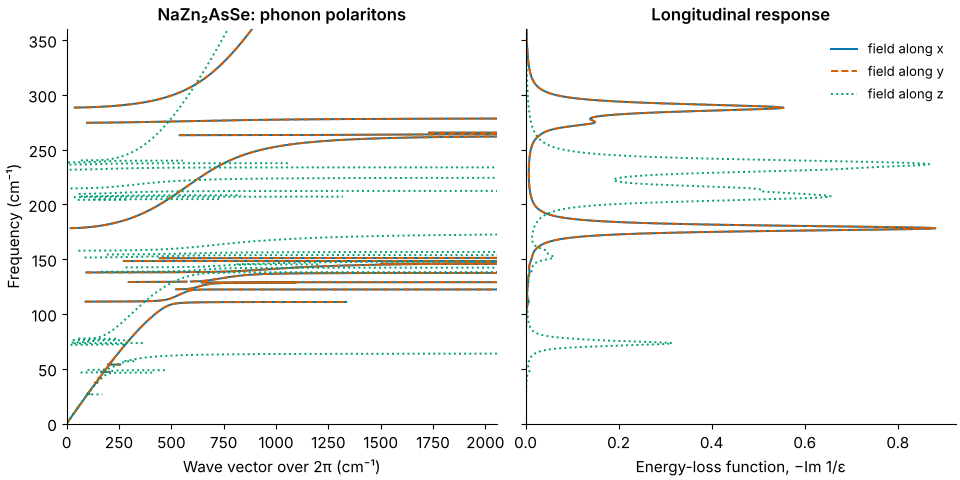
Left: the dispersion of light in ordering F2-17 (R3m), without damping, for a field along each Cartesian axis. No wave travels where a curve is missing. Right: the energy-loss function with the assumed widths, which peaks at the longitudinal frequencies.

The widest ranges over which it is hyperbolic without a break, on a grid with steps of 0.06 cm⁻¹, are 178–204, 158–174 and 279–288 cm⁻¹.

### Ordering F2-37 (R3m)

It stands for 18% of the polymorph at 300 K. Its modes are its own, so what follows isn't averaged with other orderings.

The modes are from r²SCAN+rVV10, and the response to a field from r²SCAN, in our DFT code.

Light and a polar vibration of the same frequency mix into a phonon polariton. Its wave vector is k = 2πν√ε(ν), where ε(ν) is ε∞ plus each mode's S/(ν₀² − ν²). The strengths S follow from the Born charges and the modes, and are printed in the log of the infrared spectrum.

With ε∞ of 8.138, 8.138 and 5.803 along x, y and z, and without damping, these give the following. A dash marks a negative permittivity, at which no wave travels.

| cm⁻¹ | ε xx | ε yy | ε zz | k/2π along x, y, z's fields (cm⁻¹) |
| --- | --- | --- | --- | --- |
| 5.4 | 13.62 | 13.62 | 13.05 | 20 20 20 |
| 10.4 | 13.64 | 13.64 | 13.14 | 38 38 38 |
| 15.4 | 13.66 | 13.66 | 13.31 | 57 57 56 |
| 20.4 | 13.71 | 13.71 | 13.60 | 76 76 75 |
| 25.4 | 13.77 | 13.77 | 16.74 | 94 94 104 |
| 30.4 | 13.83 | 13.83 | 13.82 | 113 113 113 |
| 35.4 | 13.95 | 13.95 | 14.54 | 132 132 135 |
| 40.4 | 14.05 | 14.05 | 15.52 | 151 151 159 |
| 45.4 | 14.18 | 14.18 | 18.63 | 171 171 196 |
| 50.4 | 14.15 | 14.15 | 16.96 | 190 190 208 |
| 55.4 | 14.33 | 14.33 | 21.35 | 210 210 256 |
| 60.4 | 14.54 | 14.54 | 33.85 | 230 230 351 |
| 65.4 | 14.77 | 14.77 | -134.50 | 251 251 – |
| 70.4 | 15.02 | 15.02 | -5.27 | 273 273 – |
| 75.4 | 15.31 | 15.31 | 49.87 | 295 295 532 |
| 80.4 | 15.66 | 15.66 | 4.38 | 318 318 168 |
| 85.4 | 16.07 | 16.07 | 6.52 | 342 342 218 |
| 90.4 | 16.59 | 16.59 | 7.80 | 368 368 253 |
| 95.4 | 17.30 | 17.30 | 8.76 | 397 397 282 |
| 100.4 | 18.73 | 18.73 | 9.58 | 435 435 311 |
| 105.4 | 17.22 | 17.22 | 10.34 | 437 437 339 |
| 110.4 | 19.13 | 19.13 | 11.11 | 483 483 368 |
| 115.4 | 20.78 | 20.78 | 11.96 | 526 526 399 |
| 120.4 | 23.13 | 23.13 | 12.96 | 579 579 433 |
| 125.4 | 26.16 | 26.16 | 14.28 | 641 641 474 |
| 130.4 | 24.37 | 24.37 | 16.29 | 644 644 526 |
| 135.4 | 42.39 | 42.39 | 21.29 | 882 882 625 |
| 140.4 | 35.45 | 35.45 | 18.48 | 836 836 604 |
| 145.4 | 105.40 | 105.40 | 7.37 | 1493 1493 395 |
| 150.4 | -55.89 | -55.89 | 82.96 | – – 1370 |
| 155.4 | -40.59 | -40.59 | 2.49 | – – 245 |
| 160.4 | -17.03 | -17.03 | 21.04 | – – 736 |
| 165.4 | -8.53 | -8.53 | 38.52 | – – 1026 |
| 170.4 | -4.02 | -4.02 | 143.98 | – – 2045 |
| 175.4 | -1.20 | -1.20 | -69.11 | – – – |
| 180.4 | 0.75 | 0.75 | -24.34 | 157 157 – |
| 185.4 | 2.20 | 2.20 | -13.03 | 275 275 – |
| 190.4 | 3.34 | 3.34 | -7.75 | 348 348 – |
| 195.4 | 4.26 | 4.26 | -4.59 | 403 403 – |
| 200.4 | 5.05 | 5.05 | -2.34 | 450 450 – |
| 205.4 | 5.75 | 5.75 | -1.83 | 492 492 – |
| 210.4 | 6.38 | 6.38 | 0.90 | 532 532 199 |
| 215.4 | 6.99 | 6.99 | -0.69 | 569 569 – |
| 220.4 | 7.59 | 7.59 | 1.87 | 607 607 301 |
| 225.4 | 8.23 | 8.23 | 6.85 | 647 647 590 |
| 230.4 | 8.93 | 8.93 | -4.10 | 689 689 – |
| 235.4 | 9.76 | 9.76 | -0.46 | 735 735 – |
| 240.4 | 10.82 | 10.82 | 0.67 | 791 791 197 |
| 245.4 | 12.32 | 12.32 | 1.37 | 861 861 287 |
| 250.4 | 14.78 | 14.78 | 1.83 | 963 963 339 |
| 255.4 | 19.99 | 19.99 | 2.19 | 1142 1142 378 |
| 260.4 | 42.83 | 42.83 | 2.48 | 1704 1704 410 |
| 265.4 | 245.69 | 245.69 | 2.72 | 4160 4160 438 |
| 270.4 | -8.64 | -8.64 | 2.93 | – – 463 |
| 275.4 | 2.81 | 2.81 | 3.11 | 462 462 486 |
| 280.4 | -15.35 | -15.35 | 3.27 | – – 507 |
| 285.4 | -1.60 | -1.60 | 3.42 | – – 528 |
| 290.4 | 0.88 | 0.88 | 3.55 | 273 273 547 |
| 295.4 | 2.17 | 2.17 | 3.67 | 435 435 566 |
| 300.4 | 3.00 | 3.00 | 3.77 | 520 520 584 |
| 305.4 | 3.60 | 3.60 | 3.87 | 580 580 601 |
| 310.4 | 4.07 | 4.07 | 3.96 | 626 626 618 |
| 315.4 | 4.43 | 4.43 | 4.05 | 664 664 634 |
| 320.4 | 4.74 | 4.74 | 4.12 | 697 697 651 |
| 325.4 | 4.99 | 4.99 | 4.19 | 727 727 666 |
| 330.4 | 5.21 | 5.21 | 4.26 | 754 754 682 |
| 335.4 | 5.40 | 5.40 | 4.32 | 779 779 697 |
| 340.4 | 5.56 | 5.56 | 4.38 | 803 803 713 |
| 345.4 | 5.71 | 5.71 | 4.44 | 825 825 727 |
| 350.4 | 5.84 | 5.84 | 4.49 | 847 847 742 |
| 355.4 | 5.96 | 5.96 | 4.53 | 868 868 757 |
| 360.4 | 6.07 | 6.07 | 4.58 | 888 888 771 |

Where some of the whole tensor's principal values are negative and others positive the crystal is hyperbolic, and guides light on cones. These are the ranges over which the number of negative values stays the same, leaving out those narrower than 3 cm⁻¹:

| From (cm⁻¹) | To (cm⁻¹) | Signs |
| --- | --- | --- |
| 65 | 72 | one principal value negative |
| 155 | 172 | two negative |
| 172 | 178 | all three negative |
| 178 | 204 | one principal value negative |
| 213 | 216 | one principal value negative |
| 228 | 233 | one principal value negative |
| 266 | 274 | two negative |
| 279 | 288 | two negative |

A flat face binds a surface polariton near where ε rises through −1, and a small sphere resonates where it rises through −2. Taking each axis as if it were isotropic, and leaving out crossings that lie within 1 cm⁻¹ of a mode with strength along that axis:

| Axis | ε = −1 (cm⁻¹) | ε = −2 (cm⁻¹) |
| --- | --- | --- |
| x | 176, 264, 274, 286 | 174, 264, 273, 285 |
| y | 176, 264, 274, 286 | 174, 264, 273, 285 |
| z | 155, 215 | 71, 155, 201, 214, 232 |

With a break of under 0.5 cm⁻¹ taken as none, the widest band in which ε is under −1 is 151.6–175.8 cm⁻¹ along x, 151.6–175.8 cm⁻¹ along y and 172.1–203.3 cm⁻¹ along z. Such a band can end within 1 cm⁻¹ of a mode, and so at a crossing that the table leaves out.

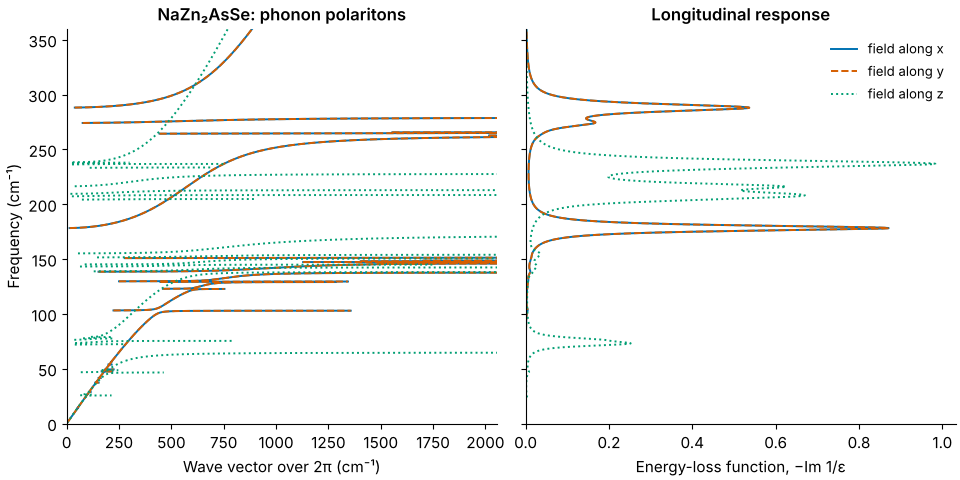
Left: the dispersion of light in ordering F2-37 (R3m), without damping, for a field along each Cartesian axis. No wave travels where a curve is missing. Right: the energy-loss function with the assumed widths, which peaks at the longitudinal frequencies.

The widest ranges over which it is hyperbolic without a break, on a grid with steps of 0.06 cm⁻¹, are 178–204, 155–172 and 279–288 cm⁻¹.

## Raman spectrum: polymorph F2 of NaZn2AsSe

Polymorph F2 of NaZn2AsSe has several orderings, and each that is calculated stands for those nearest to it. At 300 K, ordering F2-17 (R3m) stands for 23% and ordering F2-37 (R3m) stands for 18% of the polymorph. Orderings that stand for the other 59% weren't taken further.

### Ordering F2-17 (R3m)

#### The Raman tensors

A vibration scatters light if it changes the polarisability. The modes are from r²SCAN+rVV10. Each allowed mode was frozen in, by 0.03 Å for the atom that moves most and in both senses, and ε∞ was calculated for both in r²SCAN, in our DFT code, on a mesh of 7×7×1 k-points. That was only the starting mesh: at a gap of 0.76 eV our DFT code was left to choose the final one, which needn't settle ε∞ itself, and a finer start needn't end on a finer mesh. The slope of the polarisability is V/4π times that of ε∞, and was averaged over the symmetry. This took the place of third-order perturbation theory, whose bound on its own error was 54% of the largest entry, and so over the 25% that is accepted.

Our DFT code returned these values of ε∞, as xx, yy, zz, yz, xz and xy, with the normal coordinate Q in Å √amu:

| cm⁻¹ | Symmetry | Q | At +Q | At −Q |
| --- | --- | --- | --- | --- |
| 13.7 | E | 0.8960 | 8.119503 8.137283 5.800048 0.000300 0.000835 0.016643 | 8.118646 8.137295 5.799612 -0.000283 -0.000409 0.015661 |
| 13.7 | E | 0.8960 | 8.119616 8.136901 5.799990 0.000594 -0.000249 0.015862 | 8.118653 8.137875 5.800058 -0.000507 0.000632 0.016440 |
| 14.7 | E | 0.8961 | 8.119346 8.137426 5.799970 0.000030 0.000266 0.015982 | 8.119046 8.137388 5.799896 0.000048 0.000223 0.016187 |
| 14.7 | E | 0.8961 | 8.119255 8.137221 5.800123 0.000014 0.000069 0.016169 | 8.119173 8.137683 5.800000 0.000072 0.000327 0.016024 |
| 25.7 | A1 | 0.8651 | 8.127312 8.127312 5.799652 0.000031 0.000033 0.000000 | 8.128829 8.128829 5.799828 0.000031 0.000033 0.000000 |
| 26.7 | A1 | 0.8720 | 8.127503 8.127503 5.800432 0.000031 0.000033 0.000000 | 8.128529 8.128529 5.798955 0.000031 0.000033 0.000000 |
| 27.0 | E | 0.9207 | 8.119374 8.137296 5.799486 0.001076 0.000851 0.016189 | 8.119257 8.137637 5.800218 -0.001050 -0.000476 0.016190 |
| 27.0 | E | 0.9207 | 8.119104 8.137573 5.799693 -0.000925 0.001248 0.016146 | 8.119546 8.137615 5.800187 0.000881 -0.000803 0.015950 |
| 28.0 | E | 0.9296 | 8.119508 8.137682 5.799971 -0.000037 -0.000398 0.015463 | 8.119749 8.137679 5.800023 0.000018 0.000970 0.016825 |
| 28.0 | E | 0.9296 | 8.119805 8.137076 5.799822 0.000822 0.000146 0.016065 | 8.118723 8.138709 5.800321 -0.000738 0.000409 0.016217 |
| 37.2 | E | 0.9528 | 8.119357 8.137366 5.799678 0.000114 0.000765 0.016455 | 8.119260 8.137586 5.799759 -0.000182 -0.000528 0.016019 |
| 37.2 | E | 0.9528 | 8.119398 8.137357 5.800053 0.000804 0.000052 0.016162 | 8.118968 8.137816 5.799493 -0.000551 0.000649 0.016130 |
| 41.6 | E | 0.9872 | 8.121080 8.138556 5.801054 0.001782 0.000049 0.015893 | 8.119199 8.140735 5.800878 -0.002055 0.000263 0.016063 |
| 41.6 | E | 0.9872 | 8.121175 8.138356 5.800550 0.000179 -0.001869 0.015283 | 8.121666 8.138915 5.801254 0.000297 0.002250 0.017085 |
| 46.5 | A1 | 0.7258 | 8.128124 8.128124 5.800029 0.000031 0.000033 0.000000 | 8.128256 8.128256 5.799680 0.000031 0.000033 0.000000 |
| 47.2 | E | 0.7266 | 8.120230 8.137956 5.800394 -0.000115 -0.000218 0.015460 | 8.120138 8.138129 5.800467 0.000172 0.000523 0.017023 |
| 47.2 | E | 0.7266 | 8.118932 8.139136 5.800375 -0.000479 0.000201 0.016345 | 8.120069 8.137772 5.800321 0.000508 0.000144 0.015860 |
| 48.8 | A1 | 0.7448 | 8.127900 8.127900 5.800341 0.000031 0.000033 0.000000 | 8.128533 8.128533 5.800129 0.000031 0.000033 0.000000 |
| 49.6 | E | 0.8566 | 8.120656 8.138322 5.800258 0.000850 -0.001533 0.015582 | 8.120467 8.138672 5.801027 -0.000473 0.001900 0.016217 |
| 49.6 | E | 0.8566 | 8.119908 8.138245 5.800783 0.001667 0.001118 0.016580 | 8.119514 8.138895 5.800643 -0.001578 -0.000596 0.016266 |
| 53.9 | E | 0.8743 | 8.120761 8.138546 5.800753 -0.000309 0.001768 0.016526 | 8.121194 8.138412 5.801045 0.000752 -0.001418 0.015260 |
| 53.9 | E | 0.8743 | 8.119254 8.139933 5.800897 -0.001559 -0.000151 0.016138 | 8.120615 8.138241 5.800820 0.001581 0.000583 0.016328 |
| 55.7 | E | 0.8632 | 8.120224 8.139165 5.801094 -0.000957 0.001203 0.016090 | 8.121104 8.138424 5.800598 0.001179 -0.001005 0.015205 |
| 55.7 | E | 0.8632 | 8.120293 8.139347 5.801164 -0.001146 -0.000705 0.016339 | 8.120658 8.138305 5.800626 0.001243 0.001375 0.016870 |
| 57.0 | A1 | 0.6893 | 8.130196 8.130196 5.797298 0.000031 0.000033 0.000000 | 8.125807 8.125807 5.802625 0.000031 0.000033 0.000000 |
| 57.9 | E | 0.8060 | 8.120833 8.139163 5.801012 -0.003022 -0.008182 0.015490 | 8.121024 8.137591 5.801214 0.003392 0.008835 0.017302 |
| 57.9 | E | 0.8060 | 8.118825 8.139760 5.800810 -0.008599 0.003280 0.016008 | 8.121101 8.138257 5.800974 0.008483 -0.003066 0.015396 |
| 63.9 | A1 | 0.4949 | 8.131128 8.131128 5.794296 0.000031 0.000033 0.000000 | 8.125297 8.125297 5.806836 0.000031 0.000033 0.000000 |
| 72.3 | A1 | 0.4984 | 8.127607 8.127607 5.803608 0.000031 0.000033 0.000000 | 8.129068 8.129068 5.798530 0.000031 0.000033 0.000000 |
| 73.5 | A1 | 0.4122 | 8.127772 8.127772 5.801237 0.000031 0.000033 0.000000 | 8.128785 8.128785 5.799845 0.000031 0.000033 0.000000 |
| 73.8 | A1 | 0.4073 | 8.128453 8.128453 5.800312 0.000031 0.000033 0.000000 | 8.128098 8.128098 5.800385 0.000031 0.000033 0.000000 |
| 76.1 | A1 | 0.3258 | 8.126271 8.126271 5.804164 0.000031 0.000033 0.000000 | 8.130133 8.130133 5.796113 0.000031 0.000033 0.000000 |
| 77.5 | A1 | 0.3962 | 8.128095 8.128095 5.803880 0.000031 0.000033 0.000000 | 8.128602 8.128602 5.796746 0.000031 0.000033 0.000000 |
| 111.1 | E | 0.1588 | 8.119075 8.137258 5.799999 -0.000091 0.000419 0.015913 | 8.119053 8.137354 5.800050 0.000044 0.000004 0.016419 |
| 111.1 | E | 0.1588 | 8.119264 8.137088 5.800047 -0.000155 0.000098 0.016176 | 8.118729 8.137450 5.799974 0.000221 0.000229 0.016189 |
| 122.5 | E | 0.1616 | 8.119034 8.137285 5.799849 -0.000084 0.000174 0.016217 | 8.119006 8.137095 5.800002 -0.000082 0.000220 0.016016 |
| 122.5 | E | 0.1616 | 8.119235 8.137164 5.800016 0.000010 0.000132 0.016163 | 8.118826 8.137252 5.799832 0.000008 0.000179 0.016119 |
| 128.7 | E | 0.1635 | 8.119483 8.136968 5.799913 -0.000088 -0.000007 0.016639 | 8.118508 8.137642 5.799826 0.000101 0.000252 0.015634 |
| 128.7 | E | 0.1635 | 8.119471 8.136838 5.799978 -0.000137 0.000371 0.015752 | 8.118590 8.137788 5.800010 0.000119 0.000090 0.016571 |
| 129.1 | E | 0.2241 | 8.119558 8.136687 5.799860 -0.000131 0.000360 0.014879 | 8.118756 8.137957 5.799808 0.000081 0.000106 0.017424 |
| 129.1 | E | 0.2241 | 8.117942 8.138564 5.799946 0.000220 0.000239 0.015626 | 8.120326 8.136165 5.800058 0.000005 -0.000004 0.016643 |
| 129.6 | E | 0.2265 | 8.119327 8.137275 5.800055 -0.000093 -0.000012 0.016265 | 8.118886 8.137236 5.799657 0.000231 0.000252 0.016083 |
| 129.6 | E | 0.2265 | 8.119273 8.137440 5.800011 -0.000066 0.000341 0.016076 | 8.119034 8.137205 5.799858 0.000050 0.000197 0.016213 |
| 137.6 | E | 0.1510 | 8.118885 8.137416 5.800018 -0.000029 0.000154 0.016080 | 8.119202 8.137183 5.799991 0.000050 0.000201 0.016266 |
| 137.6 | E | 0.1510 | 8.119065 8.137188 5.799915 -0.000006 0.000226 0.016061 | 8.119056 8.137411 5.799984 -0.000078 0.000279 0.016261 |
| 138.3 | A1 | 0.5540 | 8.128302 8.128302 5.797222 0.000031 0.000033 0.000000 | 8.128488 8.128488 5.804578 0.000031 0.000033 0.000000 |
| 142.3 | A1 | 0.6346 | 8.130285 8.130285 5.803740 0.000031 0.000033 0.000000 | 8.127829 8.127829 5.799880 0.000031 0.000033 0.000000 |
| 145.3 | A1 | 0.6035 | 8.127640 8.127640 5.801136 0.000031 0.000033 0.000000 | 8.129796 8.129796 5.802391 0.000031 0.000033 0.000000 |
| 145.9 | E | 0.4315 | 8.122518 8.132795 5.799424 -0.000200 -0.000282 0.021388 | 8.114458 8.140783 5.799436 -0.000123 -0.000238 0.010567 |
| 145.9 | E | 0.4315 | 8.113459 8.142329 5.799304 0.000186 0.000515 0.020409 | 8.124042 8.131317 5.799618 -0.000056 0.000561 0.012224 |
| 147.6 | E | 0.3866 | 8.116900 8.138632 5.799405 -0.000393 -0.000438 0.012369 | 8.120381 8.135532 5.799847 0.000002 0.000254 0.019704 |
| 147.6 | E | 0.3866 | 8.115244 8.140527 5.799330 -0.000117 0.000599 0.017993 | 8.122490 8.133258 5.799716 0.000757 0.000399 0.014646 |
| 147.7 | E | 0.4342 | 8.118995 8.137078 5.800024 -0.000294 0.000505 0.018128 | 8.118315 8.137385 5.799594 -0.000414 -0.000354 0.014065 |
| 147.7 | E | 0.4342 | 8.120838 8.134798 5.799473 0.000888 0.000287 0.015882 | 8.116885 8.138656 5.799524 0.000091 0.000400 0.016555 |
| 147.7 | E | 0.4334 | 8.117759 8.138099 5.799377 -0.000439 0.001050 0.022195 | 8.119163 8.136120 5.799453 -0.000246 -0.000405 0.010172 |
| 147.7 | E | 0.4334 | 8.124893 8.130538 5.799898 0.001277 0.000113 0.016882 | 8.112895 8.142931 5.799306 -0.000295 0.000102 0.015230 |
| 148.3 | A1 | 0.5933 | 8.126653 8.126653 5.782260 0.000032 0.000033 0.000000 | 8.130760 8.130760 5.821795 0.000031 0.000032 0.000000 |
| 148.8 | E | 0.4421 | 8.118894 8.136292 5.798954 -0.000397 -0.000432 0.017043 | 8.118075 8.137488 5.799252 -0.000306 -0.000163 0.014821 |
| 148.8 | E | 0.4421 | 8.119832 8.135613 5.799044 0.000086 0.000584 0.015779 | 8.117536 8.137620 5.799436 0.000453 0.000322 0.016782 |
| 151.5 | E | 0.3636 | 8.118632 8.136602 5.799418 0.000126 -0.000009 0.015099 | 8.118435 8.137543 5.799908 0.000180 0.000037 0.017385 |
| 151.5 | E | 0.3636 | 8.117857 8.137971 5.799706 -0.000182 0.000192 0.015812 | 8.119847 8.135461 5.799492 -0.000125 0.000262 0.016306 |
| 153.9 | A1 | 0.5809 | 8.130343 8.130343 5.812864 0.000031 0.000033 0.000000 | 8.128498 8.128498 5.791871 0.000031 0.000033 0.000000 |
| 156.8 | A1 | 0.5060 | 8.122421 8.122421 5.773558 0.000032 0.000033 0.000000 | 8.134853 8.134853 5.830216 0.000031 0.000032 0.000000 |
| 174.1 | A1 | 0.2930 | 8.130741 8.130741 5.809885 0.000031 0.000033 0.000000 | 8.124812 8.124812 5.790021 0.000031 0.000033 0.000000 |
| 204.5 | A1 | 0.2078 | 8.127315 8.127315 5.798942 0.000031 0.000033 0.000000 | 8.129284 8.129284 5.802954 0.000031 0.000033 0.000000 |
| 205.0 | A1 | 0.1830 | 8.127841 8.127841 5.799975 0.000031 0.000033 0.000000 | 8.128289 8.128289 5.800457 0.000031 0.000033 0.000000 |
| 207.1 | A1 | 0.2074 | 8.128778 8.128778 5.801378 0.000031 0.000033 0.000000 | 8.128059 8.128059 5.801395 0.000031 0.000033 0.000000 |
| 208.5 | A1 | 0.2322 | 8.126277 8.126277 5.799556 0.000031 0.000033 0.000000 | 8.131289 8.131289 5.803322 0.000031 0.000033 0.000000 |
| 212.4 | A1 | 0.2418 | 8.127473 8.127473 5.802985 0.000031 0.000033 0.000000 | 8.130146 8.130146 5.801045 0.000031 0.000033 0.000000 |
| 224.5 | A1 | 0.4878 | 8.146075 8.146075 5.825236 0.000031 0.000033 0.000000 | 8.112644 8.112644 5.780659 0.000031 0.000033 0.000000 |
| 233.0 | A1 | 0.4473 | 8.144922 8.144922 5.827176 0.000031 0.000033 0.000000 | 8.114215 8.114215 5.778613 0.000031 0.000033 0.000000 |
| 233.9 | A1 | 0.5123 | 8.134336 8.134336 5.809202 0.000031 0.000033 0.000000 | 8.126386 8.126386 5.801636 0.000031 0.000033 0.000000 |
| 236.2 | A1 | 0.4763 | 8.127120 8.127120 5.801667 0.000031 0.000033 0.000000 | 8.133672 8.133672 5.812629 0.000031 0.000033 0.000000 |
| 237.7 | A1 | 0.4584 | 8.136136 8.136136 5.817427 0.000031 0.000033 0.000000 | 8.124012 8.124012 5.794678 0.000031 0.000033 0.000000 |
| 240.0 | A1 | 0.2885 | 8.131356 8.131356 5.808302 0.000031 0.000033 0.000000 | 8.126122 8.126122 5.795566 0.000031 0.000033 0.000000 |
| 262.7 | E | 0.3360 | 8.118231 8.146472 5.799987 -0.000468 0.001181 0.028535 | 8.125341 8.132782 5.799565 0.000394 -0.000723 0.003397 |
| 262.7 | E | 0.3360 | 8.109361 8.151617 5.799817 -0.000883 -0.000300 0.012159 | 8.131912 8.128434 5.799989 0.001062 0.000389 0.020885 |
| 265.4 | E | 0.3355 | 8.113636 8.150934 5.799916 -0.000717 0.000897 0.025419 | 8.129069 8.129495 5.800076 0.000676 -0.000289 0.006242 |
| 265.4 | E | 0.3355 | 8.129834 8.131787 5.800094 0.000550 0.000777 0.025727 | 8.112756 8.147525 5.799857 -0.000606 -0.000557 0.007973 |
| 265.5 | E | 0.3355 | 8.130146 8.130727 5.799472 0.000665 0.000517 0.023897 | 8.111781 8.148539 5.799827 -0.000623 -0.000496 0.009659 |
| 265.5 | E | 0.3355 | 8.127577 8.131071 5.799970 0.000391 -0.000479 0.005594 | 8.115082 8.148325 5.799600 -0.000476 0.000915 0.026005 |
| 265.7 | E | 0.3355 | 8.112051 8.148356 5.800093 -0.000857 -0.000676 0.008788 | 8.130252 8.130757 5.799845 0.000857 0.000898 0.024773 |
| 265.7 | E | 0.3355 | 8.114239 8.149492 5.799729 -0.000743 0.001163 0.025987 | 8.128648 8.129975 5.799617 0.000720 -0.000608 0.005592 |
| 265.9 | E | 0.3357 | 8.125440 8.133014 5.799906 0.000552 -0.000910 0.003951 | 8.118232 8.146040 5.799837 -0.000545 0.001242 0.028192 |
| 265.9 | E | 0.3357 | 8.109763 8.151121 5.799899 -0.000877 -0.000310 0.012338 | 8.131471 8.128642 5.800039 0.001189 0.000532 0.020938 |
| 278.8 | E | 0.3360 | 8.118992 8.140185 5.799603 -0.000332 -0.001492 0.001828 | 8.125970 8.138984 5.799474 0.000255 0.001605 0.031603 |
| 278.8 | E | 0.3360 | 8.133654 8.125291 5.799808 0.001761 -0.000067 0.012452 | 8.108039 8.156668 5.799675 -0.001331 0.000367 0.019664 |

So the Raman tensors, in Å²/√amu, are as follows, with one for each partner of a degenerate mode.

| cm⁻¹ | Symmetry | xx | yy | zz | yz | xz | xy |
| --- | --- | --- | --- | --- | --- | --- | --- |
| 13.7 | E | 0.016 | -0.016 | 0.000 | 0.021 | 0.033 | 0.026 |
| 13.7 | E | 0.026 | -0.026 | 0.000 | 0.033 | -0.021 | -0.016 |
| 14.7 | E | 0.003 | -0.003 | 0.000 | -0.001 | 0.002 | -0.007 |
| 14.7 | E | 0.007 | -0.007 | 0.000 | -0.002 | -0.001 | 0.003 |
| 25.7 | A1 | -0.044 | -0.044 | -0.005 | 0.000 | 0.000 | 0.000 |
| 26.7 | A1 | -0.030 | -0.030 | 0.043 | 0.000 | 0.000 | 0.000 |
| 27.0 | E | 0.005 | -0.005 | 0.000 | 0.057 | 0.043 | 0.004 |
| 27.0 | E | -0.004 | 0.004 | 0.000 | -0.043 | 0.057 | 0.005 |
| 28.0 | E | -0.002 | 0.002 | 0.000 | -0.002 | -0.040 | -0.037 |
| 28.0 | E | 0.037 | -0.037 | 0.000 | 0.040 | -0.002 | -0.002 |
| 37.2 | E | 0.004 | -0.004 | 0.000 | 0.014 | 0.034 | 0.011 |
| 37.2 | E | 0.011 | -0.011 | 0.000 | 0.034 | -0.014 | -0.004 |
| 41.6 | E | 0.049 | -0.049 | 0.000 | 0.102 | -0.005 | -0.002 |
| 41.6 | E | -0.002 | 0.002 | 0.000 | -0.005 | -0.102 | -0.049 |
| 46.5 | A1 | -0.005 | -0.005 | 0.012 | 0.000 | 0.000 | 0.000 |
| 47.2 | E | -0.006 | 0.006 | 0.000 | -0.004 | -0.030 | -0.049 |
| 47.2 | E | -0.049 | 0.049 | 0.000 | -0.030 | 0.004 | 0.006 |
| 48.8 | A1 | -0.021 | -0.021 | 0.007 | 0.000 | 0.000 | 0.000 |
| 49.6 | E | 0.009 | -0.009 | 0.000 | 0.048 | -0.097 | -0.017 |
| 49.6 | E | 0.017 | -0.017 | 0.000 | 0.097 | 0.048 | 0.009 |
| 53.9 | E | -0.010 | 0.010 | 0.000 | -0.023 | 0.092 | 0.040 |
| 53.9 | E | -0.040 | 0.040 | 0.000 | -0.092 | -0.023 | -0.010 |
| 55.7 | E | -0.021 | 0.021 | 0.000 | -0.062 | 0.067 | 0.022 |
| 55.7 | E | -0.022 | 0.022 | 0.000 | -0.067 | -0.062 | -0.021 |
| 57.0 | A1 | 0.161 | 0.161 | -0.195 | 0.000 | 0.000 | 0.000 |
| 57.9 | E | -0.022 | 0.022 | 0.000 | -0.202 | -0.534 | -0.059 |
| 57.9 | E | -0.059 | 0.059 | 0.000 | -0.534 | 0.202 | 0.022 |
| 63.9 | A1 | 0.298 | 0.298 | -0.641 | 0.000 | 0.000 | 0.000 |
| 72.3 | A1 | -0.074 | -0.074 | 0.258 | 0.000 | 0.000 | 0.000 |
| 73.5 | A1 | -0.062 | -0.062 | 0.085 | 0.000 | 0.000 | 0.000 |
| 73.8 | A1 | 0.022 | 0.022 | -0.005 | 0.000 | 0.000 | 0.000 |
| 76.1 | A1 | -0.300 | -0.300 | 0.625 | 0.000 | 0.000 | 0.000 |
| 77.5 | A1 | -0.032 | -0.032 | 0.455 | 0.000 | 0.000 | 0.000 |
| 111.1 | E | 0.016 | -0.016 | 0.000 | -0.014 | 0.065 | -0.073 |
| 111.1 | E | 0.073 | -0.073 | 0.000 | -0.065 | -0.014 | 0.016 |
| 122.5 | E | -0.017 | 0.017 | 0.000 | 0.002 | -0.004 | 0.032 |
| 122.5 | E | 0.032 | -0.032 | 0.000 | -0.004 | -0.002 | 0.017 |
| 128.7 | E | 0.131 | -0.131 | 0.000 | -0.036 | -0.040 | 0.145 |
| 128.7 | E | 0.145 | -0.145 | 0.000 | -0.040 | 0.036 | -0.131 |
| 129.1 | E | 0.118 | -0.118 | 0.000 | -0.014 | 0.032 | -0.277 |
| 129.1 | E | -0.277 | 0.277 | 0.000 | 0.032 | 0.013 | -0.118 |
| 129.6 | E | 0.016 | -0.016 | 0.000 | -0.025 | -0.022 | 0.014 |
| 129.6 | E | 0.014 | -0.014 | 0.000 | -0.022 | 0.025 | -0.016 |
| 137.6 | E | -0.039 | 0.039 | 0.000 | -0.012 | -0.008 | -0.027 |
| 137.6 | E | 0.027 | -0.027 | 0.000 | 0.008 | -0.012 | -0.039 |
| 138.3 | A1 | -0.008 | -0.008 | -0.336 | 0.000 | 0.000 | 0.000 |
| 142.3 | A1 | 0.098 | 0.098 | 0.154 | 0.000 | 0.000 | 0.000 |
| 145.3 | A1 | -0.090 | -0.090 | -0.053 | 0.000 | 0.000 | 0.000 |
| 145.9 | E | 0.478 | -0.478 | 0.000 | -0.005 | -0.007 | 0.631 |
| 145.9 | E | -0.631 | 0.631 | 0.000 | 0.007 | -0.005 | 0.478 |
| 147.6 | E | -0.227 | 0.227 | 0.000 | -0.024 | -0.049 | -0.473 |
| 147.6 | E | -0.473 | 0.473 | 0.000 | -0.049 | 0.024 | 0.227 |
| 147.7 | E | 0.034 | -0.034 | 0.000 | 0.007 | 0.048 | 0.232 |
| 147.7 | E | 0.232 | -0.232 | 0.000 | 0.048 | -0.007 | -0.034 |
| 147.7 | E | -0.098 | 0.098 | 0.000 | -0.012 | 0.087 | 0.707 |
| 147.7 | E | 0.707 | -0.707 | 0.000 | 0.087 | 0.012 | 0.098 |
| 148.3 | A1 | -0.175 | -0.175 | -1.685 | 0.000 | 0.000 | 0.000 |
| 148.8 | E | 0.059 | -0.059 | 0.000 | -0.009 | -0.019 | 0.125 |
| 148.8 | E | 0.125 | -0.125 | 0.000 | -0.019 | 0.009 | -0.059 |
| 151.5 | E | 0.032 | -0.032 | 0.000 | 0.001 | -0.004 | -0.159 |
| 151.5 | E | -0.159 | 0.159 | 0.000 | -0.004 | -0.001 | -0.032 |
| 153.9 | A1 | 0.080 | 0.080 | 0.914 | 0.000 | 0.000 | 0.000 |
| 156.8 | A1 | -0.621 | -0.621 | -2.832 | 0.000 | 0.000 | 0.000 |
| 174.1 | A1 | 0.512 | 0.512 | 1.714 | 0.000 | 0.000 | 0.000 |
| 204.5 | A1 | -0.240 | -0.240 | -0.488 | 0.000 | 0.000 | 0.000 |
| 205.0 | A1 | -0.062 | -0.062 | -0.067 | 0.000 | 0.000 | 0.000 |
| 207.1 | A1 | 0.088 | 0.088 | -0.002 | 0.000 | 0.000 | 0.000 |
| 208.5 | A1 | -0.546 | -0.546 | -0.410 | 0.000 | 0.000 | 0.000 |
| 212.4 | A1 | -0.280 | -0.280 | 0.203 | 0.000 | 0.000 | 0.000 |
| 224.5 | A1 | 1.733 | 1.733 | 2.311 | 0.000 | 0.000 | 0.000 |
| 233.0 | A1 | 1.736 | 1.736 | 2.745 | 0.000 | 0.000 | 0.000 |
| 233.9 | A1 | 0.392 | 0.392 | 0.373 | 0.000 | 0.000 | 0.000 |
| 236.2 | A1 | -0.348 | -0.348 | -0.582 | 0.000 | 0.000 | 0.000 |
| 237.7 | A1 | 0.669 | 0.669 | 1.255 | 0.000 | 0.000 | 0.000 |
| 240.0 | A1 | 0.459 | 0.459 | 1.116 | 0.000 | 0.000 | 0.000 |
| 262.7 | E | -0.722 | 0.722 | 0.000 | -0.058 | 0.145 | 1.805 |
| 262.7 | E | -1.805 | 1.805 | 0.000 | -0.145 | -0.058 | -0.722 |
| 265.4 | E | -1.364 | 1.364 | 0.000 | -0.096 | 0.095 | 1.341 |
| 265.4 | E | 1.341 | -1.341 | 0.000 | 0.095 | 0.096 | 1.364 |
| 265.5 | E | 1.449 | -1.449 | 0.000 | 0.098 | 0.075 | 1.100 |
| 265.5 | E | 1.100 | -1.100 | 0.000 | 0.075 | -0.098 | -1.449 |
| 265.7 | E | -1.444 | 1.444 | 0.000 | -0.132 | -0.114 | -1.241 |
| 265.7 | E | -1.241 | 1.241 | 0.000 | -0.113 | 0.132 | 1.444 |
| 265.9 | E | 0.713 | -0.713 | 0.000 | 0.066 | -0.162 | -1.742 |
| 265.9 | E | -1.742 | 1.742 | 0.000 | -0.162 | -0.066 | -0.713 |
| 278.8 | E | -0.428 | 0.428 | 0.000 | -0.045 | -0.232 | -2.193 |
| 278.8 | E | 2.193 | -2.193 | 0.000 | 0.232 | -0.045 | -0.428 |

#### The lines of a powder

A powder sees only a tensor's mean a and its anisotropy γ, summed in squares over any partners. The activity, here for each primitive cell, is 45a² + 7γ², and the depolarisation ratio is 3γ²/(45a² + 4γ²), which is 0.75 unless the mode keeps the whole symmetry. For the strongest line, at 263 cm⁻¹ (E), a² = 0.0000 and γ² = 22.8327 Å⁴/amu, so 45a² + 7γ² = 159.83. A line's area is the activity times (ν₀ − ν)⁴ (n + 1)/ν, where ν₀ is the laser's 18,797 cm⁻¹ and n is the mode's occupation, here 0.396 at 300 K. These modes include polar ones. Light that is sent straight back makes a wave along its own path, whose field mixes those modes and moves some of their scattering to other frequencies. So the waves were found for 300 directions, and each one's scattering was shared among the modes that it is made of, with a weight of 1/(1 + (Δ/15 cm⁻¹)⁴) for its distance Δ from each. That usually lowers a polar line's activity, and mixing can raise it. The depolarisation ratios are those of the plain tensors. For this line the activity that is seen becomes 265.89. As the share of the light that is sent straight back, this line's is 153 × 10⁻⁹ per cm and steradian.

| cm⁻¹ | Symmetry | a² | γ² | Activity (Å⁴/amu) | Activity seen | Depolarisation | Area (strongest = 100) | Kinetic energy and motion |
| --- | --- | --- | --- | --- | --- | --- | --- | --- |
| 13.7 | E | 0 | 0.0149 | 0.104 | 0.104 | 0.75 | 9.0 | Zn 43%, Se 27%, As 23% |
| 14.7 | E | 0 | 0.0004 | 0.0027 | 0.0027 | 0.75 | 0.2 | Zn 43%, As 27%, Se 23% |
| 25.7 | A1 | 0.0010 | 0.0015 | 0.0548 | 0.0564 | 0.09 | 1.4 | Zn 47%, As 24%, Se 23% |
| 26.7 | A1 | 0 | 0.0053 | 0.0383 | 0.0364 | 0.70 | 0.8 | Zn 43%, Se 27%, As 23% |
| 27.0 | E | 0 | 0.0311 | 0.218 | 0.219 | 0.75 | 5.0 | Zn 44%, Se 29%, As 21% |
| 28.0 | E | 0 | 0.0179 | 0.125 | 0.125 | 0.75 | 2.6 | Zn 44%, As 31%, Se 18% |
| 37.2 | E | 0 | 0.0090 | 0.0631 | 0.0645 | 0.75 | 0.8 | Zn 48%, As 27%, Se 24% |
| 41.6 | E | 0 | 0.0769 | 0.538 | 0.533 | 0.75 | 5.2 | Zn 41%, Se 29%, As 20% |
| 46.5 | A1 | 0 | 0.0003 | 0.0020 | 0.0029 | 0.72 | 0.0 | Zn 57%, As 20%, Se 19% |
| 47.2 | E | 0 | 0.0202 | 0.142 | 0.135 | 0.75 | 1.0 | Zn 46%, As 29%, Se 20% |
| 48.8 | A1 | 0.0001 | 0.0008 | 0.0122 | 0.0077 | 0.25 | 0.1 | Zn 53%, Se 25%, As 19% |
| 49.6 | E | 0 | 0.0724 | 0.507 | 0.507 | 0.75 | 3.6 | Zn 46%, Se 34%, As 16% |
| 53.9 | E | 0 | 0.0642 | 0.450 | 0.460 | 0.75 | 2.8 | Zn 47%, As 29%, Se 22% |
| 55.7 | E | 0 | 0.0556 | 0.390 | 0.388 | 0.75 | 2.2 | Zn 47%, Se 29%, As 22% |
| 57.0 | A1 | 0.0018 | 0.127 | 0.970 | 0.930 | 0.65 | 5.0 | Zn 66%, Se 17%, As 16% |
| 57.9 | E | 0 | 1.98 | 13.9 | 13.9 | 0.75 | 72.9 | Zn 48%, As 28%, Se 24% |
| 63.9 | A1 | 0.0002 | 0.881 | 6.18 | 5.64 | 0.75 | 24.7 | Zn 83% |
| 72.3 | A1 | 0.0013 | 0.110 | 0.830 | 0.940 | 0.66 | 3.3 | Zn 87% |
| 73.5 | A1 | 0.0002 | 0.0218 | 0.160 | 0.209 | 0.69 | 0.7 | Zn 77% |
| 73.8 | A1 | 0.0002 | 0.0007 | 0.0128 | 0.0197 | 0.20 | 0.1 | Zn 84% |
| 76.1 | A1 | 0.0001 | 0.855 | 5.99 | 6.14 | 0.75 | 19.5 | Zn 76% |
| 77.5 | A1 | 0.0170 | 0.238 | 2.43 | 2.39 | 0.42 | 7.3 | Zn 77% |
| 111.1 | E | 0 | 0.0600 | 0.420 | 0.538 | 0.75 | 0.9 | Na 82% |
| 122.5 | E | 0 | 0.0078 | 0.0544 | 0.0753 | 0.75 | 0.1 | Na 79%, Zn 20% |
| 128.7 | E | 0 | 0.247 | 1.73 | 1.63 | 0.75 | 2.0 | Na 78%, Zn 19% |
| 129.1 | E | 0 | 0.553 | 3.87 | 4.59 | 0.75 | 5.6 | Na 80%, Zn 17% |
| 129.6 | E | 0 | 0.0094 | 0.0658 | 0.0734 | 0.75 | 0.1 | Na 77%, Zn 19% |
| 137.6 | E | 0 | 0.0146 | 0.102 | 0.244 | 0.75 | 0.3 | Na 91% |
| 138.3 | A1 | 0.0138 | 0.107 | 1.37 | 1.25 | 0.31 | 1.4 | Se 45%, As 35%, Na 16% |
| 142.3 | A1 | 0.0136 | 0.0031 | 0.633 | 0.840 | 0.02 | 0.9 | Se 46%, As 35% |
| 145.3 | A1 | 0.0060 | 0.0014 | 0.282 | 0.323 | 0.02 | 0.3 | Se 51%, As 33% |
| 145.9 | E | 0 | 3.76 | 26.3 | 24.6 | 0.75 | 24.3 | Zn 50%, Se 49% |
| 147.6 | E | 0 | 1.67 | 11.7 | 10.3 | 0.75 | 10.0 | Se 47%, Zn 40% |
| 147.7 | E | 0 | 0.344 | 2.41 | 2.34 | 0.75 | 2.3 | Se 48%, Zn 39% |
| 147.7 | E | 0 | 3.10 | 21.7 | 23.5 | 0.75 | 22.7 | Se 47%, Zn 40% |
| 148.3 | A1 | 0.460 | 2.28 | 36.7 | 23.8 | 0.23 | 22.8 | Se 59%, As 24% |
| 148.8 | E | 0 | 0.116 | 0.814 | 15.3 | 0.75 | 14.6 | Se 49%, Zn 40% |
| 151.5 | E | 0 | 0.157 | 1.10 | 7.08 | 0.75 | 6.6 | Se 49%, Zn 45% |
| 153.9 | A1 | 0.128 | 0.695 | 10.6 | 11.0 | 0.24 | 9.9 | Se 55%, As 34% |
| 156.8 | A1 | 1.84 | 4.89 | 117 | 105 | 0.14 | 91.5 | Se 63%, As 29% |
| 174.1 | A1 | 0.833 | 1.45 | 47.6 | 28.2 | 0.10 | 20.6 | Na 72%, As 21% |
| 204.5 | A1 | 0.104 | 0.0618 | 5.11 | 4.92 | 0.04 | 2.8 | Na 70%, Zn 17% |
| 205.0 | A1 | 0.0040 | 0 | 0.182 | 0.707 | 0.00 | 0.4 | Na 70%, Zn 23% |
| 207.1 | A1 | 0.0033 | 0.0081 | 0.206 | 0.531 | 0.13 | 0.3 | Na 71%, Se 16% |
| 208.5 | A1 | 0.251 | 0.0184 | 11.4 | 9.89 | 0.00 | 5.4 | Na 71%, Se 18% |
| 212.4 | A1 | 0.0141 | 0.233 | 2.26 | 4.43 | 0.45 | 2.3 | Na 71% |
| 224.5 | A1 | 3.71 | 0.334 | 169 | 157 | 0.01 | 75.5 | Zn 54%, As 25%, Na 18%; stretches Zn–As |
| 233.0 | A1 | 4.29 | 1.02 | 200 | 201 | 0.02 | 91.2 | Zn 58%, As 36%; stretches Zn–As |
| 233.9 | A1 | 0.149 | 0.0004 | 6.71 | 16.4 | 0.00 | 7.4 | Zn 53%, As 33%; stretches Zn–As |
| 236.2 | A1 | 0.181 | 0.0548 | 8.55 | 9.41 | 0.02 | 4.2 | Zn 50%, As 37%; stretches Zn–As |
| 237.7 | A1 | 0.747 | 0.344 | 36.0 | 33.5 | 0.03 | 14.7 | Zn 45%, As 38%; stretches Zn–As |
| 240.0 | A1 | 0.459 | 0.432 | 23.7 | 24.8 | 0.06 | 10.8 | Zn 41%, As 30%, Na 28%; stretches Zn–As |
| 262.7 | E | 0 | 22.8 | 160 | 266 | 0.75 | 100.0 | Zn 52%, As 48%; stretches Zn–As |
| 265.4 | E | 0 | 22.1 | 154 | 97.0 | 0.75 | 35.9 | Zn 52%, As 48%; stretches Zn–As |
| 265.5 | E | 0 | 19.9 | 140 | 90.1 | 0.75 | 33.4 | Zn 52%, As 48%; stretches Zn–As |
| 265.7 | E | 0 | 21.9 | 154 | 98.9 | 0.75 | 36.6 | Zn 52%, As 48%; stretches Zn–As |
| 265.9 | E | 0 | 21.4 | 150 | 101 | 0.75 | 37.3 | Zn 52%, As 48%; stretches Zn–As |
| 278.8 | E | 0 | 30.3 | 212 | 254 | 0.75 | 87.3 | Zn 52%, As 48%; stretches Zn–As |

The Raman tensors are static ones, which hold for a laser well below the crystal's electronic transitions. On its k-mesh, r²SCAN+rVV10 gives 0.76 eV for both the gap and the smallest direct gap. The r²SCAN run for the field gives a gap of 0.79 eV on its own mesh. The laser's 2.33 eV is above every gap calculated here, so the crystal is likely to absorb the light and scatter it resonantly.

These gaps are only a guide to where absorption starts, since semilocal functionals tend to make gaps too small, a k-mesh can miss the band edges, and excitons are left out. The modes' frequencies and symmetries don't depend on the laser, but the strengths are those of scattering far from resonance, and a spectrum measured with this laser may have different ones.

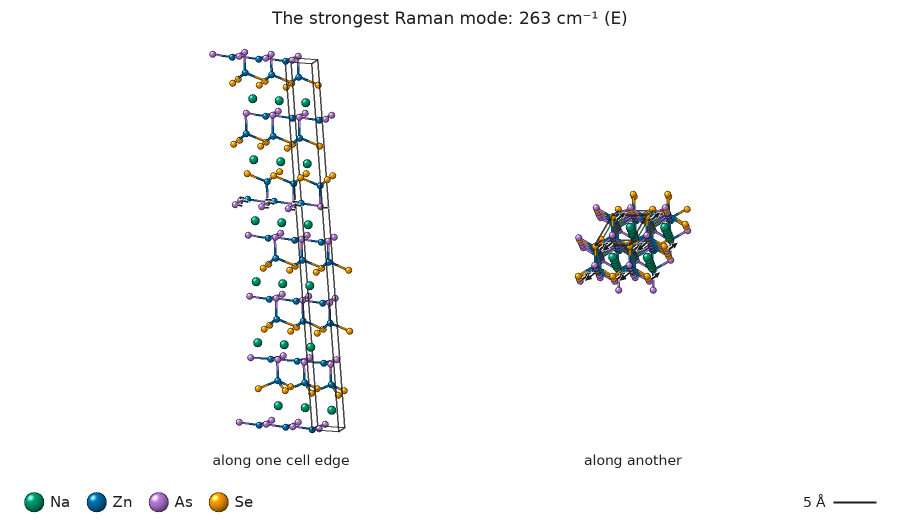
The strongest Raman mode of ordering F2-17 (R3m), at 263 cm⁻¹ (E). Its kinetic energy and motion: Zn 52%, As 48%; stretches Zn–As. One of its partners is drawn. The arrows give the atoms' displacements, much enlarged and seen along two edges of the cell. Those under 15% of the largest are left out.

With each line a Lorentzian of 6 cm⁻¹, an assumed width, the spectrum's peaks are as follows, in % of the tallest.

| cm⁻¹ | Height |
| --- | --- |
| 14 | 5.1 |
| 27 | 5.5 |
| 42 | 5.1 |
| 58 | 42.0 |
| 76 | 15.2 |
| 112 | 1.5 |
| 129 | 6.1 |
| 148 | 49.8 |
| 156 | 53.1 |
| 174 | 12.6 |
| 209 | 6.6 |
| 225 | 43.7 |
| 233 | 56.9 |
| 265 | 100.0 |
| 279 | 47.8 |

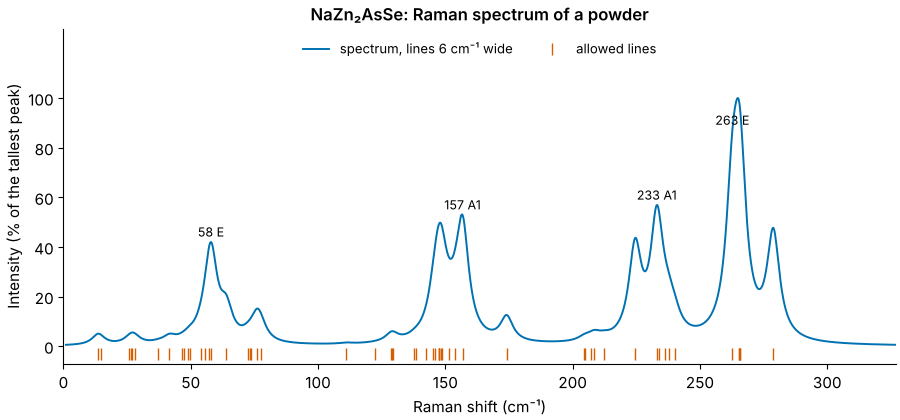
The Stokes Raman spectrum of a powder of ordering F2-17 (R3m), for a laser at 532 nm and 300 K, with resonance left out, with an assumed width of 6 cm⁻¹. The ticks mark every real line that symmetry allows.

#### Error bars

Strong modes were repeated from a mesh of 10×10×1, which returned:

| cm⁻¹ | Symmetry | Q | At +Q | At −Q |
| --- | --- | --- | --- | --- |
| 278.8 | E | 0.3360 | 8.119191 8.140035 5.799498 -0.000297 -0.001418 0.001673 | 8.126328 8.139203 5.799035 0.000334 0.001632 0.031404 |
| 233.0 | A1 | 0.4473 | 8.145507 8.145507 5.826922 0.000031 0.000033 0.000000 | 8.114609 8.114609 5.778492 0.000031 0.000033 0.000000 |

Of its k-points, the first of these modes' main run printed:

```
solved inside a basis spanned on kpoints, on 16×16×1 k-points, which do not settle them: ε∞ is read to err by 4.9e-1, Z* by 2.9e-1 e
```

Of its k-points, its repeat printed:

```
solved inside a basis spanned on kpoints, on 16×16×1 k-points, which do not settle them: ε∞ is read to err by 4.9e-1, Z* by 2.9e-1 e
```

For the mode at 279 cm⁻¹ (E), the tensor above, which is averaged over the symmetry, has a summed square of 10.09 Å⁴/amu. Times (8πQ/V)², with V = 635.55 Å³, that is 0.001781 for the change in ε∞. The repeat gives 0.001839, which differs by 4%, rounded up. For the mode at 233 cm⁻¹ (A1), the tensor above, which is averaged over the symmetry, has a summed square of 13.56 Å⁴/amu. Times (8πQ/V)², with V = 635.55 Å³, that is 0.004244 for the change in ε∞. The repeat gives 0.004255, which differs by 1%, rounded up. The areas are uncertain by about as much.

The error bars are numerical, and rounded up. They leave out the functional's own error, which is usually the larger, and all effects of temperature.

### Ordering F2-37 (R3m)

#### The Raman tensors

A vibration scatters light if it changes the polarisability. The modes are from r²SCAN+rVV10. Each allowed mode was frozen in, by 0.03 Å for the atom that moves most and in both senses, and ε∞ was calculated for both in r²SCAN, in our DFT code, on a mesh of 7×7×1 k-points. That was only the starting mesh: at a gap of 0.78 eV our DFT code was left to choose the final one, which needn't settle ε∞ itself, and a finer start needn't end on a finer mesh. The slope of the polarisability is V/4π times that of ε∞, and was averaged over the symmetry. This took the place of third-order perturbation theory, whose bound on its own error was 82% of the largest entry, and so over the 25% that is accepted.

Our DFT code returned these values of ε∞, as xx, yy, zz, yz, xz and xy, with the normal coordinate Q in Å √amu:

| cm⁻¹ | Symmetry | Q | At +Q | At −Q |
| --- | --- | --- | --- | --- |
| 14.1 | E | 0.9081 | 8.119035 8.157484 5.803722 -0.000547 0.000665 -0.000642 | 8.119553 8.156682 5.803491 0.000350 -0.000787 -0.000243 |
| 14.1 | E | 0.9081 | 8.119387 8.156821 5.803390 -0.000777 -0.000526 -0.000736 | 8.119067 8.157407 5.803626 0.000643 0.000375 -0.000183 |
| 14.6 | E | 0.8876 | 8.119144 8.157235 5.803483 0.000075 0.000090 -0.000228 | 8.119329 8.156942 5.803453 -0.000283 -0.000290 -0.000663 |
| 14.6 | E | 0.8876 | 8.119671 8.156988 5.803669 -0.000014 -0.000232 -0.000399 | 8.119042 8.157452 5.803398 -0.000168 0.000171 -0.000508 |
| 25.7 | A1 | 0.8543 | 8.137980 8.137980 5.803650 0.000000 0.000114 0.000000 | 8.137983 8.137983 5.803467 0.000000 0.000114 0.000000 |
| 26.5 | E | 0.9431 | 8.119139 8.157372 5.803565 0.001173 -0.000196 0.000098 | 8.119529 8.157516 5.803725 -0.001467 -0.000143 -0.000945 |
| 26.5 | E | 0.9431 | 8.119067 8.157698 5.803425 -0.000199 0.001368 -0.000506 | 8.120340 8.156768 5.803400 0.000000 -0.001451 -0.000414 |
| 26.6 | A1 | 0.8350 | 8.137386 8.137386 5.803904 0.000000 0.000114 0.000000 | 8.138062 8.138062 5.802680 0.000000 0.000114 0.000000 |
| 28.9 | E | 0.8125 | 8.119144 8.157434 5.803576 0.000153 0.000103 -0.000137 | 8.119645 8.157040 5.803768 -0.000420 -0.000259 -0.000505 |
| 28.9 | E | 0.8125 | 8.119481 8.157584 5.803694 -0.000283 0.000216 -0.000692 | 8.119562 8.157079 5.803642 0.000226 -0.000427 -0.000251 |
| 37.4 | E | 0.9250 | 8.119360 8.157502 5.803694 0.000604 -0.000355 -0.000559 | 8.119441 8.157210 5.803681 -0.000636 -0.000255 -0.000376 |
| 37.4 | E | 0.9250 | 8.119225 8.157063 5.803489 -0.000181 -0.000539 -0.000402 | 8.119486 8.156934 5.803442 -0.000050 0.000602 -0.000392 |
| 41.5 | E | 1.0338 | 8.120199 8.159543 5.805019 -0.002773 0.000666 -0.001742 | 8.120645 8.158862 5.804904 0.002367 -0.000313 0.000332 |
| 41.5 | E | 1.0338 | 8.122993 8.157477 5.805019 -0.000633 -0.002762 -0.000355 | 8.120538 8.159504 5.804644 0.000551 0.002295 0.000018 |
| 46.6 | A1 | 0.7786 | 8.138479 8.138479 5.802052 0.000000 0.000114 0.000000 | 8.137021 8.137021 5.805052 0.000000 0.000114 0.000000 |
| 47.6 | E | 0.7826 | 8.119880 8.158003 5.804096 -0.000022 -0.000277 -0.000785 | 8.119976 8.158334 5.804462 -0.000323 0.000116 -0.000649 |
| 47.6 | E | 0.7826 | 8.120434 8.157683 5.804403 -0.000124 -0.000310 -0.000176 | 8.120214 8.157681 5.804132 -0.000117 0.000018 -0.000174 |
| 48.7 | A1 | 0.8123 | 8.140795 8.140795 5.802008 0.000000 0.000115 0.000000 | 8.134820 8.134820 5.806458 0.000000 0.000114 0.000000 |
| 49.4 | E | 0.8495 | 8.119212 8.159220 5.803911 0.001453 0.001199 0.001152 | 8.121060 8.157097 5.804359 -0.001489 -0.001188 -0.001125 |
| 49.4 | E | 0.8495 | 8.121338 8.156602 5.804345 0.001089 -0.001621 0.000016 | 8.119697 8.159391 5.804242 -0.001172 0.001439 -0.001630 |
| 53.8 | E | 0.9020 | 8.121396 8.157411 5.804334 0.000428 0.001585 -0.000208 | 8.121212 8.158736 5.804629 -0.000394 -0.001859 -0.000258 |
| 53.8 | E | 0.9020 | 8.120301 8.158699 5.804568 -0.001779 0.000597 -0.000472 | 8.120274 8.159090 5.805060 0.001427 -0.000521 -0.000762 |
| 56.2 | E | 0.7814 | 8.120519 8.158098 5.804293 -0.000347 0.000180 -0.000989 | 8.120374 8.158196 5.804659 -0.000006 -0.000433 -0.000795 |
| 56.2 | E | 0.7814 | 8.120445 8.158086 5.804753 -0.000184 -0.000292 0.000032 | 8.120449 8.158317 5.804754 0.000209 0.000261 0.000152 |
| 57.2 | A1 | 0.7141 | 8.140043 8.140043 5.802415 0.000000 0.000114 0.000000 | 8.135834 8.135834 5.804948 0.000000 0.000114 0.000000 |
| 57.9 | E | 0.8352 | 8.122110 8.158283 5.804872 0.005339 -0.008585 -0.000500 | 8.120166 8.158501 5.804741 -0.005793 0.008233 -0.001438 |
| 57.9 | E | 0.8352 | 8.120115 8.158820 5.805073 0.008216 0.005744 0.000950 | 8.121045 8.158398 5.804848 -0.008126 -0.005805 -0.000689 |
| 64.7 | A1 | 0.4477 | 8.136601 8.136601 5.806080 0.000000 0.000114 0.000000 | 8.139148 8.139148 5.802050 0.000000 0.000114 0.000000 |
| 72.5 | A1 | 0.4192 | 8.136758 8.136758 5.805916 0.000000 0.000114 0.000000 | 8.139569 8.139569 5.801184 0.000000 0.000114 0.000000 |
| 73.4 | A1 | 0.4113 | 8.137167 8.137167 5.808071 0.000000 0.000114 0.000000 | 8.139500 8.139500 5.800665 0.000000 0.000115 0.000000 |
| 75.5 | A1 | 0.3364 | 8.138407 8.138407 5.800712 0.000000 0.000114 0.000000 | 8.137380 8.137380 5.807158 0.000000 0.000114 0.000000 |
| 77.6 | A1 | 0.3899 | 8.137795 8.137795 5.805447 0.000000 0.000114 0.000000 | 8.138489 8.138489 5.803152 0.000000 0.000114 0.000000 |
| 79.0 | A1 | 0.4547 | 8.137139 8.137139 5.809350 0.000000 0.000114 0.000000 | 8.138908 8.138908 5.800008 0.000000 0.000115 0.000000 |
| 103.0 | E | 0.1590 | 8.119344 8.156922 5.803544 0.000047 -0.000116 -0.000377 | 8.119063 8.157245 5.803543 -0.000110 -0.000035 -0.000642 |
| 103.0 | E | 0.1590 | 8.118946 8.157114 5.803566 -0.000007 -0.000021 -0.000351 | 8.119344 8.156936 5.803609 -0.000264 -0.000155 -0.000633 |
| 122.8 | E | 0.1614 | 8.119275 8.157267 5.803523 -0.000062 -0.000085 -0.000592 | 8.119146 8.157135 5.803317 -0.000132 -0.000197 -0.000333 |
| 122.8 | E | 0.1614 | 8.119253 8.157139 5.803595 -0.000091 -0.000035 -0.000403 | 8.119154 8.157260 5.803468 -0.000013 -0.000082 -0.000468 |
| 129.1 | E | 0.1624 | 8.118486 8.157676 5.803504 -0.000022 -0.000213 -0.000639 | 8.119704 8.156360 5.803316 -0.000099 0.000047 -0.000283 |
| 129.1 | E | 0.1624 | 8.119362 8.156879 5.803214 0.000015 -0.000065 -0.001106 | 8.119003 8.157387 5.803250 -0.000194 -0.000209 0.000108 |
| 129.6 | E | 0.1590 | 8.119808 8.156477 5.803345 -0.000173 -0.000046 0.000036 | 8.118700 8.157682 5.803401 0.000137 -0.000221 -0.000974 |
| 129.6 | E | 0.1590 | 8.119628 8.156505 5.803437 0.000047 -0.000064 -0.000966 | 8.118733 8.157615 5.803317 -0.000135 -0.000162 0.000080 |
| 137.8 | E | 0.1520 | 8.119147 8.157204 5.803494 -0.000205 -0.000161 -0.000252 | 8.119288 8.157078 5.803503 -0.000009 -0.000099 -0.000699 |
| 137.8 | E | 0.1520 | 8.118961 8.157241 5.803478 -0.000038 -0.000154 -0.000543 | 8.119457 8.156882 5.803395 -0.000120 0.000007 -0.000451 |
| 137.8 | E | 0.1523 | 8.119171 8.157144 5.803412 -0.000125 -0.000142 -0.000530 | 8.119259 8.157074 5.803466 0.000019 -0.000185 -0.000395 |
| 137.8 | E | 0.1523 | 8.119265 8.156975 5.803495 -0.000133 -0.000161 -0.000514 | 8.119226 8.157187 5.803452 -0.000077 -0.000088 -0.000419 |
| 138.2 | A1 | 0.5307 | 8.137698 8.137698 5.801956 0.000000 0.000114 0.000000 | 8.138950 8.138950 5.806706 0.000000 0.000114 0.000000 |
| 142.5 | A1 | 0.5321 | 8.138275 8.138275 5.802089 0.000000 0.000114 0.000000 | 8.138047 8.138047 5.807094 0.000000 0.000114 0.000000 |
| 145.0 | A1 | 0.6879 | 8.139751 8.139751 5.803144 0.000000 0.000114 0.000000 | 8.138308 8.138308 5.809478 0.000000 0.000114 0.000000 |
| 145.9 | E | 0.4321 | 8.122227 8.153141 5.803299 -0.000448 -0.000381 -0.006418 | 8.115915 8.160201 5.803287 -0.000516 -0.000348 0.005203 |
| 145.9 | E | 0.4321 | 8.124553 8.151115 5.803518 0.000327 0.000188 0.003111 | 8.113186 8.162709 5.803627 0.000366 0.000046 -0.003593 |
| 147.1 | E | 0.3505 | 8.119683 8.156074 5.803366 -0.000037 -0.000281 -0.003871 | 8.118435 8.157352 5.803456 -0.000428 -0.000395 0.002855 |
| 147.1 | E | 0.3505 | 8.115397 8.160383 5.803148 0.000042 -0.000102 -0.000986 | 8.122360 8.153794 5.803520 0.000008 0.000465 0.000108 |
| 147.8 | E | 0.3839 | 8.120726 8.154717 5.803087 -0.000668 -0.000552 -0.004212 | 8.117242 8.158428 5.803282 -0.000022 -0.000054 0.003081 |
| 147.8 | E | 0.3839 | 8.115199 8.160593 5.803310 0.000109 0.000528 -0.002198 | 8.122342 8.153169 5.803178 0.000358 -0.000242 0.001529 |
| 148.4 | E | 0.3691 | 8.118991 8.156749 5.802777 -0.000135 -0.000448 -0.004246 | 8.119315 8.156411 5.802705 0.000050 -0.000409 0.003462 |
| 148.4 | E | 0.3691 | 8.115050 8.160740 5.803103 -0.000021 0.000328 -0.000269 | 8.122739 8.153246 5.802615 -0.000037 0.000158 -0.000525 |
| 148.8 | E | 0.4391 | 8.119387 8.156184 5.803008 -0.000209 -0.000660 -0.001549 | 8.119003 8.156919 5.803339 -0.000322 -0.000531 0.000543 |
| 148.8 | E | 0.4391 | 8.119731 8.155569 5.803036 0.000127 0.000476 0.000024 | 8.117551 8.158084 5.803069 0.000145 0.000157 -0.000510 |
| 150.7 | A1 | 0.5639 | 8.142011 8.142011 5.813449 0.000000 0.000114 0.000000 | 8.135551 8.135551 5.797539 0.000000 0.000114 0.000000 |
| 151.6 | E | 0.3662 | 8.117411 8.158333 5.803119 -0.000395 0.000143 -0.001309 | 8.120331 8.155265 5.802853 -0.000010 -0.000373 0.000808 |
| 151.6 | E | 0.3662 | 8.120254 8.155919 5.803335 -0.000236 -0.000165 -0.002033 | 8.117799 8.157704 5.802973 0.000483 0.000200 0.000828 |
| 154.1 | A1 | 0.6022 | 8.137818 8.137818 5.804012 0.000000 0.000114 0.000000 | 8.139504 8.139504 5.807809 0.000000 0.000114 0.000000 |
| 157.8 | A1 | 0.6463 | 8.129103 8.129103 5.760018 0.000000 0.000116 0.000000 | 8.149440 8.149440 5.855494 0.000000 0.000112 0.000000 |
| 172.1 | A1 | 0.2923 | 8.137561 8.137561 5.804629 0.000000 0.000114 0.000000 | 8.137831 8.137831 5.802383 0.000000 0.000114 0.000000 |
| 203.1 | A1 | 0.1861 | 8.138718 8.138718 5.804383 0.000000 0.000114 0.000000 | 8.137321 8.137321 5.803852 0.000000 0.000114 0.000000 |
| 204.8 | A1 | 0.1809 | 8.138185 8.138185 5.805374 0.000000 0.000114 0.000000 | 8.137445 8.137445 5.802501 0.000000 0.000114 0.000000 |
| 206.6 | A1 | 0.2151 | 8.140828 8.140828 5.806777 0.000000 0.000114 0.000000 | 8.135666 8.135666 5.802774 0.000000 0.000114 0.000000 |
| 208.4 | A1 | 0.2413 | 8.139060 8.139060 5.806015 0.000000 0.000114 0.000000 | 8.138116 8.138116 5.805665 0.000000 0.000114 0.000000 |
| 212.9 | A1 | 0.2660 | 8.138600 8.138600 5.807636 0.000000 0.000114 0.000000 | 8.140039 8.140039 5.806167 0.000000 0.000114 0.000000 |
| 227.7 | A1 | 0.5007 | 8.144898 8.144898 5.821158 0.000000 0.000114 0.000000 | 8.134331 8.134331 5.795521 0.000000 0.000115 0.000000 |
| 232.9 | A1 | 0.4534 | 8.122589 8.122589 5.779462 0.000000 0.000115 0.000000 | 8.156756 8.156756 5.835594 0.000000 0.000114 0.000000 |
| 233.6 | A1 | 0.3047 | 8.143397 8.143397 5.811931 0.000000 0.000114 0.000000 | 8.133729 8.133729 5.797575 0.000000 0.000114 0.000000 |
| 236.3 | A1 | 0.4468 | 8.146642 8.146642 5.822851 0.000000 0.000114 0.000000 | 8.132356 8.132356 5.794449 0.000000 0.000114 0.000000 |
| 236.8 | A1 | 0.4827 | 8.152495 8.152495 5.830199 0.000000 0.000114 0.000000 | 8.128276 8.128276 5.791787 0.000000 0.000114 0.000000 |
| 238.0 | A1 | 0.4369 | 8.143504 8.143504 5.815637 0.000000 0.000114 0.000000 | 8.135587 8.135587 5.802236 0.000000 0.000114 0.000000 |
| 262.6 | E | 0.3358 | 8.110793 8.172906 5.803212 0.000103 0.000854 0.002698 | 8.132780 8.145553 5.803793 -0.000242 -0.000906 -0.002939 |
| 262.6 | E | 0.3358 | 8.123569 8.156456 5.803394 0.000854 -0.000521 0.010342 | 8.117874 8.163181 5.803804 -0.000747 0.000003 -0.011844 |
| 262.9 | E | 0.3358 | 8.113793 8.168304 5.803070 0.000582 0.000307 0.009341 | 8.128286 8.150461 5.803264 -0.000862 -0.000618 -0.008802 |
| 262.9 | E | 0.3358 | 8.130550 8.148252 5.803221 0.000588 -0.000833 0.006258 | 8.112333 8.170424 5.803610 -0.000530 0.000551 -0.008395 |
| 262.9 | E | 0.3360 | 8.119501 8.161348 5.803380 0.000891 -0.000070 0.011972 | 8.122147 8.158413 5.803468 -0.001104 -0.000321 -0.012648 |
| 262.9 | E | 0.3360 | 8.134009 8.144090 5.803728 0.000112 -0.001130 0.000768 | 8.109855 8.174443 5.803483 -0.000222 0.000948 -0.001959 |
| 265.5 | E | 0.3355 | 8.128099 8.150977 5.803553 0.000813 -0.000731 0.008343 | 8.114280 8.168171 5.803464 -0.000703 0.000482 -0.010479 |
| 265.5 | E | 0.3355 | 8.131081 8.148041 5.803356 -0.000892 -0.000986 -0.006748 | 8.112205 8.170746 5.803805 0.000525 0.000763 0.007309 |
| 265.7 | E | 0.3357 | 8.132051 8.146854 5.803175 0.000620 -0.000981 0.004965 | 8.111480 8.172050 5.803424 -0.000619 0.000914 -0.007082 |
| 265.7 | E | 0.3357 | 8.115324 8.167398 5.803451 0.000817 0.000561 0.010488 | 8.127053 8.152383 5.803507 -0.001237 -0.000744 -0.010172 |
| 279.0 | E | 0.3360 | 8.117014 8.165333 5.803308 -0.001592 0.000339 -0.015149 | 8.125202 8.155465 5.803275 0.001590 -0.000570 0.013476 |
| 279.0 | E | 0.3360 | 8.108358 8.178939 5.803120 0.000248 0.001600 0.003857 | 8.136707 8.141311 5.803523 -0.000652 -0.001679 -0.003948 |

The mean of a mode's two senses misses the relaxed cell's ε∞ by up to 0.023, mostly because these runs sample the k-points differently. What the two senses share cancels in their difference.

So the Raman tensors, in Å²/√amu, are as follows, with one for each partner of a degenerate mode.

| cm⁻¹ | Symmetry | xx | yy | zz | yz | xz | xy |
| --- | --- | --- | --- | --- | --- | --- | --- |
| 14.1 | E | -0.018 | 0.018 | 0.000 | -0.025 | 0.040 | -0.011 |
| 14.1 | E | 0.011 | -0.011 | 0.000 | -0.040 | -0.025 | -0.018 |
| 14.6 | E | -0.007 | 0.007 | 0.000 | 0.011 | 0.007 | 0.013 |
| 14.6 | E | 0.013 | -0.013 | 0.000 | 0.007 | -0.011 | 0.007 |
| 25.7 | A1 | 0.000 | 0.000 | 0.005 | 0.000 | 0.000 | 0.000 |
| 26.5 | E | -0.002 | 0.002 | 0.000 | 0.073 | 0.005 | 0.029 |
| 26.5 | E | -0.029 | 0.029 | 0.000 | -0.005 | 0.073 | -0.002 |
| 26.6 | A1 | -0.020 | -0.020 | 0.037 | 0.000 | 0.000 | 0.000 |
| 28.9 | E | -0.010 | 0.010 | 0.000 | 0.019 | 0.014 | 0.013 |
| 28.9 | E | -0.013 | 0.013 | 0.000 | -0.014 | 0.019 | -0.010 |
| 37.4 | E | -0.001 | 0.001 | 0.000 | 0.033 | -0.003 | -0.005 |
| 37.4 | E | -0.005 | 0.005 | 0.000 | -0.003 | -0.033 | 0.001 |
| 41.5 | E | -0.011 | 0.011 | 0.000 | -0.125 | 0.027 | -0.053 |
| 41.5 | E | 0.053 | -0.053 | 0.000 | -0.027 | -0.125 | -0.011 |
| 46.6 | A1 | 0.047 | 0.047 | -0.097 | 0.000 | 0.000 | 0.000 |
| 47.6 | E | 0.000 | 0.000 | 0.000 | 0.011 | -0.005 | 0.000 |
| 47.6 | E | 0.000 | 0.000 | 0.000 | -0.005 | -0.011 | 0.000 |
| 48.7 | A1 | 0.186 | 0.186 | -0.138 | 0.000 | 0.000 | 0.000 |
| 49.4 | E | -0.052 | 0.052 | 0.000 | 0.090 | 0.068 | 0.068 |
| 49.4 | E | 0.068 | -0.068 | 0.000 | 0.068 | -0.090 | 0.052 |
| 53.8 | E | 0.014 | -0.014 | 0.000 | 0.020 | 0.095 | -0.003 |
| 53.8 | E | 0.003 | -0.003 | 0.000 | -0.095 | 0.020 | 0.014 |
| 56.2 | E | -0.002 | 0.002 | 0.000 | -0.015 | 0.016 | -0.002 |
| 56.2 | E | 0.002 | -0.002 | 0.000 | -0.016 | -0.015 | -0.002 |
| 57.2 | A1 | 0.149 | 0.149 | -0.090 | 0.000 | 0.000 | 0.000 |
| 57.9 | E | 0.039 | -0.039 | 0.000 | 0.344 | -0.501 | 0.027 |
| 57.9 | E | -0.027 | 0.027 | 0.000 | 0.501 | 0.344 | 0.039 |
| 64.7 | A1 | -0.144 | -0.144 | 0.228 | 0.000 | 0.000 | 0.000 |
| 72.5 | A1 | -0.169 | -0.169 | 0.285 | 0.000 | 0.000 | 0.000 |
| 73.4 | A1 | -0.143 | -0.143 | 0.455 | 0.000 | 0.000 | 0.000 |
| 75.5 | A1 | 0.077 | 0.077 | -0.484 | 0.000 | 0.000 | 0.000 |
| 77.6 | A1 | -0.045 | -0.045 | 0.149 | 0.000 | 0.000 | 0.000 |
| 79.0 | A1 | -0.098 | -0.098 | 0.519 | 0.000 | 0.000 | 0.000 |
| 103.0 | E | 0.043 | -0.043 | 0.000 | 0.026 | -0.024 | 0.047 |
| 103.0 | E | -0.047 | 0.047 | 0.000 | 0.024 | 0.026 | 0.043 |
| 122.8 | E | 0.006 | -0.006 | 0.000 | 0.012 | 0.003 | -0.029 |
| 122.8 | E | 0.029 | -0.029 | 0.000 | -0.003 | 0.012 | 0.006 |
| 129.1 | E | -0.191 | 0.191 | 0.000 | 0.013 | -0.038 | -0.066 |
| 129.1 | E | 0.066 | -0.066 | 0.000 | 0.038 | 0.013 | -0.191 |
| 129.6 | E | 0.177 | -0.177 | 0.000 | -0.028 | 0.032 | 0.158 |
| 129.6 | E | 0.158 | -0.158 | 0.000 | 0.032 | 0.028 | -0.177 |
| 137.8 | E | -0.024 | 0.024 | 0.000 | -0.030 | -0.010 | 0.071 |
| 137.8 | E | -0.071 | 0.071 | 0.000 | 0.010 | -0.030 | -0.024 |
| 137.8 | E | -0.012 | 0.012 | 0.000 | -0.018 | 0.009 | -0.023 |
| 137.8 | E | 0.023 | -0.023 | 0.000 | -0.009 | -0.018 | -0.012 |
| 138.2 | A1 | -0.060 | -0.060 | -0.226 | 0.000 | 0.000 | 0.000 |
| 142.5 | A1 | 0.011 | 0.011 | -0.238 | 0.000 | 0.000 | 0.000 |
| 145.0 | A1 | 0.053 | 0.053 | -0.233 | 0.000 | 0.000 | 0.000 |
| 145.9 | E | 0.398 | -0.398 | 0.000 | 0.005 | 0.003 | -0.672 |
| 145.9 | E | 0.672 | -0.672 | 0.000 | -0.003 | 0.005 | 0.398 |
| 147.1 | E | 0.086 | -0.086 | 0.000 | 0.034 | 0.006 | -0.487 |
| 147.1 | E | -0.487 | 0.487 | 0.000 | 0.006 | -0.034 | -0.086 |
| 147.8 | E | 0.241 | -0.241 | 0.000 | -0.047 | -0.024 | -0.480 |
| 147.8 | E | -0.480 | 0.480 | 0.000 | -0.024 | 0.047 | -0.241 |
| 148.4 | E | -0.022 | 0.022 | 0.000 | -0.012 | 0.001 | -0.524 |
| 148.4 | E | -0.524 | 0.524 | 0.000 | 0.001 | 0.012 | 0.022 |
| 148.8 | E | 0.028 | -0.028 | 0.000 | 0.011 | 0.002 | -0.128 |
| 148.8 | E | 0.128 | -0.128 | 0.000 | -0.002 | 0.011 | 0.028 |
| 150.7 | A1 | 0.290 | 0.290 | 0.713 | 0.000 | 0.000 | 0.000 |
| 151.6 | E | -0.201 | 0.201 | 0.000 | -0.029 | 0.040 | -0.147 |
| 151.6 | E | 0.147 | -0.147 | 0.000 | -0.040 | -0.029 | -0.201 |
| 154.1 | A1 | -0.071 | -0.071 | -0.159 | 0.000 | 0.000 | 0.000 |
| 157.8 | A1 | -0.795 | -0.795 | -3.734 | 0.000 | 0.000 | 0.000 |
| 172.1 | A1 | -0.023 | -0.023 | 0.194 | 0.000 | 0.000 | 0.000 |
| 203.1 | A1 | 0.190 | 0.190 | 0.072 | 0.000 | 0.000 | 0.000 |
| 204.8 | A1 | 0.103 | 0.103 | 0.401 | 0.000 | 0.000 | 0.000 |
| 206.6 | A1 | 0.606 | 0.606 | 0.470 | 0.000 | 0.000 | 0.000 |
| 208.4 | A1 | 0.099 | 0.099 | 0.037 | 0.000 | 0.000 | 0.000 |
| 212.9 | A1 | -0.137 | -0.137 | 0.140 | 0.000 | 0.000 | 0.000 |
| 227.7 | A1 | 0.533 | 0.533 | 1.294 | 0.000 | 0.000 | 0.000 |
| 232.9 | A1 | -1.905 | -1.905 | -3.129 | 0.000 | 0.000 | 0.000 |
| 233.6 | A1 | 0.802 | 0.802 | 1.191 | 0.000 | 0.000 | 0.000 |
| 236.3 | A1 | 0.808 | 0.808 | 1.607 | 0.000 | 0.000 | 0.000 |
| 236.8 | A1 | 1.268 | 1.268 | 2.011 | 0.000 | 0.000 | 0.000 |
| 238.0 | A1 | 0.458 | 0.458 | 0.775 | 0.000 | 0.000 | 0.000 |
| 262.6 | E | -1.762 | 1.762 | 0.000 | 0.032 | 0.126 | 0.450 |
| 262.6 | E | 0.450 | -0.450 | 0.000 | 0.127 | -0.032 | 1.762 |
| 262.9 | E | -1.154 | 1.154 | 0.000 | 0.103 | 0.082 | 1.447 |
| 262.9 | E | 1.447 | -1.447 | 0.000 | 0.082 | -0.102 | 1.154 |
| 262.9 | E | -0.206 | 0.206 | 0.000 | 0.154 | 0.016 | 1.951 |
| 262.9 | E | 1.951 | -1.951 | 0.000 | 0.016 | -0.154 | 0.206 |
| 265.5 | E | 1.115 | -1.115 | 0.000 | 0.126 | -0.094 | 1.491 |
| 265.5 | E | 1.491 | -1.491 | 0.000 | -0.095 | -0.126 | -1.115 |
| 265.7 | E | 1.640 | -1.640 | 0.000 | 0.089 | -0.153 | 0.956 |
| 265.7 | E | -0.956 | 0.956 | 0.000 | 0.153 | 0.089 | 1.639 |
| 279.0 | E | -0.626 | 0.626 | 0.000 | -0.244 | 0.066 | -2.319 |
| 279.0 | E | -2.319 | 2.319 | 0.000 | 0.066 | 0.244 | 0.626 |

#### The lines of a powder

A powder sees only a tensor's mean a and its anisotropy γ, summed in squares over any partners. The activity, here for each primitive cell, is 45a² + 7γ², and the depolarisation ratio is 3γ²/(45a² + 4γ²), which is 0.75 unless the mode keeps the whole symmetry. For the strongest line, at 158 cm⁻¹ (A1), a² = 3.1499 and γ² = 8.6345 Å⁴/amu, so 45a² + 7γ² = 202.19. A line's area is the activity times (ν₀ − ν)⁴ (n + 1)/ν, where ν₀ is the laser's 18,797 cm⁻¹ and n is the mode's occupation, here 0.884 at 300 K. These modes include polar ones. Light that is sent straight back makes a wave along its own path, whose field mixes those modes and moves some of their scattering to other frequencies. So the waves were found for 300 directions, and each one's scattering was shared among the modes that it is made of, with a weight of 1/(1 + (Δ/15 cm⁻¹)⁴) for its distance Δ from each. That usually lowers a polar line's activity, and mixing can raise it. The depolarisation ratios are those of the plain tensors. For this line the activity that is seen becomes 202.01. As the share of the light that is sent straight back, this line's is 268 × 10⁻⁹ per cm and steradian.

| cm⁻¹ | Symmetry | a² | γ² | Activity (Å⁴/amu) | Activity seen | Depolarisation | Area (strongest = 100) | Kinetic energy and motion |
| --- | --- | --- | --- | --- | --- | --- | --- | --- |
| 14.1 | E | 0 | 0.0159 | 0.111 | 0.111 | 0.75 | 5.2 | Zn 44%, As 29%, Se 20% |
| 14.6 | E | 0 | 0.0023 | 0.0162 | 0.0162 | 0.75 | 0.7 | Zn 42%, Se 30%, As 21% |
| 25.7 | A1 | 0 | 0 | 0.0003 | 0.0004 | 0.35 | 0.0 | Zn 48%, As 24%, Se 22% |
| 26.5 | E | 0 | 0.0371 | 0.260 | 0.260 | 0.75 | 3.5 | Zn 44%, As 31%, Se 18% |
| 26.6 | A1 | 0 | 0.0033 | 0.0232 | 0.0242 | 0.75 | 0.3 | Zn 42%, Se 28%, As 23% |
| 28.9 | E | 0 | 0.0049 | 0.0342 | 0.0341 | 0.75 | 0.4 | Zn 44%, Se 36%, As 15% |
| 37.4 | E | 0 | 0.0066 | 0.0461 | 0.0464 | 0.75 | 0.3 | Zn 48%, Se 31%, As 20% |
| 41.5 | E | 0 | 0.115 | 0.804 | 0.804 | 0.75 | 4.6 | Zn 41%, Se 25%, As 24% |
| 46.6 | A1 | 0 | 0.0209 | 0.147 | 0.132 | 0.75 | 0.6 | Zn 59%, As 21%, Se 18% |
| 47.6 | E | 0 | 0.0008 | 0.0059 | 0.0061 | 0.75 | 0.0 | Zn 46%, Se 31%, As 19% |
| 48.7 | A1 | 0.0061 | 0.105 | 1.01 | 1.00 | 0.46 | 4.2 | Zn 49%, Se 28%, As 20% |
| 49.4 | E | 0 | 0.121 | 0.845 | 0.846 | 0.75 | 3.4 | Zn 45%, As 32%, Se 19% |
| 53.8 | E | 0 | 0.0575 | 0.402 | 0.403 | 0.75 | 1.4 | Zn 47%, As 28%, Se 23% |
| 56.2 | E | 0 | 0.0029 | 0.0204 | 0.0204 | 0.75 | 0.1 | Zn 47%, As 28%, Se 24% |
| 57.2 | A1 | 0.0048 | 0.0569 | 0.615 | 0.615 | 0.38 | 1.9 | Zn 64%, Se 19%, As 17% |
| 57.9 | E | 0 | 2.23 | 15.6 | 15.6 | 0.75 | 47.1 | Zn 48%, As 29%, Se 23% |
| 64.7 | A1 | 0.0004 | 0.138 | 0.983 | 0.951 | 0.73 | 2.3 | Zn 84% |
| 72.5 | A1 | 0.0003 | 0.207 | 1.46 | 1.58 | 0.74 | 3.1 | Zn 84% |
| 73.4 | A1 | 0.0031 | 0.358 | 2.65 | 2.62 | 0.68 | 5.1 | Zn 87% |
| 75.5 | A1 | 0.0121 | 0.315 | 2.75 | 2.68 | 0.52 | 4.9 | Zn 85% |
| 77.6 | A1 | 0.0004 | 0.0375 | 0.280 | 0.276 | 0.67 | 0.5 | Zn 78% |
| 79.0 | A1 | 0.0116 | 0.381 | 3.19 | 3.19 | 0.56 | 5.4 | Zn 73% |
| 103.0 | E | 0 | 0.0318 | 0.222 | 0.233 | 0.75 | 0.2 | Na 82%, Zn 16% |
| 122.8 | E | 0 | 0.0060 | 0.0422 | 0.0392 | 0.75 | 0.0 | Na 80%, Zn 20% |
| 129.1 | E | 0 | 0.256 | 1.79 | 1.97 | 0.75 | 1.4 | Na 79%, Zn 18% |
| 129.6 | E | 0 | 0.348 | 2.44 | 2.28 | 0.75 | 1.6 | Na 82% |
| 137.8 | E | 0 | 0.0398 | 0.278 | 0.386 | 0.75 | 0.2 | Na 91% |
| 137.8 | E | 0 | 0.0063 | 0.0444 | 0.203 | 0.75 | 0.1 | Na 91% |
| 138.2 | A1 | 0.0133 | 0.0277 | 0.791 | 0.655 | 0.12 | 0.4 | Se 47%, As 34%, Na 15% |
| 142.5 | A1 | 0.0052 | 0.0618 | 0.666 | 0.736 | 0.39 | 0.4 | Se 53%, As 29% |
| 145.0 | A1 | 0.0018 | 0.0816 | 0.652 | 0.666 | 0.60 | 0.4 | Se 45%, As 36% |
| 145.9 | E | 0 | 3.66 | 25.6 | 26.3 | 0.75 | 14.9 | Zn 50%, Se 49% |
| 147.1 | E | 0 | 1.47 | 10.3 | 10.2 | 0.75 | 5.7 | Zn 50%, Se 49% |
| 147.8 | E | 0 | 1.75 | 12.2 | 13.6 | 0.75 | 7.5 | Se 48%, Zn 40% |
| 148.4 | E | 0 | 1.65 | 11.5 | 8.80 | 0.75 | 4.8 | Se 48%, Zn 43% |
| 148.8 | E | 0 | 0.105 | 0.732 | 2.48 | 0.75 | 1.4 | Se 49%, Zn 40% |
| 150.7 | A1 | 0.186 | 0.179 | 9.61 | 6.67 | 0.06 | 3.6 | Se 57%, As 31% |
| 151.6 | E | 0 | 0.388 | 2.72 | 3.53 | 0.75 | 1.9 | Se 50%, Zn 45% |
| 154.1 | A1 | 0.0101 | 0.0078 | 0.508 | 0.803 | 0.05 | 0.4 | Se 58%, As 30% |
| 157.8 | A1 | 3.15 | 8.63 | 202 | 202 | 0.15 | 100.0 | Se 63%, As 32% |
| 172.1 | A1 | 0.0024 | 0.0473 | 0.440 | 0.652 | 0.48 | 0.3 | Na 72%, As 18% |
| 203.1 | A1 | 0.0226 | 0.0138 | 1.12 | 1.13 | 0.04 | 0.4 | Na 68%, Zn 24% |
| 204.8 | A1 | 0.0411 | 0.0888 | 2.47 | 2.51 | 0.12 | 0.8 | Na 70%, Zn 24% |
| 206.6 | A1 | 0.315 | 0.0185 | 14.3 | 14.0 | 0.00 | 4.4 | Na 75% |
| 208.4 | A1 | 0.0061 | 0.0039 | 0.302 | 0.648 | 0.04 | 0.2 | Na 70%, Se 19% |
| 212.9 | A1 | 0.0020 | 0.0763 | 0.624 | 0.632 | 0.58 | 0.2 | Na 72%, Se 15% |
| 227.7 | A1 | 0.619 | 0.579 | 31.9 | 34.3 | 0.06 | 9.3 | Zn 49%, As 33%, Na 16%; stretches Zn–As |
| 232.9 | A1 | 5.35 | 1.50 | 251 | 248 | 0.02 | 64.7 | Zn 58%, As 36%; stretches Zn–As |
| 233.6 | A1 | 0.868 | 0.151 | 40.1 | 39.1 | 0.01 | 10.1 | Zn 50%, As 23%, Na 23%; stretches Zn–As |
| 236.3 | A1 | 1.15 | 0.638 | 56.4 | 57.0 | 0.04 | 14.5 | Zn 49%, As 37%; stretches Zn–As |
| 236.8 | A1 | 2.30 | 0.552 | 107 | 107 | 0.02 | 27.1 | Zn 45%, As 33%, Na 18%; stretches Zn–As |
| 238.0 | A1 | 0.318 | 0.101 | 15.0 | 14.5 | 0.02 | 3.6 | Zn 44%, As 38%, Na 16%; stretches Zn–As |
| 262.6 | E | 0 | 20.0 | 140 | 130 | 0.75 | 28.1 | Zn 52%, As 48%; stretches Zn–As |
| 262.9 | E | 0 | 20.7 | 145 | 158 | 0.75 | 34.1 | Zn 52%, As 48%; stretches Zn–As |
| 262.9 | E | 0 | 23.2 | 163 | 167 | 0.75 | 36.0 | Zn 52%, As 48%; stretches Zn–As |
| 265.5 | E | 0 | 20.9 | 147 | 168 | 0.75 | 35.6 | Zn 52%, As 48%; stretches Zn–As |
| 265.7 | E | 0 | 21.8 | 153 | 157 | 0.75 | 33.1 | Zn 52%, As 48%; stretches Zn–As |
| 279.0 | E | 0 | 35.0 | 245 | 194 | 0.75 | 38.1 | Zn 52%, As 48%; stretches Zn–As |

The Raman tensors are static ones, which hold for a laser well below the crystal's electronic transitions. On its k-mesh, r²SCAN+rVV10 gives 0.78 eV for both the gap and the smallest direct gap. The r²SCAN run for the field gives a gap of 0.81 eV on its own mesh. The laser's 2.33 eV is above every gap calculated here, so the crystal is likely to absorb the light and scatter it resonantly.

These gaps are only a guide to where absorption starts, since semilocal functionals tend to make gaps too small, a k-mesh can miss the band edges, and excitons are left out. The modes' frequencies and symmetries don't depend on the laser, but the strengths are those of scattering far from resonance, and a spectrum measured with this laser may have different ones.

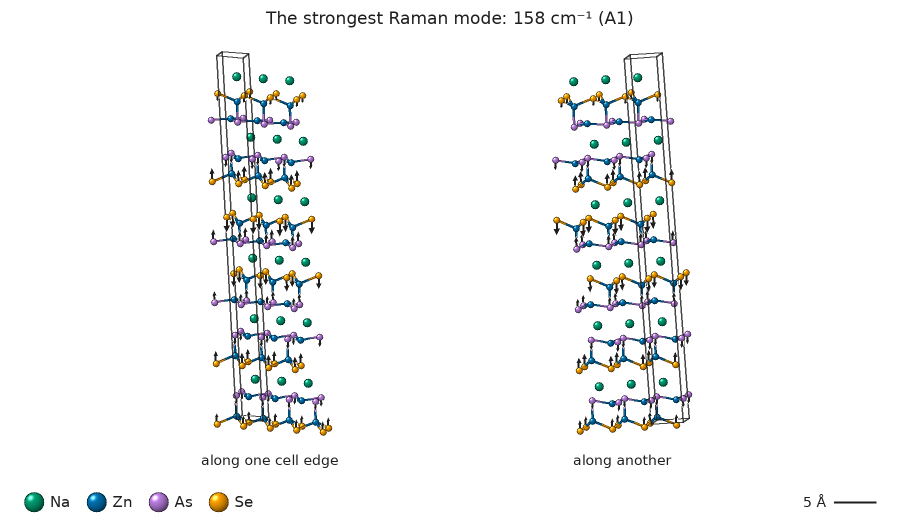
The strongest Raman mode of ordering F2-37 (R3m), at 158 cm⁻¹ (A1). Its kinetic energy and motion: Se 63%, As 32%. The arrows give the atoms' displacements, much enlarged and seen along two edges of the cell. Those under 15% of the largest are left out.

With each line a Lorentzian of 6 cm⁻¹, an assumed width, the spectrum's peaks are as follows, in % of the tallest.

| cm⁻¹ | Height |
| --- | --- |
| 14 | 4.7 |
| 27 | 3.8 |
| 42 | 5.8 |
| 58 | 36.4 |
| 74 | 10.9 |
| 103 | 1.0 |
| 130 | 4.0 |
| 148 | 29.3 |
| 158 | 73.6 |
| 206 | 5.6 |
| 234 | 68.9 |
| 264 | 100.0 |
| 279 | 32.0 |

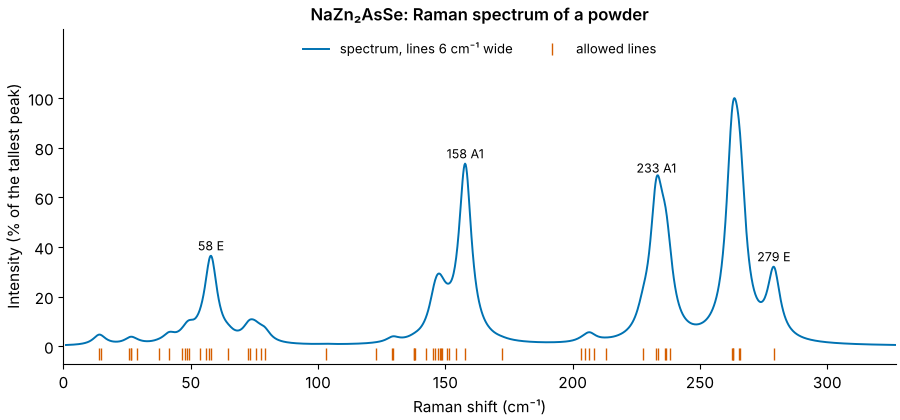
The Stokes Raman spectrum of a powder of ordering F2-37 (R3m), for a laser at 532 nm and 300 K, with resonance left out, with an assumed width of 6 cm⁻¹. The ticks mark every real line that symmetry allows.

#### Error bars

Strong modes were repeated from a mesh of 10×10×1, which returned:

| cm⁻¹ | Symmetry | Q | At +Q | At −Q |
| --- | --- | --- | --- | --- |
| 157.8 | A1 | 0.6463 | 8.129393 8.129393 5.759776 0.000000 0.000116 0.000000 | 8.149192 8.149192 5.854731 0.000000 0.000112 0.000000 |
| 279.0 | E | 0.3360 | 8.108694 8.179671 5.803723 0.000490 0.001803 0.003998 | 8.136888 8.141799 5.803172 -0.000389 -0.001457 -0.003978 |

Of its k-points, the first of these modes' main run printed:

```
solved inside a basis spanned on kpoints, on 16×16×1 k-points, which do not settle them: ε∞ is read to err by 4.3e-1, Z* by 2.4e-1 e
```

Of its k-points, its repeat printed:

```
solved inside a basis spanned on kpoints, on 16×16×1 k-points, which do not settle them: ε∞ is read to err by 4.3e-1, Z* by 2.4e-1 e
```

For the mode at 158 cm⁻¹ (A1), the tensor above, which is averaged over the symmetry, has a summed square of 15.21 Å⁴/amu. Times (8πQ/V)², with V = 635.23 Å³, that is 0.009943 for the change in ε∞. The repeat gives 0.0098, which differs by 2%, rounded up. For the mode at 279 cm⁻¹ (E), the tensor above, which is averaged over the symmetry, has a summed square of 11.67 Å⁴/amu. Times (8πQ/V)², with V = 635.23 Å³, that is 0.002062 for the change in ε∞. The repeat gives 0.00238, which differs by 16%, rounded up. So the strengths aren't converged with the k-points, and may be off by more than this. The order of the strongest lines isn't certain.

The error bars are numerical, and rounded up. They leave out the functional's own error, which is usually the larger, and all effects of temperature.

### The polymorph's average

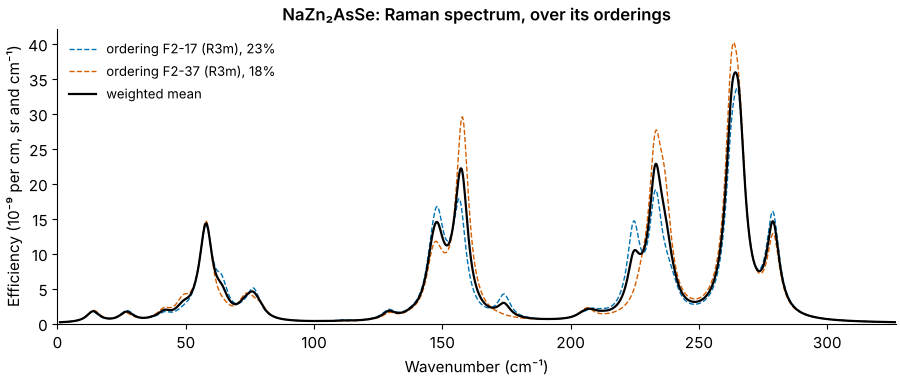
The Raman spectrum of each ordering that was calculated, with the share of the polymorph that it stands for at 300 K, and their mean, weighted by those shares alone. Real disorder would also widen the lines.

```
Our DFT code, r²SCAN, the Raman tensors by third-order perturbation theory: 30 atoms (R3m at rest), 7×7×1 k-points, 500 eV, 19.6 min on one NVIDIA GB200 GPU
Our DFT code, r²SCAN, ε∞ of a frozen mode: 30 atoms (R3m at rest), 7×7×1 k-points, 500 eV, 3.7 min (median of 174 runs) on one NVIDIA GB200 GPU
Our DFT code, r²SCAN, ε∞ of a frozen mode, from a finer mesh: 30 atoms (R3m at rest), 10×10×1 k-points, 500 eV, 4.9 min (median of 4 runs) on one NVIDIA GB200 GPU
Our DFT code, r²SCAN, the Raman tensors by third-order perturbation theory: 30 atoms (R3m at rest), 7×7×1 k-points, 500 eV, 19.6 min on one NVIDIA GB200 GPU
Our DFT code, r²SCAN, ε∞ of a frozen mode: 30 atoms (R3m at rest), 7×7×1 k-points, 500 eV, 3.7 min (median of 174 runs) on one NVIDIA GB200 GPU
Our DFT code, r²SCAN, ε∞ of a frozen mode, from a finer mesh: 30 atoms (R3m at rest), 10×10×1 k-points, 500 eV, 5.3 min (median of 4 runs) on one NVIDIA GB200 GPU
```

### Limits

The polarisability is the static one. Widths are assumed, and overtones and longitudinal lines are left out.

## Raman spectra of a single crystal: polymorph F2 of NaZn2AsSe

### Ordering F2-17 (R3m)

It stands for 23% of the polymorph at 300 K. Its modes are its own, so what follows isn't averaged with other orderings.

The modes are from r²SCAN+rVV10, and the response to a field from r²SCAN, in our DFT code.

A single crystal shows a mode's Raman tensor entry by entry. With the laser polarised along i and the analyser along j, a line's area goes as the square of the entry ij, summed over a degenerate mode's partners, times (ν₀ − ν)⁴ (n + 1)/ν, as in a powder. So turning the crystal sorts the lines by symmetry. The tensors are those calculated for the Raman spectrum, in the Cartesian axes of the relaxed cell, and are printed in its log.

The largest area is that of the mode at 157 cm⁻¹ (A1) in the geometry zz, where the squared entry is 8.0174 Å⁴/amu. With that as 100, at 532 nm and 300 K, the areas are:

| cm⁻¹ | Symmetry | xx | yy | zz | yz | xz | xy |
| --- | --- | --- | --- | --- | --- | --- | --- |
| 13.7 | E | 1.2 | 1.2 | 0.0 | 1.9 | 1.9 | 1.2 |
| 14.7 | E | 0.1 | 0.1 | 0.0 | 0.0 | 0.0 | 0.1 |
| 25.7 | A1 | 0.7 | 0.7 | 0.0 | 0.0 | 0.0 | 0.0 |
| 26.7 | A1 | 0.3 | 0.3 | 0.6 | 0.0 | 0.0 | 0.0 |
| 27.0 | E | 0.0 | 0.0 | 0.0 | 1.7 | 1.7 | 0.0 |
| 28.0 | E | 0.4 | 0.4 | 0.0 | 0.5 | 0.5 | 0.4 |
| 37.2 | E | 0.0 | 0.0 | 0.0 | 0.2 | 0.2 | 0.0 |
| 41.6 | E | 0.3 | 0.3 | 0.0 | 1.5 | 1.5 | 0.3 |
| 46.5 | A1 | 0.0 | 0.0 | 0.0 | 0.0 | 0.0 | 0.0 |
| 47.2 | E | 0.3 | 0.3 | 0.0 | 0.1 | 0.1 | 0.3 |
| 48.8 | A1 | 0.0 | 0.0 | 0.0 | 0.0 | 0.0 | 0.0 |
| 49.6 | E | 0.0 | 0.0 | 0.0 | 1.2 | 1.2 | 0.0 |
| 53.9 | E | 0.1 | 0.1 | 0.0 | 0.8 | 0.8 | 0.1 |
| 55.7 | E | 0.1 | 0.1 | 0.0 | 0.7 | 0.7 | 0.1 |
| 57.0 | A1 | 2.0 | 2.0 | 3.0 | 0.0 | 0.0 | 0.0 |
| 57.9 | E | 0.3 | 0.3 | 0.0 | 24.5 | 24.5 | 0.3 |
| 63.9 | A1 | 5.5 | 5.5 | 25.6 | 0.0 | 0.0 | 0.0 |
| 72.3 | A1 | 0.3 | 0.3 | 3.3 | 0.0 | 0.0 | 0.0 |
| 73.5 | A1 | 0.2 | 0.2 | 0.4 | 0.0 | 0.0 | 0.0 |
| 73.8 | A1 | 0.0 | 0.0 | 0.0 | 0.0 | 0.0 | 0.0 |
| 76.1 | A1 | 4.1 | 4.1 | 17.6 | 0.0 | 0.0 | 0.0 |
| 77.5 | A1 | 0.0 | 0.0 | 9.1 | 0.0 | 0.0 | 0.0 |
| 111.1 | E | 0.1 | 0.1 | 0.0 | 0.1 | 0.1 | 0.1 |
| 122.5 | E | 0.0 | 0.0 | 0.0 | 0.0 | 0.0 | 0.0 |
| 128.7 | E | 0.7 | 0.7 | 0.0 | 0.1 | 0.1 | 0.7 |
| 129.1 | E | 1.6 | 1.6 | 0.0 | 0.0 | 0.0 | 1.6 |
| 129.6 | E | 0.0 | 0.0 | 0.0 | 0.0 | 0.0 | 0.0 |
| 137.6 | E | 0.0 | 0.0 | 0.0 | 0.0 | 0.0 | 0.0 |
| 138.3 | A1 | 0.0 | 0.0 | 1.7 | 0.0 | 0.0 | 0.0 |
| 142.3 | A1 | 0.1 | 0.1 | 0.3 | 0.0 | 0.0 | 0.0 |
| 145.3 | A1 | 0.1 | 0.1 | 0.0 | 0.0 | 0.0 | 0.0 |
| 145.9 | E | 8.8 | 8.8 | 0.0 | 0.0 | 0.0 | 8.8 |
| 147.6 | E | 3.8 | 3.8 | 0.0 | 0.0 | 0.0 | 3.8 |
| 147.7 | E | 0.8 | 0.8 | 0.0 | 0.0 | 0.0 | 0.8 |
| 147.7 | E | 7.0 | 7.0 | 0.0 | 0.1 | 0.1 | 7.0 |
| 148.3 | A1 | 0.4 | 0.4 | 38.9 | 0.0 | 0.0 | 0.0 |
| 148.8 | E | 0.3 | 0.3 | 0.0 | 0.0 | 0.0 | 0.3 |
| 151.5 | E | 0.3 | 0.3 | 0.0 | 0.0 | 0.0 | 0.3 |
| 153.9 | A1 | 0.1 | 0.1 | 10.7 | 0.0 | 0.0 | 0.0 |
| 156.8 | A1 | 4.8 | 4.8 | 100.0 | 0.0 | 0.0 | 0.0 |
| 174.1 | A1 | 2.7 | 2.7 | 30.7 | 0.0 | 0.0 | 0.0 |
| 204.5 | A1 | 0.5 | 0.5 | 1.9 | 0.0 | 0.0 | 0.0 |
| 205.0 | A1 | 0.0 | 0.0 | 0.0 | 0.0 | 0.0 | 0.0 |
| 207.1 | A1 | 0.1 | 0.1 | 0.0 | 0.0 | 0.0 | 0.0 |
| 208.5 | A1 | 2.3 | 2.3 | 1.3 | 0.0 | 0.0 | 0.0 |
| 212.4 | A1 | 0.6 | 0.6 | 0.3 | 0.0 | 0.0 | 0.0 |
| 224.5 | A1 | 20.7 | 20.7 | 36.7 | 0.0 | 0.0 | 0.0 |
| 233.0 | A1 | 19.5 | 19.5 | 48.9 | 0.0 | 0.0 | 0.0 |
| 233.9 | A1 | 1.0 | 1.0 | 0.9 | 0.0 | 0.0 | 0.0 |
| 236.2 | A1 | 0.8 | 0.8 | 2.1 | 0.0 | 0.0 | 0.0 |
| 237.7 | A1 | 2.8 | 2.8 | 9.9 | 0.0 | 0.0 | 0.0 |
| 240.0 | A1 | 1.3 | 1.3 | 7.7 | 0.0 | 0.0 | 0.0 |
| 262.7 | E | 20.3 | 20.3 | 0.0 | 0.1 | 0.1 | 20.3 |
| 265.4 | E | 19.3 | 19.3 | 0.0 | 0.1 | 0.1 | 19.3 |
| 265.5 | E | 17.5 | 17.5 | 0.0 | 0.1 | 0.1 | 17.5 |
| 265.7 | E | 19.1 | 19.1 | 0.0 | 0.2 | 0.2 | 19.1 |
| 265.9 | E | 18.7 | 18.7 | 0.0 | 0.2 | 0.2 | 18.7 |
| 278.8 | E | 24.4 | 24.4 | 0.0 | 0.3 | 0.3 | 24.4 |

The polar modes' values are for transverse waves, and a geometry that makes a longitudinal or an oblique wave would shift them.

The Raman tensors are static ones, which hold for a laser well below the crystal's electronic transitions. On its k-mesh, r²SCAN+rVV10 gives 0.76 eV for both the gap and the smallest direct gap. The r²SCAN run for the field gives a gap of 0.79 eV on its own mesh. The laser's 2.33 eV is above every gap calculated here, so the crystal is likely to absorb the light and scatter it resonantly.

These gaps are only a guide to where absorption starts, since semilocal functionals tend to make gaps too small, a k-mesh can miss the band edges, and excitons are left out. The modes' frequencies and symmetries don't depend on the laser, but the strengths are those of scattering far from resonance, and a spectrum measured with this laser may have different ones.

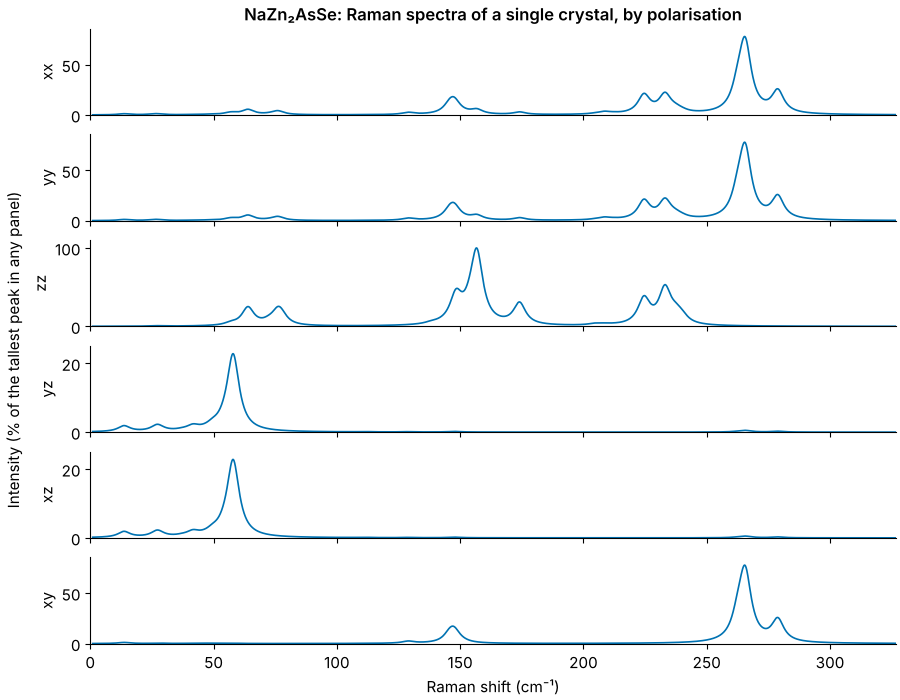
The Raman spectra of a single crystal of ordering F2-17 (R3m) at 532 nm and 300 K, with resonance left out. Each panel's two letters are the Cartesian axes along which the incoming and the scattered light are polarised, and each has its own scale. Lines are drawn 6 cm⁻¹ wide.

### Ordering F2-37 (R3m)

It stands for 18% of the polymorph at 300 K. Its modes are its own, so what follows isn't averaged with other orderings.

The modes are from r²SCAN+rVV10, and the response to a field from r²SCAN, in our DFT code.

A single crystal shows a mode's Raman tensor entry by entry. With the laser polarised along i and the analyser along j, a line's area goes as the square of the entry ij, summed over a degenerate mode's partners, times (ν₀ − ν)⁴ (n + 1)/ν, as in a powder. So turning the crystal sorts the lines by symmetry. The tensors are those calculated for the Raman spectrum, in the Cartesian axes of the relaxed cell, and are printed in its log.

The largest area is that of the mode at 158 cm⁻¹ (A1) in the geometry zz, where the squared entry is 13.9410 Å⁴/amu. With that as 100, at 532 nm and 300 K, the areas are:

| cm⁻¹ | Symmetry | xx | yy | zz | yz | xz | xy |
| --- | --- | --- | --- | --- | --- | --- | --- |
| 14.1 | E | 0.3 | 0.3 | 0.0 | 1.5 | 1.5 | 0.3 |
| 14.6 | E | 0.1 | 0.1 | 0.0 | 0.1 | 0.1 | 0.1 |
| 25.7 | A1 | 0.0 | 0.0 | 0.0 | 0.0 | 0.0 | 0.0 |
| 26.5 | E | 0.2 | 0.2 | 0.0 | 1.0 | 1.0 | 0.2 |
| 26.6 | A1 | 0.1 | 0.1 | 0.3 | 0.0 | 0.0 | 0.0 |
| 28.9 | E | 0.0 | 0.0 | 0.0 | 0.1 | 0.1 | 0.0 |
| 37.4 | E | 0.0 | 0.0 | 0.0 | 0.1 | 0.1 | 0.0 |
| 41.5 | E | 0.2 | 0.2 | 0.0 | 1.3 | 1.3 | 0.2 |
| 46.6 | A1 | 0.1 | 0.1 | 0.6 | 0.0 | 0.0 | 0.0 |
| 47.6 | E | 0.0 | 0.0 | 0.0 | 0.0 | 0.0 | 0.0 |
| 48.7 | A1 | 2.1 | 2.1 | 1.2 | 0.0 | 0.0 | 0.0 |
| 49.4 | E | 0.4 | 0.4 | 0.0 | 0.8 | 0.8 | 0.4 |
| 53.8 | E | 0.0 | 0.0 | 0.0 | 0.5 | 0.5 | 0.0 |
| 56.2 | E | 0.0 | 0.0 | 0.0 | 0.0 | 0.0 | 0.0 |
| 57.2 | A1 | 1.0 | 1.0 | 0.4 | 0.0 | 0.0 | 0.0 |
| 57.9 | E | 0.1 | 0.1 | 0.0 | 16.1 | 16.1 | 0.1 |
| 64.7 | A1 | 0.7 | 0.7 | 1.8 | 0.0 | 0.0 | 0.0 |
| 72.5 | A1 | 0.8 | 0.8 | 2.3 | 0.0 | 0.0 | 0.0 |
| 73.4 | A1 | 0.6 | 0.6 | 5.8 | 0.0 | 0.0 | 0.0 |
| 75.5 | A1 | 0.2 | 0.2 | 6.3 | 0.0 | 0.0 | 0.0 |
| 77.6 | A1 | 0.1 | 0.1 | 0.6 | 0.0 | 0.0 | 0.0 |
| 79.0 | A1 | 0.2 | 0.2 | 6.6 | 0.0 | 0.0 | 0.0 |
| 103.0 | E | 0.1 | 0.1 | 0.0 | 0.0 | 0.0 | 0.1 |
| 122.8 | E | 0.0 | 0.0 | 0.0 | 0.0 | 0.0 | 0.0 |
| 129.1 | E | 0.4 | 0.4 | 0.0 | 0.0 | 0.0 | 0.4 |
| 129.6 | E | 0.6 | 0.6 | 0.0 | 0.0 | 0.0 | 0.6 |
| 137.8 | E | 0.1 | 0.1 | 0.0 | 0.0 | 0.0 | 0.1 |
| 137.8 | E | 0.0 | 0.0 | 0.0 | 0.0 | 0.0 | 0.0 |
| 138.2 | A1 | 0.0 | 0.0 | 0.5 | 0.0 | 0.0 | 0.0 |
| 142.5 | A1 | 0.0 | 0.0 | 0.5 | 0.0 | 0.0 | 0.0 |
| 145.0 | A1 | 0.0 | 0.0 | 0.4 | 0.0 | 0.0 | 0.0 |
| 145.9 | E | 5.0 | 5.0 | 0.0 | 0.0 | 0.0 | 5.0 |
| 147.1 | E | 2.0 | 2.0 | 0.0 | 0.0 | 0.0 | 2.0 |
| 147.8 | E | 2.3 | 2.3 | 0.0 | 0.0 | 0.0 | 2.3 |
| 148.4 | E | 2.2 | 2.2 | 0.0 | 0.0 | 0.0 | 2.2 |
| 148.8 | E | 0.1 | 0.1 | 0.0 | 0.0 | 0.0 | 0.1 |
| 150.7 | A1 | 0.7 | 0.7 | 3.9 | 0.0 | 0.0 | 0.0 |
| 151.6 | E | 0.5 | 0.5 | 0.0 | 0.0 | 0.0 | 0.5 |
| 154.1 | A1 | 0.0 | 0.0 | 0.2 | 0.0 | 0.0 | 0.0 |
| 157.8 | A1 | 4.5 | 4.5 | 100.0 | 0.0 | 0.0 | 0.0 |
| 172.1 | A1 | 0.0 | 0.0 | 0.2 | 0.0 | 0.0 | 0.0 |
| 203.1 | A1 | 0.2 | 0.2 | 0.0 | 0.0 | 0.0 | 0.0 |
| 204.8 | A1 | 0.0 | 0.0 | 0.7 | 0.0 | 0.0 | 0.0 |
| 206.6 | A1 | 1.7 | 1.7 | 1.0 | 0.0 | 0.0 | 0.0 |
| 208.4 | A1 | 0.0 | 0.0 | 0.0 | 0.0 | 0.0 | 0.0 |
| 212.9 | A1 | 0.1 | 0.1 | 0.1 | 0.0 | 0.0 | 0.0 |
| 227.7 | A1 | 1.1 | 1.1 | 6.5 | 0.0 | 0.0 | 0.0 |
| 232.9 | A1 | 13.7 | 13.7 | 37.0 | 0.0 | 0.0 | 0.0 |
| 233.6 | A1 | 2.4 | 2.4 | 5.3 | 0.0 | 0.0 | 0.0 |
| 236.3 | A1 | 2.4 | 2.4 | 9.5 | 0.0 | 0.0 | 0.0 |
| 236.8 | A1 | 5.9 | 5.9 | 14.9 | 0.0 | 0.0 | 0.0 |
| 238.0 | A1 | 0.8 | 0.8 | 2.2 | 0.0 | 0.0 | 0.0 |
| 262.6 | E | 10.3 | 10.3 | 0.0 | 0.1 | 0.1 | 10.3 |
| 262.9 | E | 10.7 | 10.7 | 0.0 | 0.1 | 0.1 | 10.7 |
| 262.9 | E | 12.0 | 12.0 | 0.0 | 0.1 | 0.1 | 12.0 |
| 265.5 | E | 10.6 | 10.6 | 0.0 | 0.1 | 0.1 | 10.6 |
| 265.7 | E | 11.0 | 11.0 | 0.0 | 0.1 | 0.1 | 11.0 |
| 279.0 | E | 16.4 | 16.4 | 0.0 | 0.2 | 0.2 | 16.4 |

The polar modes' values are for transverse waves, and a geometry that makes a longitudinal or an oblique wave would shift them.

The Raman tensors are static ones, which hold for a laser well below the crystal's electronic transitions. On its k-mesh, r²SCAN+rVV10 gives 0.78 eV for both the gap and the smallest direct gap. The r²SCAN run for the field gives a gap of 0.81 eV on its own mesh. The laser's 2.33 eV is above every gap calculated here, so the crystal is likely to absorb the light and scatter it resonantly.

These gaps are only a guide to where absorption starts, since semilocal functionals tend to make gaps too small, a k-mesh can miss the band edges, and excitons are left out. The modes' frequencies and symmetries don't depend on the laser, but the strengths are those of scattering far from resonance, and a spectrum measured with this laser may have different ones.

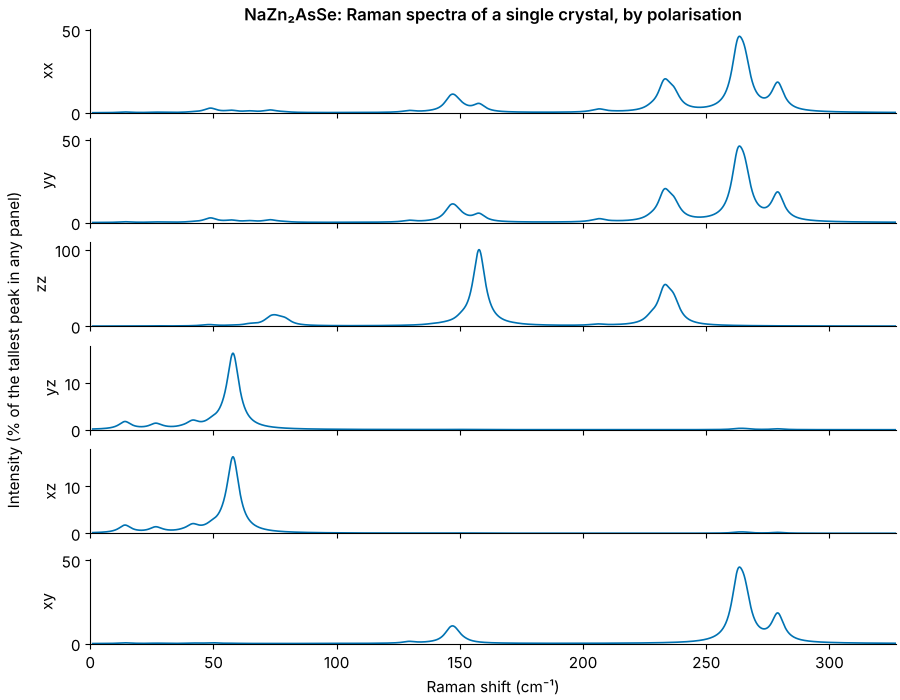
The Raman spectra of a single crystal of ordering F2-37 (R3m) at 532 nm and 300 K, with resonance left out. Each panel's two letters are the Cartesian axes along which the incoming and the scattered light are polarised, and each has its own scale. Lines are drawn 6 cm⁻¹ wide.

## Isotope shifts of the vibrations: polymorph F2 of NaZn2AsSe

### Ordering F2-56 (Cm)

It stands for 45% of the polymorph at 300 K. Its modes are its own, so what follows isn't averaged with other orderings.

The modes are from r²SCAN+rVV10, in our DFT code. The log of the vibrations tells of the occupations.

Changing an isotope changes the masses and leaves the force constants alone, so the shifts show which atoms each line belongs to. The dynamical matrix was built again from the force constants that were calculated for the vibrations at Γ, with each of the elements below in turn given another mass, and modes were paired by the overlap of their eigenvectors. A star marks a pair whose squared overlap is under 0.7, where the new mass mixes neighbouring modes and the shift means little. The masses are physical constants.

| Element | Usual mass (amu) | Substituted mass (amu) |
| --- | --- | --- |
| Se | 78.971 | 81.917 |
| Zn | 65.380 | 67.925 |

| cm⁻¹ | Symmetry | Se's share (%), and shift with ⁸²Se (cm⁻¹) | Zn's share (%), and shift with ⁶⁸Zn (cm⁻¹) |
| --- | --- | --- | --- |
| 13.9 | A′ | 22, -0.06 | 43, -0.12 |
| 14.0 | A″ | 22, -0.06 | 43, -0.12 |
| 14.9 | A′ | 29, -0.08 | 42, -0.12 |
| 14.9 | A″ | 29, -0.08 | 42, -0.12 |
| 25.9 | A′ | 24, -0.11 | 46, -0.23 |
| 26.4 | A′ | 26, -0.13 | 44, -0.22 |
| 26.6 | A′ | 19, -0.09 | 45, -0.23 |
| 26.6 | A″ | 19, -0.09 | 45, -0.23 |
| 28.7 | A′ | 30, -0.16 | 44, -0.24 |
| 28.7 | A″ | 30, -0.16 | 44, -0.24 |
| 37.6 | A′ | 31, -0.22 | 48, -0.35 |
| 37.6 | A″ | 31, -0.22 | 48, -0.35 |
| 41.7 | A′ | 25, -0.19 | 41, -0.33 |
| 41.7 | A″ | 25, -0.19 | 41, -0.33 |
| 47.3 | A′ | 19, -0.17 | 58, -0.52 |
| 47.6 | A′ | 28, -0.24 | 46, -0.42 |
| 47.6 | A″ | 28, -0.25 | 46, -0.42 |
| 48.0 | A′ | 24, -0.22 | 53, -0.49 |
| 49.5 | A′ | 21, -0.19 | 45, -0.43 |
| 49.5 | A″ | 21, -0.19 | 45, -0.43 |
| 53.7 | A′ | 27, -0.26 | 47, -0.49 |
| 53.8 | A″ | 27, -0.26 | 47, -0.49 |
| 56.0 | A″ | 24, -0.24 | 47, -0.51 |
| 56.0 | A′ | 24, -0.24 | 47, -0.51 |
| 57.2 | A′ | 19, -0.20 | 65, -0.71 |
| 58.0 | A″ | 22, -0.23 | 48, -0.53 |
| 58.0 | A′ | 22, -0.23 | 48, -0.53 |
| 65.1 | A′ | 9, -0.10 | 83, -1.02 |
| 73.3 | A′ | 9, -0.13 | 82, -1.15 |
| 73.5 | A′ | 9, -0.12 | 81, -1.13 |
| 74.1 | A′ | 9, -0.11 | 82, -1.13 |
| 75.8 | A′ | 7, -0.09 | 85, -1.22 |
| 79.3 | A′ | 12, -0.18 | 73, -1.09 |
| 103.0 | A′ | 2, -0.05 | 15, -0.30 |
| 103.3 | A″ | 2, -0.04 | 15, -0.31 |
| 128.7 | A″ | 1, -0.04 | 17, -0.43 |
| 128.8 | A′ | 1, -0.04 | 17, -0.43 |
| 129.2 | A″ | 1, -0.03 | 18, -0.46 |
| 129.3 | A′ | 1, -0.04 | 18, -0.46 |
| 129.4 | A′ | 1, -0.02 | 15, -0.38 |
| 129.5 | A″ | 1, -0.03 | 19, -0.48 |
| 129.6 | A′ | 1, -0.04 | 19, -0.49 |
| 129.7 | A″ | 1, -0.02 | 15, -0.38 |
| 137.6 | A′ | 0, 0.00 | 6, -0.15 |
| 137.6 | A″ | 0, 0.00 | 6, -0.15 |
| 138.6 | A′ | 44, -1.11 | 3, -0.08 |
| 142.5 | A′ | 53, -1.38 | 4, -0.10 |
| 145.5 | A′ | 49, -1.31 | 4, -0.10 |
| 147.1 | A′ | 49, -1.30 | 50, -1.37 |
| 147.1 | A″ | 49, -1.30 | 50, -1.37 |
| 147.5 | A″ | 47, -1.26 | 40, -1.09 |
| 147.6 | A″ | 47, -1.26 | 40, -1.09 |
| 147.7 | A″ | 47, -1.26 | 40, -1.09 |
| 147.7 | A′ | 48, -1.26 | 39, -1.07 |
| 147.7 | A′ | 47, -1.26 | 40, -1.09 |
| 147.7 | A′ | 47, -1.26 | 40, -1.09 |
| 148.3 | A′ | 48, -1.27 | 44, -1.20 |
| 148.5 | A″ | 48, -1.27 | 44, -1.20 |
| 149.9 | A′ | 59, -1.60 | 8, -0.23 |
| 151.5 | A″ | 50, -1.36 | 45, -1.27 |
| 151.5 | A′ | 50, -1.37 | 44, -1.27 |
| 151.8 | A′ | 57, -1.57 | 4, -0.12 |
| 157.3 | A′ | 60, -1.72 | 5, -0.16 |
| 175.5 | A′ | 1, -0.04 | 4, -0.14 |
| 204.4 | A′ | 8, -0.31 | 18, -0.79 |
| 205.2 | A′ | 12, -0.41 | 23, -0.91 |
| 206.5 | A′ | 12, -0.42 | 13, -0.54 |
| 207.9 | A′ | 19, -0.69 | 12, -0.51 |
| 210.4 | A′ | 14, -0.51 | 18, -0.75 |
| 228.2 | A′ | 2, -0.10 | 41, -1.71 |
| 233.0 | A′ | 6, -0.23 | 58, -2.55 |
| 234.9 | A′ | 5, -0.20 | 48, -2.08 |
| 236.3 | A′ | 3, -0.11 | 49, -2.14 |
| 236.8 | A′ | 3, -0.12 | 49, -2.17 |
| 238.0 | A′ | 2, -0.10 | 44, -1.93 |
| 262.3 | A′ | 0, 0.00 | 52, -2.58 |
| 262.3 | A″ | 0, 0.00 | 52, -2.57 |
| 262.7 | A′ | 0, 0.00 | 52, -2.58 |
| 262.7 | A″ | 0, 0.00 | 52, -2.58 |
| 265.3 | A″ | 0, 0.00 | 52, -2.61 |
| 265.4 | A′ | 0, 0.00 | 52, -2.61 |
| 265.5 | A″ | 0, 0.00 | 52, -2.61 |
| 265.6 | A′ | 0, 0.00 | 52, -2.61 |
| 265.8 | A′ | 0, 0.00 | 52, -2.61 |
| 265.8 | A″ | 0, 0.00 | 52, -2.61 |
| 279.0 | A″ | 0, 0.00 | 52, -2.74 |
| 279.0 | A′ | 0, 0.00 | 52, -2.74 |

For a small change of mass, or a mode that the element dominates, and unless the mode mixes with a near one of its own symmetry, a shift is close to ω[√(1 − s(1 − m/m′)) − 1], where m and m′ are the two masses and s is the element's share of the kinetic energy. That is exact for a diatomic molecule, and for any mode to first order in the change of mass. For the mode at 279 cm⁻¹ (A′) with ⁶⁸Zn that is 279.0 × [√(1 − 0.521 × 0.0375) − 1] = -2.74 cm⁻¹, against -2.74 from the whole matrix. The shifts are harmonic, and leave out the change of volume and the disorder of a mixture of isotopes.

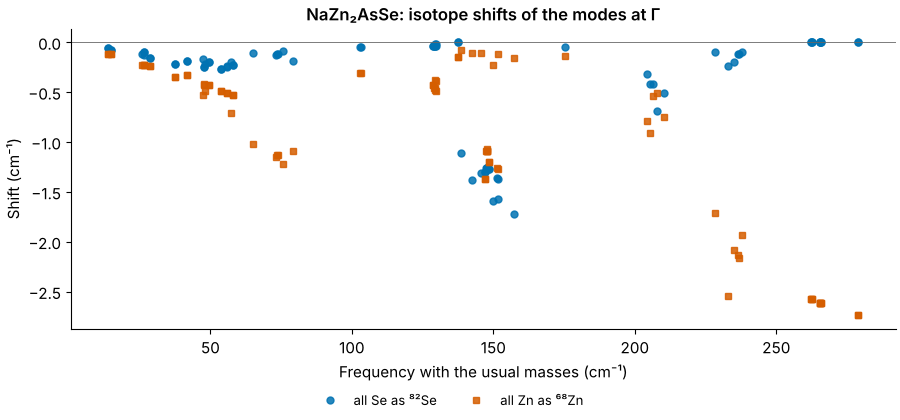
How far each real mode at Γ of ordering F2-56 (Cm) moves when all atoms of one element are given another isotope's mass.

### Ordering F2-17 (R3m)

It stands for 23% of the polymorph at 300 K. Its modes are its own, so what follows isn't averaged with other orderings.

The modes are from r²SCAN+rVV10, in our DFT code.

Changing an isotope changes the masses and leaves the force constants alone, so the shifts show which atoms each line belongs to. The dynamical matrix was built again from the force constants that were calculated for the vibrations at Γ, with each of the elements below in turn given another mass, and modes were paired by the overlap of their eigenvectors. A star marks a pair whose squared overlap is under 0.7, where the new mass mixes neighbouring modes and the shift means little. The masses are physical constants.

| Element | Usual mass (amu) | Substituted mass (amu) |
| --- | --- | --- |
| Zn | 65.380 | 67.925 |
| Se | 78.971 | 81.917 |

| cm⁻¹ | Symmetry | Zn's share (%), and shift with ⁶⁸Zn (cm⁻¹) | Se's share (%), and shift with ⁸²Se (cm⁻¹) |
| --- | --- | --- | --- |
| 13.7 | E | 43, -0.11 | 27, -0.07 |
| 14.7 | E | 43, -0.12 | 23, -0.06 |
| 25.7 | A1 | 47, -0.23 | 23, -0.11 |
| 26.7 | A1 | 43, -0.22 | 27, -0.13 |
| 27.0 | E | 44, -0.23 | 29, -0.15 |
| 28.0 | E | 44, -0.24 | 18, -0.10 |
| 37.2 | E | 48, -0.34 | 24, -0.17 |
| 41.6 | E | 41, -0.33 | 29, -0.22 |
| 46.5 | A1 | 57, -0.51 | 19, -0.17 |
| 47.2 | E | 46, -0.42 | 20, -0.17 |
| 48.8 | A1 | 53, -0.50 | 25, -0.23 |
| 49.6 | E | 46, -0.44 | 34, -0.31 |
| 53.9 | E | 47, -0.49 | 22, -0.22 |
| 55.7 | E | 47, -0.51 | 29, -0.30 |
| 57.0 | A1 | 66, -0.73 | 17, -0.19 |
| 57.9 | E | 48, -0.53 | 24, -0.25 |
| 63.9 | A1 | 83, -1.01 | 9, -0.11 |
| 72.3 | A1 | 87, -1.19 | 6, -0.08 |
| 73.5 | A1 | 77, -1.08 | 11, -0.15 |
| 73.8 | A1 | 84, -1.17 | 7, -0.09 |
| 76.1 | A1 | 76, -1.09 | 13, -0.18 |
| 77.5 | A1 | 77, -1.12 | 10, -0.14 |
| 111.1 | E | 12, -0.25 | 1, -0.03 |
| 122.5 | E | 20, -0.49 | 0, 0.00 |
| 128.7 | E | 19, -0.47 | 1, -0.03 |
| 129.1 | E | 17, -0.44 | 2, -0.04 |
| 129.6 | E | 19, -0.48 | 1, -0.04 |
| 137.6 | E | 6, -0.15 | 0, 0.00 |
| 138.3 | A1 | 3, -0.08 | 45, -1.15 |
| 142.3 | A1 | 5, -0.14 | 46, -1.20 |
| 145.3 | A1 | 3, -0.09 | 51, -1.35 |
| 145.9 | E | 50, -1.38 | 49, -1.28 |
| 147.6 | E | 40, -1.08 | 47, -1.26 |
| 147.7 | E | 39, -1.06 | 48, -1.26 |
| 147.7 | E | 40, -1.10 | 47, -1.26 |
| 148.3 | A1 | 7, -0.20 | 59, -1.59 |
| 148.8 | E | 40, -1.11 | 49, -1.31 |
| 151.5 | E | 45, -1.27 | 49, -1.34 |
| 153.9 | A1 | 6, -0.17 | 55, -1.54 |
| 156.8 | A1 | 4, -0.11 | 63, -1.80 |
| 174.1 | A1 | 4, -0.12 | 3, -0.09 |
| 204.5 | A1 | 17, -0.73 | 12, -0.45 |
| 205.0 | A1 | 23, -0.95 | 7, -0.23 |
| 207.1 | A1 | 13, -0.54 | 16, -0.58 |
| 208.5 | A1 | 10, -0.44 | 18, -0.69 |
| 212.4 | A1 | 11, -0.43 | 12, -0.46 |
| 224.5 | A1 | 54, -2.25 | 2, -0.09 |
| 233.0 | A1 | 58, -2.56 | 6, -0.23 |
| 233.9 | A1 | 53, -2.29 | 3, -0.12 |
| 236.2 | A1 | 50, -2.17 | 4, -0.18 |
| 237.7 | A1 | 45, -1.96 | 3, -0.12 |
| 240.0 | A1 | 41, -1.80 | 2, -0.06 |
| 262.7 | E | 52, -2.58 | 0, 0.00 |
| 265.4 | E | 52, -2.61 | 0, 0.00 |
| 265.5 | E | 52, -2.61 | 0, 0.00 |
| 265.7 | E | 52, -2.61 | 0, 0.00 |
| 265.9 | E | 52, -2.61 | 0, 0.00 |
| 278.8 | E | 52, -2.73 | 0, 0.00 |

For a small change of mass, or a mode that the element dominates, and unless the mode mixes with a near one of its own symmetry, a shift is close to ω[√(1 − s(1 − m/m′)) − 1], where m and m′ are the two masses and s is the element's share of the kinetic energy. That is exact for a diatomic molecule, and for any mode to first order in the change of mass. For the mode at 279 cm⁻¹ (E) with ⁶⁸Zn that is 278.8 × [√(1 − 0.521 × 0.0375) − 1] = -2.74 cm⁻¹, against -2.73 from the whole matrix. The shifts are harmonic, and leave out the change of volume and the disorder of a mixture of isotopes.

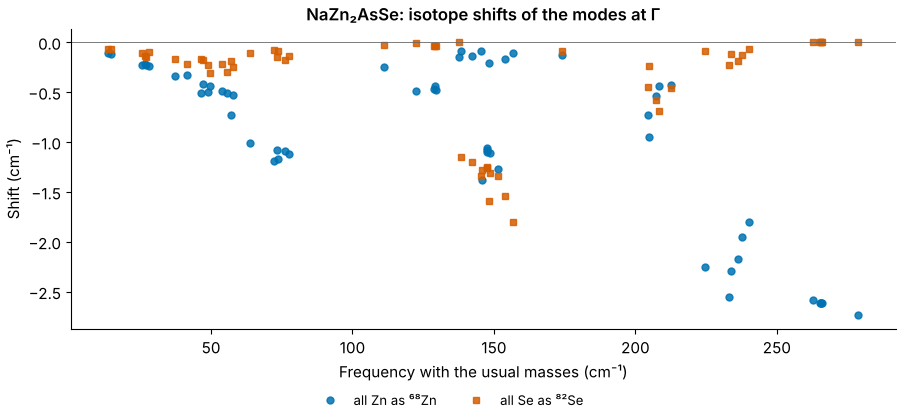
How far each real mode at Γ of ordering F2-17 (R3m) moves when all atoms of one element are given another isotope's mass.

### Ordering F2-37 (R3m)

It stands for 18% of the polymorph at 300 K. Its modes are its own, so what follows isn't averaged with other orderings.

The modes are from r²SCAN+rVV10, in our DFT code.

Changing an isotope changes the masses and leaves the force constants alone, so the shifts show which atoms each line belongs to. The dynamical matrix was built again from the force constants that were calculated for the vibrations at Γ, with each of the elements below in turn given another mass, and modes were paired by the overlap of their eigenvectors. A star marks a pair whose squared overlap is under 0.7, where the new mass mixes neighbouring modes and the shift means little. The masses are physical constants.

| Element | Usual mass (amu) | Substituted mass (amu) |
| --- | --- | --- |
| Se | 78.971 | 81.917 |
| Zn | 65.380 | 67.925 |

| cm⁻¹ | Symmetry | Se's share (%), and shift with ⁸²Se (cm⁻¹) | Zn's share (%), and shift with ⁶⁸Zn (cm⁻¹) |
| --- | --- | --- | --- |
| 14.1 | E | 20, -0.05 | 44, -0.12 |
| 14.6 | E | 30, -0.08 | 42, -0.12 |
| 25.7 | A1 | 22, -0.10 | 48, -0.24 |
| 26.5 | E | 18, -0.09 | 44, -0.23 |
| 26.6 | A1 | 28, -0.14 | 42, -0.22 |
| 28.9 | E | 36, -0.19 | 44, -0.24 |
| 37.4 | E | 31, -0.21 | 48, -0.35 |
| 41.5 | E | 25, -0.19 | 41, -0.33 |
| 46.6 | A1 | 18, -0.15 | 59, -0.53 |
| 47.6 | E | 31, -0.27 | 46, -0.42 |
| 48.7 | A1 | 28, -0.25 | 49, -0.46 |
| 49.4 | E | 19, -0.17 | 45, -0.43 |
| 53.8 | E | 23, -0.22 | 47, -0.49 |
| 56.2 | E | 24, -0.24 | 47, -0.51 |
| 57.2 | A1 | 19, -0.20 | 64, -0.70 |
| 57.9 | E | 23, -0.24 | 48, -0.53 |
| 64.7 | A1 | 9, -0.11 | 84, -1.03 |
| 72.5 | A1 | 8, -0.11 | 84, -1.15 |
| 73.4 | A1 | 7, -0.09 | 87, -1.20 |
| 75.5 | A1 | 7, -0.10 | 85, -1.21 |
| 77.6 | A1 | 9, -0.13 | 78, -1.14 |
| 79.0 | A1 | 12, -0.18 | 73, -1.09 |
| 103.0 | E | 2, -0.05 | 16, -0.31 |
| 122.8 | E | 0, 0.00 | 20, -0.49 |
| 129.1 | E | 1, -0.03 | 18, -0.45 |
| 129.6 | E | 1, -0.02 | 15, -0.38 |
| 137.8 | E | 0, 0.00 | 5, -0.13 |
| 137.8 | E | 0, 0.00 | 5, -0.14 |
| 138.2 | A1 | 47, -1.19 | 4, -0.10 |
| 142.5 | A1 | 53, -1.38 | 3, -0.09 |
| 145.0 | A1 | 45, -1.19 | 5, -0.15 |
| 145.9 | E | 49, -1.28 | 50, -1.38 |
| 147.1 | E | 49, -1.30 | 50, -1.37 |
| 147.8 | E | 48, -1.26 | 40, -1.10 |
| 148.4 | E | 48, -1.27 | 43, -1.20 |
| 148.8 | E | 49, -1.31 | 40, -1.11 |
| 150.7 | A1 | 57, -1.58 | 5, -0.14 |
| 151.6 | E | 50, -1.36 | 45, -1.27 |
| 154.1 | A1 | 58, -1.63 | 4, -0.13 |
| 157.8 | A1 | 63, -1.79 | 4, -0.12 |
| 172.1 | A1 | 4, -0.11 | 6, -0.20 |
| 203.1 | A1 | 8, -0.30 | 24, -0.98 |
| 204.8 | A1 | 6, -0.22 | 24, -0.99 |
| 206.6 | A1 | 12, -0.43 | 13, -0.53 |
| 208.4 | A1 | 19, -0.71 | 11, -0.47 |
| 212.9 | A1 | 15, -0.57 | 7, -0.28 |
| 227.7 | A1 | 2, -0.10 | 49, -2.10 |
| 232.9 | A1 | 6, -0.23 | 58, -2.55 |
| 233.6 | A1 | 3, -0.13 | 50, -2.13 |
| 236.3 | A1 | 4, -0.16 | 49, -2.13 |
| 236.8 | A1 | 4, -0.15 | 45, -1.96 |
| 238.0 | A1 | 2, -0.09 | 44, -1.91 |
| 262.6 | E | 0, 0.00 | 52, -2.58 |
| 262.9 | E | 0, 0.00 | 52, -2.58 |
| 262.9 | E | 0, 0.00 | 52, -2.58 |
| 265.5 | E | 0, 0.00 | 52, -2.61 |
| 265.7 | E | 0, 0.00 | 52, -2.61 |
| 279.0 | E | 0, 0.00 | 52, -2.74 |

For a small change of mass, or a mode that the element dominates, and unless the mode mixes with a near one of its own symmetry, a shift is close to ω[√(1 − s(1 − m/m′)) − 1], where m and m′ are the two masses and s is the element's share of the kinetic energy. That is exact for a diatomic molecule, and for any mode to first order in the change of mass. For the mode at 279 cm⁻¹ (E) with ⁶⁸Zn that is 279.0 × [√(1 − 0.521 × 0.0375) − 1] = -2.74 cm⁻¹, against -2.74 from the whole matrix. The shifts are harmonic, and leave out the change of volume and the disorder of a mixture of isotopes.

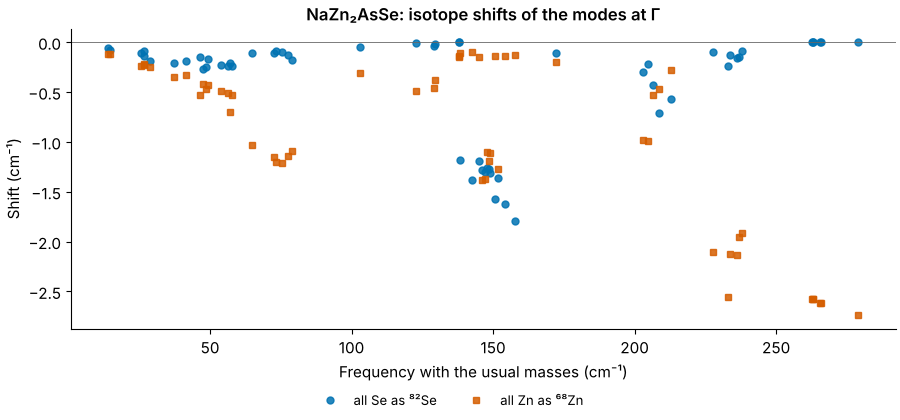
How far each real mode at Γ of ordering F2-37 (R3m) moves when all atoms of one element are given another isotope's mass.

## The linear electro-optic effect: polymorph F2 of NaZn2AsSe

### Ordering F2-17 (R3m)

It stands for 23% of the polymorph at 300 K. Its modes are its own, so what follows isn't averaged with other orderings.

The modes are from r²SCAN+rVV10, and the response to a field from r²SCAN, in our DFT code.

A field changes the inverse of ε∞ by r times the field, which is the linear electro-optic effect. In a field too fast for the crystal to change its shape, r has two parts. The electrons' is −4d/n⁴ along a principal axis, from the second-harmonic tensor d that was calculated with the piezoelectricity. In pm/V, with the light's pairs xx, yy, zz, yz, xz and xy as rows and the field along x, y and z as columns, it is:

```
 0.000  -0.451   0.103
 0.000   0.451   0.103
 0.000   0.000  -1.731
 0.000   0.144   0.000
 0.144   0.000   0.000
-0.451   0.000   0.000
```

The ions' part comes from modes that both carry a dipole p and have a Raman tensor R. A field E moves the mode by p·E/ω², which changes ε∞ by 4πR/V times that. The dipoles and tensors are those calculated for the infrared and Raman spectra. Each mode gives the following to r₃₃, the largest entry of the whole, and to its own largest entry, in pm/V:

| cm⁻¹ | Symmetry | Size of p (e/√amu) | Size of R (Å²/√amu) | To r₃₃ | Its largest |
| --- | --- | --- | --- | --- | --- |
| 13.7 | E | 0.0010 | 0.100 | 0.0000 | 0.0017 |
| 14.7 | E | 0.0013 | 0.016 | 0.0000 | 0.0003 |
| 25.7 | A1 | 0.0058 | 0.063 | -0.0007 | 0.0031 |
| 26.7 | A1 | 0.0090 | 0.060 | -0.0087 | 0.0087 |
| 27.0 | E | 0.0080 | 0.144 | 0.0000 | 0.0063 |
| 28.0 | E | 0.0009 | 0.109 | 0.0000 | 0.0004 |
| 37.2 | E | 0.0091 | 0.078 | 0.0000 | 0.0020 |
| 41.6 | E | 0.0107 | 0.226 | 0.0000 | 0.0051 |
| 46.5 | A1 | 0.0432 | 0.014 | -0.0039 | 0.0039 |
| 47.2 | E | 0.0209 | 0.116 | 0.0000 | 0.0027 |
| 48.8 | A1 | 0.0584 | 0.031 | -0.0028 | 0.0043 |
| 49.6 | E | 0.0009 | 0.220 | 0.0000 | 0.0003 |
| 53.9 | E | 0.0166 | 0.207 | 0.0000 | 0.0044 |
| 55.7 | E | 0.0028 | 0.193 | 0.0000 | 0.0007 |
| 57.0 | A1 | 0.0176 | 0.300 | -0.0170 | 0.0170 |
| 57.9 | E | 0.0016 | 1.149 | 0.0000 | 0.0022 |
| 63.9 | A1 | 0.4118 | 0.767 | -1.0316 | 1.0316 |
| 72.3 | A1 | 0.0384 | 0.278 | -0.0302 | 0.0302 |
| 73.5 | A1 | 0.0185 | 0.123 | -0.0047 | 0.0047 |
| 73.8 | A1 | 0.0078 | 0.031 | 0.0001 | 0.0003 |
| 76.1 | A1 | 0.0284 | 0.755 | -0.0490 | 0.0490 |
| 77.5 | A1 | 0.0268 | 0.458 | 0.0325 | 0.0325 |
| 111.1 | E | 0.1684 | 0.200 | 0.0000 | 0.0073 |
| 122.5 | E | 0.0638 | 0.072 | 0.0000 | 0.0009 |
| 128.7 | E | 0.0883 | 0.406 | 0.0000 | 0.0060 |
| 129.1 | E | 0.1517 | 0.607 | 0.0000 | 0.0158 |
| 129.6 | E | 0.0093 | 0.079 | 0.0000 | 0.0002 |
| 137.6 | E | 0.3119 | 0.099 | 0.0000 | 0.0045 |
| 138.3 | A1 | 0.1415 | 0.336 | -0.0397 | 0.0397 |
| 142.3 | A1 | 0.1290 | 0.207 | 0.0157 | 0.0157 |
| 145.3 | A1 | 0.0325 | 0.138 | 0.0013 | 0.0013 |
| 145.9 | E | 0.1479 | 1.584 | 0.0000 | 0.0317 |
| 147.6 | E | 0.6323 | 1.054 | 0.0000 | 0.0876 |
| 147.7 | E | 0.2646 | 0.479 | 0.0000 | 0.0164 |
| 147.7 | E | 0.8571 | 1.437 | 0.0000 | 0.1613 |
| 148.3 | A1 | 0.4822 | 1.703 | -0.5905 | 0.5905 |
| 148.8 | E | 0.8406 | 0.278 | 0.0000 | 0.0301 |
| 151.5 | E | 0.6482 | 0.324 | 0.0000 | 0.0263 |
| 153.9 | A1 | 0.1276 | 0.921 | -0.0787 | 0.0787 |
| 156.8 | A1 | 0.2211 | 2.965 | -0.4073 | 0.4073 |
| 174.1 | A1 | 0.9768 | 1.861 | 0.8833 | 0.8833 |
| 204.5 | A1 | 0.0241 | 0.594 | 0.0045 | 0.0045 |
| 205.0 | A1 | 0.0501 | 0.110 | -0.0013 | 0.0013 |
| 207.1 | A1 | 0.0176 | 0.124 | 0.0000 | 0.0003 |
| 208.5 | A1 | 0.0678 | 0.874 | 0.0102 | 0.0102 |
| 212.4 | A1 | 0.1230 | 0.444 | 0.0088 | 0.0088 |
| 224.5 | A1 | 0.3045 | 3.368 | 0.2231 | 0.2231 |
| 233.0 | A1 | 0.0062 | 3.683 | 0.0050 | 0.0050 |
| 233.9 | A1 | 0.1006 | 0.669 | 0.0110 | 0.0110 |
| 236.2 | A1 | 0.0042 | 0.762 | 0.0007 | 0.0007 |
| 237.7 | A1 | 0.0434 | 1.572 | -0.0154 | 0.0154 |
| 240.0 | A1 | 0.0268 | 1.291 | 0.0083 | 0.0083 |
| 262.7 | E | 0.5295 | 3.902 | 0.0000 | 0.0858 |
| 265.4 | E | 0.5367 | 3.835 | 0.0000 | 0.0839 |
| 265.5 | E | 0.5373 | 3.647 | 0.0000 | 0.0798 |
| 265.7 | E | 0.5451 | 3.824 | 0.0000 | 0.0846 |
| 265.9 | E | 0.5577 | 3.781 | 0.0000 | 0.0855 |
| 278.8 | E | 0.5487 | 4.493 | 0.0000 | 0.0907 |

Together with the electrons' part, the tensor at zero strain is:

```
 0.000   0.106   0.527
 0.000  -0.106   0.527
 0.000   0.000  -2.808
 0.000   0.247   0.000
 0.247   0.000   0.000
 0.106   0.000   0.000
```

So r₃₃ is -1.731 from the electrons plus -1.077 from the ions, or -2.808 pm/V. The bound on d gives an error of 0.936, an error of 0.297 Å² in each atom's Raman slopes 0.073, the tests of the frequencies 0.003 and the error of ε∞ 0.416, which is 1.027 in quadrature. A slow field also strains the crystal, which adds a part that isn't included. The light's frequency is taken as zero.

The error bars are numerical, and rounded up. They leave out the functional's own error, which is usually the larger, and all effects of temperature.

### Ordering F2-37 (R3m)

It stands for 18% of the polymorph at 300 K. Its modes are its own, so what follows isn't averaged with other orderings.

The modes are from r²SCAN+rVV10, and the response to a field from r²SCAN, in our DFT code.

A field changes the inverse of ε∞ by r times the field, which is the linear electro-optic effect. In a field too fast for the crystal to change its shape, r has two parts. The electrons' is −4d/n⁴ along a principal axis, from the second-harmonic tensor d that was calculated with the piezoelectricity. In pm/V, with the light's pairs xx, yy, zz, yz, xz and xy as rows and the field along x, y and z as columns, it is:

```
-0.237   0.000  -0.149
 0.237   0.000  -0.149
 0.000   0.000   0.538
 0.000  -0.209   0.000
-0.209   0.000   0.000
 0.000   0.237   0.000
```

The ions' part comes from modes that both carry a dipole p and have a Raman tensor R. A field E moves the mode by p·E/ω², which changes ε∞ by 4πR/V times that. The dipoles and tensors are those calculated for the infrared and Raman spectra. Each mode gives the following to r₃₃, the largest entry of the whole, and to its own largest entry, in pm/V:

| cm⁻¹ | Symmetry | Size of p (e/√amu) | Size of R (Å²/√amu) | To r₃₃ | Its largest |
| --- | --- | --- | --- | --- | --- |
| 14.1 | E | 0.0028 | 0.103 | 0.0000 | 0.0053 |
| 14.6 | E | 0.0009 | 0.039 | 0.0000 | 0.0004 |
| 25.7 | A1 | 0.0233 | 0.005 | -0.0031 | 0.0031 |
| 26.5 | E | 0.0008 | 0.157 | 0.0000 | 0.0007 |
| 26.6 | A1 | 0.0143 | 0.047 | -0.0119 | 0.0119 |
| 28.9 | E | 0.0048 | 0.057 | 0.0000 | 0.0011 |
| 37.4 | E | 0.0104 | 0.066 | 0.0000 | 0.0020 |
| 41.5 | E | 0.0104 | 0.277 | 0.0000 | 0.0062 |
| 46.6 | A1 | 0.0599 | 0.118 | 0.0428 | 0.0428 |
| 47.6 | E | 0.0209 | 0.024 | 0.0000 | 0.0009 |
| 48.7 | A1 | 0.0210 | 0.297 | 0.0196 | 0.0196 |
| 49.4 | E | 0.0086 | 0.284 | 0.0000 | 0.0032 |
| 53.8 | E | 0.0123 | 0.196 | 0.0000 | 0.0033 |
| 56.2 | E | 0.0043 | 0.044 | 0.0000 | 0.0002 |
| 57.2 | A1 | 0.0015 | 0.229 | 0.0007 | 0.0007 |
| 57.9 | E | 0.0002 | 1.220 | 0.0000 | 0.0003 |
| 64.7 | A1 | 0.4057 | 0.305 | 0.3519 | 0.3519 |
| 72.5 | A1 | 0.0407 | 0.373 | 0.0353 | 0.0353 |
| 73.4 | A1 | 0.0022 | 0.498 | -0.0030 | 0.0030 |
| 75.5 | A1 | 0.0695 | 0.496 | -0.0945 | 0.0945 |
| 77.6 | A1 | 0.0218 | 0.162 | -0.0086 | 0.0086 |
| 79.0 | A1 | 0.0161 | 0.538 | -0.0215 | 0.0215 |
| 103.0 | E | 0.1251 | 0.146 | 0.0000 | 0.0043 |
| 122.8 | E | 0.0667 | 0.063 | 0.0000 | 0.0007 |
| 129.1 | E | 0.1187 | 0.413 | 0.0000 | 0.0083 |
| 129.6 | E | 0.1446 | 0.482 | 0.0000 | 0.0117 |
| 137.8 | E | 0.3375 | 0.163 | 0.0000 | 0.0076 |
| 137.8 | E | 0.2653 | 0.065 | 0.0000 | 0.0022 |
| 138.2 | A1 | 0.2076 | 0.241 | 0.0393 | 0.0393 |
| 142.5 | A1 | 0.2231 | 0.238 | 0.0418 | 0.0418 |
| 145.0 | A1 | 0.1047 | 0.244 | -0.0185 | 0.0185 |
| 145.9 | E | 0.1390 | 1.562 | 0.0000 | 0.0293 |
| 147.1 | E | 0.4602 | 0.991 | 0.0000 | 0.0603 |
| 147.8 | E | 0.6446 | 1.079 | 0.0000 | 0.0910 |
| 148.4 | E | 0.6449 | 1.049 | 0.0000 | 0.0882 |
| 148.8 | E | 0.8424 | 0.264 | 0.0000 | 0.0287 |
| 150.7 | A1 | 0.2669 | 0.822 | -0.1339 | 0.1339 |
| 151.6 | E | 0.7067 | 0.509 | 0.0000 | 0.0440 |
| 154.1 | A1 | 0.2579 | 0.188 | -0.0277 | 0.0277 |
| 157.8 | A1 | 0.0008 | 3.899 | -0.0020 | 0.0020 |
| 172.1 | A1 | 1.0349 | 0.197 | 0.1084 | 0.1084 |
| 203.1 | A1 | 0.0032 | 0.278 | -0.0001 | 0.0001 |
| 204.8 | A1 | 0.0606 | 0.427 | 0.0093 | 0.0093 |
| 206.6 | A1 | 0.0092 | 0.978 | -0.0016 | 0.0016 |
| 208.4 | A1 | 0.0596 | 0.145 | -0.0008 | 0.0011 |
| 212.9 | A1 | 0.1446 | 0.238 | -0.0071 | 0.0071 |
| 227.7 | A1 | 0.2914 | 1.498 | 0.1161 | 0.1161 |
| 232.9 | A1 | 0.0047 | 4.129 | -0.0043 | 0.0043 |
| 233.6 | A1 | 0.0540 | 1.645 | -0.0188 | 0.0188 |
| 236.3 | A1 | 0.0040 | 1.972 | -0.0018 | 0.0018 |
| 236.8 | A1 | 0.0252 | 2.695 | 0.0144 | 0.0144 |
| 238.0 | A1 | 0.0221 | 1.010 | -0.0048 | 0.0048 |
| 262.6 | E | 0.5411 | 3.647 | 0.0000 | 0.0820 |
| 262.9 | E | 0.5405 | 3.711 | 0.0000 | 0.0832 |
| 262.9 | E | 0.5305 | 3.936 | 0.0000 | 0.0865 |
| 265.5 | E | 0.5348 | 3.737 | 0.0000 | 0.0811 |
| 265.7 | E | 0.5616 | 3.812 | 0.0000 | 0.0867 |
| 279.0 | E | 0.5504 | 4.832 | 0.0000 | 0.0976 |

Together with the electrons' part, the tensor at zero strain is:

```
-0.304   0.000  -0.295
 0.304   0.000  -0.295
 0.000   0.000   0.954
 0.000  -0.226   0.000
-0.226   0.000   0.000
 0.000   0.304   0.000
```

So r₃₃ is 0.538 from the electrons plus 0.415 from the ions, or 0.954 pm/V. The bound on d gives an error of 0.439, an error of 1.53 Å² in each atom's Raman slopes 0.383, the tests of the frequencies 0.001 and the error of ε∞ 0.138, which is 0.599 in quadrature. A slow field also strains the crystal, which adds a part that isn't included. The light's frequency is taken as zero.

The error bars are numerical, and rounded up. They leave out the functional's own error, which is usually the larger, and all effects of temperature.

## Thermal expansion and heat capacity of polymorph F2

The phonons here are calculated in the learned interatomic potential that was used for the structure search.

A harmonic crystal doesn't expand. A real one does because its frequencies change with strain, so that straining it can lower the phonons' free energy at the cost of some elastic energy. Two routes are taken. The first expands to first order about the static structure, which gives every direction. The second finds the least of the free energy over several volumes, which also gives the bulk modulus against temperature, but it keeps the static shape of the cell at each volume. Neither includes the change of frequency that the phonons' own amplitudes bring.

Polymorph F2 is an ensemble of orderings. The values are for ordering F2-56 (Cm, 30 atoms), ordering F2-17 (P1, 30 atoms), ordering F2-37 (Cm, 30 atoms) and ordering F2-32 (R3m, 30 atoms), which stand for 45%, 23%, 18% and 14% of its weight at 300 K, each for itself and for any uncalculated orderings that are assigned to it. Its values are their averages with those weights, scaled to add up to one, at every temperature, and a spread is their weighted standard deviation. Each is a periodic ordering, so disorder within a crystal isn't included.

### Ordering F2-56

The ordering (Cm, 30 atoms) was taken from DFT and relaxed again in the learned potential, since phonons need a structure at rest in the forces that are used. Its volume went from 21.044 to 21.457 Å³ per atom, a change of 2.0%, and the furthest that an atom moved within the cell was 0.036 Å. The conventional cell is then a = 7.103, b = 4.101 and c = 44.260 Å, with α = 90.0°, β = 93.1° and γ = 90.0°.

The force constants come from moving each of the 30 atoms of the primitive cell by ±0.02 Å along three axes, in a supercell of 630 atoms whose shortest repeat is 18.8 Å. On a mesh of 20×20×2 wave vectors, which avoids Γ, the frequencies reach 8.74 THz and average 4.30 THz. The lowest is 0.20 THz, so none is imaginary.

The mesh's modes are spread as follows, per atom of the crystal. Each mode is divided among the elements by their shares of its kinetic energy.

| Frequency (THz) | All | Se | Na | As | Zn |
| --- | --- | --- | --- | --- | --- |
| 0.00 to 0.29 | 0.0005 | 0.0001 | 0.0000 | 0.0001 | 0.0002 |
| 0.29 to 0.58 | 0.0033 | 0.0009 | 0.0002 | 0.0008 | 0.0014 |
| 0.58 to 0.87 | 0.0098 | 0.0025 | 0.0007 | 0.0023 | 0.0042 |
| 0.87 to 1.17 | 0.0276 | 0.0065 | 0.0017 | 0.0054 | 0.0139 |
| 1.17 to 1.46 | 0.1307 | 0.0181 | 0.0058 | 0.0110 | 0.0958 |
| 1.46 to 1.75 | 0.1513 | 0.0306 | 0.0050 | 0.0265 | 0.0892 |
| 1.75 to 2.04 | 0.1643 | 0.0376 | 0.0065 | 0.0438 | 0.0765 |
| 2.04 to 2.33 | 0.1698 | 0.0337 | 0.0059 | 0.0412 | 0.0890 |
| 2.33 to 2.62 | 0.1221 | 0.0218 | 0.0043 | 0.0225 | 0.0734 |
| 2.62 to 2.91 | 0.1180 | 0.0295 | 0.0120 | 0.0175 | 0.0590 |
| 2.91 to 3.20 | 0.1468 | 0.0327 | 0.0269 | 0.0193 | 0.0679 |
| 3.20 to 3.50 | 0.0332 | 0.0058 | 0.0103 | 0.0052 | 0.0120 |
| 3.50 to 3.79 | 0.1127 | 0.0092 | 0.0787 | 0.0072 | 0.0175 |
| 3.79 to 4.08 | 0.1794 | 0.0270 | 0.1175 | 0.0118 | 0.0230 |
| 4.08 to 4.37 | 0.1637 | 0.0396 | 0.0815 | 0.0158 | 0.0269 |
| 4.37 to 4.66 | 0.3168 | 0.1328 | 0.0865 | 0.0137 | 0.0838 |
| 4.66 to 4.95 | 0.1308 | 0.0477 | 0.0361 | 0.0128 | 0.0341 |
| 4.95 to 5.24 | 0.1997 | 0.0461 | 0.0572 | 0.0282 | 0.0682 |
| 5.24 to 5.53 | 0.1250 | 0.0383 | 0.0228 | 0.0152 | 0.0488 |
| 5.53 to 5.83 | 0.0825 | 0.0262 | 0.0154 | 0.0113 | 0.0296 |
| 5.83 to 6.12 | 0.0219 | 0.0016 | 0.0057 | 0.0059 | 0.0087 |
| 6.12 to 6.41 | 0.1245 | 0.0069 | 0.0093 | 0.0514 | 0.0569 |
| 6.41 to 6.70 | 0.0532 | 0.0025 | 0.0040 | 0.0228 | 0.0239 |
| 6.70 to 6.99 | 0.0183 | 0.0005 | 0.0016 | 0.0061 | 0.0101 |
| 6.99 to 7.28 | 0.0272 | 0.0003 | 0.0010 | 0.0117 | 0.0142 |
| 7.28 to 7.57 | 0.0412 | 0.0003 | 0.0007 | 0.0196 | 0.0206 |
| 7.57 to 7.86 | 0.0395 | 0.0002 | 0.0005 | 0.0193 | 0.0195 |
| 7.86 to 8.16 | 0.1080 | 0.0002 | 0.0006 | 0.0552 | 0.0520 |
| 8.16 to 8.45 | 0.1422 | 0.0005 | 0.0012 | 0.0771 | 0.0634 |
| 8.45 to 8.74 | 0.0362 | 0.0001 | 0.0003 | 0.0194 | 0.0164 |

#### Heat capacity and entropy

With x = hν/kT, a mode adds k·x²eˣ/(eˣ − 1)² to the heat capacity, k[x/(eˣ − 1) − ln(1 − e⁻ˣ)] to the entropy, and hν/2 + kT ln(1 − e⁻ˣ) to the free energy. These are averaged over the mesh, and given per atom. The mean square frequency is 22.61 THz², which corresponds to a Debye temperature of (h/k)·√(5⟨ν²⟩/3) = 295 K.

| T (K) | Free energy (meV) | Energy (meV) | Entropy (k) | Cv (k) | Cv (J/(g K)) |
| --- | --- | --- | --- | --- | --- |
| 0 | 26.67 | 26.67 | 0.0000 | 0.0000 | 0.0000 |
| 30 | 26.51 | 27.09 | 0.2249 | 0.5173 | 0.0699 |
| 40 | 26.24 | 27.67 | 0.4155 | 0.8224 | 0.1111 |
| 50 | 25.79 | 28.50 | 0.6310 | 1.1158 | 0.1508 |
| 75 | 23.81 | 31.59 | 1.2032 | 1.7103 | 0.2311 |
| 100 | 20.62 | 35.73 | 1.7531 | 2.1024 | 0.2841 |
| 125 | 16.30 | 40.55 | 2.2513 | 2.3539 | 0.3181 |
| 150 | 10.96 | 45.81 | 2.6960 | 2.5185 | 0.3403 |
| 200 | −2.34 | 57.11 | 3.4497 | 2.7078 | 0.3659 |
| 250 | −18.57 | 69.01 | 4.0655 | 2.8058 | 0.3792 |
| 300 | −37.23 | 81.23 | 4.5825 | 2.8623 | 0.3868 |
| 350 | −57.96 | 93.65 | 5.0266 | 2.8975 | 0.3915 |
| 400 | −80.47 | 106.19 | 5.4151 | 2.9209 | 0.3947 |
| 450 | −104.56 | 118.81 | 5.7601 | 2.9371 | 0.3969 |
| 500 | −130.06 | 131.49 | 6.0702 | 2.9489 | 0.3985 |
| 600 | −184.76 | 156.97 | 6.6094 | 2.9643 | 0.4006 |
| 700 | −243.73 | 182.56 | 7.0671 | 2.9737 | 0.4018 |
| 800 | −306.38 | 208.22 | 7.4646 | 2.9798 | 0.4027 |
| 900 | −372.25 | 233.91 | 7.8158 | 2.9840 | 0.4032 |
| 1000 | −440.98 | 259.64 | 8.1304 | 2.9870 | 0.4036 |

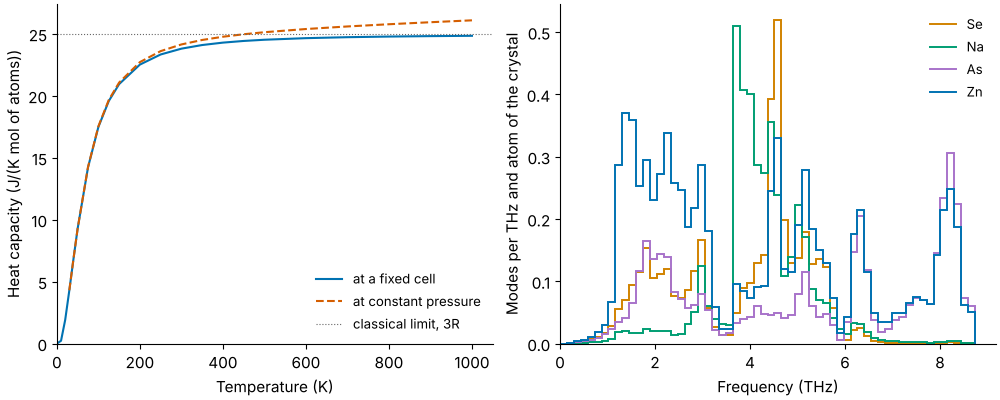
The lattice's heat capacity in ordering F2-56 (left), and the density of the phonons from which it comes, divided among the elements by their shares of each mode's kinetic energy (right).

#### Stiffness

The cell was strained by ±0.6% in each of the six Voigt directions, with shears as engineering strains, and its atoms were relaxed each time. x, y and z are the Cartesian axes in which the conventional cell's unit vectors are a = (−1.000, 0.000, 0.000), b = (0.000, 1.000, 0.000), c = (0.053, 0.000, −0.999). Stresses are in GPa, and positive in tension.

| Strain | xx | yy | zz | yz | xz | xy | Energy (meV/atom) | Largest shift (Å) |
| --- | --- | --- | --- | --- | --- | --- | --- | --- |
| +xx | 0.686 | 0.243 | 0.093 | 0.000 | 0.000 | 0.000 | 0.277 | 0.012 |
| −xx | −0.703 | −0.254 | −0.094 | 0.000 | 0.003 | 0.000 | 0.281 | 0.013 |
| +yy | 0.245 | 0.683 | 0.093 | 0.000 | 0.001 | 0.000 | 0.278 | 0.013 |
| −yy | −0.252 | −0.705 | −0.094 | 0.000 | −0.002 | 0.000 | 0.284 | 0.013 |
| +zz | 0.090 | 0.090 | 0.352 | 0.000 | 0.000 | 0.000 | 0.144 | 0.010 |
| −zz | −0.097 | −0.097 | −0.358 | 0.000 | 0.000 | 0.000 | 0.146 | 0.010 |
| +yz | 0.000 | −0.001 | −0.002 | 0.102 | −0.001 | 0.001 | 0.043 | 0.011 |
| −yz | 0.000 | −0.001 | −0.002 | −0.102 | −0.001 | −0.001 | 0.043 | 0.011 |
| +xz | −0.002 | 0.001 | −0.002 | 0.000 | 0.102 | 0.000 | 0.043 | 0.010 |
| −xz | 0.001 | −0.002 | −0.002 | 0.000 | −0.101 | 0.000 | 0.043 | 0.011 |
| +xy | −0.002 | 0.000 | 0.000 | 0.002 | 0.000 | 0.223 | 0.092 | 0.010 |
| −xy | −0.002 | 0.000 | 0.000 | −0.002 | 0.000 | −0.223 | 0.092 | 0.010 |

Each column of the stiffness is the difference between two such stresses over 0.012. So C₁₁ = (0.686 − (−0.703))/0.012 = 115.7 GPa. Making the matrix symmetric and giving it the relaxed structure's symmetry changes no entry by more than 0.1 GPa.

| C (GPa) | xx | yy | zz | yz | xz | xy |
| --- | --- | --- | --- | --- | --- | --- |
| xx | 115.7 | 41.4 | 15.6 | 0.0 | −0.2 | 0.0 |
| yy | 41.4 | 115.7 | 15.6 | 0.0 | 0.2 | 0.0 |
| zz | 15.6 | 15.6 | 59.2 | 0.0 | 0.0 | 0.0 |
| yz | 0.0 | 0.0 | 0.0 | 16.9 | 0.0 | 0.2 |
| xz | −0.2 | 0.2 | 0.0 | 0.0 | 16.9 | 0.0 |
| xy | 0.0 | 0.0 | 0.0 | 0.2 | 0.0 | 37.1 |

Its least eigenvalue is 16.9 GPa, so it resists every strain. Its inverse is the compliance S, and one over the sum of S's upper left nine entries is the static bulk modulus under even pressure, 41.3 GPa.

#### Grüneisen parameters

The force constants were calculated again in each of the twelve strained cells. A mode with eigenvector e and angular frequency ω then has γᵢ = −⟨e|∂D/∂εᵢ|e⟩/(2ω²) = −∂ln ω/∂εᵢ, where D is the dynamical matrix, and its volume parameter is the mean of γ along x, y and z. The optical modes at Γ are these. Each tensor is given the relaxed structure's symmetry, since a supercell can have less. Modes within 0.005 THz share their mean. No separate long-range electric term is added to the phonons, so the splitting of longitudinal from transverse optical modes is missing at Γ and rough near it.

| Mode | THz | Mostly | γ xx | γ yy | γ zz | γ volume |
| --- | --- | --- | --- | --- | --- | --- |
| 4 | 0.40 | Zn 43% | 1.90 | 1.90 | 3.27 | 2.35 |
| 5 | 0.40 | Zn 43% | 1.90 | 1.90 | 3.27 | 2.35 |
| 6 | 0.44 | Zn 42% | 0.91 | 0.91 | 3.19 | 1.67 |
| 7 | 0.44 | Zn 42% | 0.91 | 0.91 | 3.19 | 1.67 |
| 8 | 0.74 | Zn 46% | 1.17 | 1.17 | 0.48 | 0.94 |
| 9 | 0.77 | Zn 44% | 1.10 | 1.10 | 1.81 | 1.34 |
| 10 | 0.77 | Zn 45% | 1.78 | 1.78 | 3.65 | 2.40 |
| 11 | 0.78 | Zn 45% | 1.78 | 1.78 | 3.65 | 2.40 |
| 12 | 0.85 | Zn 44% | 0.94 | 0.94 | 3.30 | 1.72 |
| 13 | 0.85 | Zn 44% | 0.94 | 0.94 | 3.30 | 1.72 |
| 14 | 1.08 | Zn 47% | 1.61 | 1.61 | 4.42 | 2.55 |
| 15 | 1.08 | Zn 47% | 1.61 | 1.61 | 4.42 | 2.55 |
| 16 | 1.32 | Zn 40% | −0.08 | −0.08 | 0.35 | 0.07 |
| 17 | 1.32 | Zn 40% | −0.08 | −0.08 | 0.35 | 0.07 |
| 18 | 1.36 | Zn 55% | 1.47 | 1.47 | 1.16 | 1.37 |
| 19 | 1.37 | Zn 56% | 0.85 | 0.85 | 2.77 | 1.49 |
| 20 | 1.47 | Zn 44% | 0.58 | 0.58 | 1.21 | 0.79 |
| 21 | 1.47 | Zn 44% | 0.58 | 0.58 | 1.21 | 0.79 |
| 22 | 1.53 | Zn 43% | 0.43 | 0.43 | 1.72 | 0.86 |
| 23 | 1.53 | Zn 43% | 0.43 | 0.43 | 1.72 | 0.86 |
| 24 | 1.66 | Zn 46% | 0.57 | 0.57 | 1.73 | 0.95 |
| 25 | 1.66 | Zn 46% | 0.57 | 0.57 | 1.73 | 0.95 |
| 26 | 1.68 | Zn 66% | 1.09 | 1.09 | 2.87 | 1.68 |
| 27 | 1.73 | Zn 46% | 0.43 | 0.43 | 1.86 | 0.91 |
| 28 | 1.73 | Zn 46% | 0.43 | 0.43 | 1.86 | 0.91 |
| 29 | 1.79 | Zn 46% | 0.45 | 0.45 | 1.84 | 0.91 |
| 30 | 1.79 | Zn 46% | 0.45 | 0.45 | 1.84 | 0.91 |
| 31 | 1.94 | Zn 76% | 2.75 | 2.75 | 3.66 | 3.06 |
| 32 | 2.05 | Zn 75% | 2.23 | 2.23 | 2.81 | 2.42 |
| 33 | 2.17 | Zn 82% | 1.47 | 1.47 | 2.51 | 1.82 |
| 34 | 2.20 | Zn 83% | 0.94 | 0.94 | 1.59 | 1.16 |
| 35 | 2.32 | Zn 87% | 1.17 | 1.17 | 1.71 | 1.35 |
| 36 | 2.44 | Zn 76% | −0.07 | −0.07 | 1.55 | 0.47 |
| 37 | 2.89 | Na 83% | 3.09 | 3.09 | 4.93 | 3.71 |
| 38 | 2.89 | Na 83% | 3.09 | 3.09 | 4.93 | 3.71 |
| 39 | 3.73 | Na 88% | 1.65 | 1.65 | 4.33 | 2.54 |
| 40 | 3.74 | Na 88% | 1.65 | 1.65 | 4.33 | 2.54 |
| 41 | 3.76 | Na 87% | 1.62 | 1.62 | 4.24 | 2.50 |
| 42 | 3.76 | Na 87% | 1.62 | 1.62 | 4.24 | 2.50 |
| 43 | 3.78 | Na 88% | 1.60 | 1.60 | 4.45 | 2.55 |
| 44 | 3.78 | Na 88% | 1.60 | 1.60 | 4.45 | 2.55 |
| 45 | 3.81 | Na 85% | 1.37 | 1.37 | 3.82 | 2.19 |
| 46 | 3.81 | Na 85% | 1.37 | 1.37 | 3.82 | 2.19 |
| 47 | 4.03 | Na 90% | 1.42 | 1.42 | 4.37 | 2.41 |
| 48 | 4.03 | Na 90% | 1.42 | 1.42 | 4.37 | 2.41 |
| 49 | 4.13 | Se 42% | 0.71 | 0.71 | 0.76 | 0.73 |
| 50 | 4.21 | Se 52% | 1.00 | 1.00 | 0.88 | 0.96 |
| 51 | 4.32 | Se 47% | 0.89 | 0.89 | 0.94 | 0.91 |
| 52 | 4.44 | Se 57% | 2.03 | 2.03 | 1.10 | 1.72 |
| 53 | 4.44 | Se 48% | 2.03 | 2.03 | 1.10 | 1.72 |
| 54 | 4.44 | Se 48% | 2.03 | 2.03 | 1.10 | 1.72 |
| 55 | 4.48 | Zn 53% | 2.23 | 2.23 | 0.59 | 1.68 |
| 56 | 4.48 | Zn 53% | 2.23 | 2.23 | 0.59 | 1.68 |
| 57 | 4.49 | Se 48% | 2.06 | 2.06 | 1.01 | 1.71 |
| 58 | 4.49 | Se 48% | 2.06 | 2.06 | 1.01 | 1.71 |
| 59 | 4.49 | Se 53% | 2.06 | 2.06 | 1.01 | 1.71 |
| 60 | 4.50 | Zn 49% | 2.06 | 2.06 | 1.01 | 1.71 |
| 61 | 4.50 | Zn 49% | 2.06 | 2.06 | 1.01 | 1.71 |
| 62 | 4.54 | Zn 51% | 2.15 | 2.15 | 0.81 | 1.70 |
| 63 | 4.54 | Zn 51% | 2.15 | 2.15 | 0.81 | 1.70 |
| 64 | 4.56 | Se 49% | 2.59 | 2.59 | 0.65 | 1.95 |
| 65 | 4.56 | Se 49% | 2.59 | 2.59 | 0.65 | 1.95 |
| 66 | 4.66 | Se 59% | 0.96 | 0.96 | 0.87 | 0.93 |
| 67 | 5.20 | Na 66% | 1.19 | 1.19 | 2.32 | 1.56 |
| 68 | 6.07 | Na 67% | 1.20 | 1.20 | 1.48 | 1.29 |
| 69 | 6.25 | Na 71% | 1.11 | 1.11 | 1.01 | 1.07 |
| 70 | 6.25 | Na 66% | 0.99 | 0.99 | 1.14 | 1.04 |
| 71 | 6.30 | Na 69% | 1.02 | 1.02 | 1.02 | 1.02 |
| 72 | 6.36 | Na 56% | 0.76 | 0.76 | 1.11 | 0.88 |
| 73 | 6.87 | Na 39% | 0.63 | 0.63 | 1.38 | 0.88 |
| 74 | 6.93 | Zn 60% | 0.40 | 0.40 | 1.18 | 0.66 |
| 75 | 7.02 | Zn 48% | 0.46 | 0.46 | 1.23 | 0.72 |
| 76 | 7.09 | Zn 46% | 0.50 | 0.50 | 1.27 | 0.75 |
| 77 | 7.12 | Zn 47% | 0.51 | 0.51 | 1.33 | 0.79 |
| 78 | 7.16 | Zn 45% | 0.50 | 0.50 | 1.03 | 0.68 |
| 79 | 7.99 | Zn 53% | 1.89 | 1.89 | −0.45 | 1.11 |
| 80 | 7.99 | Zn 53% | 1.89 | 1.89 | −0.45 | 1.11 |
| 81 | 8.02 | Zn 53% | 1.97 | 1.97 | −0.37 | 1.19 |
| 82 | 8.02 | Zn 53% | 1.97 | 1.97 | −0.37 | 1.19 |
| 83 | 8.08 | Zn 53% | 1.77 | 1.77 | −0.23 | 1.10 |
| 84 | 8.09 | Zn 53% | 1.77 | 1.77 | −0.23 | 1.10 |
| 85 | 8.12 | Zn 53% | 1.80 | 1.80 | −0.31 | 1.10 |
| 86 | 8.12 | Zn 53% | 1.80 | 1.80 | −0.31 | 1.10 |
| 87 | 8.16 | Zn 53% | 1.83 | 1.83 | −0.62 | 1.01 |
| 88 | 8.16 | Zn 53% | 1.83 | 1.83 | −0.62 | 1.01 |
| 89 | 8.48 | Zn 52% | 1.96 | 1.96 | −0.26 | 1.22 |
| 90 | 8.48 | Zn 52% | 1.96 | 1.96 | −0.26 | 1.22 |

Over the whole mesh, with the branches numbered by frequency at each wave vector:

| Branch | Range (THz) | Mean γ | Its standard deviation | Heat capacity at 300 K (k) | Mostly |
| --- | --- | --- | --- | --- | --- |
| 1 | 0.20 to 1.35 | 1.06 | 0.30 | 0.997 | Zn 74% |
| 2 | 0.22 to 1.38 | −0.33 | 0.51 | 0.997 | Zn 78% |
| 3 | 0.35 to 1.52 | 0.42 | 0.40 | 0.996 | Zn 75% |
| 4 | 0.37 to 1.57 | 0.23 | 0.36 | 0.996 | Zn 73% |
| 5 | 0.42 to 1.58 | 0.26 | 0.34 | 0.996 | Zn 74% |
| 6 | 0.53 to 2.09 | −0.03 | 0.40 | 0.994 | Zn 47% |
| 7 | 0.59 to 2.13 | 0.14 | 0.51 | 0.994 | Zn 46% |
| 8 | 0.64 to 2.20 | 0.20 | 0.43 | 0.994 | Zn 47% |
| 9 | 0.72 to 2.24 | 0.28 | 0.45 | 0.993 | Zn 47% |
| 10 | 0.77 to 2.27 | 0.34 | 0.46 | 0.993 | Zn 48% |
| 11 | 0.90 to 2.30 | 0.36 | 0.48 | 0.993 | Zn 49% |
| 12 | 0.91 to 2.37 | 0.28 | 0.51 | 0.992 | Zn 53% |
| 13 | 0.94 to 2.49 | 0.37 | 0.59 | 0.992 | Zn 53% |
| 14 | 1.06 to 2.57 | 0.46 | 0.48 | 0.991 | Zn 55% |
| 15 | 1.09 to 2.58 | 0.49 | 0.40 | 0.991 | Zn 54% |
| 16 | 1.21 to 2.59 | 0.50 | 0.30 | 0.991 | Zn 53% |
| 17 | 1.34 to 2.60 | 0.48 | 0.24 | 0.990 | Zn 53% |
| 18 | 1.36 to 2.62 | 0.27 | 0.30 | 0.990 | Zn 57% |
| 19 | 1.42 to 2.76 | 0.35 | 0.27 | 0.988 | Zn 50% |
| 20 | 1.44 to 2.79 | 0.40 | 0.26 | 0.988 | Zn 50% |
| 21 | 1.52 to 2.83 | 0.41 | 0.24 | 0.987 | Zn 51% |
| 22 | 1.55 to 2.89 | 0.41 | 0.32 | 0.987 | Zn 52% |
| 23 | 1.58 to 2.93 | 0.42 | 0.32 | 0.986 | Zn 54% |
| 24 | 1.66 to 3.03 | 0.39 | 0.36 | 0.986 | Zn 56% |
| 25 | 1.67 to 3.14 | 0.29 | 0.27 | 0.984 | Zn 51% |
| 26 | 1.69 to 3.17 | 0.45 | 0.25 | 0.983 | Zn 51% |
| 27 | 1.74 to 3.19 | 0.42 | 0.20 | 0.983 | Zn 52% |
| 28 | 1.75 to 3.21 | 0.37 | 0.24 | 0.983 | Zn 53% |
| 29 | 1.80 to 3.23 | 0.49 | 0.38 | 0.983 | Zn 51% |
| 30 | 1.80 to 3.24 | 0.68 | 0.60 | 0.982 | Zn 52% |
| 31 | 1.96 to 3.71 | 1.93 | 0.80 | 0.979 | Na 47% |
| 32 | 2.08 to 3.89 | 1.90 | 0.34 | 0.974 | Na 65% |
| 33 | 2.17 to 3.93 | 1.78 | 0.37 | 0.973 | Na 59% |
| 34 | 2.21 to 3.99 | 1.76 | 0.37 | 0.972 | Na 60% |
| 35 | 2.31 to 4.01 | 1.81 | 0.35 | 0.972 | Na 60% |
| 36 | 2.44 to 4.09 | 1.88 | 0.49 | 0.971 | Na 58% |
| 37 | 2.89 to 4.22 | 1.95 | 0.63 | 0.969 | Na 60% |
| 38 | 2.89 to 4.23 | 1.65 | 0.59 | 0.969 | Na 56% |
| 39 | 3.71 to 4.27 | 1.71 | 0.41 | 0.967 | Na 64% |
| 40 | 3.73 to 4.29 | 1.72 | 0.33 | 0.966 | Na 64% |
| 41 | 3.75 to 4.33 | 1.70 | 0.30 | 0.966 | Na 58% |
| 42 | 3.76 to 4.37 | 1.75 | 0.36 | 0.965 | Na 60% |
| 43 | 3.78 to 4.41 | 1.74 | 0.24 | 0.964 | Na 57% |
| 44 | 3.79 to 4.44 | 1.73 | 0.17 | 0.963 | Na 51% |
| 45 | 3.80 to 4.47 | 1.86 | 0.16 | 0.963 | Na 54% |
| 46 | 3.81 to 4.53 | 1.87 | 0.15 | 0.962 | Na 54% |
| 47 | 4.01 to 4.54 | 1.97 | 0.21 | 0.961 | Na 60% |
| 48 | 4.02 to 4.58 | 1.92 | 0.16 | 0.960 | Na 53% |
| 49 | 4.11 to 4.64 | 1.69 | 0.33 | 0.959 | Se 37% |
| 50 | 4.16 to 4.74 | 1.73 | 0.28 | 0.958 | Se 50% |
| 51 | 4.29 to 4.82 | 1.80 | 0.25 | 0.957 | Se 49% |
| 52 | 4.42 to 4.85 | 1.86 | 0.23 | 0.957 | Se 51% |
| 53 | 4.44 to 4.91 | 1.96 | 0.15 | 0.956 | Se 51% |
| 54 | 4.46 to 4.93 | 1.93 | 0.17 | 0.956 | Se 50% |
| 55 | 4.48 to 4.94 | 1.82 | 0.15 | 0.955 | Se 46% |
| 56 | 4.49 to 4.97 | 1.73 | 0.24 | 0.954 | Se 42% |
| 57 | 4.50 to 5.00 | 1.74 | 0.23 | 0.954 | Se 41% |
| 58 | 4.50 to 5.05 | 1.67 | 0.26 | 0.953 | Se 38% |
| 59 | 4.51 to 5.09 | 1.68 | 0.26 | 0.953 | Se 37% |
| 60 | 4.53 to 5.13 | 1.60 | 0.21 | 0.951 | Na 37% |
| 61 | 4.54 to 5.20 | 1.54 | 0.30 | 0.948 | Na 32% |
| 62 | 4.54 to 5.22 | 1.44 | 0.25 | 0.947 | Zn 34% |
| 63 | 4.56 to 5.24 | 1.47 | 0.22 | 0.947 | Zn 33% |
| 64 | 4.57 to 5.26 | 1.48 | 0.22 | 0.946 | Zn 32% |
| 65 | 4.59 to 5.27 | 1.47 | 0.21 | 0.945 | Na 32% |
| 66 | 4.66 to 5.35 | 1.49 | 0.21 | 0.944 | Na 31% |
| 67 | 5.19 to 5.47 | 1.27 | 0.11 | 0.941 | Zn 38% |
| 68 | 5.23 to 6.04 | 1.27 | 0.11 | 0.939 | Zn 38% |
| 69 | 5.24 to 6.13 | 1.23 | 0.11 | 0.938 | Zn 37% |
| 70 | 5.27 to 6.18 | 1.19 | 0.12 | 0.937 | Zn 37% |
| 71 | 5.29 to 6.26 | 1.18 | 0.08 | 0.936 | Zn 35% |
| 72 | 5.54 to 6.39 | 1.21 | 0.08 | 0.932 | Zn 39% |
| 73 | 6.00 to 6.73 | 0.97 | 0.16 | 0.921 | Zn 47% |
| 74 | 6.03 to 6.91 | 0.95 | 0.16 | 0.920 | Zn 47% |
| 75 | 6.09 to 6.96 | 0.93 | 0.18 | 0.918 | Zn 46% |
| 76 | 6.13 to 7.10 | 0.91 | 0.17 | 0.917 | Zn 46% |
| 77 | 6.16 to 7.15 | 0.89 | 0.17 | 0.916 | Zn 45% |
| 78 | 6.18 to 7.26 | 0.89 | 0.17 | 0.915 | Zn 46% |
| 79 | 6.72 to 7.99 | 1.20 | 0.03 | 0.886 | Zn 50% |
| 80 | 6.72 to 8.02 | 1.20 | 0.03 | 0.885 | Zn 50% |
| 81 | 6.75 to 8.08 | 1.16 | 0.04 | 0.883 | Zn 51% |
| 82 | 6.75 to 8.11 | 1.16 | 0.04 | 0.883 | Zn 51% |
| 83 | 6.77 to 8.14 | 1.12 | 0.05 | 0.882 | Zn 51% |
| 84 | 6.79 to 8.25 | 1.19 | 0.12 | 0.879 | Zn 50% |
| 85 | 7.99 to 8.32 | 1.14 | 0.12 | 0.869 | As 54% |
| 86 | 8.04 to 8.38 | 1.17 | 0.12 | 0.867 | As 54% |
| 87 | 8.09 to 8.42 | 1.12 | 0.10 | 0.866 | As 54% |
| 88 | 8.09 to 8.43 | 1.13 | 0.13 | 0.865 | As 54% |
| 89 | 8.13 to 8.48 | 1.10 | 0.11 | 0.864 | As 54% |
| 90 | 8.41 to 8.74 | 1.29 | 0.12 | 0.857 | As 54% |

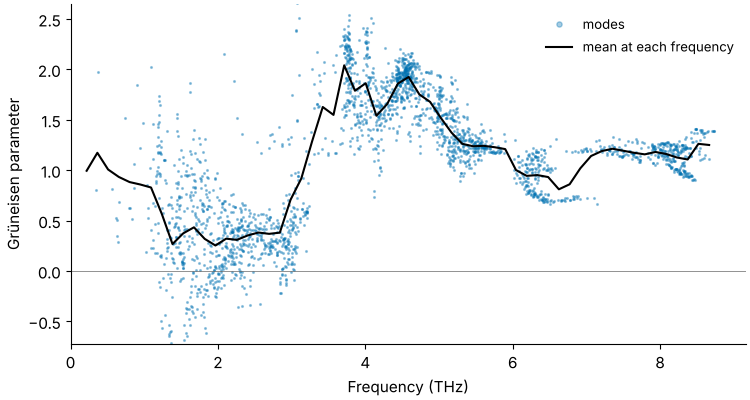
The volume Grüneisen parameters of 2,500 modes of ordering F2-56 picked at random from the mesh, of which 17 lie outside the plot. A positive one softens as the crystal swells. Modes with a negative one hold 6.0% of the heat capacity at 300 K.

#### Expansion to first order

Warming at a fixed cell builds up a thermal pressure, positive in compression, whose slope with temperature is Σ c·γᵢ/V over the modes, where c is a mode's heat capacity. Letting the cell yield turns that into α = S·Σ c·γ/V. At 300 K, Cv = 2.8623 k per atom and V = 21.457 Å³ per atom, so Cv/V = 1.8417 MPa/K.

| Direction | γ, weighted by heat capacity | Thermal pressure's slope (MPa/K) | α (10⁻⁶/K) |
| --- | --- | --- | --- |
| xx | 1.246 | 2.295 | 12.69 |
| yy | 1.246 | 2.295 | 12.69 |
| zz | 0.834 | 1.535 | 19.27 |
| yz | 0.000 | 0.000 | 0.00 |
| xz | 0.000 | 0.000 | 0.00 |
| xy | 0.000 | 0.000 | 0.00 |

The first three add up to a volume coefficient of 44.6×10⁻⁶/K, and the shears are engineering strains. The tensor's principal values are 12.7, 12.7, 19.3×10⁻⁶/K. Zero-point motion alone swells the static cell by 0.54% in volume. The heat capacity at constant pressure adds T·V·α·C·α, which is 0.0409 k per atom at 300 K.

| T (K) | γ = αBV/Cv | α along a (10⁻⁶/K) | along b | along c | α volume | Volume over the static one (%) | Cp (J/(K mol of atoms)) |
| --- | --- | --- | --- | --- | --- | --- | --- |
| 30 | 0.334 | 2.01 | 2.01 | −1.33 | 2.69 | 0.537 | 4.302 |
| 40 | 0.557 | 3.05 | 3.05 | 1.04 | 7.13 | 0.542 | 6.840 |
| 50 | 0.709 | 4.17 | 4.17 | 3.97 | 12.32 | 0.552 | 9.282 |
| 75 | 0.888 | 6.77 | 6.77 | 10.09 | 23.65 | 0.597 | 14.244 |
| 100 | 0.949 | 8.67 | 8.67 | 13.71 | 31.06 | 0.667 | 17.535 |
| 125 | 0.974 | 9.95 | 9.95 | 15.76 | 35.68 | 0.750 | 19.661 |
| 150 | 0.986 | 10.82 | 10.82 | 16.99 | 38.64 | 0.844 | 21.066 |
| 200 | 0.996 | 11.84 | 11.84 | 18.28 | 41.98 | 1.046 | 22.714 |
| 250 | 1.000 | 12.38 | 12.38 | 18.90 | 43.68 | 1.261 | 23.600 |
| 300 | 1.002 | 12.69 | 12.69 | 19.25 | 44.65 | 1.482 | 24.139 |
| 350 | 1.003 | 12.89 | 12.89 | 19.46 | 45.25 | 1.707 | 24.500 |
| 400 | 1.004 | 13.02 | 13.02 | 19.59 | 45.65 | 1.934 | 24.761 |
| 450 | 1.005 | 13.11 | 13.11 | 19.69 | 45.92 | 2.163 | 24.962 |
| 500 | 1.005 | 13.18 | 13.18 | 19.75 | 46.12 | 2.393 | 25.125 |
| 600 | 1.005 | 13.26 | 13.26 | 19.84 | 46.38 | 2.856 | 25.383 |
| 700 | 1.006 | 13.32 | 13.32 | 19.89 | 46.54 | 3.320 | 25.590 |
| 800 | 1.006 | 13.35 | 13.35 | 19.93 | 46.65 | 3.786 | 25.769 |
| 900 | 1.006 | 13.37 | 13.37 | 19.95 | 46.72 | 4.253 | 25.932 |
| 1000 | 1.006 | 13.39 | 13.39 | 19.97 | 46.77 | 4.721 | 26.085 |

Under 30 K the mesh is too coarse for the few modes that count.

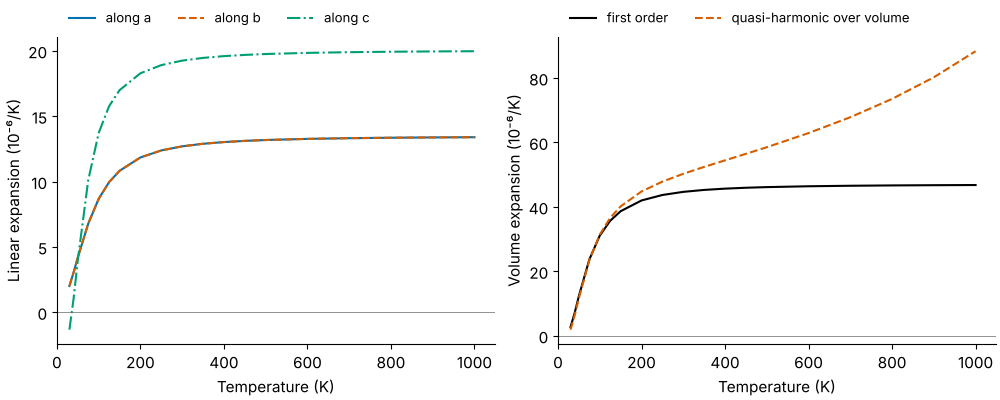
The coefficients of thermal expansion of ordering F2-56, along the conventional cell's axes to first order (left) and of its volume (right). The quasi-harmonic curve ends where its least free energy leaves the volumes in the fit, or at 1,000 K.

#### The quasi-harmonic approximation over volume

At each of these volumes the cell's shape and the atoms were relaxed in the static potential, and the phonons were calculated again. Energies are in meV per atom, the static one being measured from the static minimum.

| Change (%) | Volume (Å³/atom) | Static energy | Static pressure (GPa) | Lowest mode (THz) | Mean (THz) | Phonons' free energy at 0 K | 300 K | 600 K | 900 K | In the fit |
| --- | --- | --- | --- | --- | --- | --- | --- | --- | --- | --- |
| −3.5 | 20.706 | 3.58 | 1.571 | 0.20 | 4.472 | 27.74 | −34.29 | −179.08 | −363.80 | no |
| −2.0 | 21.028 | 1.14 | 0.866 | 0.20 | 4.396 | 27.27 | −35.56 | −181.54 | −367.46 | yes |
| −1.0 | 21.243 | 0.28 | 0.423 | 0.20 | 4.347 | 26.97 | −36.41 | −183.17 | −369.88 | yes |
| 0.0 | 21.457 | 0.00 | 0.000 | 0.20 | 4.299 | 26.67 | −37.23 | −184.76 | −372.25 | yes |
| 1.0 | 21.672 | 0.27 | −0.404 | 0.19 | 4.251 | 26.37 | −38.05 | −186.33 | −374.59 | yes |
| 2.0 | 21.886 | 1.07 | −0.790 | 0.19 | 4.204 | 26.08 | −38.87 | −187.90 | −376.94 | yes |
| 3.5 | 22.208 | 3.22 | −1.336 | 0.20 | 4.134 | 25.65 | −40.06 | −190.21 | −380.37 | yes |
| 5.0 | 22.530 | 6.42 | −1.853 | 0.19 | 4.064 | 25.21 | −41.32 | −192.65 | −384.01 | yes |
| 7.0 | 22.959 | 12.25 | −2.489 | 0.19 | 3.963 | 24.59 | −43.29 | −196.46 | −389.70 | yes |
| 9.5 | 23.496 | 21.79 | −3.191 | 0.18 | 3.838 | 23.81 | −45.90 | −201.56 | −397.31 | yes |

Modes that are imaginary or under 0.1 THz are left out of the sums, and take their entropy with them. So the fit uses the longest run of volumes round the static one in which a real lowest mode keeps a third of its frequency, the share that is left out changes by under 0.05%, the cell relaxed, and the results lie on smooth curves.

The static energy is fitted by a third-order Birch–Murnaghan curve, which gives the calculated pressures within 0.02 GPa, and the phonons' free energy by a parabola, which misses it at 300 K by at most 0.111 meV per atom. Their sum F is least at the equilibrium volume. There B = V·∂²F/∂V², α = (∂s/∂V)/B with s the entropy, and Cp = Cv + T·V·B·α².

| T (K) | Volume (Å³/atom) | B (GPa) | α volume (10⁻⁶/K) | The same to first order | Cp (J/(K mol of atoms)) |
| --- | --- | --- | --- | --- | --- |
| 0 | 21.5728 | 40.4 | 0.0 | 0.0 | 0.000 |
| 50 | 21.5753 | 40.3 | 11.6 | 12.3 | 9.350 |
| 75 | 21.5851 | 40.1 | 23.4 | 23.6 | 14.326 |
| 100 | 21.6000 | 39.8 | 31.4 | 31.1 | 17.611 |
| 125 | 21.6185 | 39.5 | 36.6 | 35.7 | 19.728 |
| 150 | 21.6394 | 39.2 | 40.1 | 38.6 | 21.126 |
| 200 | 21.6857 | 38.5 | 44.8 | 42.0 | 22.766 |
| 250 | 21.7357 | 37.8 | 47.8 | 43.7 | 23.654 |
| 300 | 21.7893 | 37.1 | 50.3 | 44.6 | 24.204 |
| 350 | 21.8455 | 36.4 | 52.4 | 45.3 | 24.584 |
| 400 | 21.9035 | 35.7 | 54.4 | 45.6 | 24.872 |
| 450 | 21.9645 | 35.0 | 56.5 | 45.9 | 25.109 |
| 500 | 22.0275 | 34.2 | 58.5 | 46.1 | 25.318 |
| 600 | 22.1619 | 32.7 | 62.9 | 46.4 | 25.702 |
| 700 | 22.3069 | 31.1 | 67.8 | 46.5 | 26.086 |
| 800 | 22.4648 | 29.4 | 73.5 | 46.6 | 26.511 |
| 900 | 22.6382 | 27.7 | 80.2 | 46.7 | 27.010 |
| 1000 | 22.8294 | 25.8 | 88.3 | 46.8 | 27.621 |

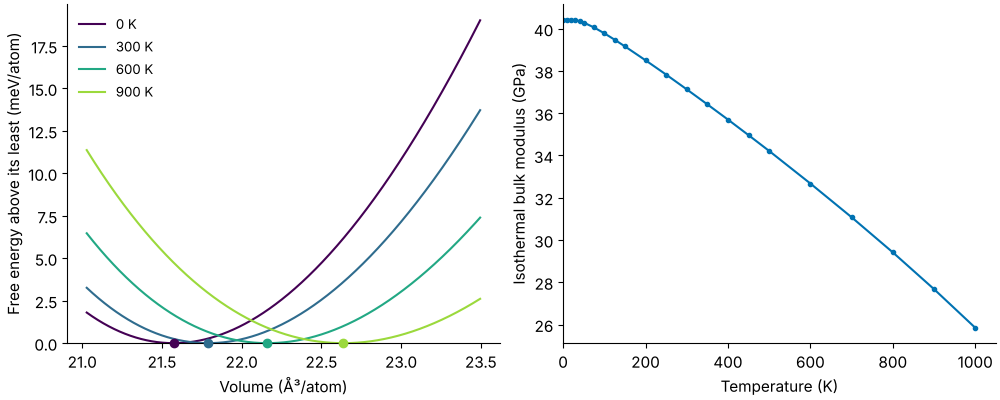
The fitted quasi-harmonic free energy of ordering F2-56 against volume, each curve measured from its own lowest value, with a dot on each minimum that lies inside the range (left). The bulk modulus is the curvature at the minimum (right).

#### Error bars

The first-order calculation was repeated with a supercell of 360 atoms, a mesh of 14×14×2 and strains of ±1.0%. Its lowest mode is 0.08 THz. At 300 K the two runs give the following.

| Run | α along a (10⁻⁶/K) | along b | along c | α volume | γ = αBV/Cv | Static B (GPa) | Cp (J/(K mol of atoms)) | Entropy (J/(K mol of atoms)) |
| --- | --- | --- | --- | --- | --- | --- | --- | --- |
| Main | 12.69 | 12.69 | 19.25 | 44.65 | 1.00 | 41.34 | 24.14 | 38.10 |
| Repeated | 12.74 | 12.74 | 19.55 | 45.05 | 1.01 | 41.34 | 24.14 | 38.06 |

The fit over volume was repeated without an outer volume.

| Fit | B (GPa) | α volume (10⁻⁶/K) |
| --- | --- | --- |
| All volumes | 37.13 | 50.25 |
| Without the smallest | 36.77 | 49.29 |
| Without the largest | 37.88 | 49.44 |

The potential was tested against r²SCAN+rVV10 in a cell of 30 atoms of ordering F2-56, at rest and with every atom moved at random by about 0.06 Å along each axis, one way and then the opposite way. The part of the forces that changes sign is harmonic, and the part that keeps its sign is anharmonic.

| Part | DFT's rms force (eV/Å) | The potential's over DFT's, by least squares | Rms miss |
| --- | --- | --- | --- |
| Harmonic | 0.5929 | 1.05 | 5% |
| Anharmonic | 0.1425 | 1.01 | 3% |

Scaling each set of constants to match DFT gives a further row. The expansion goes as the cubic constants over the square of the harmonic ones, γ as their plain ratio, B as the harmonic ones, and the entropy as −1.5R times their logarithm.

| Value | Source | Arithmetic | Change |
| --- | --- | --- | --- |
| Volume expansion, first order (10⁻⁶/K) | supercell, mesh and strain | 45.05 − 44.65 | 0.40 |
| Volume expansion, first order (10⁻⁶/K) | the two theories | 50.25 − 44.65 | 5.60 |
| Volume expansion, first order (10⁻⁶/K) | the overall force ratio to DFT | 44.65 × (1.05²/1.01 − 1) | 4.09 |
| Volume expansion, quasi-harmonic over volume (10⁻⁶/K) | the two theories | 44.65 − 50.25 | −5.60 |
| Volume expansion, quasi-harmonic over volume (10⁻⁶/K) | the fit's range | 49.29 − 50.25 | −0.96 |
| Volume expansion, quasi-harmonic over volume (10⁻⁶/K) | the overall force ratio to DFT | 50.25 × (1.05²/1.01 − 1) | 4.60 |
| Grüneisen parameter, αBV/Cv | supercell, mesh and strain | 1.01 − 1.00 | 0.01 |
| Grüneisen parameter, αBV/Cv | the two theories | 5.60 × 0.0224, which is BV/Cv in 10⁶ K | 0.13 |
| Grüneisen parameter, αBV/Cv | the overall force ratio to DFT | 1.00 × (1.05/1.01 − 1) | 0.04 |
| Cp (J/(K mol of atoms)) | supercell, mesh and strain | 24.14 − 24.14 | 0.00 |
| Cp (J/(K mol of atoms)) | the expansion's bar | 2 × 6.95/44.65 × 0.34, which is Cp − Cv | 0.11 |
| Vibrational entropy (J/(K mol of atoms)) | supercell, mesh and strain | 38.06 − 38.10 | −0.04 |
| Vibrational entropy (J/(K mol of atoms)) | the overall force ratio to DFT | 1.5R × ln 1.05 | 0.61 |
| Static bulk modulus (GPa) | supercell, mesh and strain | 41.34 − 41.34 | 0.00 |
| Static bulk modulus (GPa) | the overall force ratio to DFT | 41.34 × (1/1.05 − 1) | −1.97 |
| Bulk modulus, quasi-harmonic over volume (GPa) | the fit's range | 37.88 − 37.13 | 0.75 |
| Bulk modulus, quasi-harmonic over volume (GPa) | the overall force ratio to DFT | 37.13 × (1/1.05 − 1) | −1.77 |

A value's bar is the root of the sum of the squares of its changes, and at least one in the last place that is printed.

### Ordering F2-17

The ordering (P1, 30 atoms) was taken from DFT and relaxed again in the learned potential, since phonons need a structure at rest in the forces that are used. Its volume went from 21.207 to 21.388 Å³ per atom, a change of 0.9%, and the furthest that an atom moved within the cell was 0.038 Å. The conventional cell is then a = 4.103, b = 4.103 and c = 44.068 Å, with α = 87.3°, β = 87.3° and γ = 60.0°.

The force constants come from moving each of the 30 atoms of the primitive cell by ±0.02 Å along three axes, in a supercell of 630 atoms whose shortest repeat is 18.8 Å. On a mesh of 20×20×2 wave vectors, which avoids Γ, the frequencies reach 8.70 THz and average 4.31 THz. The lowest is 0.18 THz, so none is imaginary.

The mesh's modes are spread as follows, per atom of the crystal. Each mode is divided among the elements by their shares of its kinetic energy.

| Frequency (THz) | All | Na | Zn | As | Se |
| --- | --- | --- | --- | --- | --- |
| 0.00 to 0.29 | 0.0005 | 0.0000 | 0.0002 | 0.0001 | 0.0001 |
| 0.29 to 0.58 | 0.0031 | 0.0002 | 0.0013 | 0.0007 | 0.0008 |
| 0.58 to 0.87 | 0.0094 | 0.0006 | 0.0041 | 0.0022 | 0.0025 |
| 0.87 to 1.16 | 0.0242 | 0.0015 | 0.0115 | 0.0053 | 0.0059 |
| 1.16 to 1.45 | 0.1245 | 0.0061 | 0.0909 | 0.0117 | 0.0158 |
| 1.45 to 1.74 | 0.1430 | 0.0049 | 0.0889 | 0.0229 | 0.0263 |
| 1.74 to 2.03 | 0.1670 | 0.0066 | 0.0782 | 0.0422 | 0.0400 |
| 2.03 to 2.32 | 0.1696 | 0.0061 | 0.0867 | 0.0420 | 0.0348 |
| 2.32 to 2.61 | 0.1314 | 0.0042 | 0.0798 | 0.0239 | 0.0236 |
| 2.61 to 2.90 | 0.1167 | 0.0092 | 0.0592 | 0.0177 | 0.0305 |
| 2.90 to 3.19 | 0.1246 | 0.0092 | 0.0628 | 0.0185 | 0.0340 |
| 3.19 to 3.48 | 0.0548 | 0.0253 | 0.0179 | 0.0080 | 0.0037 |
| 3.48 to 3.77 | 0.1013 | 0.0676 | 0.0179 | 0.0065 | 0.0093 |
| 3.77 to 4.06 | 0.1768 | 0.1134 | 0.0262 | 0.0116 | 0.0256 |
| 4.06 to 4.35 | 0.1756 | 0.0922 | 0.0282 | 0.0159 | 0.0393 |
| 4.35 to 4.64 | 0.3084 | 0.0896 | 0.0769 | 0.0139 | 0.1280 |
| 4.64 to 4.93 | 0.1447 | 0.0412 | 0.0377 | 0.0114 | 0.0544 |
| 4.93 to 5.22 | 0.1767 | 0.0506 | 0.0606 | 0.0228 | 0.0427 |
| 5.22 to 5.51 | 0.1423 | 0.0274 | 0.0545 | 0.0182 | 0.0421 |
| 5.51 to 5.80 | 0.0916 | 0.0190 | 0.0322 | 0.0113 | 0.0291 |
| 5.80 to 6.09 | 0.0128 | 0.0056 | 0.0037 | 0.0017 | 0.0018 |
| 6.09 to 6.38 | 0.1022 | 0.0081 | 0.0455 | 0.0447 | 0.0038 |
| 6.38 to 6.67 | 0.0803 | 0.0052 | 0.0346 | 0.0371 | 0.0035 |
| 6.67 to 6.96 | 0.0214 | 0.0015 | 0.0120 | 0.0072 | 0.0007 |
| 6.96 to 7.25 | 0.0288 | 0.0011 | 0.0155 | 0.0119 | 0.0004 |
| 7.25 to 7.54 | 0.0422 | 0.0009 | 0.0215 | 0.0195 | 0.0003 |
| 7.54 to 7.83 | 0.0412 | 0.0006 | 0.0204 | 0.0199 | 0.0002 |
| 7.83 to 8.12 | 0.1172 | 0.0007 | 0.0560 | 0.0603 | 0.0002 |
| 8.12 to 8.41 | 0.1340 | 0.0013 | 0.0597 | 0.0725 | 0.0005 |
| 8.41 to 8.70 | 0.0338 | 0.0002 | 0.0153 | 0.0182 | 0.0001 |

#### Heat capacity and entropy

With x = hν/kT, a mode adds k·x²eˣ/(eˣ − 1)² to the heat capacity, k[x/(eˣ − 1) − ln(1 − e⁻ˣ)] to the entropy, and hν/2 + kT ln(1 − e⁻ˣ) to the free energy. These are averaged over the mesh, and given per atom. The mean square frequency is 22.60 THz², which corresponds to a Debye temperature of (h/k)·√(5⟨ν²⟩/3) = 295 K.

| T (K) | Free energy (meV) | Energy (meV) | Entropy (k) | Cv (k) | Cv (J/(g K)) |
| --- | --- | --- | --- | --- | --- |
| 0 | 26.71 | 26.71 | 0.0000 | 0.0000 | 0.0000 |
| 30 | 26.56 | 27.12 | 0.2186 | 0.5101 | 0.0689 |
| 40 | 26.29 | 27.69 | 0.4072 | 0.8159 | 0.1102 |
| 50 | 25.85 | 28.53 | 0.6212 | 1.1102 | 0.1500 |
| 75 | 23.90 | 31.60 | 1.1916 | 1.7070 | 0.2307 |
| 100 | 20.73 | 35.73 | 1.7408 | 2.1006 | 0.2839 |
| 125 | 16.43 | 40.55 | 2.2387 | 2.3529 | 0.3180 |
| 150 | 11.12 | 45.81 | 2.6833 | 2.5179 | 0.3403 |
| 200 | −2.12 | 57.11 | 3.4369 | 2.7076 | 0.3659 |
| 250 | −18.30 | 69.01 | 4.0527 | 2.8058 | 0.3792 |
| 300 | −36.90 | 81.23 | 4.5697 | 2.8623 | 0.3868 |
| 350 | −57.57 | 93.65 | 5.0137 | 2.8975 | 0.3915 |
| 400 | −80.03 | 106.19 | 5.4023 | 2.9209 | 0.3947 |
| 450 | −104.06 | 118.81 | 5.7473 | 2.9371 | 0.3969 |
| 500 | −129.50 | 131.49 | 6.0574 | 2.9489 | 0.3985 |
| 600 | −184.09 | 156.97 | 6.5965 | 2.9643 | 0.4006 |
| 700 | −242.96 | 182.56 | 7.0542 | 2.9737 | 0.4018 |
| 800 | −305.50 | 208.21 | 7.4517 | 2.9798 | 0.4027 |
| 900 | −371.26 | 233.91 | 7.8030 | 2.9840 | 0.4032 |
| 1000 | −439.88 | 259.64 | 8.1175 | 2.9870 | 0.4036 |

#### Stiffness

The cell was strained by ±0.6% in each of the six Voigt directions, with shears as engineering strains, and its atoms were relaxed each time. x, y and z are the Cartesian axes in which the conventional cell's unit vectors are a = (1.000, 0.000, 0.000), b = (0.500, 0.866, 0.000), c = (0.047, 0.027, 0.999). Stresses are in GPa, and positive in tension.

| Strain | xx | yy | zz | yz | xz | xy | Energy (meV/atom) | Largest shift (Å) |
| --- | --- | --- | --- | --- | --- | --- | --- | --- |
| +xx | 0.681 | 0.240 | 0.095 | 0.001 | 0.000 | 0.000 | 0.274 | 0.013 |
| −xx | −0.703 | −0.247 | −0.097 | −0.002 | 0.000 | 0.000 | 0.280 | 0.014 |
| +yy | 0.238 | 0.683 | 0.095 | −0.001 | 0.000 | 0.000 | 0.275 | 0.013 |
| −yy | −0.249 | −0.701 | −0.097 | 0.003 | 0.000 | 0.000 | 0.280 | 0.014 |
| +zz | 0.093 | 0.093 | 0.346 | 0.000 | 0.000 | 0.000 | 0.141 | 0.010 |
| −zz | −0.099 | −0.099 | −0.356 | 0.000 | 0.000 | 0.000 | 0.144 | 0.010 |
| +yz | 0.001 | −0.003 | −0.002 | 0.104 | 0.000 | 0.000 | 0.044 | 0.011 |
| −yz | −0.002 | 0.001 | −0.002 | −0.103 | 0.000 | 0.000 | 0.041 | 0.013 |
| +xz | −0.001 | 0.000 | −0.002 | −0.001 | 0.103 | 0.002 | 0.043 | 0.013 |
| −xz | −0.001 | 0.000 | −0.002 | −0.001 | −0.103 | −0.002 | 0.041 | 0.012 |
| +xy | 0.000 | −0.002 | −0.001 | 0.000 | 0.002 | 0.225 | 0.090 | 0.012 |
| −xy | 0.000 | −0.002 | −0.001 | 0.000 | −0.002 | −0.225 | 0.092 | 0.011 |

Each column of the stiffness is the difference between two such stresses over 0.012. So C₁₁ = (0.681 − (−0.703))/0.012 = 115.4 GPa. Making the matrix symmetric and giving it the relaxed structure's symmetry changes no entry by more than 0.1 GPa.

| C (GPa) | xx | yy | zz | yz | xz | xy |
| --- | --- | --- | --- | --- | --- | --- |
| xx | 115.4 | 40.5 | 16.0 | 0.3 | 0.0 | 0.0 |
| yy | 40.5 | 115.4 | 16.0 | −0.3 | 0.0 | 0.0 |
| zz | 16.0 | 16.0 | 58.5 | 0.0 | 0.0 | 0.0 |
| yz | 0.3 | −0.3 | 0.0 | 17.2 | 0.0 | 0.0 |
| xz | 0.0 | 0.0 | 0.0 | 0.0 | 17.2 | 0.3 |
| xy | 0.0 | 0.0 | 0.0 | 0.0 | 0.3 | 37.4 |

Its least eigenvalue is 17.2 GPa, so it resists every strain. Its inverse is the compliance S, and one over the sum of S's upper left nine entries is the static bulk modulus under even pressure, 41.2 GPa.

#### Grüneisen parameters

The force constants were calculated again in each of the twelve strained cells. A mode with eigenvector e and angular frequency ω then has γᵢ = −⟨e|∂D/∂εᵢ|e⟩/(2ω²) = −∂ln ω/∂εᵢ, where D is the dynamical matrix, and its volume parameter is the mean of γ along x, y and z. The optical modes at Γ are these. Each tensor is given the relaxed structure's symmetry, since a supercell can have less. Modes within 0.005 THz share their mean. No separate long-range electric term is added to the phonons, so the splitting of longitudinal from transverse optical modes is missing at Γ and rough near it.

| Mode | THz | Mostly | γ xx | γ yy | γ zz | γ volume |
| --- | --- | --- | --- | --- | --- | --- |
| 4 | 0.41 | Zn 43% | 1.71 | 1.71 | 2.79 | 2.07 |
| 5 | 0.41 | Zn 43% | 1.71 | 1.71 | 2.79 | 2.07 |
| 6 | 0.44 | Zn 43% | 0.92 | 0.92 | 3.28 | 1.71 |
| 7 | 0.44 | Zn 43% | 0.92 | 0.92 | 3.28 | 1.71 |
| 8 | 0.78 | Zn 46% | 1.31 | 1.31 | 2.84 | 1.82 |
| 9 | 0.79 | Zn 45% | 1.57 | 1.57 | 3.35 | 2.16 |
| 10 | 0.79 | Zn 45% | 1.57 | 1.57 | 3.35 | 2.16 |
| 11 | 0.81 | Zn 44% | 0.58 | 0.58 | 2.05 | 1.07 |
| 12 | 0.85 | Zn 44% | 0.93 | 0.93 | 3.38 | 1.75 |
| 13 | 0.85 | Zn 44% | 0.93 | 0.93 | 3.38 | 1.75 |
| 14 | 1.08 | Zn 47% | 1.50 | 1.50 | 4.20 | 2.40 |
| 15 | 1.08 | Zn 47% | 1.50 | 1.50 | 4.20 | 2.40 |
| 16 | 1.34 | Zn 40% | −0.05 | −0.05 | 0.29 | 0.06 |
| 17 | 1.34 | Zn 40% | −0.05 | −0.05 | 0.29 | 0.06 |
| 18 | 1.39 | Zn 55% | 0.96 | 0.96 | 2.13 | 1.35 |
| 19 | 1.46 | Zn 50% | 1.19 | 1.19 | 2.10 | 1.50 |
| 20 | 1.47 | Zn 44% | 0.50 | 0.50 | 1.10 | 0.70 |
| 21 | 1.47 | Zn 44% | 0.50 | 0.50 | 1.10 | 0.70 |
| 22 | 1.55 | Zn 43% | 0.47 | 0.47 | 1.76 | 0.90 |
| 23 | 1.55 | Zn 43% | 0.47 | 0.47 | 1.76 | 0.90 |
| 24 | 1.68 | Zn 45% | 0.57 | 0.57 | 1.78 | 0.97 |
| 25 | 1.68 | Zn 45% | 0.57 | 0.57 | 1.78 | 0.97 |
| 26 | 1.71 | Zn 61% | 1.14 | 1.14 | 2.49 | 1.59 |
| 27 | 1.75 | Zn 46% | 0.47 | 0.47 | 1.86 | 0.93 |
| 28 | 1.75 | Zn 46% | 0.47 | 0.47 | 1.86 | 0.93 |
| 29 | 1.82 | Zn 46% | 0.50 | 0.50 | 1.94 | 0.98 |
| 30 | 1.82 | Zn 46% | 0.50 | 0.50 | 1.94 | 0.98 |
| 31 | 2.08 | Zn 82% | 1.81 | 1.81 | 0.86 | 1.49 |
| 32 | 2.32 | Zn 78% | 1.92 | 1.92 | 1.96 | 1.93 |
| 33 | 2.37 | Zn 82% | 1.08 | 1.08 | 2.01 | 1.39 |
| 34 | 2.39 | Zn 84% | −0.03 | −0.03 | 1.28 | 0.41 |
| 35 | 2.42 | Zn 87% | 1.62 | 1.62 | 0.93 | 1.39 |
| 36 | 2.47 | Zn 80% | 1.05 | 1.05 | 2.16 | 1.42 |
| 37 | 3.17 | Na 82% | 2.50 | 2.50 | 4.37 | 3.12 |
| 38 | 3.18 | Na 82% | 2.50 | 2.50 | 4.37 | 3.12 |
| 39 | 3.60 | Na 85% | 1.94 | 1.94 | 4.47 | 2.78 |
| 40 | 3.60 | Na 85% | 1.94 | 1.94 | 4.47 | 2.78 |
| 41 | 3.77 | Na 87% | 1.60 | 1.60 | 4.08 | 2.43 |
| 42 | 3.78 | Na 86% | 1.60 | 1.60 | 4.08 | 2.43 |
| 43 | 3.80 | Na 84% | 1.64 | 1.64 | 4.06 | 2.45 |
| 44 | 3.80 | Na 84% | 1.64 | 1.64 | 4.06 | 2.45 |
| 45 | 3.82 | Na 84% | 1.58 | 1.58 | 4.05 | 2.40 |
| 46 | 3.82 | Na 84% | 1.58 | 1.58 | 4.05 | 2.40 |
| 47 | 4.08 | Na 90% | 1.44 | 1.44 | 4.36 | 2.41 |
| 48 | 4.09 | Na 90% | 1.44 | 1.44 | 4.36 | 2.41 |
| 49 | 4.13 | Se 44% | 0.77 | 0.77 | 0.74 | 0.76 |
| 50 | 4.25 | Se 46% | 0.91 | 0.91 | 0.77 | 0.86 |
| 51 | 4.34 | Se 48% | 0.99 | 0.99 | 0.91 | 0.97 |
| 52 | 4.41 | Zn 50% | 2.42 | 2.42 | 0.87 | 1.91 |
| 53 | 4.42 | Zn 50% | 2.42 | 2.42 | 0.87 | 1.91 |
| 54 | 4.42 | Se 57% | 1.22 | 1.22 | 0.92 | 1.12 |
| 55 | 4.46 | Se 48% | 2.42 | 2.42 | 1.14 | 1.99 |
| 56 | 4.46 | Se 48% | 2.42 | 2.42 | 1.14 | 1.99 |
| 57 | 4.47 | Se 48% | 2.39 | 2.39 | 1.20 | 1.99 |
| 58 | 4.47 | Se 48% | 2.39 | 2.39 | 1.20 | 1.99 |
| 59 | 4.47 | Se 48% | 2.39 | 2.39 | 1.20 | 1.99 |
| 60 | 4.47 | Se 48% | 2.39 | 2.39 | 1.20 | 1.99 |
| 61 | 4.49 | Zn 48% | 2.30 | 2.30 | 1.02 | 1.88 |
| 62 | 4.49 | Zn 48% | 2.30 | 2.30 | 1.02 | 1.88 |
| 63 | 4.59 | Se 48% | 2.07 | 2.07 | 0.81 | 1.65 |
| 64 | 4.60 | Se 48% | 2.07 | 2.07 | 0.81 | 1.65 |
| 65 | 4.60 | Se 54% | 2.07 | 2.07 | 0.81 | 1.65 |
| 66 | 4.67 | Se 62% | 1.06 | 1.06 | 0.99 | 1.04 |
| 67 | 5.19 | Na 70% | 1.25 | 1.25 | 2.51 | 1.67 |
| 68 | 6.21 | Na 68% | 1.05 | 1.05 | 1.33 | 1.14 |
| 69 | 6.23 | Na 66% | 1.10 | 1.10 | 1.28 | 1.16 |
| 70 | 6.28 | Na 76% | 1.11 | 1.11 | 1.53 | 1.25 |
| 71 | 6.35 | Na 73% | 1.04 | 1.04 | 1.52 | 1.20 |
| 72 | 6.47 | Na 68% | 1.10 | 1.10 | 1.30 | 1.17 |
| 73 | 6.77 | Zn 54% | 0.40 | 0.40 | 1.25 | 0.69 |
| 74 | 7.04 | Zn 55% | 0.43 | 0.43 | 1.21 | 0.69 |
| 75 | 7.06 | Zn 57% | 0.36 | 0.36 | 1.17 | 0.63 |
| 76 | 7.16 | Zn 48% | 0.53 | 0.53 | 1.23 | 0.76 |
| 77 | 7.20 | Zn 45% | 0.45 | 0.45 | 1.32 | 0.74 |
| 78 | 7.27 | Zn 42% | 0.67 | 0.67 | 1.23 | 0.86 |
| 79 | 7.97 | Zn 53% | 1.91 | 1.91 | −0.21 | 1.20 |
| 80 | 7.97 | Zn 53% | 1.91 | 1.91 | −0.21 | 1.20 |
| 81 | 8.02 | Zn 53% | 1.73 | 1.73 | −0.35 | 1.03 |
| 82 | 8.02 | Zn 53% | 1.73 | 1.73 | −0.35 | 1.03 |
| 83 | 8.04 | Zn 53% | 1.74 | 1.74 | −0.34 | 1.04 |
| 84 | 8.04 | Zn 53% | 1.74 | 1.74 | −0.34 | 1.04 |
| 85 | 8.04 | Zn 53% | 1.74 | 1.74 | −0.34 | 1.04 |
| 86 | 8.04 | Zn 53% | 1.74 | 1.74 | −0.34 | 1.04 |
| 87 | 8.04 | Zn 53% | 1.74 | 1.74 | −0.34 | 1.04 |
| 88 | 8.04 | Zn 53% | 1.74 | 1.74 | −0.34 | 1.04 |
| 89 | 8.43 | Zn 52% | 1.99 | 1.99 | −0.23 | 1.25 |
| 90 | 8.43 | Zn 52% | 1.99 | 1.99 | −0.23 | 1.25 |

Over the whole mesh, with the branches numbered by frequency at each wave vector:

| Branch | Range (THz) | Mean γ | Its standard deviation | Heat capacity at 300 K (k) | Mostly |
| --- | --- | --- | --- | --- | --- |
| 1 | 0.18 to 1.40 | −0.03 | 0.39 | 0.997 | Zn 75% |
| 2 | 0.20 to 1.49 | 0.04 | 0.31 | 0.996 | Zn 75% |
| 3 | 0.35 to 1.51 | 0.13 | 0.27 | 0.996 | Zn 76% |
| 4 | 0.37 to 1.56 | 0.20 | 0.34 | 0.996 | Zn 76% |
| 5 | 0.44 to 1.61 | 0.27 | 0.34 | 0.996 | Zn 75% |
| 6 | 0.54 to 2.14 | 0.07 | 0.42 | 0.994 | Zn 46% |
| 7 | 0.59 to 2.17 | 0.17 | 0.46 | 0.994 | Zn 46% |
| 8 | 0.66 to 2.20 | 0.22 | 0.41 | 0.994 | Zn 47% |
| 9 | 0.73 to 2.24 | 0.32 | 0.44 | 0.993 | Zn 48% |
| 10 | 0.77 to 2.28 | 0.34 | 0.43 | 0.993 | Zn 48% |
| 11 | 0.90 to 2.31 | 0.40 | 0.46 | 0.993 | Zn 50% |
| 12 | 0.94 to 2.36 | 0.32 | 0.49 | 0.992 | Zn 54% |
| 13 | 0.98 to 2.49 | 0.41 | 0.48 | 0.991 | Zn 54% |
| 14 | 1.07 to 2.59 | 0.47 | 0.38 | 0.991 | Zn 55% |
| 15 | 1.10 to 2.60 | 0.53 | 0.37 | 0.991 | Zn 54% |
| 16 | 1.26 to 2.61 | 0.56 | 0.30 | 0.990 | Zn 54% |
| 17 | 1.36 to 2.62 | 0.55 | 0.27 | 0.990 | Zn 53% |
| 18 | 1.38 to 2.63 | 0.28 | 0.36 | 0.989 | Zn 58% |
| 19 | 1.45 to 2.76 | 0.37 | 0.28 | 0.988 | Zn 50% |
| 20 | 1.46 to 2.80 | 0.42 | 0.24 | 0.988 | Zn 49% |
| 21 | 1.57 to 2.84 | 0.41 | 0.25 | 0.987 | Zn 50% |
| 22 | 1.57 to 2.89 | 0.41 | 0.25 | 0.987 | Zn 52% |
| 23 | 1.60 to 2.92 | 0.41 | 0.30 | 0.986 | Zn 53% |
| 24 | 1.68 to 3.10 | 0.36 | 0.38 | 0.986 | Zn 57% |
| 25 | 1.70 to 3.14 | 0.34 | 0.26 | 0.984 | Zn 51% |
| 26 | 1.72 to 3.23 | 0.40 | 0.24 | 0.983 | Zn 52% |
| 27 | 1.76 to 3.23 | 0.42 | 0.22 | 0.983 | Zn 52% |
| 28 | 1.78 to 3.24 | 0.40 | 0.25 | 0.983 | Zn 52% |
| 29 | 1.83 to 3.25 | 0.43 | 0.25 | 0.982 | Zn 52% |
| 30 | 1.83 to 3.27 | 0.27 | 0.30 | 0.982 | Zn 56% |
| 31 | 2.13 to 3.74 | 2.27 | 0.52 | 0.977 | Na 69% |
| 32 | 2.31 to 3.89 | 1.95 | 0.41 | 0.974 | Na 59% |
| 33 | 2.36 to 3.93 | 1.73 | 0.32 | 0.973 | Na 59% |
| 34 | 2.38 to 3.98 | 1.79 | 0.35 | 0.972 | Na 57% |
| 35 | 2.41 to 4.04 | 1.82 | 0.34 | 0.972 | Na 58% |
| 36 | 2.46 to 4.08 | 1.76 | 0.28 | 0.971 | Na 53% |
| 37 | 3.17 to 4.14 | 1.81 | 0.56 | 0.969 | Na 61% |
| 38 | 3.18 to 4.19 | 1.80 | 0.40 | 0.968 | Na 62% |
| 39 | 3.57 to 4.26 | 1.78 | 0.45 | 0.967 | Na 62% |
| 40 | 3.61 to 4.31 | 1.66 | 0.34 | 0.966 | Na 58% |
| 41 | 3.74 to 4.35 | 1.76 | 0.29 | 0.965 | Na 63% |
| 42 | 3.76 to 4.40 | 1.78 | 0.24 | 0.965 | Na 59% |
| 43 | 3.78 to 4.44 | 1.92 | 0.24 | 0.964 | Na 57% |
| 44 | 3.79 to 4.48 | 1.82 | 0.23 | 0.963 | Na 48% |
| 45 | 3.81 to 4.51 | 1.88 | 0.18 | 0.962 | Na 49% |
| 46 | 3.82 to 4.54 | 1.89 | 0.16 | 0.962 | Na 51% |
| 47 | 4.04 to 4.56 | 1.92 | 0.22 | 0.961 | Na 49% |
| 48 | 4.07 to 4.59 | 2.00 | 0.21 | 0.960 | Na 56% |
| 49 | 4.11 to 4.67 | 1.77 | 0.34 | 0.959 | Se 35% |
| 50 | 4.19 to 4.76 | 1.79 | 0.27 | 0.958 | Se 45% |
| 51 | 4.29 to 4.85 | 1.83 | 0.25 | 0.957 | Se 49% |
| 52 | 4.41 to 4.88 | 1.95 | 0.17 | 0.957 | Se 49% |
| 53 | 4.42 to 4.91 | 1.95 | 0.20 | 0.956 | Se 49% |
| 54 | 4.44 to 4.94 | 2.01 | 0.17 | 0.956 | Se 49% |
| 55 | 4.46 to 4.96 | 1.88 | 0.21 | 0.955 | Se 40% |
| 56 | 4.47 to 4.99 | 1.80 | 0.23 | 0.954 | Se 46% |
| 57 | 4.48 to 5.01 | 1.75 | 0.27 | 0.954 | Se 41% |
| 58 | 4.49 to 5.02 | 1.72 | 0.24 | 0.953 | Se 39% |
| 59 | 4.49 to 5.06 | 1.74 | 0.25 | 0.953 | Se 38% |
| 60 | 4.51 to 5.10 | 1.81 | 0.38 | 0.952 | Na 37% |
| 61 | 4.51 to 5.17 | 1.52 | 0.33 | 0.949 | Zn 31% |
| 62 | 4.52 to 5.22 | 1.43 | 0.31 | 0.947 | Zn 36% |
| 63 | 4.60 to 5.25 | 1.51 | 0.25 | 0.946 | Zn 33% |
| 64 | 4.60 to 5.26 | 1.50 | 0.24 | 0.946 | Zn 33% |
| 65 | 4.62 to 5.29 | 1.50 | 0.25 | 0.945 | Na 32% |
| 66 | 4.69 to 5.37 | 1.53 | 0.22 | 0.943 | Zn 30% |
| 67 | 5.19 to 5.49 | 1.30 | 0.16 | 0.941 | Zn 37% |
| 68 | 5.26 to 6.10 | 1.26 | 0.16 | 0.939 | Zn 38% |
| 69 | 5.30 to 6.18 | 1.25 | 0.15 | 0.937 | Zn 36% |
| 70 | 5.33 to 6.23 | 1.23 | 0.15 | 0.936 | Zn 34% |
| 71 | 5.34 to 6.32 | 1.21 | 0.13 | 0.935 | Zn 34% |
| 72 | 5.53 to 6.44 | 1.22 | 0.09 | 0.933 | Zn 39% |
| 73 | 6.06 to 6.77 | 0.93 | 0.17 | 0.920 | Zn 48% |
| 74 | 6.11 to 6.95 | 0.92 | 0.17 | 0.919 | As 46% |
| 75 | 6.15 to 7.03 | 0.88 | 0.17 | 0.917 | As 47% |
| 76 | 6.18 to 7.11 | 0.87 | 0.17 | 0.916 | As 46% |
| 77 | 6.22 to 7.25 | 0.86 | 0.17 | 0.915 | As 46% |
| 78 | 6.26 to 7.34 | 0.87 | 0.16 | 0.914 | As 44% |
| 79 | 6.74 to 7.97 | 1.23 | 0.04 | 0.886 | Zn 50% |
| 80 | 6.75 to 8.01 | 1.12 | 0.03 | 0.885 | Zn 51% |
| 81 | 6.77 to 8.03 | 1.12 | 0.03 | 0.884 | Zn 51% |
| 82 | 6.78 to 8.03 | 1.12 | 0.04 | 0.884 | Zn 51% |
| 83 | 6.80 to 8.04 | 1.12 | 0.04 | 0.884 | Zn 52% |
| 84 | 6.81 to 8.22 | 1.19 | 0.12 | 0.880 | Zn 50% |
| 85 | 7.96 to 8.32 | 1.17 | 0.16 | 0.870 | As 54% |
| 86 | 8.00 to 8.34 | 1.08 | 0.10 | 0.868 | As 54% |
| 87 | 8.01 to 8.36 | 1.09 | 0.10 | 0.868 | As 54% |
| 88 | 8.02 to 8.38 | 1.07 | 0.09 | 0.868 | As 54% |
| 89 | 8.03 to 8.43 | 1.13 | 0.11 | 0.866 | As 54% |
| 90 | 8.38 to 8.70 | 1.29 | 0.11 | 0.858 | As 54% |

#### Expansion to first order

Warming at a fixed cell builds up a thermal pressure, positive in compression, whose slope with temperature is Σ c·γᵢ/V over the modes, where c is a mode's heat capacity. Letting the cell yield turns that into α = S·Σ c·γ/V. At 300 K, Cv = 2.8623 k per atom and V = 21.388 Å³ per atom, so Cv/V = 1.8477 MPa/K.

| Direction | γ, weighted by heat capacity | Thermal pressure's slope (MPa/K) | α (10⁻⁶/K) |
| --- | --- | --- | --- |
| xx | 1.145 | 2.115 | 10.77 |
| yy | 1.145 | 2.115 | 10.77 |
| zz | 1.048 | 1.936 | 27.19 |
| yz | 0.000 | 0.000 | 0.00 |
| xz | 0.000 | 0.000 | 0.00 |
| xy | 0.000 | 0.000 | 0.00 |

The first three add up to a volume coefficient of 48.7×10⁻⁶/K, and the shears are engineering strains. The tensor's principal values are 10.8, 10.8, 27.2×10⁻⁶/K. Zero-point motion alone swells the static cell by 0.56% in volume. The heat capacity at constant pressure adds T·V·α·C·α, which is 0.0456 k per atom at 300 K.

| T (K) | γ = αBV/Cv | α along a (10⁻⁶/K) | along b | along c | α volume | Volume over the static one (%) | Cp (J/(K mol of atoms)) |
| --- | --- | --- | --- | --- | --- | --- | --- |
| 30 | 0.582 | 0.70 | 0.70 | 3.25 | 4.65 | 0.564 | 4.242 |
| 40 | 0.747 | 1.51 | 1.51 | 6.51 | 9.55 | 0.571 | 6.785 |
| 50 | 0.867 | 2.53 | 2.53 | 9.99 | 15.07 | 0.584 | 9.237 |
| 75 | 1.008 | 5.02 | 5.02 | 16.88 | 26.95 | 0.637 | 14.222 |
| 100 | 1.054 | 6.86 | 6.86 | 20.91 | 34.66 | 0.715 | 17.530 |
| 125 | 1.071 | 8.11 | 8.11 | 23.20 | 39.46 | 0.808 | 19.667 |
| 150 | 1.079 | 8.95 | 8.95 | 24.58 | 42.53 | 0.911 | 21.079 |
| 200 | 1.084 | 9.95 | 9.95 | 26.04 | 45.98 | 1.133 | 22.737 |
| 250 | 1.086 | 10.47 | 10.47 | 26.75 | 47.74 | 1.368 | 23.632 |
| 300 | 1.087 | 10.77 | 10.77 | 27.14 | 48.74 | 1.609 | 24.178 |
| 350 | 1.088 | 10.97 | 10.97 | 27.38 | 49.36 | 1.854 | 24.546 |
| 400 | 1.088 | 11.09 | 11.09 | 27.54 | 49.77 | 2.102 | 24.814 |
| 450 | 1.088 | 11.18 | 11.18 | 27.65 | 50.06 | 2.352 | 25.022 |
| 500 | 1.088 | 11.24 | 11.24 | 27.72 | 50.26 | 2.603 | 25.192 |
| 600 | 1.089 | 11.33 | 11.33 | 27.82 | 50.53 | 3.107 | 25.463 |
| 700 | 1.089 | 11.38 | 11.38 | 27.89 | 50.69 | 3.613 | 25.684 |
| 800 | 1.089 | 11.41 | 11.41 | 27.92 | 50.80 | 4.120 | 25.877 |
| 900 | 1.089 | 11.44 | 11.44 | 27.95 | 50.87 | 4.629 | 26.053 |
| 1000 | 1.089 | 11.45 | 11.45 | 27.97 | 50.93 | 5.138 | 26.219 |

Under 30 K the mesh is too coarse for the few modes that count.

#### The quasi-harmonic approximation over volume

At each of these volumes the cell's shape and the atoms were relaxed in the static potential, and the phonons were calculated again. Energies are in meV per atom, the static one being measured from the static minimum.

| Change (%) | Volume (Å³/atom) | Static energy | Static pressure (GPa) | Lowest mode (THz) | Mean (THz) | Phonons' free energy at 0 K | 300 K | 600 K | 900 K | In the fit |
| --- | --- | --- | --- | --- | --- | --- | --- | --- | --- | --- |
| −3.5 | 20.640 | 3.58 | 1.577 | 0.20 | 4.486 | 27.83 | −33.74 | −178.00 | −362.18 | yes |
| −2.0 | 20.960 | 1.14 | 0.867 | 0.19 | 4.407 | 27.34 | −35.12 | −180.65 | −366.12 | yes |
| −1.0 | 21.174 | 0.28 | 0.423 | 0.19 | 4.356 | 27.02 | −36.01 | −182.38 | −368.70 | yes |
| 0.0 | 21.388 | 0.00 | 0.000 | 0.18 | 4.306 | 26.71 | −36.90 | −184.09 | −371.26 | yes |
| 1.0 | 21.602 | 0.27 | −0.402 | 0.18 | 4.256 | 26.40 | −37.78 | −185.79 | −373.79 | yes |
| 2.0 | 21.816 | 1.07 | −0.785 | 0.18 | 4.208 | 26.11 | −38.64 | −187.46 | −376.27 | yes |
| 3.5 | 22.137 | 3.18 | −1.326 | 0.18 | 4.135 | 25.65 | −40.00 | −190.08 | −380.17 | yes |
| 5.0 | 22.458 | 6.35 | −1.829 | 0.17 | 4.064 | 25.21 | −41.33 | −192.66 | −384.02 | yes |
| 7.0 | 22.885 | 12.07 | −2.442 | 0.16 | 3.968 | 24.61 | −43.25 | −196.40 | −389.60 | yes |
| 9.5 | 23.420 | 21.36 | −3.110 | 0.14 | 3.848 | 23.87 | −45.79 | −201.34 | −396.98 | yes |

The static energy is fitted by a third-order Birch–Murnaghan curve, which gives the calculated pressures within 0.02 GPa, and the phonons' free energy by a parabola, which misses it at 300 K by at most 0.078 meV per atom. Their sum F is least at the equilibrium volume. There B = V·∂²F/∂V², α = (∂s/∂V)/B with s the entropy, and Cp = Cv + T·V·B·α².

| T (K) | Volume (Å³/atom) | B (GPa) | α volume (10⁻⁶/K) | The same to first order | Cp (J/(K mol of atoms)) |
| --- | --- | --- | --- | --- | --- |
| 0 | 21.5091 | 40.5 | 0.0 | 0.0 | 0.000 |
| 50 | 21.5140 | 40.4 | 15.7 | 15.1 | 9.319 |
| 75 | 21.5265 | 40.2 | 28.2 | 26.9 | 14.321 |
| 100 | 21.5439 | 40.0 | 36.3 | 34.7 | 17.625 |
| 125 | 21.5648 | 39.7 | 41.6 | 39.5 | 19.756 |
| 150 | 21.5884 | 39.5 | 45.2 | 42.5 | 21.164 |
| 200 | 21.6398 | 38.9 | 49.6 | 46.0 | 22.820 |
| 250 | 21.6954 | 38.3 | 52.5 | 47.7 | 23.721 |
| 300 | 21.7531 | 37.7 | 54.6 | 48.7 | 24.281 |
| 350 | 21.8136 | 37.2 | 56.3 | 49.4 | 24.669 |
| 400 | 21.8762 | 36.6 | 57.9 | 49.8 | 24.964 |
| 450 | 21.9408 | 35.9 | 59.5 | 50.1 | 25.205 |
| 500 | 22.0068 | 35.3 | 61.0 | 50.3 | 25.415 |
| 600 | 22.1445 | 34.1 | 64.1 | 50.5 | 25.788 |
| 700 | 22.2905 | 32.8 | 67.4 | 50.7 | 26.143 |
| 800 | 22.4455 | 31.5 | 71.0 | 50.8 | 26.508 |
| 900 | 22.6095 | 30.1 | 75.0 | 50.9 | 26.903 |
| 1000 | 22.7847 | 28.7 | 79.5 | 50.9 | 27.343 |

#### Error bars

The first-order calculation was repeated with a supercell of 360 atoms, a mesh of 14×14×2 and strains of ±1.0%. Its lowest mode is 0.16i THz. At 300 K the two runs give the following.

| Run | α along a (10⁻⁶/K) | along b | along c | α volume | γ = αBV/Cv | Static B (GPa) | Cp (J/(K mol of atoms)) | Entropy (J/(K mol of atoms)) |
| --- | --- | --- | --- | --- | --- | --- | --- | --- |
| Main | 10.77 | 10.77 | 27.14 | 48.74 | 1.09 | 41.22 | 24.18 | 37.99 |
| Repeated | 10.88 | 10.88 | 26.78 | 48.58 | 1.08 | 41.22 | 24.17 | 37.95 |

The fit over volume was repeated without an outer volume.

| Fit | B (GPa) | α volume (10⁻⁶/K) |
| --- | --- | --- |
| All volumes | 37.74 | 54.55 |
| Without the smallest | 37.50 | 54.12 |
| Without the largest | 38.26 | 53.50 |

The potential was tested against r²SCAN+rVV10 in a cell of 30 atoms of ordering F2-17, at rest and with every atom moved at random by about 0.06 Å along each axis, one way and then the opposite way. The part of the forces that changes sign is harmonic, and the part that keeps its sign is anharmonic.

| Part | DFT's rms force (eV/Å) | The potential's over DFT's, by least squares | Rms miss |
| --- | --- | --- | --- |
| Harmonic | 0.6064 | 1.05 | 5% |
| Anharmonic | 0.1558 | 1.01 | 3% |

Scaling each set of constants to match DFT gives a further row. The expansion goes as the cubic constants over the square of the harmonic ones, γ as their plain ratio, B as the harmonic ones, and the entropy as −1.5R times their logarithm.

| Value | Source | Arithmetic | Change |
| --- | --- | --- | --- |
| Volume expansion, first order (10⁻⁶/K) | supercell, mesh and strain | 48.58 − 48.74 | −0.16 |
| Volume expansion, first order (10⁻⁶/K) | the two theories | 54.55 − 48.74 | 5.81 |
| Volume expansion, first order (10⁻⁶/K) | the overall force ratio to DFT | 48.74 × (1.05²/1.01 − 1) | 4.46 |
| Volume expansion, quasi-harmonic over volume (10⁻⁶/K) | the two theories | 48.74 − 54.55 | −5.81 |
| Volume expansion, quasi-harmonic over volume (10⁻⁶/K) | the fit's range | 53.50 − 54.55 | −1.05 |
| Volume expansion, quasi-harmonic over volume (10⁻⁶/K) | the overall force ratio to DFT | 54.55 × (1.05²/1.01 − 1) | 5.00 |
| Grüneisen parameter, αBV/Cv | supercell, mesh and strain | 1.08 − 1.09 | −0.01 |
| Grüneisen parameter, αBV/Cv | the two theories | 5.81 × 0.0223, which is BV/Cv in 10⁶ K | 0.13 |
| Grüneisen parameter, αBV/Cv | the overall force ratio to DFT | 1.09 × (1.05/1.01 − 1) | 0.04 |
| Cp (J/(K mol of atoms)) | supercell, mesh and strain | 24.17 − 24.18 | −0.01 |
| Cp (J/(K mol of atoms)) | the expansion's bar | 2 × 7.33/48.74 × 0.38, which is Cp − Cv | 0.11 |
| Vibrational entropy (J/(K mol of atoms)) | supercell, mesh and strain | 37.95 − 37.99 | −0.04 |
| Vibrational entropy (J/(K mol of atoms)) | the overall force ratio to DFT | 1.5R × ln 1.05 | 0.61 |
| Static bulk modulus (GPa) | supercell, mesh and strain | 41.22 − 41.22 | 0.00 |
| Static bulk modulus (GPa) | the overall force ratio to DFT | 41.22 × (1/1.05 − 1) | −1.96 |
| Bulk modulus, quasi-harmonic over volume (GPa) | the fit's range | 38.26 − 37.74 | 0.52 |
| Bulk modulus, quasi-harmonic over volume (GPa) | the overall force ratio to DFT | 37.74 × (1/1.05 − 1) | −1.80 |

A value's bar is the root of the sum of the squares of its changes, and at least one in the last place that is printed.

### Ordering F2-37

The ordering (Cm, 30 atoms) was taken from DFT and relaxed again in the learned potential, since phonons need a structure at rest in the forces that are used. Its volume went from 21.139 to 21.406 Å³ per atom, a change of 1.3%, and the furthest that an atom moved within the cell was 0.048 Å. The conventional cell is then a = 7.106, b = 4.102 and c = 44.122 Å, with α = 90.0°, β = 93.1° and γ = 90.0°.

The force constants come from moving each of the 30 atoms of the primitive cell by ±0.02 Å along three axes, in a supercell of 630 atoms whose shortest repeat is 18.8 Å. On a mesh of 20×20×2 wave vectors, which avoids Γ, the frequencies reach 8.75 THz and average 4.30 THz. The lowest is 0.20 THz, so none is imaginary.

The mesh's modes are spread as follows, per atom of the crystal. Each mode is divided among the elements by their shares of its kinetic energy.

| Frequency (THz) | All | Se | Na | As | Zn |
| --- | --- | --- | --- | --- | --- |
| 0.00 to 0.29 | 0.0004 | 0.0001 | 0.0000 | 0.0001 | 0.0002 |
| 0.29 to 0.58 | 0.0033 | 0.0009 | 0.0002 | 0.0008 | 0.0014 |
| 0.58 to 0.87 | 0.0097 | 0.0026 | 0.0007 | 0.0023 | 0.0042 |
| 0.87 to 1.17 | 0.0248 | 0.0062 | 0.0015 | 0.0051 | 0.0120 |
| 1.17 to 1.46 | 0.1392 | 0.0185 | 0.0060 | 0.0120 | 0.1028 |
| 1.46 to 1.75 | 0.1368 | 0.0278 | 0.0047 | 0.0235 | 0.0809 |
| 1.75 to 2.04 | 0.1681 | 0.0392 | 0.0066 | 0.0440 | 0.0783 |
| 2.04 to 2.33 | 0.1667 | 0.0331 | 0.0058 | 0.0417 | 0.0861 |
| 2.33 to 2.62 | 0.1285 | 0.0231 | 0.0044 | 0.0229 | 0.0781 |
| 2.62 to 2.92 | 0.1304 | 0.0337 | 0.0138 | 0.0190 | 0.0640 |
| 2.92 to 3.21 | 0.1342 | 0.0287 | 0.0256 | 0.0184 | 0.0614 |
| 3.21 to 3.50 | 0.0358 | 0.0054 | 0.0107 | 0.0061 | 0.0137 |
| 3.50 to 3.79 | 0.1097 | 0.0087 | 0.0761 | 0.0065 | 0.0185 |
| 3.79 to 4.08 | 0.1614 | 0.0291 | 0.0999 | 0.0126 | 0.0199 |
| 4.08 to 4.37 | 0.1907 | 0.0426 | 0.1019 | 0.0154 | 0.0309 |
| 4.37 to 4.66 | 0.3048 | 0.1254 | 0.0829 | 0.0137 | 0.0828 |
| 4.66 to 4.96 | 0.1516 | 0.0548 | 0.0445 | 0.0135 | 0.0388 |
| 4.96 to 5.25 | 0.1756 | 0.0431 | 0.0471 | 0.0237 | 0.0617 |
| 5.25 to 5.54 | 0.1343 | 0.0402 | 0.0269 | 0.0168 | 0.0505 |
| 5.54 to 5.83 | 0.0821 | 0.0249 | 0.0159 | 0.0118 | 0.0295 |
| 5.83 to 6.12 | 0.0187 | 0.0012 | 0.0060 | 0.0044 | 0.0070 |
| 6.12 to 6.41 | 0.1199 | 0.0056 | 0.0086 | 0.0519 | 0.0539 |
| 6.41 to 6.71 | 0.0596 | 0.0032 | 0.0044 | 0.0254 | 0.0266 |
| 6.71 to 7.00 | 0.0210 | 0.0006 | 0.0015 | 0.0071 | 0.0118 |
| 7.00 to 7.29 | 0.0299 | 0.0003 | 0.0009 | 0.0130 | 0.0157 |
| 7.29 to 7.58 | 0.0415 | 0.0003 | 0.0008 | 0.0197 | 0.0208 |
| 7.58 to 7.87 | 0.0500 | 0.0002 | 0.0006 | 0.0246 | 0.0246 |
| 7.87 to 8.16 | 0.1280 | 0.0002 | 0.0009 | 0.0669 | 0.0599 |
| 8.16 to 8.46 | 0.1098 | 0.0004 | 0.0010 | 0.0592 | 0.0491 |
| 8.46 to 8.75 | 0.0332 | 0.0001 | 0.0003 | 0.0179 | 0.0150 |

#### Heat capacity and entropy

With x = hν/kT, a mode adds k·x²eˣ/(eˣ − 1)² to the heat capacity, k[x/(eˣ − 1) − ln(1 − e⁻ˣ)] to the entropy, and hν/2 + kT ln(1 − e⁻ˣ) to the free energy. These are averaged over the mesh, and given per atom. The mean square frequency is 22.57 THz², which corresponds to a Debye temperature of (h/k)·√(5⟨ν²⟩/3) = 294 K.

| T (K) | Free energy (meV) | Energy (meV) | Entropy (k) | Cv (k) | Cv (J/(g K)) |
| --- | --- | --- | --- | --- | --- |
| 0 | 26.68 | 26.68 | 0.0000 | 0.0000 | 0.0000 |
| 30 | 26.52 | 27.09 | 0.2213 | 0.5135 | 0.0694 |
| 40 | 26.25 | 27.67 | 0.4108 | 0.8190 | 0.1107 |
| 50 | 25.81 | 28.50 | 0.6256 | 1.1129 | 0.1504 |
| 75 | 23.85 | 31.58 | 1.1969 | 1.7089 | 0.2309 |
| 100 | 20.67 | 35.72 | 1.7465 | 2.1020 | 0.2840 |
| 125 | 16.36 | 40.54 | 2.2447 | 2.3539 | 0.3181 |
| 150 | 11.03 | 45.80 | 2.6895 | 2.5187 | 0.3404 |
| 200 | −2.24 | 57.11 | 3.4432 | 2.7080 | 0.3659 |
| 250 | −18.44 | 69.01 | 4.0591 | 2.8061 | 0.3792 |
| 300 | −37.07 | 81.23 | 4.5761 | 2.8625 | 0.3868 |
| 350 | −57.77 | 93.64 | 5.0202 | 2.8977 | 0.3916 |
| 400 | −80.25 | 106.18 | 5.4088 | 2.9210 | 0.3947 |
| 450 | −104.32 | 118.80 | 5.7538 | 2.9372 | 0.3969 |
| 500 | −129.79 | 131.49 | 6.0639 | 2.9489 | 0.3985 |
| 600 | −184.43 | 156.97 | 6.6031 | 2.9643 | 0.4006 |
| 700 | −243.36 | 182.56 | 7.0608 | 2.9737 | 0.4018 |
| 800 | −305.95 | 208.21 | 7.4583 | 2.9798 | 0.4027 |
| 900 | −371.76 | 233.91 | 7.8095 | 2.9840 | 0.4032 |
| 1000 | −440.44 | 259.64 | 8.1241 | 2.9871 | 0.4036 |

#### Stiffness

The cell was strained by ±0.6% in each of the six Voigt directions, with shears as engineering strains, and its atoms were relaxed each time. x, y and z are the Cartesian axes in which the conventional cell's unit vectors are a = (−1.000, 0.000, 0.000), b = (0.000, 1.000, 0.000), c = (0.054, 0.000, −0.999). Stresses are in GPa, and positive in tension.

| Strain | xx | yy | zz | yz | xz | xy | Energy (meV/atom) | Largest shift (Å) |
| --- | --- | --- | --- | --- | --- | --- | --- | --- |
| +xx | 0.686 | 0.239 | 0.095 | 0.000 | −0.001 | 0.000 | 0.276 | 0.012 |
| −xx | −0.703 | −0.251 | −0.097 | 0.000 | 0.003 | 0.000 | 0.281 | 0.014 |
| +yy | 0.241 | 0.684 | 0.094 | 0.000 | 0.001 | 0.000 | 0.276 | 0.013 |
| −yy | −0.249 | −0.706 | −0.097 | 0.000 | −0.003 | 0.000 | 0.281 | 0.013 |
| +zz | 0.092 | 0.092 | 0.341 | 0.000 | 0.000 | 0.000 | 0.139 | 0.010 |
| −zz | −0.099 | −0.099 | −0.349 | 0.000 | 0.000 | 0.000 | 0.141 | 0.010 |
| +yz | −0.001 | −0.001 | −0.002 | 0.103 | −0.001 | 0.002 | 0.043 | 0.011 |
| −yz | 0.000 | −0.001 | −0.002 | −0.103 | −0.001 | −0.002 | 0.041 | 0.011 |
| +xz | −0.003 | 0.001 | −0.002 | 0.000 | 0.104 | 0.000 | 0.044 | 0.011 |
| −xz | 0.001 | −0.002 | −0.002 | 0.000 | −0.102 | 0.000 | 0.041 | 0.012 |
| +xy | −0.002 | 0.000 | 0.000 | 0.002 | 0.000 | 0.225 | 0.090 | 0.010 |
| −xy | −0.002 | 0.000 | −0.001 | −0.002 | 0.000 | −0.225 | 0.092 | 0.010 |

Each column of the stiffness is the difference between two such stresses over 0.012. So C₁₁ = (0.686 − (−0.703))/0.012 = 115.8 GPa. Making the matrix symmetric and giving it the relaxed structure's symmetry changes no entry by more than 0.1 GPa.

| C (GPa) | xx | yy | zz | yz | xz | xy |
| --- | --- | --- | --- | --- | --- | --- |
| xx | 115.8 | 40.8 | 15.9 | 0.0 | −0.3 | 0.0 |
| yy | 40.8 | 115.8 | 15.9 | 0.0 | 0.3 | 0.0 |
| zz | 15.9 | 15.9 | 57.5 | 0.0 | 0.0 | 0.0 |
| yz | 0.0 | 0.0 | 0.0 | 17.2 | 0.0 | 0.3 |
| xz | −0.3 | 0.3 | 0.0 | 0.0 | 17.2 | 0.0 |
| xy | 0.0 | 0.0 | 0.0 | 0.3 | 0.0 | 37.5 |

Its least eigenvalue is 17.2 GPa, so it resists every strain. Its inverse is the compliance S, and one over the sum of S's upper left nine entries is the static bulk modulus under even pressure, 40.9 GPa.

#### Grüneisen parameters

The force constants were calculated again in each of the twelve strained cells. A mode with eigenvector e and angular frequency ω then has γᵢ = −⟨e|∂D/∂εᵢ|e⟩/(2ω²) = −∂ln ω/∂εᵢ, where D is the dynamical matrix, and its volume parameter is the mean of γ along x, y and z. The optical modes at Γ are these. Each tensor is given the relaxed structure's symmetry, since a supercell can have less. Modes within 0.005 THz share their mean. No separate long-range electric term is added to the phonons, so the splitting of longitudinal from transverse optical modes is missing at Γ and rough near it.

| Mode | THz | Mostly | γ xx | γ yy | γ zz | γ volume |
| --- | --- | --- | --- | --- | --- | --- |
| 4 | 0.40 | Zn 44% | 1.68 | 1.68 | 3.35 | 2.24 |
| 5 | 0.40 | Zn 44% | 1.68 | 1.68 | 3.35 | 2.24 |
| 6 | 0.45 | Zn 42% | 0.81 | 0.81 | 3.04 | 1.56 |
| 7 | 0.45 | Zn 42% | 0.81 | 0.81 | 3.04 | 1.56 |
| 8 | 0.75 | Zn 47% | 0.98 | 0.98 | 1.23 | 1.06 |
| 9 | 0.78 | Zn 43% | 1.55 | 1.55 | 2.95 | 2.01 |
| 10 | 0.78 | Zn 45% | 1.55 | 1.55 | 2.95 | 2.01 |
| 11 | 0.78 | Zn 45% | 1.55 | 1.55 | 2.95 | 2.01 |
| 12 | 0.86 | Zn 44% | 0.79 | 0.79 | 3.08 | 1.56 |
| 13 | 0.87 | Zn 44% | 0.79 | 0.79 | 3.08 | 1.56 |
| 14 | 1.08 | Zn 48% | 1.64 | 1.64 | 4.25 | 2.51 |
| 15 | 1.08 | Zn 48% | 1.64 | 1.64 | 4.25 | 2.51 |
| 16 | 1.33 | Zn 39% | −0.03 | −0.03 | 0.29 | 0.08 |
| 17 | 1.33 | Zn 40% | −0.03 | −0.03 | 0.29 | 0.08 |
| 18 | 1.37 | Zn 58% | 1.14 | 1.14 | 2.47 | 1.58 |
| 19 | 1.42 | Zn 49% | 0.97 | 0.97 | 1.43 | 1.13 |
| 20 | 1.48 | Zn 44% | 0.63 | 0.63 | 1.21 | 0.82 |
| 21 | 1.48 | Zn 44% | 0.63 | 0.63 | 1.21 | 0.82 |
| 22 | 1.54 | Zn 43% | 0.45 | 0.45 | 1.58 | 0.83 |
| 23 | 1.54 | Zn 43% | 0.45 | 0.45 | 1.58 | 0.83 |
| 24 | 1.67 | Zn 45% | 0.53 | 0.53 | 1.76 | 0.94 |
| 25 | 1.67 | Zn 45% | 0.53 | 0.53 | 1.76 | 0.94 |
| 26 | 1.68 | Zn 62% | 1.15 | 1.15 | 2.23 | 1.51 |
| 27 | 1.75 | Zn 45% | 0.39 | 0.39 | 1.79 | 0.86 |
| 28 | 1.76 | Zn 45% | 0.39 | 0.39 | 1.79 | 0.86 |
| 29 | 1.81 | Zn 46% | 0.44 | 0.44 | 1.77 | 0.88 |
| 30 | 1.81 | Zn 46% | 0.44 | 0.44 | 1.77 | 0.88 |
| 31 | 2.06 | Zn 83% | 1.65 | 1.65 | 2.14 | 1.82 |
| 32 | 2.17 | Zn 78% | 0.97 | 0.97 | 2.69 | 1.54 |
| 33 | 2.22 | Zn 82% | 1.40 | 1.40 | 1.84 | 1.55 |
| 34 | 2.34 | Zn 86% | 1.31 | 1.31 | 1.59 | 1.40 |
| 35 | 2.43 | Zn 75% | −0.65 | −0.65 | 1.27 | −0.01 |
| 36 | 2.54 | Zn 85% | 1.47 | 1.47 | 1.65 | 1.53 |
| 37 | 2.88 | Na 83% | 3.09 | 3.09 | 4.79 | 3.66 |
| 38 | 2.88 | Na 83% | 3.09 | 3.09 | 4.79 | 3.66 |
| 39 | 3.58 | Na 86% | 1.97 | 1.97 | 4.36 | 2.77 |
| 40 | 3.59 | Na 86% | 1.97 | 1.97 | 4.36 | 2.77 |
| 41 | 3.77 | Na 86% | 1.73 | 1.73 | 4.09 | 2.52 |
| 42 | 3.77 | Na 86% | 1.73 | 1.73 | 4.09 | 2.52 |
| 43 | 3.78 | Na 88% | 1.73 | 1.73 | 4.19 | 2.55 |
| 44 | 3.78 | Na 88% | 1.73 | 1.73 | 4.19 | 2.55 |
| 45 | 4.04 | Na 90% | 1.47 | 1.47 | 4.32 | 2.42 |
| 46 | 4.05 | Na 90% | 1.47 | 1.47 | 4.32 | 2.42 |
| 47 | 4.12 | Se 42% | 1.08 | 1.08 | 3.13 | 1.76 |
| 48 | 4.12 | Na 85% | 1.08 | 1.08 | 3.13 | 1.76 |
| 49 | 4.12 | Na 89% | 1.08 | 1.08 | 3.13 | 1.76 |
| 50 | 4.22 | Se 52% | 0.95 | 0.95 | 0.87 | 0.93 |
| 51 | 4.33 | Se 43% | 0.89 | 0.89 | 0.78 | 0.85 |
| 52 | 4.43 | Zn 53% | 2.33 | 2.33 | 0.68 | 1.78 |
| 53 | 4.43 | Zn 53% | 2.33 | 2.33 | 0.68 | 1.78 |
| 54 | 4.47 | Se 55% | 2.09 | 2.09 | 1.03 | 1.74 |
| 55 | 4.47 | Se 48% | 2.09 | 2.09 | 1.03 | 1.74 |
| 56 | 4.47 | Se 48% | 2.09 | 2.09 | 1.03 | 1.74 |
| 57 | 4.47 | Se 48% | 2.09 | 2.09 | 1.03 | 1.74 |
| 58 | 4.47 | Se 48% | 2.09 | 2.09 | 1.03 | 1.74 |
| 59 | 4.48 | Zn 53% | 2.29 | 2.29 | 0.66 | 1.74 |
| 60 | 4.48 | Zn 53% | 2.29 | 2.29 | 0.66 | 1.74 |
| 61 | 4.52 | Zn 50% | 2.23 | 2.23 | 0.90 | 1.79 |
| 62 | 4.52 | Zn 50% | 2.23 | 2.23 | 0.90 | 1.79 |
| 63 | 4.56 | Se 49% | 2.52 | 2.52 | 0.61 | 1.88 |
| 64 | 4.56 | Se 49% | 2.52 | 2.52 | 0.61 | 1.88 |
| 65 | 4.58 | Se 56% | 1.03 | 1.03 | 0.97 | 1.01 |
| 66 | 4.68 | Se 62% | 1.02 | 1.02 | 0.93 | 0.99 |
| 67 | 5.10 | Na 70% | 1.33 | 1.33 | 2.66 | 1.78 |
| 68 | 6.12 | Na 69% | 1.22 | 1.22 | 1.59 | 1.34 |
| 69 | 6.16 | Na 68% | 1.11 | 1.11 | 1.64 | 1.29 |
| 70 | 6.26 | Na 74% | 1.17 | 1.17 | 1.24 | 1.19 |
| 71 | 6.27 | Na 72% | 1.00 | 1.00 | 0.87 | 0.96 |
| 72 | 6.40 | Na 68% | 1.01 | 1.01 | 1.38 | 1.13 |
| 73 | 6.85 | Zn 45% | 0.50 | 0.50 | 1.34 | 0.78 |
| 74 | 6.97 | Zn 59% | 0.42 | 0.42 | 1.16 | 0.67 |
| 75 | 7.04 | Zn 50% | 0.45 | 0.45 | 1.47 | 0.79 |
| 76 | 7.09 | Zn 49% | 0.40 | 0.40 | 1.39 | 0.73 |
| 77 | 7.10 | Zn 48% | 0.40 | 0.40 | 1.39 | 0.73 |
| 78 | 7.20 | Zn 44% | 0.52 | 0.52 | 1.36 | 0.80 |
| 79 | 7.92 | Zn 53% | 1.70 | 1.70 | −0.23 | 1.06 |
| 80 | 7.93 | Zn 53% | 1.70 | 1.70 | −0.23 | 1.06 |
| 81 | 7.99 | Zn 53% | 1.86 | 1.86 | −0.31 | 1.13 |
| 82 | 7.99 | Zn 53% | 1.86 | 1.86 | −0.31 | 1.13 |
| 83 | 8.01 | Zn 53% | 1.87 | 1.87 | −0.57 | 1.06 |
| 84 | 8.01 | Zn 53% | 1.87 | 1.87 | −0.57 | 1.06 |
| 85 | 8.07 | Zn 53% | 1.87 | 1.87 | −0.36 | 1.12 |
| 86 | 8.07 | Zn 53% | 1.87 | 1.87 | −0.36 | 1.12 |
| 87 | 8.07 | Zn 53% | 1.87 | 1.87 | −0.36 | 1.12 |
| 88 | 8.07 | Zn 53% | 1.87 | 1.87 | −0.36 | 1.12 |
| 89 | 8.49 | Zn 52% | 2.01 | 2.01 | −0.11 | 1.30 |
| 90 | 8.49 | Zn 52% | 2.01 | 2.01 | −0.11 | 1.30 |

Over the whole mesh, with the branches numbered by frequency at each wave vector:

| Branch | Range (THz) | Mean γ | Its standard deviation | Heat capacity at 300 K (k) | Mostly |
| --- | --- | --- | --- | --- | --- |
| 1 | 0.20 to 1.36 | −0.01 | 0.50 | 0.997 | Zn 76% |
| 2 | 0.23 to 1.44 | 0.56 | 0.29 | 0.996 | Zn 76% |
| 3 | 0.36 to 1.48 | 0.49 | 0.22 | 0.996 | Zn 76% |
| 4 | 0.36 to 1.56 | 0.32 | 0.26 | 0.996 | Zn 75% |
| 5 | 0.42 to 1.62 | 0.65 | 0.42 | 0.995 | Zn 73% |
| 6 | 0.55 to 2.09 | 0.03 | 0.40 | 0.994 | Zn 46% |
| 7 | 0.58 to 2.13 | 0.19 | 0.53 | 0.994 | Zn 46% |
| 8 | 0.64 to 2.15 | 0.22 | 0.41 | 0.994 | Zn 48% |
| 9 | 0.74 to 2.27 | 0.30 | 0.42 | 0.993 | Zn 47% |
| 10 | 0.76 to 2.29 | 0.34 | 0.43 | 0.993 | Zn 47% |
| 11 | 0.92 to 2.31 | 0.42 | 0.50 | 0.993 | Zn 48% |
| 12 | 0.94 to 2.40 | 0.34 | 0.50 | 0.992 | Zn 56% |
| 13 | 0.95 to 2.50 | 0.40 | 0.50 | 0.991 | Zn 53% |
| 14 | 1.07 to 2.57 | 0.44 | 0.41 | 0.991 | Zn 56% |
| 15 | 1.09 to 2.59 | 0.51 | 0.39 | 0.991 | Zn 55% |
| 16 | 1.24 to 2.61 | 0.52 | 0.30 | 0.991 | Zn 53% |
| 17 | 1.35 to 2.61 | 0.57 | 0.32 | 0.990 | Zn 53% |
| 18 | 1.37 to 2.62 | 0.25 | 0.38 | 0.989 | Zn 58% |
| 19 | 1.43 to 2.76 | 0.35 | 0.26 | 0.988 | Zn 49% |
| 20 | 1.46 to 2.79 | 0.39 | 0.26 | 0.988 | Zn 49% |
| 21 | 1.55 to 2.84 | 0.39 | 0.27 | 0.987 | Zn 50% |
| 22 | 1.56 to 2.89 | 0.38 | 0.29 | 0.987 | Zn 52% |
| 23 | 1.59 to 2.92 | 0.39 | 0.31 | 0.986 | Zn 53% |
| 24 | 1.67 to 3.03 | 0.32 | 0.36 | 0.986 | Zn 57% |
| 25 | 1.68 to 3.05 | 0.33 | 0.27 | 0.984 | Zn 50% |
| 26 | 1.70 to 3.19 | 0.38 | 0.27 | 0.984 | Zn 53% |
| 27 | 1.77 to 3.21 | 0.36 | 0.24 | 0.983 | Zn 52% |
| 28 | 1.78 to 3.23 | 0.40 | 0.23 | 0.983 | Zn 52% |
| 29 | 1.81 to 3.25 | 0.82 | 0.57 | 0.983 | Zn 49% |
| 30 | 1.82 to 3.27 | 0.42 | 0.44 | 0.982 | Zn 52% |
| 31 | 2.11 to 3.70 | 1.93 | 0.74 | 0.979 | Na 49% |
| 32 | 2.17 to 3.90 | 2.01 | 0.35 | 0.975 | Na 65% |
| 33 | 2.22 to 3.96 | 1.82 | 0.35 | 0.973 | Na 60% |
| 34 | 2.32 to 4.00 | 1.82 | 0.38 | 0.973 | Na 61% |
| 35 | 2.43 to 4.08 | 1.95 | 0.50 | 0.971 | Na 57% |
| 36 | 2.54 to 4.15 | 1.65 | 0.29 | 0.970 | Na 52% |
| 37 | 2.88 to 4.19 | 1.79 | 0.60 | 0.969 | Na 59% |
| 38 | 2.88 to 4.22 | 1.85 | 0.53 | 0.968 | Na 58% |
| 39 | 3.57 to 4.24 | 1.73 | 0.49 | 0.967 | Na 63% |
| 40 | 3.59 to 4.33 | 1.70 | 0.29 | 0.966 | Na 58% |
| 41 | 3.74 to 4.36 | 1.80 | 0.35 | 0.965 | Na 59% |
| 42 | 3.75 to 4.39 | 1.75 | 0.36 | 0.965 | Na 58% |
| 43 | 3.77 to 4.42 | 1.73 | 0.19 | 0.964 | Na 57% |
| 44 | 3.78 to 4.46 | 1.87 | 0.17 | 0.963 | Na 60% |
| 45 | 4.01 to 4.50 | 1.83 | 0.20 | 0.962 | Na 49% |
| 46 | 4.03 to 4.52 | 1.92 | 0.23 | 0.962 | Na 54% |
| 47 | 4.04 to 4.57 | 1.83 | 0.22 | 0.961 | Na 51% |
| 48 | 4.09 to 4.62 | 1.90 | 0.17 | 0.960 | Na 54% |
| 49 | 4.12 to 4.67 | 1.80 | 0.25 | 0.959 | Se 37% |
| 50 | 4.17 to 4.80 | 1.72 | 0.22 | 0.958 | Se 45% |
| 51 | 4.31 to 4.84 | 1.82 | 0.22 | 0.957 | Se 47% |
| 52 | 4.42 to 4.85 | 1.89 | 0.17 | 0.957 | Se 52% |
| 53 | 4.42 to 4.92 | 1.91 | 0.17 | 0.956 | Se 52% |
| 54 | 4.46 to 4.93 | 1.98 | 0.18 | 0.956 | Se 51% |
| 55 | 4.47 to 4.96 | 1.80 | 0.18 | 0.955 | Se 44% |
| 56 | 4.48 to 4.97 | 1.78 | 0.24 | 0.954 | Se 48% |
| 57 | 4.48 to 5.01 | 1.72 | 0.25 | 0.954 | Se 41% |
| 58 | 4.48 to 5.04 | 1.70 | 0.25 | 0.953 | Se 40% |
| 59 | 4.50 to 5.05 | 1.81 | 0.38 | 0.952 | Na 35% |
| 60 | 4.52 to 5.10 | 1.64 | 0.22 | 0.951 | Na 36% |
| 61 | 4.52 to 5.16 | 1.53 | 0.32 | 0.949 | Zn 31% |
| 62 | 4.55 to 5.21 | 1.49 | 0.32 | 0.948 | Zn 34% |
| 63 | 4.56 to 5.22 | 1.48 | 0.22 | 0.947 | Zn 33% |
| 64 | 4.59 to 5.24 | 1.48 | 0.22 | 0.946 | Zn 32% |
| 65 | 4.61 to 5.30 | 1.59 | 0.17 | 0.944 | Na 33% |
| 66 | 4.68 to 5.38 | 1.48 | 0.23 | 0.943 | Zn 33% |
| 67 | 5.14 to 5.49 | 1.32 | 0.13 | 0.941 | Se 36% |
| 68 | 5.23 to 6.01 | 1.26 | 0.14 | 0.939 | Zn 36% |
| 69 | 5.27 to 6.12 | 1.25 | 0.14 | 0.938 | Zn 37% |
| 70 | 5.29 to 6.18 | 1.21 | 0.13 | 0.937 | Zn 35% |
| 71 | 5.30 to 6.24 | 1.16 | 0.10 | 0.935 | Zn 37% |
| 72 | 5.55 to 6.38 | 1.24 | 0.12 | 0.932 | Zn 39% |
| 73 | 6.05 to 6.80 | 0.97 | 0.17 | 0.920 | Zn 47% |
| 74 | 6.08 to 6.93 | 0.95 | 0.17 | 0.919 | Zn 47% |
| 75 | 6.09 to 6.99 | 0.93 | 0.15 | 0.918 | Zn 45% |
| 76 | 6.15 to 7.08 | 0.91 | 0.15 | 0.917 | Zn 45% |
| 77 | 6.17 to 7.13 | 0.90 | 0.15 | 0.916 | Zn 44% |
| 78 | 6.22 to 7.26 | 0.87 | 0.17 | 0.914 | Zn 44% |
| 79 | 6.72 to 7.92 | 1.15 | 0.03 | 0.887 | Zn 51% |
| 80 | 6.74 to 7.98 | 1.17 | 0.03 | 0.886 | Zn 50% |
| 81 | 6.75 to 8.00 | 1.15 | 0.04 | 0.885 | Zn 51% |
| 82 | 6.76 to 8.05 | 1.17 | 0.04 | 0.884 | Zn 51% |
| 83 | 6.78 to 8.06 | 1.18 | 0.04 | 0.883 | Zn 51% |
| 84 | 6.78 to 8.23 | 1.18 | 0.16 | 0.879 | Zn 49% |
| 85 | 7.90 to 8.23 | 1.12 | 0.08 | 0.871 | As 55% |
| 86 | 7.98 to 8.33 | 1.11 | 0.11 | 0.869 | As 54% |
| 87 | 8.00 to 8.37 | 1.13 | 0.10 | 0.868 | As 54% |
| 88 | 8.06 to 8.40 | 1.16 | 0.12 | 0.867 | As 54% |
| 89 | 8.07 to 8.49 | 1.21 | 0.12 | 0.865 | As 54% |
| 90 | 8.42 to 8.75 | 1.35 | 0.12 | 0.856 | As 54% |

#### Expansion to first order

Warming at a fixed cell builds up a thermal pressure, positive in compression, whose slope with temperature is Σ c·γᵢ/V over the modes, where c is a mode's heat capacity. Letting the cell yield turns that into α = S·Σ c·γ/V. At 300 K, Cv = 2.8625 k per atom and V = 21.406 Å³ per atom, so Cv/V = 1.8463 MPa/K.

| Direction | γ, weighted by heat capacity | Thermal pressure's slope (MPa/K) | α (10⁻⁶/K) |
| --- | --- | --- | --- |
| xx | 1.204 | 2.223 | 11.68 |
| yy | 1.204 | 2.223 | 11.68 |
| zz | 0.971 | 1.792 | 24.71 |
| yz | 0.000 | 0.000 | 0.00 |
| xz | 0.000 | 0.000 | 0.00 |
| xy | 0.000 | 0.000 | 0.00 |

The first three add up to a volume coefficient of 48.1×10⁻⁶/K, and the shears are engineering strains. The tensor's principal values are 11.7, 11.7, 24.7×10⁻⁶/K. Zero-point motion alone swells the static cell by 0.56% in volume. The heat capacity at constant pressure adds T·V·α·C·α, which is 0.0448 k per atom at 300 K.

| T (K) | γ = αBV/Cv | α along a (10⁻⁶/K) | along b | along c | α volume | Volume over the static one (%) | Cp (J/(K mol of atoms)) |
| --- | --- | --- | --- | --- | --- | --- | --- |
| 30 | 0.535 | 1.24 | 1.24 | 1.85 | 4.34 | 0.560 | 4.269 |
| 40 | 0.708 | 2.17 | 2.17 | 4.81 | 9.15 | 0.567 | 6.811 |
| 50 | 0.832 | 3.25 | 3.25 | 8.10 | 14.61 | 0.579 | 9.259 |
| 75 | 0.978 | 5.80 | 5.80 | 14.75 | 26.38 | 0.631 | 14.236 |
| 100 | 1.026 | 7.68 | 7.68 | 18.65 | 34.05 | 0.707 | 17.539 |
| 125 | 1.045 | 8.96 | 8.96 | 20.87 | 38.83 | 0.799 | 19.672 |
| 150 | 1.053 | 9.82 | 9.82 | 22.20 | 41.88 | 0.900 | 21.082 |
| 200 | 1.060 | 10.83 | 10.83 | 23.62 | 45.32 | 1.119 | 22.736 |
| 250 | 1.063 | 11.37 | 11.37 | 24.30 | 47.07 | 1.351 | 23.628 |
| 300 | 1.064 | 11.68 | 11.68 | 24.68 | 48.07 | 1.589 | 24.172 |
| 350 | 1.065 | 11.87 | 11.87 | 24.91 | 48.69 | 1.831 | 24.538 |
| 400 | 1.065 | 12.00 | 12.00 | 25.06 | 49.10 | 2.075 | 24.805 |
| 450 | 1.065 | 12.09 | 12.09 | 25.16 | 49.38 | 2.321 | 25.011 |
| 500 | 1.065 | 12.16 | 12.16 | 25.23 | 49.59 | 2.569 | 25.180 |
| 600 | 1.066 | 12.24 | 12.24 | 25.33 | 49.86 | 3.066 | 25.449 |
| 700 | 1.066 | 12.30 | 12.30 | 25.39 | 50.02 | 3.566 | 25.667 |
| 800 | 1.066 | 12.33 | 12.33 | 25.43 | 50.13 | 4.066 | 25.858 |
| 900 | 1.066 | 12.35 | 12.35 | 25.45 | 50.20 | 4.568 | 26.032 |
| 1000 | 1.066 | 12.37 | 12.37 | 25.47 | 50.25 | 5.070 | 26.195 |

Under 30 K the mesh is too coarse for the few modes that count.

#### The quasi-harmonic approximation over volume

At each of these volumes the cell's shape and the atoms were relaxed in the static potential, and the phonons were calculated again. Energies are in meV per atom, the static one being measured from the static minimum.

| Change (%) | Volume (Å³/atom) | Static energy | Static pressure (GPa) | Lowest mode (THz) | Mean (THz) | Phonons' free energy at 0 K | 300 K | 600 K | 900 K | In the fit |
| --- | --- | --- | --- | --- | --- | --- | --- | --- | --- | --- |
| −3.5 | 20.656 | 3.55 | 1.567 | 0.21 | 4.479 | 27.78 | −33.95 | −178.42 | −362.81 | yes |
| −2.0 | 20.978 | 1.13 | 0.861 | 0.20 | 4.400 | 27.30 | −35.32 | −181.04 | −366.72 | yes |
| −1.0 | 21.192 | 0.28 | 0.419 | 0.20 | 4.350 | 26.98 | −36.20 | −182.74 | −369.24 | yes |
| 0.0 | 21.406 | 0.00 | 0.000 | 0.20 | 4.300 | 26.68 | −37.07 | −184.44 | −371.77 | yes |
| 1.0 | 21.620 | 0.27 | −0.399 | 0.20 | 4.252 | 26.38 | −37.93 | −186.08 | −374.22 | yes |
| 2.0 | 21.834 | 1.06 | −0.779 | 0.20 | 4.204 | 26.08 | −38.80 | −187.76 | −376.72 | yes |
| 3.5 | 22.155 | 3.16 | −1.318 | 0.20 | 4.133 | 25.64 | −40.08 | −190.25 | −380.43 | yes |
| 5.0 | 22.476 | 6.32 | −1.825 | 0.20 | 4.061 | 25.19 | −41.43 | −192.86 | −384.32 | yes |
| 7.0 | 22.904 | 12.04 | −2.447 | 0.19 | 3.963 | 24.58 | −43.37 | −196.62 | −389.94 | yes |
| 9.5 | 23.439 | 21.39 | −3.133 | 0.18 | 3.846 | 23.86 | −45.80 | −201.36 | −397.00 | yes |

The static energy is fitted by a third-order Birch–Murnaghan curve, which gives the calculated pressures within 0.01 GPa, and the phonons' free energy by a parabola, which misses it at 300 K by at most 0.077 meV per atom. Their sum F is least at the equilibrium volume. There B = V·∂²F/∂V², α = (∂s/∂V)/B with s the entropy, and Cp = Cv + T·V·B·α².

| T (K) | Volume (Å³/atom) | B (GPa) | α volume (10⁻⁶/K) | The same to first order | Cp (J/(K mol of atoms)) |
| --- | --- | --- | --- | --- | --- |
| 0 | 21.5274 | 40.2 | 0.0 | 0.0 | 0.000 |
| 50 | 21.5330 | 40.1 | 15.4 | 14.6 | 9.341 |
| 75 | 21.5448 | 40.0 | 27.7 | 26.4 | 14.335 |
| 100 | 21.5615 | 39.8 | 35.8 | 34.1 | 17.633 |
| 125 | 21.5824 | 39.5 | 41.1 | 38.8 | 19.760 |
| 150 | 21.6060 | 39.3 | 44.6 | 41.9 | 21.165 |
| 200 | 21.6568 | 38.8 | 49.0 | 45.3 | 22.815 |
| 250 | 21.7111 | 38.2 | 51.7 | 47.1 | 23.712 |
| 300 | 21.7688 | 37.7 | 53.7 | 48.1 | 24.268 |
| 350 | 21.8280 | 37.2 | 55.3 | 48.7 | 24.652 |
| 400 | 21.8892 | 36.6 | 56.8 | 49.1 | 24.941 |
| 450 | 21.9525 | 36.1 | 58.3 | 49.4 | 25.177 |
| 500 | 22.0172 | 35.5 | 59.6 | 49.6 | 25.381 |
| 600 | 22.1522 | 34.4 | 62.4 | 49.9 | 25.741 |
| 700 | 22.2941 | 33.2 | 65.4 | 50.0 | 26.077 |
| 800 | 22.4436 | 32.0 | 68.6 | 50.1 | 26.418 |
| 900 | 22.6023 | 30.8 | 72.0 | 50.2 | 26.782 |
| 1000 | 22.7699 | 29.5 | 75.9 | 50.3 | 27.181 |

#### Error bars

The first-order calculation was repeated with a supercell of 360 atoms, a mesh of 14×14×2 and strains of ±1.0%. Its lowest mode is 0.18 THz. At 300 K the two runs give the following.

| Run | α along a (10⁻⁶/K) | along b | along c | α volume | γ = αBV/Cv | Static B (GPa) | Cp (J/(K mol of atoms)) | Entropy (J/(K mol of atoms)) |
| --- | --- | --- | --- | --- | --- | --- | --- | --- |
| Main | 11.68 | 11.68 | 24.68 | 48.07 | 1.06 | 40.86 | 24.17 | 38.05 |
| Repeated | 11.75 | 11.75 | 24.62 | 48.15 | 1.07 | 40.89 | 24.17 | 38.01 |

The fit over volume was repeated without an outer volume.

| Fit | B (GPa) | α volume (10⁻⁶/K) |
| --- | --- | --- |
| All volumes | 37.70 | 53.68 |
| Without the smallest | 37.38 | 53.35 |
| Without the largest | 38.03 | 53.02 |

The potential was tested against r²SCAN+rVV10 in a cell of 30 atoms of ordering F2-37, at rest and with every atom moved at random by about 0.06 Å along each axis, one way and then the opposite way. The part of the forces that changes sign is harmonic, and the part that keeps its sign is anharmonic.

| Part | DFT's rms force (eV/Å) | The potential's over DFT's, by least squares | Rms miss |
| --- | --- | --- | --- |
| Harmonic | 0.5604 | 1.05 | 5% |
| Anharmonic | 0.1351 | 1.02 | 3% |

Scaling each set of constants to match DFT gives a further row. The expansion goes as the cubic constants over the square of the harmonic ones, γ as their plain ratio, B as the harmonic ones, and the entropy as −1.5R times their logarithm.

| Value | Source | Arithmetic | Change |
| --- | --- | --- | --- |
| Volume expansion, first order (10⁻⁶/K) | supercell, mesh and strain | 48.15 − 48.07 | 0.08 |
| Volume expansion, first order (10⁻⁶/K) | the two theories | 53.68 − 48.07 | 5.61 |
| Volume expansion, first order (10⁻⁶/K) | the overall force ratio to DFT | 48.07 × (1.05²/1.02 − 1) | 3.89 |
| Volume expansion, quasi-harmonic over volume (10⁻⁶/K) | the two theories | 48.07 − 53.68 | −5.61 |
| Volume expansion, quasi-harmonic over volume (10⁻⁶/K) | the fit's range | 53.02 − 53.68 | −0.66 |
| Volume expansion, quasi-harmonic over volume (10⁻⁶/K) | the overall force ratio to DFT | 53.68 × (1.05²/1.02 − 1) | 4.34 |
| Grüneisen parameter, αBV/Cv | supercell, mesh and strain | 1.07 − 1.06 | 0.01 |
| Grüneisen parameter, αBV/Cv | the two theories | 5.61 × 0.0221, which is BV/Cv in 10⁶ K | 0.12 |
| Grüneisen parameter, αBV/Cv | the overall force ratio to DFT | 1.06 × (1.05/1.02 − 1) | 0.03 |
| Cp (J/(K mol of atoms)) | supercell, mesh and strain | 24.17 − 24.17 | 0.00 |
| Cp (J/(K mol of atoms)) | the expansion's bar | 2 × 6.83/48.07 × 0.37, which is Cp − Cv | 0.11 |
| Vibrational entropy (J/(K mol of atoms)) | supercell, mesh and strain | 38.01 − 38.05 | −0.04 |
| Vibrational entropy (J/(K mol of atoms)) | the overall force ratio to DFT | 1.5R × ln 1.05 | 0.61 |
| Static bulk modulus (GPa) | supercell, mesh and strain | 40.89 − 40.86 | 0.03 |
| Static bulk modulus (GPa) | the overall force ratio to DFT | 40.86 × (1/1.05 − 1) | −1.95 |
| Bulk modulus, quasi-harmonic over volume (GPa) | the fit's range | 38.03 − 37.70 | 0.33 |
| Bulk modulus, quasi-harmonic over volume (GPa) | the overall force ratio to DFT | 37.70 × (1/1.05 − 1) | −1.80 |

A value's bar is the root of the sum of the squares of its changes, and at least one in the last place that is printed.

### Ordering F2-32

The ordering (R3m, 30 atoms) was taken from DFT and relaxed again in the learned potential, since phonons need a structure at rest in the forces that are used. Its volume went from 21.173 to 21.402 Å³ per atom, a change of 1.1%, and the furthest that an atom moved within the cell was 0.037 Å. The conventional cell is then a = 4.103, b = 4.103 and c = 132.099 Å, with α = 90.0°, β = 90.0° and γ = 120.0°.

The force constants come from moving each of the 30 atoms of the primitive cell by ±0.02 Å along three axes, in a supercell of 630 atoms whose shortest repeat is 18.8 Å. On a mesh of 20×20×2 wave vectors, which avoids Γ, the frequencies reach 8.73 THz and average 4.30 THz. The lowest is 0.20 THz, so none is imaginary.

The mesh's modes are spread as follows, per atom of the crystal. Each mode is divided among the elements by their shares of its kinetic energy.

| Frequency (THz) | All | Na | Zn | As | Se |
| --- | --- | --- | --- | --- | --- |
| 0.00 to 0.29 | 0.0004 | 0.0000 | 0.0002 | 0.0001 | 0.0001 |
| 0.29 to 0.58 | 0.0032 | 0.0002 | 0.0013 | 0.0008 | 0.0008 |
| 0.58 to 0.87 | 0.0095 | 0.0006 | 0.0041 | 0.0023 | 0.0025 |
| 0.87 to 1.16 | 0.0239 | 0.0015 | 0.0115 | 0.0052 | 0.0058 |
| 1.16 to 1.45 | 0.1318 | 0.0063 | 0.0963 | 0.0118 | 0.0175 |
| 1.45 to 1.75 | 0.1403 | 0.0048 | 0.0851 | 0.0238 | 0.0266 |
| 1.75 to 2.04 | 0.1681 | 0.0067 | 0.0789 | 0.0427 | 0.0398 |
| 2.04 to 2.33 | 0.1688 | 0.0059 | 0.0871 | 0.0414 | 0.0343 |
| 2.33 to 2.62 | 0.1290 | 0.0041 | 0.0780 | 0.0237 | 0.0232 |
| 2.62 to 2.91 | 0.1141 | 0.0090 | 0.0578 | 0.0175 | 0.0298 |
| 2.91 to 3.20 | 0.1327 | 0.0126 | 0.0659 | 0.0194 | 0.0347 |
| 3.20 to 3.49 | 0.0487 | 0.0231 | 0.0152 | 0.0069 | 0.0035 |
| 3.49 to 3.78 | 0.1082 | 0.0730 | 0.0187 | 0.0067 | 0.0097 |
| 3.78 to 4.07 | 0.1805 | 0.1148 | 0.0260 | 0.0123 | 0.0275 |
| 4.07 to 4.36 | 0.1657 | 0.0847 | 0.0277 | 0.0153 | 0.0381 |
| 4.36 to 4.65 | 0.3153 | 0.0914 | 0.0790 | 0.0144 | 0.1306 |
| 4.65 to 4.94 | 0.1398 | 0.0392 | 0.0375 | 0.0109 | 0.0522 |
| 4.94 to 5.24 | 0.1844 | 0.0530 | 0.0633 | 0.0251 | 0.0430 |
| 5.24 to 5.53 | 0.1362 | 0.0262 | 0.0515 | 0.0165 | 0.0420 |
| 5.53 to 5.82 | 0.0885 | 0.0186 | 0.0311 | 0.0112 | 0.0276 |
| 5.82 to 6.11 | 0.0123 | 0.0052 | 0.0039 | 0.0022 | 0.0010 |
| 6.11 to 6.40 | 0.1138 | 0.0084 | 0.0508 | 0.0501 | 0.0045 |
| 6.40 to 6.69 | 0.0687 | 0.0045 | 0.0300 | 0.0310 | 0.0032 |
| 6.69 to 6.98 | 0.0209 | 0.0014 | 0.0118 | 0.0071 | 0.0006 |
| 6.98 to 7.27 | 0.0295 | 0.0009 | 0.0158 | 0.0124 | 0.0003 |
| 7.27 to 7.56 | 0.0425 | 0.0008 | 0.0215 | 0.0199 | 0.0003 |
| 7.56 to 7.85 | 0.0438 | 0.0006 | 0.0217 | 0.0214 | 0.0002 |
| 7.85 to 8.14 | 0.1238 | 0.0008 | 0.0586 | 0.0642 | 0.0002 |
| 8.14 to 8.44 | 0.1222 | 0.0011 | 0.0546 | 0.0659 | 0.0005 |
| 8.44 to 8.73 | 0.0332 | 0.0002 | 0.0150 | 0.0179 | 0.0001 |

#### Heat capacity and entropy

With x = hν/kT, a mode adds k·x²eˣ/(eˣ − 1)² to the heat capacity, k[x/(eˣ − 1) − ln(1 − e⁻ˣ)] to the entropy, and hν/2 + kT ln(1 − e⁻ˣ) to the free energy. These are averaged over the mesh, and given per atom. The mean square frequency is 22.61 THz², which corresponds to a Debye temperature of (h/k)·√(5⟨ν²⟩/3) = 295 K.

| T (K) | Free energy (meV) | Energy (meV) | Entropy (k) | Cv (k) | Cv (J/(g K)) |
| --- | --- | --- | --- | --- | --- |
| 0 | 26.70 | 26.70 | 0.0000 | 0.0000 | 0.0000 |
| 30 | 26.55 | 27.12 | 0.2203 | 0.5114 | 0.0691 |
| 40 | 26.28 | 27.69 | 0.4092 | 0.8168 | 0.1104 |
| 50 | 25.84 | 28.52 | 0.6235 | 1.1109 | 0.1501 |
| 75 | 23.88 | 31.60 | 1.1941 | 1.7073 | 0.2307 |
| 100 | 20.71 | 35.73 | 1.7433 | 2.1008 | 0.2839 |
| 125 | 16.41 | 40.55 | 2.2412 | 2.3530 | 0.3180 |
| 150 | 11.09 | 45.81 | 2.6858 | 2.5180 | 0.3403 |
| 200 | −2.16 | 57.11 | 3.4394 | 2.7076 | 0.3659 |
| 250 | −18.35 | 69.01 | 4.0552 | 2.8058 | 0.3792 |
| 300 | −36.97 | 81.23 | 4.5722 | 2.8623 | 0.3868 |
| 350 | −57.65 | 93.65 | 5.0163 | 2.8975 | 0.3915 |
| 400 | −80.11 | 106.19 | 5.4048 | 2.9209 | 0.3947 |
| 450 | −104.16 | 118.81 | 5.7498 | 2.9371 | 0.3969 |
| 500 | −129.61 | 131.49 | 6.0599 | 2.9489 | 0.3985 |
| 600 | −184.22 | 156.97 | 6.5990 | 2.9643 | 0.4006 |
| 700 | −243.11 | 182.56 | 7.0567 | 2.9737 | 0.4018 |
| 800 | −305.67 | 208.21 | 7.4543 | 2.9798 | 0.4027 |
| 900 | −371.45 | 233.91 | 7.8055 | 2.9840 | 0.4032 |
| 1000 | −440.09 | 259.64 | 8.1200 | 2.9870 | 0.4036 |

#### Stiffness

The cell was strained by ±0.6% in each of the six Voigt directions, with shears as engineering strains, and its atoms were relaxed each time. x, y and z are the Cartesian axes in which the conventional cell's unit vectors are a = (1.000, 0.000, 0.000), b = (−0.500, 0.866, 0.000), c = (0.000, 0.000, 1.000). Stresses are in GPa, and positive in tension.

| Strain | xx | yy | zz | yz | xz | xy | Energy (meV/atom) | Largest shift (Å) |
| --- | --- | --- | --- | --- | --- | --- | --- | --- |
| +xx | 0.683 | 0.241 | 0.096 | 0.001 | 0.000 | 0.000 | 0.277 | 0.014 |
| −xx | −0.704 | −0.248 | −0.098 | −0.002 | 0.000 | 0.000 | 0.283 | 0.014 |
| +yy | 0.239 | 0.685 | 0.096 | 0.000 | 0.000 | 0.000 | 0.276 | 0.014 |
| −yy | −0.250 | −0.702 | −0.098 | 0.003 | 0.000 | 0.000 | 0.280 | 0.014 |
| +zz | 0.094 | 0.094 | 0.346 | 0.000 | 0.000 | 0.000 | 0.141 | 0.012 |
| −zz | −0.100 | −0.100 | −0.354 | 0.000 | 0.000 | 0.000 | 0.143 | 0.011 |
| +yz | 0.001 | −0.002 | −0.002 | 0.104 | 0.000 | 0.000 | 0.044 | 0.012 |
| −yz | −0.002 | 0.000 | −0.002 | −0.102 | 0.000 | 0.000 | 0.043 | 0.014 |
| +xz | −0.001 | −0.001 | −0.002 | −0.001 | 0.103 | 0.001 | 0.043 | 0.013 |
| −xz | −0.001 | −0.001 | −0.002 | −0.001 | −0.103 | −0.001 | 0.043 | 0.013 |
| +xy | 0.000 | −0.002 | 0.000 | 0.000 | 0.001 | 0.225 | 0.092 | 0.012 |
| −xy | 0.000 | −0.002 | 0.000 | 0.000 | −0.001 | −0.224 | 0.092 | 0.012 |

Each column of the stiffness is the difference between two such stresses over 0.012. So C₁₁ = (0.683 − (−0.704))/0.012 = 115.6 GPa. Making the matrix symmetric and giving it the relaxed structure's symmetry changes no entry by more than 0.1 GPa.

| C (GPa) | xx | yy | zz | yz | xz | xy |
| --- | --- | --- | --- | --- | --- | --- |
| xx | 115.6 | 40.8 | 16.1 | 0.2 | 0.0 | 0.0 |
| yy | 40.8 | 115.6 | 16.1 | −0.2 | 0.0 | 0.0 |
| zz | 16.1 | 16.1 | 58.3 | 0.0 | 0.0 | 0.0 |
| yz | 0.2 | −0.2 | 0.0 | 17.1 | 0.0 | 0.0 |
| xz | 0.0 | 0.0 | 0.0 | 0.0 | 17.1 | 0.2 |
| xy | 0.0 | 0.0 | 0.0 | 0.0 | 0.2 | 37.4 |

Its least eigenvalue is 17.1 GPa, so it resists every strain. Its inverse is the compliance S, and one over the sum of S's upper left nine entries is the static bulk modulus under even pressure, 41.2 GPa.

#### Grüneisen parameters

The force constants were calculated again in each of the twelve strained cells. A mode with eigenvector e and angular frequency ω then has γᵢ = −⟨e|∂D/∂εᵢ|e⟩/(2ω²) = −∂ln ω/∂εᵢ, where D is the dynamical matrix, and its volume parameter is the mean of γ along x, y and z. The optical modes at Γ are these. Each tensor is given the relaxed structure's symmetry, since a supercell can have less. Modes within 0.005 THz share their mean. No separate long-range electric term is added to the phonons, so the splitting of longitudinal from transverse optical modes is missing at Γ and rough near it.

| Mode | THz | Mostly | γ xx | γ yy | γ zz | γ volume |
| --- | --- | --- | --- | --- | --- | --- |
| 4 | 0.40 | Zn 43% | 1.75 | 1.75 | 3.16 | 2.22 |
| 5 | 0.40 | Zn 43% | 1.75 | 1.75 | 3.16 | 2.22 |
| 6 | 0.45 | Zn 43% | 0.71 | 0.71 | 3.22 | 1.55 |
| 7 | 0.45 | Zn 43% | 0.71 | 0.71 | 3.22 | 1.55 |
| 8 | 0.77 | Zn 45% | 1.50 | 1.50 | 3.06 | 2.02 |
| 9 | 0.77 | Zn 45% | 1.50 | 1.50 | 3.06 | 2.02 |
| 10 | 0.78 | Zn 46% | 1.50 | 1.50 | 3.06 | 2.02 |
| 11 | 0.80 | Zn 44% | 1.49 | 1.49 | −0.08 | 0.97 |
| 12 | 0.86 | Zn 44% | 0.86 | 0.86 | 3.42 | 1.72 |
| 13 | 0.87 | Zn 44% | 0.86 | 0.86 | 3.42 | 1.72 |
| 14 | 1.08 | Zn 48% | 1.45 | 1.45 | 4.20 | 2.36 |
| 15 | 1.08 | Zn 48% | 1.45 | 1.45 | 4.20 | 2.36 |
| 16 | 1.34 | Zn 40% | −0.08 | −0.08 | 0.43 | 0.09 |
| 17 | 1.34 | Zn 40% | −0.08 | −0.08 | 0.43 | 0.09 |
| 18 | 1.39 | Zn 56% | 0.88 | 0.88 | 2.65 | 1.47 |
| 19 | 1.44 | Zn 52% | 0.96 | 0.96 | 1.92 | 1.28 |
| 20 | 1.47 | Zn 44% | 0.56 | 0.56 | 1.20 | 0.77 |
| 21 | 1.47 | Zn 44% | 0.56 | 0.56 | 1.20 | 0.77 |
| 22 | 1.55 | Zn 43% | 0.41 | 0.41 | 1.82 | 0.88 |
| 23 | 1.55 | Zn 43% | 0.41 | 0.41 | 1.82 | 0.88 |
| 24 | 1.67 | Zn 45% | 0.55 | 0.55 | 1.75 | 0.95 |
| 25 | 1.68 | Zn 45% | 0.55 | 0.55 | 1.75 | 0.95 |
| 26 | 1.70 | Zn 62% | 1.33 | 1.33 | 2.13 | 1.60 |
| 27 | 1.75 | Zn 45% | 0.44 | 0.44 | 1.92 | 0.94 |
| 28 | 1.75 | Zn 45% | 0.44 | 0.44 | 1.92 | 0.94 |
| 29 | 1.82 | Zn 46% | 0.49 | 0.49 | 1.82 | 0.94 |
| 30 | 1.82 | Zn 46% | 0.49 | 0.49 | 1.82 | 0.94 |
| 31 | 2.05 | Zn 80% | 2.04 | 2.04 | 0.94 | 1.67 |
| 32 | 2.26 | Zn 78% | 0.87 | 0.87 | 2.30 | 1.34 |
| 33 | 2.35 | Zn 85% | 1.34 | 1.34 | 1.15 | 1.28 |
| 34 | 2.38 | Zn 77% | −0.12 | −0.12 | 1.50 | 0.42 |
| 35 | 2.44 | Zn 84% | 1.73 | 1.73 | 2.71 | 2.06 |
| 36 | 2.52 | Zn 85% | 1.62 | 1.62 | 1.62 | 1.62 |
| 37 | 3.15 | Na 83% | 2.52 | 2.52 | 4.48 | 3.17 |
| 38 | 3.15 | Na 83% | 2.52 | 2.52 | 4.48 | 3.17 |
| 39 | 3.59 | Na 85% | 1.96 | 1.96 | 4.61 | 2.84 |
| 40 | 3.59 | Na 85% | 1.96 | 1.96 | 4.61 | 2.84 |
| 41 | 3.77 | Na 87% | 1.66 | 1.66 | 4.02 | 2.45 |
| 42 | 3.77 | Na 87% | 1.66 | 1.66 | 4.02 | 2.45 |
| 43 | 3.80 | Na 84% | 1.63 | 1.63 | 4.15 | 2.47 |
| 44 | 3.80 | Na 84% | 1.63 | 1.63 | 4.15 | 2.47 |
| 45 | 3.85 | Na 84% | 1.46 | 1.46 | 4.15 | 2.36 |
| 46 | 3.85 | Na 84% | 1.46 | 1.46 | 4.15 | 2.36 |
| 47 | 4.09 | Na 90% | 1.40 | 1.40 | 4.44 | 2.41 |
| 48 | 4.09 | Na 90% | 1.40 | 1.40 | 4.44 | 2.41 |
| 49 | 4.13 | Se 44% | 0.77 | 0.77 | 0.74 | 0.76 |
| 50 | 4.24 | Se 47% | 0.95 | 0.95 | 0.83 | 0.91 |
| 51 | 4.31 | Se 51% | 1.00 | 1.00 | 0.80 | 0.94 |
| 52 | 4.41 | Zn 50% | 2.47 | 2.47 | 1.01 | 1.98 |
| 53 | 4.41 | Zn 50% | 2.47 | 2.47 | 1.01 | 1.98 |
| 54 | 4.46 | Se 53% | 1.97 | 1.97 | 1.09 | 1.68 |
| 55 | 4.46 | Se 48% | 1.97 | 1.97 | 1.09 | 1.68 |
| 56 | 4.46 | Se 48% | 1.97 | 1.97 | 1.09 | 1.68 |
| 57 | 4.48 | Zn 48% | 2.37 | 2.37 | 1.09 | 1.94 |
| 58 | 4.48 | Zn 48% | 2.37 | 2.37 | 1.09 | 1.94 |
| 59 | 4.48 | Se 48% | 2.36 | 2.36 | 1.30 | 2.00 |
| 60 | 4.48 | Se 48% | 2.36 | 2.36 | 1.30 | 2.00 |
| 61 | 4.49 | Zn 49% | 2.28 | 2.28 | 0.95 | 1.84 |
| 62 | 4.50 | Zn 49% | 2.28 | 2.28 | 0.95 | 1.84 |
| 63 | 4.57 | Se 55% | 1.02 | 1.02 | 0.90 | 0.98 |
| 64 | 4.59 | Zn 48% | 2.60 | 2.60 | 0.77 | 1.99 |
| 65 | 4.59 | Zn 48% | 2.60 | 2.60 | 0.77 | 1.99 |
| 66 | 4.66 | Se 61% | 1.05 | 1.05 | 0.94 | 1.01 |
| 67 | 5.18 | Na 71% | 1.20 | 1.20 | 2.78 | 1.73 |
| 68 | 6.20 | Na 68% | 1.00 | 1.00 | 1.38 | 1.13 |
| 69 | 6.24 | Na 67% | 1.10 | 1.10 | 1.13 | 1.11 |
| 70 | 6.27 | Na 75% | 1.23 | 1.23 | 1.38 | 1.28 |
| 71 | 6.38 | Na 72% | 1.14 | 1.14 | 1.26 | 1.18 |
| 72 | 6.41 | Na 71% | 1.11 | 1.11 | 1.20 | 1.14 |
| 73 | 6.73 | Zn 55% | 0.40 | 0.40 | 1.18 | 0.66 |
| 74 | 7.02 | Zn 54% | 0.35 | 0.35 | 1.09 | 0.59 |
| 75 | 7.05 | Zn 55% | 0.36 | 0.36 | 1.24 | 0.65 |
| 76 | 7.14 | Zn 51% | 0.50 | 0.50 | 1.45 | 0.82 |
| 77 | 7.17 | Zn 46% | 0.44 | 0.44 | 1.10 | 0.66 |
| 78 | 7.20 | Zn 42% | 0.62 | 0.62 | 1.20 | 0.81 |
| 79 | 7.93 | Zn 53% | 1.90 | 1.90 | −0.17 | 1.21 |
| 80 | 7.93 | Zn 53% | 1.90 | 1.90 | −0.17 | 1.21 |
| 81 | 8.02 | Zn 53% | 1.68 | 1.68 | −0.31 | 1.02 |
| 82 | 8.02 | Zn 53% | 1.68 | 1.68 | −0.31 | 1.02 |
| 83 | 8.04 | Zn 53% | 1.68 | 1.68 | −0.56 | 0.93 |
| 84 | 8.04 | Zn 53% | 1.68 | 1.68 | −0.56 | 0.93 |
| 85 | 8.05 | Zn 53% | 1.79 | 1.79 | −0.49 | 1.03 |
| 86 | 8.05 | Zn 53% | 1.79 | 1.79 | −0.49 | 1.03 |
| 87 | 8.09 | Zn 53% | 1.85 | 1.85 | −0.39 | 1.10 |
| 88 | 8.09 | Zn 53% | 1.85 | 1.85 | −0.39 | 1.10 |
| 89 | 8.47 | Zn 52% | 2.02 | 2.02 | −0.15 | 1.30 |
| 90 | 8.47 | Zn 52% | 2.02 | 2.02 | −0.15 | 1.30 |

Over the whole mesh, with the branches numbered by frequency at each wave vector:

| Branch | Range (THz) | Mean γ | Its standard deviation | Heat capacity at 300 K (k) | Mostly |
| --- | --- | --- | --- | --- | --- |
| 1 | 0.20 to 1.34 | 0.44 | 0.27 | 0.997 | Zn 76% |
| 2 | 0.22 to 1.43 | 0.20 | 0.34 | 0.997 | Zn 76% |
| 3 | 0.36 to 1.50 | 0.36 | 0.30 | 0.996 | Zn 75% |
| 4 | 0.36 to 1.57 | 0.47 | 0.37 | 0.996 | Zn 73% |
| 5 | 0.43 to 1.61 | 0.37 | 0.34 | 0.995 | Zn 74% |
| 6 | 0.55 to 2.12 | 0.08 | 0.45 | 0.994 | Zn 47% |
| 7 | 0.58 to 2.14 | 0.14 | 0.47 | 0.994 | Zn 47% |
| 8 | 0.66 to 2.20 | 0.24 | 0.43 | 0.994 | Zn 47% |
| 9 | 0.73 to 2.25 | 0.32 | 0.45 | 0.993 | Zn 47% |
| 10 | 0.76 to 2.29 | 0.34 | 0.43 | 0.993 | Zn 49% |
| 11 | 0.92 to 2.33 | 0.40 | 0.48 | 0.993 | Zn 50% |
| 12 | 0.93 to 2.36 | 0.33 | 0.51 | 0.992 | Zn 54% |
| 13 | 0.97 to 2.49 | 0.41 | 0.45 | 0.991 | Zn 54% |
| 14 | 1.07 to 2.58 | 0.49 | 0.49 | 0.991 | Zn 55% |
| 15 | 1.09 to 2.59 | 0.56 | 0.41 | 0.991 | Zn 54% |
| 16 | 1.27 to 2.61 | 0.57 | 0.33 | 0.991 | Zn 54% |
| 17 | 1.36 to 2.61 | 0.58 | 0.31 | 0.990 | Zn 53% |
| 18 | 1.37 to 2.63 | 0.28 | 0.36 | 0.989 | Zn 58% |
| 19 | 1.44 to 2.75 | 0.40 | 0.28 | 0.988 | Zn 50% |
| 20 | 1.46 to 2.80 | 0.40 | 0.25 | 0.988 | Zn 50% |
| 21 | 1.56 to 2.84 | 0.42 | 0.26 | 0.987 | Zn 50% |
| 22 | 1.58 to 2.88 | 0.41 | 0.27 | 0.987 | Zn 52% |
| 23 | 1.60 to 2.94 | 0.40 | 0.31 | 0.986 | Zn 53% |
| 24 | 1.67 to 3.12 | 0.35 | 0.38 | 0.986 | Zn 58% |
| 25 | 1.68 to 3.14 | 0.37 | 0.28 | 0.984 | Zn 50% |
| 26 | 1.71 to 3.20 | 0.41 | 0.27 | 0.983 | Zn 52% |
| 27 | 1.76 to 3.22 | 0.41 | 0.24 | 0.983 | Zn 52% |
| 28 | 1.78 to 3.24 | 0.41 | 0.23 | 0.983 | Zn 52% |
| 29 | 1.83 to 3.24 | 0.42 | 0.26 | 0.982 | Zn 53% |
| 30 | 1.83 to 3.26 | 0.26 | 0.31 | 0.982 | Zn 55% |
| 31 | 2.11 to 3.73 | 2.27 | 0.50 | 0.977 | Na 70% |
| 32 | 2.25 to 3.88 | 1.96 | 0.43 | 0.974 | Na 59% |
| 33 | 2.33 to 3.93 | 1.73 | 0.32 | 0.973 | Na 59% |
| 34 | 2.38 to 4.00 | 1.77 | 0.42 | 0.972 | Na 58% |
| 35 | 2.44 to 4.03 | 1.77 | 0.30 | 0.972 | Na 56% |
| 36 | 2.51 to 4.08 | 1.79 | 0.26 | 0.971 | Na 55% |
| 37 | 3.15 to 4.14 | 1.83 | 0.51 | 0.969 | Na 62% |
| 38 | 3.16 to 4.19 | 1.81 | 0.45 | 0.968 | Na 62% |
| 39 | 3.57 to 4.27 | 1.72 | 0.50 | 0.967 | Na 60% |
| 40 | 3.59 to 4.29 | 1.68 | 0.32 | 0.966 | Na 59% |
| 41 | 3.74 to 4.33 | 1.75 | 0.28 | 0.965 | Na 63% |
| 42 | 3.76 to 4.41 | 1.79 | 0.29 | 0.965 | Na 55% |
| 43 | 3.79 to 4.44 | 1.91 | 0.24 | 0.964 | Na 57% |
| 44 | 3.80 to 4.48 | 1.88 | 0.21 | 0.963 | Na 53% |
| 45 | 3.84 to 4.50 | 1.83 | 0.24 | 0.962 | Na 49% |
| 46 | 3.85 to 4.54 | 1.89 | 0.19 | 0.962 | Na 49% |
| 47 | 4.04 to 4.56 | 1.90 | 0.22 | 0.961 | Na 51% |
| 48 | 4.06 to 4.59 | 1.96 | 0.23 | 0.960 | Na 54% |
| 49 | 4.12 to 4.68 | 1.74 | 0.29 | 0.959 | Se 37% |
| 50 | 4.19 to 4.77 | 1.81 | 0.25 | 0.958 | Se 45% |
| 51 | 4.29 to 4.81 | 1.85 | 0.26 | 0.957 | Se 47% |
| 52 | 4.40 to 4.89 | 1.96 | 0.16 | 0.957 | Se 49% |
| 53 | 4.42 to 4.91 | 1.94 | 0.19 | 0.956 | Se 50% |
| 54 | 4.46 to 4.94 | 2.01 | 0.18 | 0.956 | Se 49% |
| 55 | 4.47 to 4.97 | 1.88 | 0.18 | 0.955 | Se 39% |
| 56 | 4.48 to 4.99 | 1.82 | 0.23 | 0.954 | Se 45% |
| 57 | 4.48 to 5.01 | 1.79 | 0.27 | 0.954 | Se 41% |
| 58 | 4.49 to 5.03 | 1.73 | 0.25 | 0.953 | Se 39% |
| 59 | 4.50 to 5.05 | 1.74 | 0.28 | 0.953 | Se 37% |
| 60 | 4.50 to 5.10 | 1.83 | 0.38 | 0.952 | Na 38% |
| 61 | 4.52 to 5.17 | 1.53 | 0.33 | 0.949 | Zn 32% |
| 62 | 4.53 to 5.22 | 1.42 | 0.31 | 0.947 | Zn 36% |
| 63 | 4.58 to 5.25 | 1.47 | 0.26 | 0.946 | Zn 33% |
| 64 | 4.59 to 5.26 | 1.47 | 0.25 | 0.946 | Zn 33% |
| 65 | 4.62 to 5.29 | 1.49 | 0.26 | 0.945 | Zn 33% |
| 66 | 4.68 to 5.36 | 1.52 | 0.22 | 0.943 | Zn 31% |
| 67 | 5.20 to 5.49 | 1.36 | 0.14 | 0.941 | Se 40% |
| 68 | 5.24 to 6.08 | 1.30 | 0.15 | 0.939 | Zn 37% |
| 69 | 5.30 to 6.17 | 1.24 | 0.15 | 0.938 | Zn 37% |
| 70 | 5.32 to 6.21 | 1.21 | 0.15 | 0.936 | Zn 35% |
| 71 | 5.33 to 6.34 | 1.19 | 0.13 | 0.935 | Zn 34% |
| 72 | 5.55 to 6.42 | 1.23 | 0.08 | 0.933 | Zn 39% |
| 73 | 6.07 to 6.73 | 0.92 | 0.18 | 0.920 | Zn 48% |
| 74 | 6.08 to 6.90 | 0.91 | 0.16 | 0.919 | Zn 46% |
| 75 | 6.12 to 7.04 | 0.89 | 0.18 | 0.918 | Zn 45% |
| 76 | 6.18 to 7.11 | 0.87 | 0.17 | 0.916 | As 45% |
| 77 | 6.21 to 7.18 | 0.86 | 0.17 | 0.915 | As 45% |
| 78 | 6.24 to 7.30 | 0.87 | 0.16 | 0.914 | Zn 44% |
| 79 | 6.74 to 7.93 | 1.24 | 0.04 | 0.887 | Zn 50% |
| 80 | 6.75 to 8.01 | 1.10 | 0.04 | 0.885 | Zn 51% |
| 81 | 6.76 to 8.03 | 1.08 | 0.05 | 0.884 | Zn 51% |
| 82 | 6.77 to 8.04 | 1.11 | 0.04 | 0.884 | Zn 52% |
| 83 | 6.79 to 8.08 | 1.15 | 0.04 | 0.883 | Zn 51% |
| 84 | 6.80 to 8.19 | 1.20 | 0.13 | 0.880 | Zn 50% |
| 85 | 7.93 to 8.33 | 1.17 | 0.18 | 0.870 | As 54% |
| 86 | 8.00 to 8.35 | 1.04 | 0.10 | 0.868 | As 54% |
| 87 | 8.01 to 8.37 | 1.04 | 0.08 | 0.868 | As 54% |
| 88 | 8.02 to 8.39 | 1.08 | 0.09 | 0.867 | As 54% |
| 89 | 8.07 to 8.47 | 1.19 | 0.12 | 0.866 | As 54% |
| 90 | 8.40 to 8.73 | 1.33 | 0.11 | 0.857 | As 54% |

#### Expansion to first order

Warming at a fixed cell builds up a thermal pressure, positive in compression, whose slope with temperature is Σ c·γᵢ/V over the modes, where c is a mode's heat capacity. Letting the cell yield turns that into α = S·Σ c·γ/V. At 300 K, Cv = 2.8623 k per atom and V = 21.402 Å³ per atom, so Cv/V = 1.8465 MPa/K.

| Direction | γ, weighted by heat capacity | Thermal pressure's slope (MPa/K) | α (10⁻⁶/K) |
| --- | --- | --- | --- |
| xx | 1.169 | 2.159 | 11.03 |
| yy | 1.169 | 2.159 | 11.03 |
| zz | 1.044 | 1.928 | 26.94 |
| yz | 0.000 | 0.000 | 0.00 |
| xz | 0.000 | 0.000 | 0.00 |
| xy | 0.000 | 0.000 | 0.00 |

The first three add up to a volume coefficient of 49.0×10⁻⁶/K, and the shears are engineering strains. The tensor's principal values are 11.0, 11.0, 26.9×10⁻⁶/K. Zero-point motion alone swells the static cell by 0.56% in volume. The heat capacity at constant pressure adds T·V·α·C·α, which is 0.0463 k per atom at 300 K.

| T (K) | γ = αBV/Cv | α along a (10⁻⁶/K) | along b | along c | α volume | Volume over the static one (%) | Cp (J/(K mol of atoms)) |
| --- | --- | --- | --- | --- | --- | --- | --- |
| 30 | 0.612 | 0.93 | 0.93 | 3.05 | 4.90 | 0.564 | 4.253 |
| 40 | 0.770 | 1.77 | 1.77 | 6.30 | 9.84 | 0.571 | 6.793 |
| 50 | 0.886 | 2.80 | 2.80 | 9.79 | 15.38 | 0.584 | 9.242 |
| 75 | 1.021 | 5.28 | 5.28 | 16.71 | 27.26 | 0.638 | 14.225 |
| 100 | 1.064 | 7.12 | 7.12 | 20.74 | 34.97 | 0.716 | 17.532 |
| 125 | 1.080 | 8.36 | 8.36 | 23.03 | 39.75 | 0.810 | 19.669 |
| 150 | 1.087 | 9.21 | 9.21 | 24.40 | 42.81 | 0.914 | 21.082 |
| 200 | 1.092 | 10.20 | 10.20 | 25.85 | 46.25 | 1.137 | 22.740 |
| 250 | 1.094 | 10.72 | 10.72 | 26.55 | 48.00 | 1.373 | 23.636 |
| 300 | 1.095 | 11.03 | 11.03 | 26.94 | 49.00 | 1.616 | 24.183 |
| 350 | 1.095 | 11.22 | 11.22 | 27.18 | 49.62 | 1.863 | 24.552 |
| 400 | 1.095 | 11.35 | 11.35 | 27.33 | 50.03 | 2.112 | 24.821 |
| 450 | 1.095 | 11.43 | 11.43 | 27.44 | 50.31 | 2.363 | 25.030 |
| 500 | 1.095 | 11.50 | 11.50 | 27.52 | 50.51 | 2.615 | 25.201 |
| 600 | 1.095 | 11.58 | 11.58 | 27.62 | 50.78 | 3.122 | 25.475 |
| 700 | 1.095 | 11.63 | 11.63 | 27.68 | 50.95 | 3.630 | 25.697 |
| 800 | 1.096 | 11.67 | 11.67 | 27.72 | 51.05 | 4.140 | 25.892 |
| 900 | 1.096 | 11.69 | 11.69 | 27.74 | 51.13 | 4.651 | 26.070 |
| 1000 | 1.096 | 11.71 | 11.71 | 27.76 | 51.18 | 5.163 | 26.238 |

Under 30 K the mesh is too coarse for the few modes that count.

#### The quasi-harmonic approximation over volume

At each of these volumes the cell's shape and the atoms were relaxed in the static potential, and the phonons were calculated again. Energies are in meV per atom, the static one being measured from the static minimum.

| Change (%) | Volume (Å³/atom) | Static energy | Static pressure (GPa) | Lowest mode (THz) | Mean (THz) | Phonons' free energy at 0 K | 300 K | 600 K | 900 K | In the fit |
| --- | --- | --- | --- | --- | --- | --- | --- | --- | --- | --- |
| −3.5 | 20.653 | 3.57 | 1.573 | 0.21 | 4.484 | 27.82 | −33.80 | −178.12 | −362.35 | yes |
| −2.0 | 20.974 | 1.14 | 0.866 | 0.21 | 4.406 | 27.33 | −35.18 | −180.77 | −366.30 | yes |
| −1.0 | 21.188 | 0.28 | 0.423 | 0.20 | 4.355 | 27.01 | −36.08 | −182.51 | −368.90 | yes |
| 0.0 | 21.402 | 0.00 | 0.000 | 0.20 | 4.305 | 26.70 | −36.97 | −184.22 | −371.45 | yes |
| 1.0 | 21.616 | 0.27 | −0.403 | 0.20 | 4.255 | 26.40 | −37.86 | −185.95 | −374.02 | yes |
| 2.0 | 21.830 | 1.07 | −0.786 | 0.20 | 4.206 | 26.09 | −38.76 | −187.69 | −376.62 | yes |
| 3.5 | 22.151 | 3.19 | −1.328 | 0.20 | 4.132 | 25.63 | −40.11 | −190.31 | −380.52 | yes |
| 5.0 | 22.472 | 6.36 | −1.833 | 0.19 | 4.061 | 25.19 | −41.45 | −192.89 | −384.37 | yes |
| 7.0 | 22.900 | 12.09 | −2.445 | 0.18 | 3.965 | 24.60 | −43.35 | −196.60 | −389.90 | yes |
| 9.5 | 23.435 | 21.40 | −3.113 | 0.16 | 3.847 | 23.87 | −45.80 | −201.37 | −397.03 | yes |

The static energy is fitted by a third-order Birch–Murnaghan curve, which gives the calculated pressures within 0.02 GPa, and the phonons' free energy by a parabola, which misses it at 300 K by at most 0.061 meV per atom. Their sum F is least at the equilibrium volume. There B = V·∂²F/∂V², α = (∂s/∂V)/B with s the entropy, and Cp = Cv + T·V·B·α².

| T (K) | Volume (Å³/atom) | B (GPa) | α volume (10⁻⁶/K) | The same to first order | Cp (J/(K mol of atoms)) |
| --- | --- | --- | --- | --- | --- |
| 0 | 21.5224 | 40.6 | 0.0 | 0.0 | 0.000 |
| 50 | 21.5279 | 40.5 | 16.1 | 15.4 | 9.329 |
| 75 | 21.5404 | 40.3 | 28.6 | 27.3 | 14.327 |
| 100 | 21.5578 | 40.1 | 36.7 | 35.0 | 17.630 |
| 125 | 21.5794 | 39.8 | 42.0 | 39.8 | 19.761 |
| 150 | 21.6030 | 39.6 | 45.5 | 42.8 | 21.169 |
| 200 | 21.6545 | 39.1 | 49.8 | 46.2 | 22.824 |
| 250 | 21.7102 | 38.6 | 52.5 | 48.0 | 23.724 |
| 300 | 21.7686 | 38.0 | 54.4 | 49.0 | 24.283 |
| 350 | 21.8284 | 37.5 | 56.0 | 49.6 | 24.669 |
| 400 | 21.8903 | 36.9 | 57.5 | 50.0 | 24.961 |
| 450 | 21.9543 | 36.4 | 58.8 | 50.3 | 25.199 |
| 500 | 22.0197 | 35.8 | 60.2 | 50.5 | 25.404 |
| 600 | 22.1553 | 34.7 | 62.8 | 50.8 | 25.764 |
| 700 | 22.2986 | 33.5 | 65.6 | 50.9 | 26.099 |
| 800 | 22.4482 | 32.3 | 68.6 | 51.1 | 26.435 |
| 900 | 22.6060 | 31.1 | 71.8 | 51.1 | 26.791 |
| 1000 | 22.7730 | 29.9 | 75.4 | 51.2 | 27.176 |

#### Error bars

The first-order calculation was repeated with a supercell of 360 atoms, a mesh of 14×14×2 and strains of ±1.0%. Its lowest mode is 0.16 THz. At 300 K the two runs give the following.

| Run | α along a (10⁻⁶/K) | along b | along c | α volume | γ = αBV/Cv | Static B (GPa) | Cp (J/(K mol of atoms)) | Entropy (J/(K mol of atoms)) |
| --- | --- | --- | --- | --- | --- | --- | --- | --- |
| Main | 11.03 | 11.03 | 26.94 | 49.00 | 1.09 | 41.25 | 24.18 | 38.02 |
| Repeated | 11.13 | 11.13 | 26.90 | 49.15 | 1.10 | 41.25 | 24.19 | 37.98 |

The fit over volume was repeated without an outer volume.

| Fit | B (GPa) | α volume (10⁻⁶/K) |
| --- | --- | --- |
| All volumes | 38.02 | 54.43 |
| Without the smallest | 37.91 | 54.08 |
| Without the largest | 38.39 | 53.71 |

The potential was tested against r²SCAN+rVV10 in a cell of 30 atoms of ordering F2-32, at rest and with every atom moved at random by about 0.06 Å along each axis, one way and then the opposite way. The part of the forces that changes sign is harmonic, and the part that keeps its sign is anharmonic.

| Part | DFT's rms force (eV/Å) | The potential's over DFT's, by least squares | Rms miss |
| --- | --- | --- | --- |
| Harmonic | 0.4802 | 1.05 | 5% |
| Anharmonic | 0.0894 | 1.02 | 5% |

Scaling each set of constants to match DFT gives a further row. The expansion goes as the cubic constants over the square of the harmonic ones, γ as their plain ratio, B as the harmonic ones, and the entropy as −1.5R times their logarithm.

| Value | Source | Arithmetic | Change |
| --- | --- | --- | --- |
| Volume expansion, first order (10⁻⁶/K) | supercell, mesh and strain | 49.15 − 49.00 | 0.15 |
| Volume expansion, first order (10⁻⁶/K) | the two theories | 54.43 − 49.00 | 5.43 |
| Volume expansion, first order (10⁻⁶/K) | the overall force ratio to DFT | 49.00 × (1.05²/1.02 − 1) | 3.96 |
| Volume expansion, quasi-harmonic over volume (10⁻⁶/K) | the two theories | 49.00 − 54.43 | −5.43 |
| Volume expansion, quasi-harmonic over volume (10⁻⁶/K) | the fit's range | 53.71 − 54.43 | −0.72 |
| Volume expansion, quasi-harmonic over volume (10⁻⁶/K) | the overall force ratio to DFT | 54.43 × (1.05²/1.02 − 1) | 4.40 |
| Grüneisen parameter, αBV/Cv | supercell, mesh and strain | 1.10 − 1.09 | 0.01 |
| Grüneisen parameter, αBV/Cv | the two theories | 5.43 × 0.0223, which is BV/Cv in 10⁶ K | 0.12 |
| Grüneisen parameter, αBV/Cv | the overall force ratio to DFT | 1.09 × (1.05/1.02 − 1) | 0.03 |
| Cp (J/(K mol of atoms)) | supercell, mesh and strain | 24.19 − 24.18 | 0.01 |
| Cp (J/(K mol of atoms)) | the expansion's bar | 2 × 6.72/49.00 × 0.38, which is Cp − Cv | 0.10 |
| Vibrational entropy (J/(K mol of atoms)) | supercell, mesh and strain | 37.98 − 38.02 | −0.04 |
| Vibrational entropy (J/(K mol of atoms)) | the overall force ratio to DFT | 1.5R × ln 1.05 | 0.61 |
| Static bulk modulus (GPa) | supercell, mesh and strain | 41.25 − 41.25 | 0.00 |
| Static bulk modulus (GPa) | the overall force ratio to DFT | 41.25 × (1/1.05 − 1) | −1.96 |
| Bulk modulus, quasi-harmonic over volume (GPa) | the fit's range | 38.39 − 38.02 | 0.37 |
| Bulk modulus, quasi-harmonic over volume (GPa) | the overall force ratio to DFT | 38.02 × (1/1.05 − 1) | −1.81 |

A value's bar is the root of the sum of the squares of its changes, and at least one in the last place that is printed.

### The polymorph's values

| At 300 K | Value | Error bar | The bar covers | Spread among orderings |
| --- | --- | --- | --- | --- |
| Volume expansion, first order (10⁻⁶/K) | 46.8 | ±7.0 | supercell, mesh and strain; the two theories; the overall force ratio to DFT | 2.0 |
| Volume expansion, quasi-harmonic over volume (10⁻⁶/K) | 52.4 | ±7.3 | the two theories; the fit's range; the overall force ratio to DFT | 2.0 |
| Grüneisen parameter, αBV/Cv | 1.05 | ±0.13 | supercell, mesh and strain; the two theories; the overall force ratio to DFT | 0.04 |
| Cp (J/(K mol of atoms)) | 24.16 | ±0.11 | supercell, mesh and strain; the expansion's bar | 0.02 |
| Vibrational entropy (J/(K mol of atoms)) | 38.05 | ±0.61 | supercell, mesh and strain; the overall force ratio to DFT | 0.05 |
| Static bulk modulus (GPa) | 41.2 | ±2.0 | supercell, mesh and strain; the overall force ratio to DFT | 0.2 |
| Bulk modulus, quasi-harmonic over volume (GPa) | 37.5 | ±1.9 | the fit's range; the overall force ratio to DFT | 0.3 |
| Cp (J/(g K)) | 0.393 | ±0.002 | supercell, mesh and strain; the expansion's bar | 0.000 |
| Debye temperature of the hot limit, from the mean square frequency (K) | 295 | not calculated | nothing | 0 |

The linear expansion of ordering F2-56 at 300 K, to first order and in 10⁻⁶/K, is:

| Run | Along a | Along b | Along c | Least principal value | Middle | Greatest |
| --- | --- | --- | --- | --- | --- | --- |
| Main | 12.7 | 12.7 | 19.2 | 12.7 | 12.7 | 19.3 |
| Repeated with other settings | 12.7 | 12.7 | 19.6 | 12.7 | 12.7 | 19.6 |

As a test, six supercells were drawn from the harmonic phonons' own distribution of displacements, with zero-point motion. This is the rms force that the harmonic constants miss in them, as a share of the whole, at the first of 100, 300 and 600 K where it passes 40%. A large share need not shift an element's mean frequency much.

| T (K) | All atoms of ordering F2-56 | Se | Na | As | Zn |
| --- | --- | --- | --- | --- | --- |
| 600 | 45% | 51% | 44% | 38% | 46% |

| T (K) | All atoms of ordering F2-17 | Na | Zn | As | Se |
| --- | --- | --- | --- | --- | --- |
| 600 | 43% | 44% | 44% | 33% | 49% |

| T (K) | All atoms of ordering F2-37 | Se | Na | As | Zn |
| --- | --- | --- | --- | --- | --- |
| 600 | 48% | 57% | 46% | 34% | 50% |

| T (K) | All atoms of ordering F2-32 | Na | Zn | As | Se |
| --- | --- | --- | --- | --- | --- |
| 600 | 44% | 45% | 46% | 35% | 52% |

Each error bar is the weighted mean of the orderings' own. No bar covers anharmonicity beyond the quasi-harmonic level or the functional's error. The test against DFT enters only as overall ratios of the forces in a fixed cell, and strains nothing, so the potential's error can be far over these bars, most of all in the bulk modulus. In ordering F2-56 45% of the rms force at 600 K isn't harmonic, so its values at that temperature and above are rough. In ordering F2-17 43% of the rms force at 600 K isn't harmonic, so its values at that temperature and above are rough. In ordering F2-37 48% of the rms force at 600 K isn't harmonic, so its values at that temperature and above are rough. In ordering F2-32 44% of the rms force at 600 K isn't harmonic, so its values at that temperature and above are rough. No separate long-range electric term is added to the phonons, so the splitting of longitudinal from transverse optical modes is missing at Γ and rough near it. Values above room temperature assume that the phase survives.

## Inelastic neutron scattering of polymorph F2

The phonons here are calculated in the learned interatomic potential that was used for the structure search.

A neutron that creates a phonon loses that phonon's energy, so the scattering at each momentum transfer Q maps the spectrum. For one mode of angular frequency ω and eigenvector e, the strength is |Σ b·exp(−Q·U·Q/2)·(Q·e)/√m|²·(n + 1)·ħ/(2ω). Σ runs over the primitive cell's N atoms, b is the natural element's coherent scattering length in pymatgen's table, U the atom's mean square displacement, m its mass and n the mode's occupation. The dynamical matrix is taken at Q with the atoms' positions in its phases, so e already holds the phase factor through which the atoms interfere. S(Q, E) is the sum of the strengths in an energy bin, averaged over the directions of Q, and divided by N and by the bin's width. Modes under 0.1 THz are left out.

Polymorph F2 is an ensemble of orderings. This covers ordering F2-56 (Cm, 30 atoms), ordering F2-17 (P1, 30 atoms), ordering F2-37 (Cm, 30 atoms) and ordering F2-32 (R3m, 30 atoms), which stand for 45%, 23%, 18% and 14% of its weight at 300 K, each for itself and for any uncalculated orderings that are assigned to it.

### Ordering F2-56

The phonons are the learned potential's, from a supercell of 630 atoms. In each of 40 shells of Q, 0.25 1/Å thick, 100 vectors were drawn at random. The table gives S(Q, E) in thousandths of fm² per meV and atom, averaged over ranges of Q in 1/Å. Empty rows are skipped. Below the optical modes the scattering comes from few of the vectors, and is the least sure. Warming fills the low modes, but its thermal factor also weakens every one-phonon line, so the warm spectrum can lie under the cold one at high energies.

| Energy (meV) | 20 K, Q 0 to 2 | 20 K, Q 2 to 4 | 20 K, Q 4 to 6 | 20 K, Q 6 to 8 | 20 K, Q 8 to 10 | 300 K, Q 2 to 10 |
| --- | --- | --- | --- | --- | --- | --- |
| 0.0 to 0.9 | 0.2 | 0.4 | 1.6 | 9.8 | 1.0 | 21.9 |
| 0.9 to 1.9 | 1.0 | 9.0 | 22.1 | 19.4 | 59.8 | 159.6 |
| 1.9 to 2.8 | 0.7 | 6.4 | 28.6 | 41.1 | 102.8 | 201.0 |
| 2.8 to 3.8 | 1.0 | 14.8 | 35.3 | 56.1 | 92.2 | 187.2 |
| 3.8 to 4.7 | 2.1 | 22.9 | 61.7 | 94.7 | 132.0 | 259.0 |
| 4.7 to 5.6 | 5.8 | 65.1 | 165.4 | 309.9 | 443.8 | 562.3 |
| 5.6 to 6.6 | 6.9 | 80.8 | 168.7 | 323.1 | 497.1 | 580.0 |
| 6.6 to 7.5 | 4.3 | 98.8 | 188.6 | 328.6 | 538.5 | 652.2 |
| 7.5 to 8.5 | 3.4 | 71.4 | 164.5 | 268.0 | 443.4 | 490.1 |
| 8.5 to 9.4 | 2.6 | 68.4 | 152.8 | 246.6 | 405.7 | 413.6 |
| 9.4 to 10.3 | 2.0 | 51.4 | 116.9 | 228.9 | 335.1 | 318.5 |
| 10.3 to 11.3 | 1.4 | 28.7 | 77.4 | 138.0 | 222.6 | 182.7 |
| 11.3 to 12.2 | 2.2 | 40.6 | 109.2 | 194.0 | 258.6 | 214.1 |
| 12.2 to 13.2 | 2.2 | 34.0 | 91.3 | 157.4 | 245.5 | 174.6 |
| 13.2 to 14.1 | 0.9 | 9.2 | 25.1 | 43.3 | 71.7 | 46.7 |
| 14.1 to 15.0 | 0.6 | 5.0 | 12.2 | 26.3 | 39.6 | 24.4 |
| 15.0 to 16.0 | 5.3 | 40.4 | 93.2 | 179.7 | 241.2 | 146.7 |
| 16.0 to 16.9 | 4.1 | 33.0 | 77.6 | 137.4 | 192.7 | 115.9 |
| 16.9 to 17.9 | 3.6 | 28.5 | 79.4 | 127.8 | 194.7 | 114.5 |
| 17.9 to 18.8 | 9.3 | 51.4 | 127.3 | 242.7 | 342.6 | 201.2 |
| 18.8 to 19.7 | 9.4 | 37.6 | 103.1 | 199.5 | 311.7 | 170.0 |
| 19.7 to 20.7 | 5.2 | 22.0 | 62.6 | 108.1 | 162.7 | 87.1 |
| 20.7 to 21.6 | 5.7 | 26.4 | 81.0 | 133.4 | 200.7 | 104.9 |
| 21.6 to 22.5 | 3.2 | 15.5 | 48.0 | 86.7 | 133.2 | 67.5 |
| 22.5 to 23.5 | 2.7 | 13.9 | 38.7 | 69.4 | 110.4 | 54.0 |
| 23.5 to 24.4 | 1.1 | 6.1 | 13.5 | 26.1 | 42.6 | 19.8 |
| 24.4 to 25.4 | 0.7 | 3.9 | 8.1 | 15.5 | 21.5 | 10.8 |
| 25.4 to 26.3 | 2.5 | 13.6 | 37.1 | 69.0 | 96.3 | 47.9 |
| 26.3 to 27.2 | 1.7 | 7.5 | 24.0 | 45.6 | 71.4 | 31.5 |
| 27.2 to 28.2 | 0.4 | 2.3 | 5.0 | 9.0 | 19.9 | 7.1 |
| 28.2 to 29.1 | 0.5 | 1.9 | 5.9 | 12.6 | 19.8 | 8.1 |
| 29.1 to 30.1 | 0.5 | 2.2 | 7.8 | 12.8 | 16.4 | 8.3 |
| 30.1 to 31.0 | 0.9 | 3.3 | 10.8 | 15.8 | 23.9 | 11.5 |
| 31.0 to 31.9 | 0.7 | 2.5 | 9.5 | 13.1 | 25.3 | 10.3 |
| 31.9 to 32.9 | 0.9 | 3.6 | 11.9 | 24.3 | 28.9 | 14.1 |
| 32.9 to 33.8 | 2.8 | 9.1 | 24.3 | 55.5 | 80.0 | 33.7 |
| 33.8 to 34.8 | 3.5 | 11.1 | 34.6 | 68.4 | 95.8 | 41.9 |
| 34.8 to 35.7 | 1.1 | 3.5 | 10.0 | 20.5 | 30.6 | 13.0 |
| 35.7 to 36.6 | 0.3 | 1.0 | 3.2 | 6.5 | 8.5 | 4.0 |

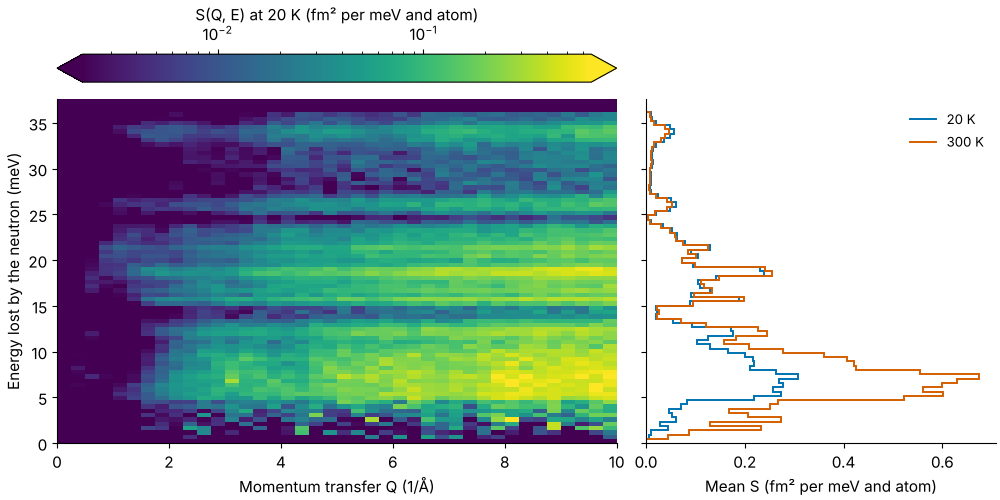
The coherent one-phonon scattering by a powder of ordering F2-56 at 20 K (left, on a logarithmic scale), and its mean over Q from 2 to 10 1/Å at two temperatures (right). The speckle comes from sampling 100 vectors in each shell of Q.

These are the peaks of the mean spectrum at 20 K. A peak is a bin, 0.47 meV wide, that stands over three combined standard errors above the dip between it and any higher one. The search starts after the first bin that lies wholly above 0.1 THz, and at most the ten highest are listed.

| Energy (meV) | THz | S (fm² per meV and atom) | Standard error of S over ten batches of directions |
| --- | --- | --- | --- |
| 7.3 | 1.76 | 0.3075 | ±0.0111 |
| 12.0 | 2.90 | 0.1760 | ±0.0053 |
| 15.7 | 3.81 | 0.1883 | ±0.0047 |
| 16.7 | 4.03 | 0.1302 | ±0.0033 |
| 18.6 | 4.49 | 0.2395 | ±0.0044 |
| 20.4 | 4.94 | 0.1058 | ±0.0021 |
| 21.4 | 5.17 | 0.1304 | ±0.0034 |
| 26.1 | 6.30 | 0.0598 | ±0.0030 |
| 34.1 | 8.24 | 0.0573 | ±0.0015 |

### Ordering F2-17

The phonons are the learned potential's, from a supercell of 630 atoms. In each of 40 shells of Q, 0.25 1/Å thick, 100 vectors were drawn at random. The table gives S(Q, E) in thousandths of fm² per meV and atom, averaged over ranges of Q in 1/Å. Empty rows are skipped. Below the optical modes the scattering comes from few of the vectors, and is the least sure. Warming fills the low modes, but its thermal factor also weakens every one-phonon line, so the warm spectrum can lie under the cold one at high energies.

| Energy (meV) | 20 K, Q 0 to 2 | 20 K, Q 2 to 4 | 20 K, Q 4 to 6 | 20 K, Q 6 to 8 | 20 K, Q 8 to 10 | 300 K, Q 2 to 10 |
| --- | --- | --- | --- | --- | --- | --- |
| 0.0 to 0.9 | 0.2 | 6.5 | 2.5 | 16.5 | 5.1 | 59.2 |
| 0.9 to 1.9 | 1.3 | 17.3 | 5.3 | 23.2 | 62.4 | 179.0 |
| 1.9 to 2.8 | 1.5 | 9.4 | 9.3 | 26.8 | 57.6 | 109.7 |
| 2.8 to 3.7 | 1.6 | 15.3 | 26.5 | 55.7 | 71.1 | 169.7 |
| 3.7 to 4.7 | 2.2 | 25.8 | 43.5 | 65.8 | 181.2 | 261.8 |
| 4.7 to 5.6 | 4.3 | 44.9 | 116.4 | 186.7 | 358.0 | 429.7 |
| 5.6 to 6.5 | 6.7 | 90.8 | 216.0 | 407.2 | 606.7 | 708.9 |
| 6.5 to 7.5 | 4.0 | 76.3 | 143.8 | 290.1 | 482.9 | 553.9 |
| 7.5 to 8.4 | 4.4 | 77.9 | 191.8 | 320.4 | 483.4 | 566.7 |
| 8.4 to 9.4 | 2.8 | 62.1 | 161.8 | 263.7 | 418.1 | 436.4 |
| 9.4 to 10.3 | 2.4 | 52.4 | 117.4 | 208.9 | 340.1 | 314.0 |
| 10.3 to 11.2 | 1.4 | 34.4 | 84.3 | 137.5 | 215.9 | 191.1 |
| 11.2 to 12.2 | 1.8 | 34.5 | 110.7 | 178.8 | 278.2 | 221.3 |
| 12.2 to 13.1 | 1.6 | 30.8 | 78.8 | 142.7 | 218.6 | 164.2 |
| 13.1 to 14.0 | 1.4 | 14.3 | 33.8 | 61.0 | 90.9 | 60.2 |
| 14.0 to 15.0 | 1.6 | 12.1 | 31.4 | 56.1 | 81.5 | 49.6 |
| 15.0 to 15.9 | 4.7 | 31.6 | 81.8 | 145.1 | 211.5 | 125.7 |
| 15.9 to 16.8 | 3.5 | 28.1 | 72.7 | 140.2 | 184.5 | 114.0 |
| 16.8 to 17.8 | 3.8 | 29.5 | 76.6 | 145.2 | 209.6 | 121.9 |
| 17.8 to 18.7 | 9.1 | 46.5 | 125.1 | 227.5 | 349.2 | 198.3 |
| 18.7 to 19.6 | 9.7 | 43.3 | 113.8 | 228.0 | 340.1 | 189.8 |
| 19.6 to 20.6 | 4.3 | 20.8 | 53.6 | 105.9 | 140.8 | 80.4 |
| 20.6 to 21.5 | 5.1 | 26.1 | 67.2 | 125.4 | 168.5 | 94.1 |
| 21.5 to 22.5 | 4.0 | 21.8 | 52.4 | 97.0 | 143.9 | 76.2 |
| 22.5 to 23.4 | 3.5 | 16.5 | 44.3 | 83.0 | 120.2 | 62.5 |
| 23.4 to 24.3 | 1.4 | 8.5 | 20.6 | 36.9 | 57.1 | 28.6 |
| 24.3 to 25.3 | 0.2 | 1.4 | 3.2 | 5.0 | 9.2 | 3.8 |
| 25.3 to 26.2 | 2.2 | 12.1 | 27.7 | 55.7 | 82.9 | 39.5 |
| 26.2 to 27.1 | 2.1 | 12.2 | 32.9 | 57.9 | 83.8 | 41.3 |
| 27.1 to 28.1 | 0.5 | 3.1 | 8.2 | 14.2 | 24.7 | 10.4 |
| 28.1 to 29.0 | 0.3 | 2.1 | 6.9 | 13.4 | 15.3 | 7.9 |
| 29.0 to 29.9 | 0.6 | 2.4 | 7.9 | 13.0 | 17.9 | 8.8 |
| 29.9 to 30.9 | 0.9 | 3.5 | 10.8 | 18.8 | 29.7 | 13.1 |
| 30.9 to 31.8 | 0.9 | 3.4 | 11.7 | 15.8 | 27.7 | 12.1 |
| 31.8 to 32.7 | 1.1 | 4.8 | 15.5 | 23.4 | 38.9 | 17.0 |
| 32.7 to 33.7 | 3.3 | 9.6 | 29.1 | 55.5 | 84.7 | 36.3 |
| 33.7 to 34.6 | 3.0 | 10.7 | 35.2 | 64.0 | 86.6 | 40.2 |
| 34.6 to 35.5 | 0.9 | 2.8 | 8.9 | 16.6 | 25.2 | 11.0 |
| 35.5 to 36.5 | 0.3 | 1.0 | 3.0 | 6.4 | 6.3 | 3.5 |

These are the peaks of the mean spectrum at 20 K. A peak is a bin, 0.47 meV wide, that stands over three combined standard errors above the dip between it and any higher one. The search starts after the first bin that lies wholly above 0.1 THz, and at most the ten highest are listed.

| Energy (meV) | THz | S (fm² per meV and atom) | Standard error of S over ten batches of directions |
| --- | --- | --- | --- |
| 5.8 | 1.41 | 0.3916 | ±0.0090 |
| 7.7 | 1.87 | 0.3051 | ±0.0125 |
| 11.9 | 2.88 | 0.1779 | ±0.0061 |
| 15.7 | 3.79 | 0.1746 | ±0.0037 |
| 18.5 | 4.47 | 0.2476 | ±0.0056 |
| 21.3 | 5.15 | 0.1024 | ±0.0018 |
| 22.7 | 5.49 | 0.0705 | ±0.0022 |
| 26.4 | 6.39 | 0.0586 | ±0.0024 |
| 33.9 | 8.20 | 0.0573 | ±0.0022 |

### Ordering F2-37

The phonons are the learned potential's, from a supercell of 630 atoms. In each of 40 shells of Q, 0.25 1/Å thick, 100 vectors were drawn at random. The table gives S(Q, E) in thousandths of fm² per meV and atom, averaged over ranges of Q in 1/Å. Empty rows are skipped. Below the optical modes the scattering comes from few of the vectors, and is the least sure. Warming fills the low modes, but its thermal factor also weakens every one-phonon line, so the warm spectrum can lie under the cold one at high energies.

| Energy (meV) | 20 K, Q 0 to 2 | 20 K, Q 2 to 4 | 20 K, Q 4 to 6 | 20 K, Q 6 to 8 | 20 K, Q 8 to 10 | 300 K, Q 2 to 10 |
| --- | --- | --- | --- | --- | --- | --- |
| 0.0 to 0.9 | 0.1 | 0.9 | 0.1 | 6.7 | 1.7 | 14.6 |
| 0.9 to 1.9 | 1.0 | 7.7 | 22.8 | 28.2 | 70.6 | 185.8 |
| 1.9 to 2.8 | 0.6 | 7.8 | 33.6 | 35.0 | 88.4 | 190.8 |
| 2.8 to 3.8 | 0.9 | 13.4 | 22.9 | 63.4 | 98.5 | 182.9 |
| 3.8 to 4.7 | 2.0 | 22.2 | 60.8 | 88.4 | 121.1 | 248.1 |
| 4.7 to 5.6 | 5.0 | 60.7 | 162.5 | 284.9 | 410.8 | 536.9 |
| 5.6 to 6.6 | 6.8 | 78.0 | 161.4 | 325.4 | 494.6 | 574.4 |
| 6.6 to 7.5 | 4.2 | 98.2 | 182.3 | 311.8 | 521.9 | 628.5 |
| 7.5 to 8.5 | 3.7 | 73.5 | 173.9 | 287.6 | 463.5 | 518.1 |
| 8.5 to 9.4 | 2.7 | 70.7 | 153.1 | 243.1 | 401.8 | 416.3 |
| 9.4 to 10.3 | 2.2 | 50.6 | 119.5 | 233.0 | 343.3 | 324.9 |
| 10.3 to 11.3 | 1.4 | 29.6 | 76.8 | 143.1 | 230.7 | 188.3 |
| 11.3 to 12.2 | 2.3 | 44.3 | 116.5 | 203.7 | 276.6 | 229.2 |
| 12.2 to 13.2 | 2.2 | 29.7 | 84.3 | 146.2 | 223.0 | 161.9 |
| 13.2 to 14.1 | 0.9 | 9.8 | 26.9 | 45.0 | 79.1 | 50.4 |
| 14.1 to 15.0 | 1.6 | 11.7 | 28.1 | 55.8 | 79.5 | 48.3 |
| 15.0 to 16.0 | 3.5 | 27.3 | 65.2 | 122.1 | 158.8 | 101.0 |
| 16.0 to 16.9 | 4.3 | 34.9 | 81.4 | 145.6 | 210.6 | 125.4 |
| 16.9 to 17.9 | 4.5 | 34.1 | 88.6 | 148.0 | 221.4 | 130.6 |
| 17.9 to 18.8 | 9.5 | 50.0 | 126.8 | 244.8 | 348.6 | 204.8 |
| 18.8 to 19.7 | 9.1 | 38.0 | 104.6 | 196.6 | 305.9 | 168.2 |
| 19.7 to 20.7 | 5.3 | 23.0 | 65.7 | 112.9 | 172.8 | 92.5 |
| 20.7 to 21.6 | 5.0 | 22.8 | 69.8 | 117.5 | 177.6 | 92.9 |
| 21.6 to 22.6 | 3.7 | 17.8 | 56.8 | 99.3 | 150.8 | 77.3 |
| 22.6 to 23.5 | 2.5 | 12.8 | 32.7 | 60.6 | 100.8 | 48.1 |
| 23.5 to 24.5 | 1.2 | 6.9 | 16.4 | 30.3 | 41.9 | 22.1 |
| 24.5 to 25.4 | 0.6 | 3.1 | 6.3 | 12.2 | 15.8 | 8.3 |
| 25.4 to 26.3 | 2.4 | 12.9 | 35.3 | 67.6 | 95.0 | 46.9 |
| 26.3 to 27.3 | 1.8 | 8.3 | 26.3 | 47.7 | 76.0 | 33.9 |
| 27.3 to 28.2 | 0.4 | 2.8 | 6.3 | 11.4 | 22.1 | 8.5 |
| 28.2 to 29.2 | 0.5 | 2.1 | 6.3 | 13.8 | 21.2 | 8.9 |
| 29.2 to 30.1 | 0.6 | 2.3 | 8.3 | 13.6 | 17.7 | 8.9 |
| 30.1 to 31.0 | 1.0 | 3.3 | 11.3 | 15.7 | 25.2 | 11.9 |
| 31.0 to 32.0 | 0.7 | 2.5 | 9.8 | 15.4 | 26.2 | 11.0 |
| 32.0 to 32.9 | 1.4 | 5.6 | 15.4 | 35.3 | 45.2 | 20.8 |
| 32.9 to 33.9 | 3.3 | 9.9 | 30.1 | 61.7 | 90.2 | 38.6 |
| 33.9 to 34.8 | 2.6 | 9.0 | 25.9 | 53.4 | 75.4 | 32.9 |
| 34.8 to 35.7 | 0.8 | 2.5 | 7.6 | 15.8 | 21.8 | 9.9 |
| 35.7 to 36.7 | 0.3 | 1.0 | 3.2 | 6.1 | 8.4 | 3.9 |

These are the peaks of the mean spectrum at 20 K. A peak is a bin, 0.47 meV wide, that stands over three combined standard errors above the dip between it and any higher one. The search starts after the first bin that lies wholly above 0.1 THz, and at most the ten highest are listed.

| Energy (meV) | THz | S (fm² per meV and atom) | Standard error of S over ten batches of directions |
| --- | --- | --- | --- |
| 5.4 | 1.31 | 0.3300 | ±0.0072 |
| 7.3 | 1.76 | 0.3014 | ±0.0119 |
| 12.0 | 2.90 | 0.1952 | ±0.0055 |
| 15.8 | 3.81 | 0.1180 | ±0.0030 |
| 16.7 | 4.04 | 0.1627 | ±0.0037 |
| 18.6 | 4.49 | 0.2291 | ±0.0038 |
| 20.5 | 4.95 | 0.0989 | ±0.0027 |
| 21.4 | 5.17 | 0.1215 | ±0.0037 |
| 26.1 | 6.31 | 0.0596 | ±0.0019 |
| 34.1 | 8.24 | 0.0551 | ±0.0013 |

### Ordering F2-32

The phonons are the learned potential's, from a supercell of 630 atoms. In each of 40 shells of Q, 0.25 1/Å thick, 100 vectors were drawn at random. The table gives S(Q, E) in thousandths of fm² per meV and atom, averaged over ranges of Q in 1/Å. Empty rows are skipped. Below the optical modes the scattering comes from few of the vectors, and is the least sure. Warming fills the low modes, but its thermal factor also weakens every one-phonon line, so the warm spectrum can lie under the cold one at high energies.

| Energy (meV) | 20 K, Q 0 to 2 | 20 K, Q 2 to 4 | 20 K, Q 4 to 6 | 20 K, Q 6 to 8 | 20 K, Q 8 to 10 | 300 K, Q 2 to 10 |
| --- | --- | --- | --- | --- | --- | --- |
| 0.0 to 0.9 | 0.2 | 6.3 | 0.5 | 8.5 | 7.9 | 42.0 |
| 0.9 to 1.9 | 1.5 | 16.3 | 5.0 | 26.0 | 65.1 | 178.6 |
| 1.9 to 2.8 | 1.6 | 10.9 | 10.5 | 25.5 | 62.0 | 116.9 |
| 2.8 to 3.8 | 1.6 | 15.2 | 28.1 | 58.5 | 68.8 | 172.5 |
| 3.8 to 4.7 | 2.1 | 26.1 | 40.1 | 57.9 | 176.0 | 247.9 |
| 4.7 to 5.6 | 5.4 | 59.0 | 151.6 | 261.7 | 447.2 | 538.8 |
| 5.6 to 6.6 | 5.8 | 77.3 | 192.1 | 354.6 | 534.2 | 629.1 |
| 6.6 to 7.5 | 4.2 | 77.5 | 149.6 | 303.0 | 498.8 | 573.2 |
| 7.5 to 8.4 | 4.3 | 77.6 | 185.5 | 302.2 | 466.2 | 541.4 |
| 8.4 to 9.4 | 2.7 | 62.2 | 162.2 | 263.4 | 424.9 | 437.0 |
| 9.4 to 10.3 | 2.4 | 52.4 | 117.4 | 204.4 | 337.7 | 310.5 |
| 10.3 to 11.3 | 1.3 | 32.5 | 82.6 | 133.3 | 216.5 | 185.6 |
| 11.3 to 12.2 | 1.8 | 36.0 | 104.1 | 181.4 | 271.0 | 216.6 |
| 12.2 to 13.1 | 1.9 | 31.3 | 82.4 | 143.2 | 217.7 | 164.1 |
| 13.1 to 14.1 | 1.1 | 12.8 | 32.5 | 58.7 | 85.5 | 56.5 |
| 14.1 to 15.0 | 1.7 | 12.2 | 32.5 | 57.7 | 84.2 | 50.8 |
| 15.0 to 15.9 | 4.6 | 31.0 | 79.3 | 140.2 | 205.7 | 122.0 |
| 15.9 to 16.9 | 3.8 | 29.7 | 79.5 | 152.8 | 201.5 | 123.9 |
| 16.9 to 17.8 | 3.6 | 29.1 | 73.9 | 142.3 | 205.7 | 118.7 |
| 17.8 to 18.8 | 9.3 | 46.8 | 120.7 | 228.6 | 346.2 | 196.8 |
| 18.8 to 19.7 | 9.4 | 42.4 | 115.8 | 220.8 | 332.6 | 185.4 |
| 19.7 to 20.6 | 4.5 | 20.7 | 54.3 | 103.5 | 141.4 | 79.6 |
| 20.6 to 21.6 | 5.1 | 27.8 | 67.7 | 130.9 | 174.7 | 97.1 |
| 21.6 to 22.5 | 3.9 | 20.0 | 51.6 | 92.5 | 137.0 | 72.7 |
| 22.5 to 23.5 | 3.2 | 16.3 | 42.0 | 80.0 | 117.6 | 60.4 |
| 23.5 to 24.4 | 1.4 | 7.2 | 18.2 | 33.4 | 50.4 | 25.2 |
| 24.4 to 25.3 | 0.3 | 1.9 | 4.7 | 7.4 | 11.4 | 5.4 |
| 25.3 to 26.3 | 2.4 | 13.4 | 31.0 | 61.8 | 94.3 | 44.2 |
| 26.3 to 27.2 | 1.9 | 11.2 | 30.7 | 52.0 | 75.7 | 37.5 |
| 27.2 to 28.1 | 0.5 | 2.5 | 6.4 | 13.6 | 20.6 | 8.8 |
| 28.1 to 29.1 | 0.3 | 2.2 | 7.2 | 12.3 | 15.4 | 7.9 |
| 29.1 to 30.0 | 0.7 | 2.4 | 7.9 | 14.1 | 18.3 | 9.1 |
| 30.0 to 31.0 | 1.0 | 3.7 | 11.0 | 18.2 | 30.4 | 13.1 |
| 31.0 to 31.9 | 0.9 | 3.3 | 11.1 | 15.2 | 26.4 | 11.6 |
| 31.9 to 32.8 | 1.5 | 5.4 | 15.9 | 26.8 | 43.7 | 18.9 |
| 32.8 to 33.8 | 3.2 | 9.7 | 31.7 | 57.0 | 85.9 | 37.3 |
| 33.8 to 34.7 | 2.8 | 9.8 | 31.3 | 58.7 | 79.5 | 36.4 |
| 34.7 to 35.7 | 0.9 | 2.5 | 8.4 | 15.2 | 22.6 | 10.1 |
| 35.7 to 36.6 | 0.3 | 1.0 | 3.1 | 6.3 | 6.4 | 3.6 |

These are the peaks of the mean spectrum at 20 K. A peak is a bin, 0.47 meV wide, that stands over three combined standard errors above the dip between it and any higher one. The search starts after the first bin that lies wholly above 0.1 THz, and at most the ten highest are listed.

| Energy (meV) | THz | S (fm² per meV and atom) | Standard error of S over ten batches of directions |
| --- | --- | --- | --- |
| 5.9 | 1.42 | 0.3192 | ±0.0090 |
| 12.0 | 2.89 | 0.1712 | ±0.0069 |
| 15.7 | 3.80 | 0.1636 | ±0.0030 |
| 16.7 | 4.03 | 0.1345 | ±0.0026 |
| 19.0 | 4.59 | 0.2430 | ±0.0044 |
| 21.3 | 5.16 | 0.1094 | ±0.0024 |
| 26.0 | 6.30 | 0.0591 | ±0.0020 |
| 34.0 | 8.22 | 0.0514 | ±0.0015 |

### Limits

As a test, six supercells were drawn from the harmonic phonons' own distribution of displacements, with zero-point motion. This is the rms force that the harmonic constants miss in them, as a share of the whole, at the first of 100, 300 and 600 K where it passes 40%. A large share need not shift an element's mean frequency much.

| T (K) | All atoms of ordering F2-56 | Se | Na | As | Zn |
| --- | --- | --- | --- | --- | --- |
| 600 | 45% | 51% | 44% | 38% | 46% |

| T (K) | All atoms of ordering F2-17 | Na | Zn | As | Se |
| --- | --- | --- | --- | --- | --- |
| 600 | 43% | 44% | 44% | 33% | 49% |

| T (K) | All atoms of ordering F2-37 | Se | Na | As | Zn |
| --- | --- | --- | --- | --- | --- |
| 600 | 48% | 57% | 46% | 34% | 50% |

| T (K) | All atoms of ordering F2-32 | Na | Zn | As | Se |
| --- | --- | --- | --- | --- | --- |
| 600 | 44% | 45% | 46% | 35% | 52% |

The bars cover the sampling alone. Incoherent scattering, absorption, scattering by several phonons and the modes' widths are left out, as is which Q and E an instrument can reach. In ordering F2-56 45% of the rms force at 600 K isn't harmonic, so its values at that temperature and above are rough. In ordering F2-17 43% of the rms force at 600 K isn't harmonic, so its values at that temperature and above are rough. In ordering F2-37 48% of the rms force at 600 K isn't harmonic, so its values at that temperature and above are rough. In ordering F2-32 44% of the rms force at 600 K isn't harmonic, so its values at that temperature and above are rough. No separate long-range electric term is added to the phonons, so the splitting of longitudinal from transverse optical modes is missing at Γ and rough near it.

## Powder patterns and thermal motion of polymorph F2

DFT here is VASP in r²SCAN+rVV10.

The phonons here are calculated in the learned interatomic potential that was used for the structure search.

A powder pattern is how a laboratory would recognise the phase. The lines' places follow from the cell by Bragg's law, λ = 2d sin θ, and their strengths from the structure factor F = Σ f·exp(−2π² g·U·g)·exp(2πi g·r), summed over the atoms. Here g is the reciprocal vector of length 1/d, r an atom's place, U its tensor of mean square displacements, and f its scattering strength. For X-rays f starts at the atomic number and falls with sin θ/λ, and for neutrons it's a fixed length, which doesn't grow with the atomic number. Both come from standard tables for neutral, natural atoms. The wavelength is set to λ = 1.5406 Å (copper Kα₁) throughout.

Polymorph F2 is an ensemble of orderings. Patterns were simulated for ordering F2-56 (Cm, 30 atoms), ordering F2-17 (P1, 30 atoms), ordering F2-37 (Cm, 30 atoms) and ordering F2-32 (R3m, 30 atoms), which stand for 45%, 23%, 18% and 14% of its weight at 300 K, each for itself and for any uncalculated orderings that are assigned to it. The drawn pattern is their sum with those weights. Each is a periodic ordering, so disorder within a crystal isn't included.

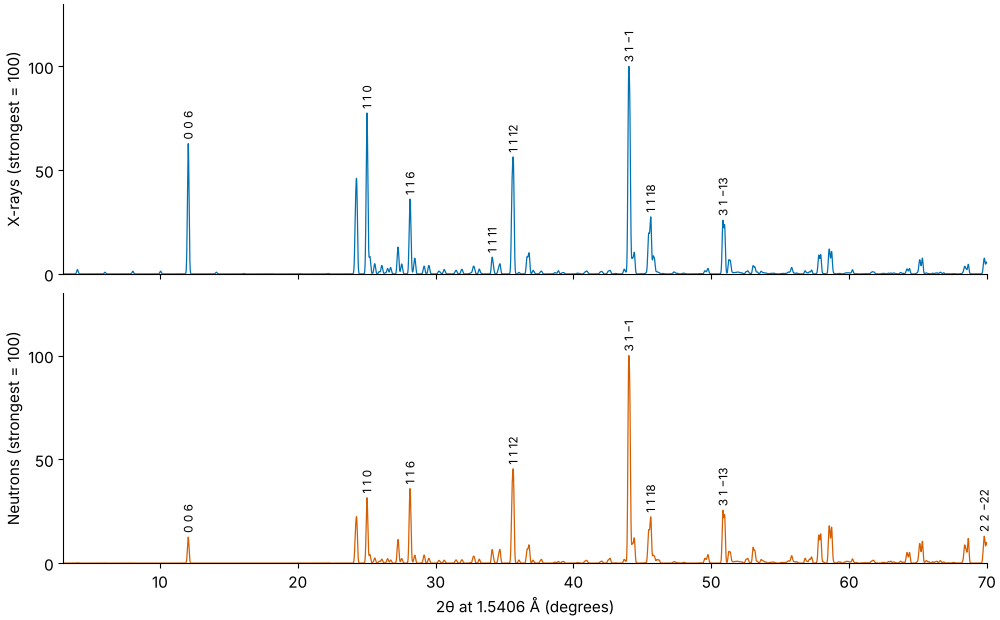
The calculated powder pattern of ordering F2-56, ordering F2-17, ordering F2-37 and ordering F2-32, added by their weights as separate crystallites, for X-rays (top) and neutrons (bottom). Lines are given a full width of 0.12°, and some strong peaks are labelled, in the conventional cell of ordering F2-56, by the reflection that adds the most at their top.

### Ordering F2-56

DFT's static cell, in Cm, has a = 7.078, b = 4.086 and c = 43.722 Å, with α = 90.0°, β = 93.1° and γ = 90.0°. The thermal strain comes from the learned potential's phonons in twelve strained cells. To first order it is the elastic compliance times Σ E·γ/V, where E is a mode's energy with its zero-point part, γ its Grüneisen tensor and V the volume. At 300 K that gives 0.43%, 0.43% and 0.63% along a, b and c. The cell then has a = 7.108, b = 4.104 and c = 43.995 Å, with α = 90.0°, β = 93.1° and γ = 90.0°, which is 1.5% larger in volume. The fractional coordinates are left as DFT's.

#### Thermal motion

An atom of mass m has U = Σ E·e·e*/(m·ω²), averaged over the mesh's wave vectors and summed over the branches, where E is a mode's energy with its zero-point part and e the atom's part of its eigenvector. These come from the learned potential's harmonic phonons, on a mesh of 20×20×2. A finite mesh misses a little of the longest waves' motion. At 300 K the distinct sites have the following, in Å², with B = 8π²U for the mean.

| Element and Wyckoff letter | x | y | z | Least U | Middle | Greatest | Mean U | B |
| --- | --- | --- | --- | --- | --- | --- | --- | --- |
| Se a | 0.9682 | 0.0000 | 0.8987 | 0.0099 | 0.0101 | 0.0134 | 0.0112 | 0.88 |
| Na a | 0.9273 | 0.0000 | 0.7736 | 0.0183 | 0.0220 | 0.0222 | 0.0208 | 1.64 |
| As a | 0.6089 | 0.0000 | 0.8195 | 0.0082 | 0.0084 | 0.0142 | 0.0103 | 0.81 |
| Zn a | 0.6274 | 0.0000 | 0.8762 | 0.0129 | 0.0155 | 0.0157 | 0.0147 | 1.16 |
| Zn a | 0.2769 | 0.0000 | 0.8235 | 0.0100 | 0.0101 | 0.0212 | 0.0138 | 1.09 |
| Se a | 0.2457 | 0.0000 | 0.7312 | 0.0098 | 0.0100 | 0.0153 | 0.0117 | 0.92 |
| Na a | 0.8684 | 0.0000 | 0.6078 | 0.0190 | 0.0227 | 0.0228 | 0.0215 | 1.70 |
| As a | 0.5510 | 0.0000 | 0.6524 | 0.0085 | 0.0086 | 0.0142 | 0.0104 | 0.82 |
| Zn a | 0.5713 | 0.0000 | 0.7087 | 0.0140 | 0.0159 | 0.0161 | 0.0154 | 1.21 |
| Zn a | 0.2205 | 0.0000 | 0.6608 | 0.0102 | 0.0103 | 0.0350 | 0.0185 | 1.46 |
| As a | 0.0756 | 0.0000 | 0.2321 | 0.0083 | 0.0085 | 0.0140 | 0.0103 | 0.81 |
| Na a | 0.7026 | 0.0000 | 0.1104 | 0.0188 | 0.0226 | 0.0228 | 0.0214 | 1.69 |
| Se a | 0.3833 | 0.0000 | 0.1534 | 0.0099 | 0.0101 | 0.0153 | 0.0118 | 0.93 |
| Zn a | 0.4059 | 0.0000 | 0.2231 | 0.0100 | 0.0102 | 0.0408 | 0.0203 | 1.60 |
| Zn a | 0.0573 | 0.0000 | 0.1757 | 0.0140 | 0.0161 | 0.0163 | 0.0155 | 1.22 |
| As a | 0.0221 | 0.0000 | 0.0664 | 0.0085 | 0.0087 | 0.0139 | 0.0104 | 0.82 |
| Na a | 0.6495 | 0.0000 | 0.9446 | 0.0174 | 0.0304 | 0.0305 | 0.0261 | 2.06 |
| Se a | 0.3300 | 0.0000 | 0.9876 | 0.0103 | 0.0105 | 0.0152 | 0.0120 | 0.95 |
| Zn a | 0.3524 | 0.0000 | 0.0573 | 0.0102 | 0.0104 | 0.0373 | 0.0193 | 1.52 |
| Zn a | 0.0041 | 0.0000 | 0.0099 | 0.0140 | 0.0165 | 0.0167 | 0.0157 | 1.24 |
| Se a | 0.1873 | 0.0000 | 0.5653 | 0.0099 | 0.0101 | 0.0168 | 0.0122 | 0.97 |
| Na a | 0.8124 | 0.0000 | 0.4419 | 0.0188 | 0.0233 | 0.0235 | 0.0219 | 1.73 |
| As a | 0.4942 | 0.0000 | 0.4865 | 0.0084 | 0.0086 | 0.0143 | 0.0104 | 0.82 |
| Zn a | 0.5131 | 0.0000 | 0.5428 | 0.0141 | 0.0168 | 0.0169 | 0.0159 | 1.26 |
| Zn a | 0.1637 | 0.0000 | 0.4947 | 0.0101 | 0.0103 | 0.0466 | 0.0224 | 1.76 |
| Se a | 0.1314 | 0.0000 | 0.3994 | 0.0099 | 0.0100 | 0.0149 | 0.0116 | 0.92 |
| Na a | 0.7569 | 0.0000 | 0.2760 | 0.0180 | 0.0223 | 0.0225 | 0.0209 | 1.65 |
| As a | 0.4386 | 0.0000 | 0.3207 | 0.0083 | 0.0085 | 0.0140 | 0.0103 | 0.81 |
| Zn a | 0.4572 | 0.0000 | 0.3769 | 0.0139 | 0.0159 | 0.0161 | 0.0153 | 1.21 |
| Zn a | 0.1080 | 0.0000 | 0.3288 | 0.0099 | 0.0101 | 0.0404 | 0.0202 | 1.59 |

| T (K) | Mean U of Se | Mean U of Na | Mean U of As | Mean U of Zn |
| --- | --- | --- | --- | --- |
| 0 | 0.0021 | 0.0056 | 0.0018 | 0.0027 |
| 100 | 0.0043 | 0.0088 | 0.0039 | 0.0063 |
| 200 | 0.0080 | 0.0152 | 0.0070 | 0.0117 |
| 300 | 0.0117 | 0.0221 | 0.0104 | 0.0172 |
| 400 | 0.0156 | 0.0291 | 0.0137 | 0.0229 |
| 600 | 0.0232 | 0.0433 | 0.0204 | 0.0342 |
| 900 | 0.0348 | 0.0648 | 0.0306 | 0.0512 |

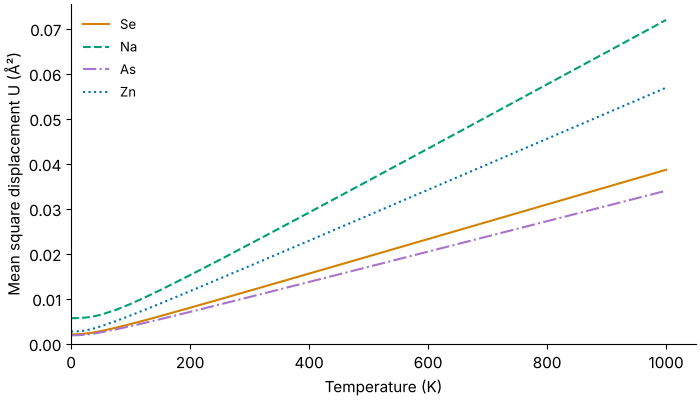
The harmonic mean square displacement along one direction in ordering F2-56, averaged over directions and over each element's atoms. What remains at 0 K is zero-point motion.

#### The strongest X-ray line, worked through

For 3 1 −1, d = 2.0520 Å, so 2θ = 44.10° and sin θ/λ = 0.2437 per Å. Each element's sum is over its atoms in the calculated cell of 30, and holds their phases and thermal factors.

| Element | f (electrons) | Sum, real part | Imaginary part |
| --- | --- | --- | --- |
| Se | 25.23 | 5.723 | 0.012 |
| Na | 7.72 | 5.361 | −0.018 |
| As | 24.61 | 5.765 | −0.039 |
| Zn | 22.71 | 11.279 | −0.030 |

Adding f times each sum gives |F| = 583.7 electrons. The line's strength is |F|² times the number of equivalent reflections, 4, times the Lorentz and polarisation factor (1 + cos²2θ)/(sin²θ·cos θ) = 11.6. Neutrons have the same form without the factor 1 + cos²2θ.

#### Lines

From 2θ = 3.1° to 70°, 103 distinct reflections reach 1% of the strongest for X-rays or for neutrons. Reflections that overlap are listed apart.

| h k l | d (Å) | 2θ (°) | Equivalents | X-ray F (electrons) | X-ray strength (strongest = 100) | Neutron F (fm) | Neutron strength (strongest = 100) |
| --- | --- | --- | --- | --- | --- | --- | --- |
| 0 0 2 | 21.9657 | 4.02 | 2 | 10.4 | 2.2 | 1.0 | 0.2 |
| 0 0 4 | 10.9828 | 8.04 | 2 | 16.1 | 1.3 | 1.1 | 0.1 |
| 0 0 5 | 8.7863 | 10.06 | 2 | 25.7 | 2.2 | 1.3 | 0.0 |
| 0 0 6 | 7.3219 | 12.08 | 2 | 173.5 | 67.6 | 25.3 | 13.6 |
| 0 0 7 | 6.2759 | 14.10 | 2 | 30.3 | 1.5 | 1.5 | 0.0 |
| 0 0 12 | 3.6609 | 24.29 | 2 | 349.7 | 65.4 | 76.6 | 31.7 |
| 2 0 −1 | 3.5529 | 25.04 | 2 | 196.7 | 19.4 | 40.1 | 8.2 |
| 1 1 0 | 3.5526 | 25.05 | 4 | 195.3 | 38.3 | 39.9 | 16.2 |
| 2 0 0 | 3.5490 | 25.07 | 2 | 145.8 | 10.6 | 27.1 | 3.7 |
| 1 1 −1 | 3.5487 | 25.07 | 4 | 148.0 | 21.9 | 27.4 | 7.7 |
| 2 0 1 | 3.5223 | 25.26 | 2 | 78.7 | 3.0 | 17.6 | 1.6 |
| 1 1 −2 | 3.5220 | 25.27 | 4 | 78.6 | 6.1 | 17.7 | 3.1 |
| 2 0 2 | 3.4742 | 25.62 | 2 | 60.2 | 1.7 | 14.2 | 1.0 |
| 1 1 −3 | 3.4740 | 25.62 | 4 | 60.2 | 3.5 | 14.2 | 2.0 |
| 2 0 3 | 3.4074 | 26.13 | 2 | 59.7 | 1.6 | 12.6 | 0.7 |
| 1 1 −4 | 3.4072 | 26.13 | 4 | 59.9 | 3.3 | 12.7 | 1.5 |
| 1 1 4 | 3.3537 | 26.56 | 4 | 46.4 | 1.9 | 13.3 | 1.6 |
| 1 1 −5 | 3.3249 | 26.79 | 4 | 38.7 | 1.3 | 10.1 | 0.9 |
| 2 0 −6 | 3.2635 | 27.31 | 2 | 118.6 | 5.9 | 34.7 | 5.2 |
| 1 1 5 | 3.2631 | 27.31 | 4 | 118.9 | 11.8 | 34.8 | 10.5 |
| 2 0 5 | 3.2308 | 27.59 | 2 | 64.5 | 1.7 | 13.9 | 0.8 |
| 1 1 −6 | 3.2306 | 27.59 | 4 | 62.6 | 3.2 | 13.5 | 1.5 |
| 2 0 −7 | 3.1632 | 28.19 | 2 | 187.4 | 13.7 | 57.9 | 13.7 |
| 1 1 6 | 3.1629 | 28.19 | 4 | 187.8 | 27.5 | 58.0 | 27.4 |
| 2 0 6 | 3.1281 | 28.51 | 2 | 104.9 | 4.2 | 22.7 | 2.0 |
| 1 1 −7 | 3.1280 | 28.51 | 4 | 107.1 | 8.8 | 23.2 | 4.3 |
| 2 0 −8 | 3.0568 | 29.19 | 2 | 76.2 | 2.1 | 23.9 | 2.2 |
| 1 1 7 | 3.0565 | 29.19 | 4 | 74.5 | 4.0 | 23.4 | 4.2 |
| 2 0 7 | 3.0203 | 29.55 | 2 | 66.9 | 1.6 | 15.8 | 0.9 |
| 1 1 −8 | 3.0202 | 29.55 | 4 | 64.9 | 3.0 | 15.4 | 1.8 |
| 1 1 8 | 2.9468 | 30.31 | 4 | 38.5 | 1.0 | 12.2 | 1.1 |
| 1 1 9 | 2.8362 | 31.52 | 4 | 55.8 | 1.9 | 15.9 | 1.7 |
| 2 0 9 | 2.7996 | 31.94 | 2 | 60.8 | 1.1 | 15.7 | 0.8 |
| 1 1 −10 | 2.7996 | 31.94 | 4 | 60.5 | 2.2 | 15.5 | 1.5 |
| 2 0 −11 | 2.7269 | 32.82 | 2 | 73.8 | 1.5 | 21.3 | 1.4 |
| 1 1 10 | 2.7266 | 32.82 | 4 | 76.1 | 3.3 | 21.9 | 2.9 |
| 2 0 −12 | 2.6198 | 34.20 | 2 | 81.0 | 1.7 | 20.7 | 1.2 |
| 1 1 11 | 2.6195 | 34.20 | 4 | 84.6 | 3.7 | 21.6 | 2.6 |
| 2 0 11 | 2.5846 | 34.68 | 2 | 97.2 | 2.4 | 36.6 | 3.7 |
| 1 1 −12 | 2.5846 | 34.68 | 4 | 98.1 | 4.8 | 36.8 | 7.5 |
| 0 0 17 | 2.5842 | 34.68 | 2 | 94.3 | 2.2 | 19.5 | 1.1 |
| 2 0 −13 | 2.5160 | 35.66 | 2 | 370.1 | 32.2 | 99.6 | 26.0 |
| 1 1 12 | 2.5158 | 35.66 | 4 | 368.4 | 63.8 | 99.2 | 51.6 |
| 0 0 18 | 2.4406 | 36.80 | 2 | 285.8 | 17.9 | 79.3 | 15.5 |
| 1 1 −14 | 2.3840 | 37.70 | 4 | 59.5 | 1.5 | 20.2 | 1.9 |
| 0 0 19 | 2.3122 | 38.92 | 2 | 128.5 | 3.2 | 27.7 | 1.7 |
| 1 1 −15 | 2.2904 | 39.31 | 4 | 47.3 | 0.8 | 15.4 | 1.0 |
| 1 1 −16 | 2.2014 | 40.96 | 4 | 59.5 | 1.2 | 19.1 | 1.5 |
| 1 1 16 | 2.1447 | 42.10 | 4 | 61.0 | 1.2 | 15.7 | 1.0 |
| 1 1 −17 | 2.1171 | 42.67 | 4 | 83.4 | 2.2 | 27.8 | 2.9 |
| 2 0 16 | 2.1171 | 42.67 | 2 | 83.6 | 1.1 | 28.0 | 1.5 |
| 3 1 −1 | 2.0520 | 44.10 | 4 | 583.7 | 100.0 | 167.1 | 100.0 |
| 0 2 0 | 2.0518 | 44.10 | 2 | 583.6 | 50.0 | 167.0 | 50.0 |
| 1 1 −18 | 2.0375 | 44.43 | 4 | 216.2 | 13.5 | 66.5 | 15.6 |
| 2 0 17 | 2.0375 | 44.43 | 2 | 216.6 | 6.8 | 66.6 | 7.8 |
| 2 0 −19 | 1.9869 | 45.62 | 2 | 365.2 | 18.1 | 93.1 | 14.6 |
| 1 1 18 | 1.9868 | 45.62 | 4 | 364.6 | 36.1 | 93.0 | 29.2 |
| 3 1 −7 | 1.9759 | 45.89 | 4 | 129.2 | 4.5 | 24.7 | 2.0 |
| 3 1 5 | 1.9758 | 45.89 | 4 | 130.1 | 4.5 | 24.8 | 2.1 |
| 0 2 6 | 1.9757 | 45.90 | 4 | 129.6 | 4.5 | 24.7 | 2.0 |
| 1 1 −19 | 1.9622 | 46.23 | 4 | 55.1 | 0.8 | 24.5 | 2.0 |
| 0 0 24 | 1.8305 | 49.77 | 2 | 205.6 | 4.7 | 72.6 | 7.7 |
| 3 1 −13 | 1.7900 | 50.98 | 4 | 274.6 | 15.9 | 74.8 | 15.7 |
| 3 1 11 | 1.7899 | 50.98 | 4 | 275.3 | 16.0 | 75.0 | 15.7 |
| 0 2 12 | 1.7898 | 50.98 | 4 | 274.8 | 16.0 | 74.9 | 15.7 |
| 4 0 −1 | 1.7769 | 51.38 | 2 | 152.7 | 2.4 | 38.9 | 2.1 |
| 2 2 −1 | 1.7768 | 51.38 | 4 | 154.7 | 5.0 | 39.3 | 4.3 |
| 4 0 −2 | 1.7765 | 51.39 | 2 | 115.9 | 1.4 | 26.5 | 1.0 |
| 2 2 0 | 1.7763 | 51.40 | 4 | 112.5 | 2.6 | 25.8 | 1.8 |
| 4 0 4 | 1.7371 | 52.65 | 2 | 89.7 | 0.8 | 32.3 | 1.4 |
| 2 2 −6 | 1.7370 | 52.65 | 4 | 89.0 | 1.6 | 32.1 | 2.7 |
| 4 0 5 | 1.7215 | 53.16 | 2 | 147.8 | 2.1 | 55.1 | 4.0 |
| 2 2 −7 | 1.7214 | 53.17 | 4 | 147.1 | 4.2 | 55.0 | 7.9 |
| 2 2 6 | 1.7156 | 53.36 | 4 | 77.6 | 1.1 | 20.6 | 1.1 |
| 2 2 −8 | 1.7036 | 53.77 | 4 | 57.6 | 0.6 | 22.1 | 1.3 |
| 1 1 −24 | 1.6454 | 55.83 | 4 | 146.2 | 3.7 | 41.9 | 4.2 |
| 2 0 23 | 1.6453 | 55.83 | 2 | 146.6 | 1.8 | 42.0 | 2.1 |
| 4 0 −13 | 1.6072 | 57.28 | 2 | 79.8 | 0.5 | 35.1 | 1.4 |
| 2 2 11 | 1.6070 | 57.29 | 4 | 78.3 | 1.0 | 34.7 | 2.8 |
| 1 1 −25 | 1.5923 | 57.86 | 4 | 80.4 | 1.0 | 26.6 | 1.6 |
| 4 0 11 | 1.5902 | 57.95 | 2 | 285.7 | 6.4 | 92.3 | 9.7 |
| 2 2 −13 | 1.5901 | 57.95 | 4 | 288.2 | 13.1 | 93.0 | 19.7 |
| 3 1 −19 | 1.5707 | 58.74 | 4 | 222.7 | 7.6 | 73.8 | 12.2 |
| 3 1 17 | 1.5706 | 58.74 | 4 | 225.3 | 7.8 | 74.5 | 12.4 |
| 0 2 18 | 1.5705 | 58.74 | 4 | 223.9 | 7.7 | 74.1 | 12.3 |
| 3 1 −20 | 1.5348 | 60.25 | 4 | 104.2 | 1.6 | 26.8 | 1.5 |
| 3 1 18 | 1.5347 | 60.25 | 4 | 98.7 | 1.4 | 25.3 | 1.4 |
| 0 2 19 | 1.5347 | 60.26 | 4 | 101.3 | 1.5 | 26.0 | 1.5 |
| 2 2 16 | 1.4734 | 63.04 | 4 | 67.6 | 0.6 | 26.4 | 1.4 |
| 4 0 −19 | 1.4459 | 64.38 | 2 | 173.6 | 1.9 | 61.9 | 3.7 |
| 2 2 17 | 1.4457 | 64.39 | 4 | 174.2 | 3.8 | 62.1 | 7.5 |
| 4 0 17 | 1.4274 | 65.32 | 2 | 301.2 | 5.5 | 89.2 | 7.6 |
| 2 2 −19 | 1.4273 | 65.32 | 4 | 301.9 | 11.0 | 89.3 | 15.2 |
| 2 2 18 | 1.4181 | 65.80 | 4 | 45.7 | 0.2 | 23.1 | 1.0 |
| 1 1 −29 | 1.4072 | 66.38 | 4 | 81.6 | 0.8 | 26.6 | 1.3 |
| 3 1 −25 | 1.3660 | 68.65 | 4 | 173.2 | 3.3 | 69.1 | 8.5 |
| 3 1 23 | 1.3659 | 68.66 | 4 | 172.4 | 3.2 | 68.9 | 8.5 |
| 0 2 24 | 1.3659 | 68.66 | 4 | 172.8 | 3.3 | 69.0 | 8.5 |
| 5 1 −2 | 1.3433 | 69.98 | 4 | 132.4 | 1.8 | 38.6 | 2.6 |
| 4 2 −1 | 1.3432 | 69.99 | 4 | 129.7 | 1.8 | 38.0 | 2.5 |
| 1 3 0 | 1.3431 | 69.99 | 4 | 130.5 | 1.8 | 38.2 | 2.5 |
| 5 1 −1 | 1.3431 | 69.99 | 4 | 91.9 | 0.9 | 24.3 | 1.0 |
| 4 2 −2 | 1.3430 | 70.00 | 4 | 95.9 | 1.0 | 25.2 | 1.1 |

### Ordering F2-17

DFT's static cell, in P1, has a = 4.097, b = 4.098 and c = 43.817 Å, with α = 87.3°, β = 87.3° and γ = 60.0°. The thermal strain comes from the learned potential's phonons in twelve strained cells. To first order it is the elastic compliance times Σ E·γ/V, where E is a mode's energy with its zero-point part, γ its Grüneisen tensor and V the volume. At 300 K that gives 0.37%, 0.37% and 0.87% along a, b and c. The cell then has a = 4.113, b = 4.113 and c = 44.198 Å, with α = 87.3°, β = 87.3° and γ = 60.0°, which is 1.6% larger in volume. The fractional coordinates are left as DFT's.

#### Thermal motion

An atom of mass m has U = Σ E·e·e*/(m·ω²), averaged over the mesh's wave vectors and summed over the branches, where E is a mode's energy with its zero-point part and e the atom's part of its eigenvector. These come from the learned potential's harmonic phonons, on a mesh of 20×20×2. A finite mesh misses a little of the longest waves' motion. At 300 K the distinct sites have the following, in Å², with B = 8π²U for the mean.

| Element and Wyckoff letter | x | y | z | Least U | Middle | Greatest | Mean U | B |
| --- | --- | --- | --- | --- | --- | --- | --- | --- |
| Na a | 0.9272 | 0.9223 | 0.2257 | 0.0181 | 0.0222 | 0.0224 | 0.0209 | 1.65 |
| Na a | 0.8699 | 0.8669 | 0.3917 | 0.0185 | 0.0227 | 0.0229 | 0.0214 | 1.69 |
| Na a | 0.7075 | 0.7025 | 0.8890 | 0.0185 | 0.0225 | 0.0227 | 0.0212 | 1.68 |
| Na a | 0.6508 | 0.6498 | 0.0548 | 0.0169 | 0.0289 | 0.0291 | 0.0250 | 1.97 |
| Na a | 0.8149 | 0.8116 | 0.5576 | 0.0178 | 0.0218 | 0.0220 | 0.0205 | 1.62 |
| Na a | 0.7572 | 0.7578 | 0.7232 | 0.0199 | 0.0232 | 0.0234 | 0.0222 | 1.75 |
| Zn a | 0.6268 | 0.6261 | 0.1233 | 0.0127 | 0.0154 | 0.0156 | 0.0146 | 1.15 |
| Zn a | 0.2769 | 0.2736 | 0.1754 | 0.0100 | 0.0102 | 0.0212 | 0.0138 | 1.09 |
| Zn a | 0.5714 | 0.5678 | 0.2907 | 0.0137 | 0.0160 | 0.0161 | 0.0153 | 1.21 |
| Zn a | 0.2213 | 0.2184 | 0.3389 | 0.0100 | 0.0102 | 0.0382 | 0.0194 | 1.54 |
| Zn a | 0.4037 | 0.4035 | 0.7880 | 0.0137 | 0.0160 | 0.0162 | 0.0153 | 1.21 |
| Zn a | 0.0565 | 0.0543 | 0.8363 | 0.0100 | 0.0102 | 0.0373 | 0.0191 | 1.51 |
| Zn a | 0.3517 | 0.3486 | 0.9538 | 0.0138 | 0.0160 | 0.0161 | 0.0153 | 1.21 |
| Zn a | 0.0016 | 0.0003 | 0.0020 | 0.0102 | 0.0104 | 0.0380 | 0.0196 | 1.55 |
| Zn a | 0.5149 | 0.5126 | 0.4566 | 0.0138 | 0.0160 | 0.0162 | 0.0153 | 1.21 |
| Zn a | 0.1658 | 0.1633 | 0.5049 | 0.0099 | 0.0101 | 0.0403 | 0.0201 | 1.59 |
| Zn a | 0.4634 | 0.4619 | 0.6104 | 0.0099 | 0.0101 | 0.0367 | 0.0189 | 1.49 |
| Zn a | 0.1132 | 0.1132 | 0.6578 | 0.0139 | 0.0158 | 0.0160 | 0.0152 | 1.20 |
| As a | 0.6087 | 0.6055 | 0.1799 | 0.0083 | 0.0085 | 0.0140 | 0.0103 | 0.81 |
| As a | 0.5520 | 0.5491 | 0.3468 | 0.0084 | 0.0085 | 0.0137 | 0.0102 | 0.81 |
| As a | 0.3873 | 0.3851 | 0.8440 | 0.0083 | 0.0085 | 0.0137 | 0.0102 | 0.80 |
| As a | 0.3323 | 0.3310 | 0.0099 | 0.0086 | 0.0088 | 0.0138 | 0.0104 | 0.82 |
| As a | 0.4966 | 0.4940 | 0.5127 | 0.0083 | 0.0085 | 0.0138 | 0.0102 | 0.80 |
| As a | 0.1331 | 0.1314 | 0.6016 | 0.0083 | 0.0085 | 0.0139 | 0.0102 | 0.80 |
| Se a | 0.9678 | 0.9670 | 0.1008 | 0.0100 | 0.0101 | 0.0132 | 0.0111 | 0.88 |
| Se a | 0.2456 | 0.2419 | 0.2683 | 0.0098 | 0.0100 | 0.0146 | 0.0115 | 0.91 |
| Se a | 0.0777 | 0.0776 | 0.7655 | 0.0098 | 0.0100 | 0.0145 | 0.0115 | 0.90 |
| Se a | 0.0259 | 0.0227 | 0.9314 | 0.0099 | 0.0100 | 0.0145 | 0.0115 | 0.91 |
| Se a | 0.1891 | 0.1866 | 0.4342 | 0.0098 | 0.0100 | 0.0147 | 0.0115 | 0.91 |
| Se a | 0.4391 | 0.4392 | 0.6800 | 0.0099 | 0.0101 | 0.0145 | 0.0115 | 0.91 |

| T (K) | Mean U of Na | Mean U of Zn | Mean U of As | Mean U of Se |
| --- | --- | --- | --- | --- |
| 0 | 0.0056 | 0.0027 | 0.0018 | 0.0020 |
| 100 | 0.0087 | 0.0061 | 0.0038 | 0.0042 |
| 200 | 0.0151 | 0.0114 | 0.0070 | 0.0078 |
| 300 | 0.0219 | 0.0168 | 0.0102 | 0.0114 |
| 400 | 0.0288 | 0.0223 | 0.0135 | 0.0151 |
| 600 | 0.0429 | 0.0334 | 0.0202 | 0.0226 |
| 900 | 0.0640 | 0.0499 | 0.0302 | 0.0338 |

#### The strongest X-ray line, worked through

For 0 0 6, d = 7.3557 Å, so 2θ = 12.02° and sin θ/λ = 0.0680 per Å. Each element's sum is over its atoms in the calculated cell of 30, and holds their phases and thermal factors.

| Element | f (electrons) | Sum, real part | Imaginary part |
| --- | --- | --- | --- |
| Na | 10.29 | −3.249 | 4.985 |
| Zn | 28.95 | 4.791 | −5.221 |
| As | 31.73 | 3.700 | 1.540 |
| Se | 32.72 | −3.142 | −2.447 |

Adding f times each sum gives |F| = 177.6 electrons. The line's strength is |F|² times the number of equivalent reflections, 2, times the Lorentz and polarisation factor (1 + cos²2θ)/(sin²θ·cos θ) = 179.4. Neutrons have the same form without the factor 1 + cos²2θ.

#### Lines

From 2θ = 3.1° to 70°, 199 distinct reflections reach 1% of the strongest for X-rays or for neutrons. These are the 150 strongest. Reflections that overlap are listed apart.

| h k l | d (Å) | 2θ (°) | Equivalents | X-ray F (electrons) | X-ray strength (strongest = 100) | Neutron F (fm) | Neutron strength (strongest = 100) |
| --- | --- | --- | --- | --- | --- | --- | --- |
| 0 0 3 | 14.7114 | 6.00 | 2 | 13.6 | 2.4 | 1.1 | 0.2 |
| 0 0 6 | 7.3557 | 12.02 | 2 | 177.6 | 100.0 | 25.6 | 27.9 |
| 0 0 12 | 3.6778 | 24.18 | 2 | 352.4 | 93.7 | 77.2 | 64.6 |
| 0 1 0 | 3.5605 | 24.99 | 2 | 194.0 | 26.5 | 37.6 | 14.4 |
| 1 0 0 | 3.5604 | 24.99 | 2 | 193.6 | 26.4 | 37.6 | 14.4 |
| 1 1 1 | 3.5603 | 24.99 | 2 | 192.8 | 26.2 | 37.4 | 14.2 |
| 0 1 1 | 3.5567 | 25.02 | 2 | 147.4 | 15.3 | 30.9 | 9.7 |
| 1 0 1 | 3.5565 | 25.02 | 2 | 148.2 | 15.4 | 31.0 | 9.8 |
| 1 1 0 | 3.5565 | 25.02 | 2 | 149.4 | 15.7 | 31.2 | 9.9 |
| 0 1 2 | 3.5300 | 25.21 | 2 | 78.2 | 4.2 | 18.2 | 3.3 |
| 1 0 2 | 3.5299 | 25.21 | 2 | 78.0 | 4.2 | 18.1 | 3.3 |
| 1 1 −1 | 3.5299 | 25.21 | 2 | 78.3 | 4.2 | 18.2 | 3.3 |
| 0 1 3 | 3.4821 | 25.56 | 2 | 66.6 | 3.0 | 13.3 | 1.7 |
| 1 1 −2 | 3.4819 | 25.56 | 2 | 66.5 | 3.0 | 13.2 | 1.7 |
| 1 0 3 | 3.4819 | 25.56 | 2 | 66.9 | 3.0 | 13.4 | 1.7 |
| 0 1 −4 | 3.3622 | 26.49 | 2 | 50.2 | 1.6 | 14.3 | 1.9 |
| 1 0 −4 | 3.3620 | 26.49 | 2 | 50.2 | 1.6 | 14.3 | 1.9 |
| 1 1 5 | 3.3619 | 26.49 | 2 | 50.0 | 1.6 | 14.3 | 1.9 |
| 0 1 5 | 3.3332 | 26.72 | 2 | 73.8 | 3.3 | 14.1 | 1.8 |
| 1 1 −4 | 3.3331 | 26.72 | 2 | 73.7 | 3.3 | 14.1 | 1.8 |
| 1 0 5 | 3.3331 | 26.72 | 2 | 74.1 | 3.4 | 14.2 | 1.8 |
| 0 1 −5 | 3.2717 | 27.24 | 2 | 102.5 | 6.2 | 29.9 | 7.7 |
| 1 0 −5 | 3.2715 | 27.24 | 2 | 103.0 | 6.2 | 30.0 | 7.8 |
| 1 1 6 | 3.2714 | 27.24 | 2 | 104.9 | 6.5 | 30.6 | 8.1 |
| 0 1 6 | 3.2391 | 27.51 | 2 | 81.0 | 3.8 | 16.4 | 2.3 |
| 1 1 −5 | 3.2391 | 27.52 | 2 | 81.4 | 3.8 | 16.5 | 2.3 |
| 1 0 6 | 3.2390 | 27.52 | 2 | 81.1 | 3.8 | 16.5 | 2.3 |
| 0 1 −6 | 3.1716 | 28.11 | 2 | 201.0 | 22.2 | 62.1 | 31.4 |
| 1 0 −6 | 3.1714 | 28.11 | 2 | 200.4 | 22.0 | 61.9 | 31.2 |
| 1 1 7 | 3.1714 | 28.11 | 2 | 199.0 | 21.7 | 61.6 | 30.8 |
| 0 1 7 | 3.1366 | 28.43 | 2 | 66.0 | 2.3 | 15.5 | 1.9 |
| 1 1 −6 | 3.1366 | 28.43 | 2 | 65.7 | 2.3 | 15.5 | 1.9 |
| 1 0 7 | 3.1365 | 28.43 | 2 | 65.7 | 2.3 | 15.5 | 1.9 |
| 0 1 −8 | 2.9556 | 30.21 | 2 | 58.3 | 1.6 | 16.8 | 2.0 |
| 1 0 −8 | 2.9555 | 30.22 | 2 | 58.2 | 1.6 | 16.8 | 2.0 |
| 1 1 9 | 2.9554 | 30.22 | 2 | 59.1 | 1.6 | 17.1 | 2.1 |
| 0 1 9 | 2.9187 | 30.61 | 2 | 76.4 | 2.7 | 18.7 | 2.4 |
| 1 1 −8 | 2.9187 | 30.61 | 2 | 76.8 | 2.7 | 18.9 | 2.5 |
| 1 0 9 | 2.9186 | 30.61 | 2 | 76.3 | 2.7 | 18.8 | 2.4 |
| 0 1 −10 | 2.7355 | 32.71 | 2 | 95.1 | 3.6 | 26.4 | 4.3 |
| 1 0 −10 | 2.7354 | 32.71 | 2 | 94.2 | 3.5 | 26.2 | 4.2 |
| 1 1 11 | 2.7353 | 32.71 | 2 | 96.6 | 3.7 | 26.8 | 4.4 |
| 1 1 −10 | 2.6994 | 33.16 | 2 | 91.7 | 3.2 | 25.0 | 3.7 |
| 0 1 11 | 2.6993 | 33.16 | 2 | 91.0 | 3.2 | 24.7 | 3.6 |
| 1 0 11 | 2.6993 | 33.16 | 2 | 90.6 | 3.2 | 24.6 | 3.6 |
| 0 1 −11 | 2.6283 | 34.08 | 2 | 136.7 | 6.8 | 37.2 | 7.8 |
| 1 0 −11 | 2.6282 | 34.09 | 2 | 138.0 | 6.9 | 37.5 | 8.0 |
| 1 1 12 | 2.6281 | 34.09 | 2 | 140.3 | 7.1 | 38.2 | 8.3 |
| 0 0 17 | 2.5961 | 34.52 | 2 | 71.6 | 1.8 | 14.7 | 1.2 |
| 1 1 −11 | 2.5932 | 34.56 | 2 | 85.1 | 2.5 | 30.3 | 5.1 |
| 0 1 12 | 2.5932 | 34.56 | 2 | 87.0 | 2.7 | 31.0 | 5.3 |
| 1 0 12 | 2.5932 | 34.56 | 2 | 86.3 | 2.6 | 30.8 | 5.2 |
| 0 1 −12 | 2.5245 | 35.53 | 2 | 339.0 | 38.1 | 91.0 | 43.4 |
| 1 0 −12 | 2.5244 | 35.53 | 2 | 338.8 | 38.0 | 90.9 | 43.3 |
| 1 1 13 | 2.5243 | 35.53 | 2 | 337.4 | 37.7 | 90.4 | 42.9 |
| 1 1 −12 | 2.4907 | 36.03 | 2 | 45.8 | 0.7 | 19.8 | 2.0 |
| 0 1 13 | 2.4907 | 36.03 | 2 | 44.3 | 0.6 | 19.2 | 1.9 |
| 1 0 13 | 2.4907 | 36.03 | 2 | 45.0 | 0.7 | 19.5 | 1.9 |
| 0 0 18 | 2.4519 | 36.62 | 2 | 318.5 | 31.4 | 85.0 | 35.8 |
| 1 1 −16 | 2.1251 | 42.50 | 2 | 80.0 | 1.4 | 24.9 | 2.4 |
| 1 0 17 | 2.1251 | 42.51 | 2 | 79.9 | 1.4 | 24.9 | 2.4 |
| 0 1 17 | 2.1251 | 42.51 | 2 | 79.4 | 1.4 | 24.8 | 2.3 |
| 0 1 −17 | 2.0714 | 43.66 | 2 | 103.5 | 2.2 | 26.4 | 2.5 |
| 1 0 −17 | 2.0713 | 43.66 | 2 | 104.5 | 2.3 | 26.7 | 2.6 |
| 1 1 18 | 2.0713 | 43.66 | 2 | 106.5 | 2.4 | 27.2 | 2.7 |
| 1 −1 0 | 2.0564 | 44.00 | 2 | 584.5 | 70.4 | 167.2 | 99.9 |
| 1 2 1 | 2.0564 | 44.00 | 2 | 584.8 | 70.5 | 167.3 | 100.0 |
| 2 1 1 | 2.0563 | 44.00 | 2 | 584.8 | 70.5 | 167.3 | 100.0 |
| 1 1 −17 | 2.0452 | 44.25 | 2 | 200.7 | 8.2 | 64.1 | 14.6 |
| 1 0 18 | 2.0452 | 44.25 | 2 | 201.9 | 8.3 | 64.5 | 14.7 |
| 0 1 18 | 2.0452 | 44.25 | 2 | 202.2 | 8.3 | 64.7 | 14.8 |
| 0 1 −18 | 1.9945 | 45.44 | 2 | 346.1 | 23.0 | 88.8 | 26.7 |
| 1 0 −18 | 1.9945 | 45.44 | 2 | 346.0 | 22.9 | 88.8 | 26.7 |
| 1 1 19 | 1.9944 | 45.44 | 2 | 344.3 | 22.7 | 88.4 | 26.4 |
| 1 2 −5 | 1.9805 | 45.78 | 2 | 133.8 | 3.4 | 25.2 | 2.1 |
| 1 −1 6 | 1.9805 | 45.78 | 2 | 133.0 | 3.3 | 25.0 | 2.1 |
| −1 1 6 | 1.9804 | 45.78 | 2 | 133.6 | 3.4 | 25.1 | 2.1 |
| 1 2 7 | 1.9804 | 45.78 | 2 | 133.0 | 3.3 | 25.0 | 2.1 |
| 2 1 −5 | 1.9804 | 45.78 | 2 | 134.1 | 3.4 | 25.2 | 2.1 |
| 2 1 7 | 1.9803 | 45.78 | 2 | 132.7 | 3.3 | 24.9 | 2.1 |
| 1 1 −18 | 1.9698 | 46.04 | 2 | 82.2 | 1.3 | 29.9 | 3.0 |
| 1 0 19 | 1.9698 | 46.04 | 2 | 81.1 | 1.2 | 29.5 | 2.9 |
| 0 1 19 | 1.9698 | 46.04 | 2 | 80.5 | 1.2 | 29.3 | 2.8 |
| 0 0 24 | 1.8389 | 49.53 | 2 | 210.9 | 7.0 | 71.7 | 15.0 |
| 1 2 −11 | 1.7949 | 50.83 | 2 | 276.4 | 11.4 | 75.2 | 15.8 |
| 1 −1 12 | 1.7949 | 50.83 | 2 | 276.7 | 11.4 | 75.3 | 15.8 |
| −1 1 12 | 1.7949 | 50.83 | 2 | 276.7 | 11.4 | 75.3 | 15.9 |
| 1 2 13 | 1.7948 | 50.83 | 2 | 277.2 | 11.4 | 75.4 | 15.9 |
| 2 1 −11 | 1.7948 | 50.83 | 2 | 276.5 | 11.4 | 75.3 | 15.8 |
| 2 1 13 | 1.7948 | 50.83 | 2 | 277.2 | 11.4 | 75.4 | 15.9 |
| 0 2 1 | 1.7807 | 51.26 | 2 | 151.1 | 3.3 | 36.5 | 3.7 |
| 2 0 1 | 1.7807 | 51.26 | 2 | 151.6 | 3.4 | 36.6 | 3.7 |
| 2 2 1 | 1.7807 | 51.26 | 2 | 153.1 | 3.4 | 37.0 | 3.8 |
| 0 2 0 | 1.7803 | 51.28 | 2 | 116.6 | 2.0 | 30.2 | 2.5 |
| 2 0 0 | 1.7802 | 51.28 | 2 | 115.4 | 1.9 | 29.9 | 2.5 |
| 2 2 2 | 1.7802 | 51.28 | 2 | 113.6 | 1.9 | 29.5 | 2.4 |
| 0 2 6 | 1.7410 | 52.52 | 2 | 80.9 | 0.9 | 28.9 | 2.2 |
| 2 2 −4 | 1.7410 | 52.52 | 2 | 77.3 | 0.8 | 27.5 | 2.0 |
| 2 0 6 | 1.7410 | 52.52 | 2 | 80.1 | 0.9 | 28.6 | 2.2 |
| 0 2 7 | 1.7254 | 53.03 | 2 | 154.6 | 3.2 | 58.0 | 8.8 |
| 2 2 −5 | 1.7254 | 53.03 | 2 | 157.8 | 3.4 | 59.1 | 9.1 |
| 2 0 7 | 1.7254 | 53.03 | 2 | 155.6 | 3.3 | 58.4 | 8.9 |
| 1 1 −22 | 1.7085 | 53.60 | 2 | 108.9 | 1.6 | 31.9 | 2.6 |
| 1 0 23 | 1.7085 | 53.60 | 2 | 108.0 | 1.5 | 31.7 | 2.6 |
| 0 1 23 | 1.7085 | 53.60 | 2 | 107.9 | 1.5 | 31.7 | 2.6 |
| 1 1 −23 | 1.6521 | 55.58 | 2 | 105.9 | 1.4 | 30.9 | 2.3 |
| 1 0 24 | 1.6521 | 55.58 | 2 | 106.9 | 1.4 | 31.1 | 2.3 |
| 0 1 24 | 1.6521 | 55.58 | 2 | 106.8 | 1.4 | 31.1 | 2.3 |
| 0 2 12 | 1.6196 | 56.80 | 2 | 111.5 | 1.4 | 36.4 | 3.1 |
| 2 2 −10 | 1.6195 | 56.80 | 2 | 105.9 | 1.3 | 34.5 | 2.8 |
| 2 0 12 | 1.6195 | 56.80 | 2 | 109.4 | 1.4 | 35.7 | 3.0 |
| 0 2 −11 | 1.6113 | 57.12 | 2 | 67.4 | 0.5 | 28.5 | 1.9 |
| 2 0 −11 | 1.6112 | 57.12 | 2 | 68.5 | 0.5 | 28.9 | 1.9 |
| 2 2 13 | 1.6112 | 57.12 | 2 | 70.5 | 0.6 | 29.8 | 2.1 |
| 0 2 13 | 1.5943 | 57.78 | 2 | 263.1 | 7.7 | 84.5 | 16.3 |
| 2 2 −11 | 1.5943 | 57.78 | 2 | 266.0 | 7.9 | 85.6 | 16.7 |
| 2 0 13 | 1.5943 | 57.78 | 2 | 263.5 | 7.7 | 84.7 | 16.3 |
| 1 2 −17 | 1.5756 | 58.53 | 2 | 250.1 | 6.7 | 79.6 | 14.1 |
| 1 −1 18 | 1.5756 | 58.54 | 2 | 249.5 | 6.7 | 79.5 | 14.1 |
| −1 1 18 | 1.5756 | 58.54 | 2 | 250.2 | 6.8 | 79.7 | 14.2 |
| 2 1 −17 | 1.5756 | 58.54 | 2 | 250.4 | 6.8 | 79.7 | 14.2 |
| 1 2 19 | 1.5756 | 58.54 | 2 | 249.9 | 6.7 | 79.6 | 14.1 |
| 2 1 19 | 1.5755 | 58.54 | 2 | 249.6 | 6.7 | 79.5 | 14.1 |
| 0 2 −17 | 1.4502 | 64.17 | 2 | 161.8 | 2.3 | 59.9 | 7.0 |
| 2 0 −17 | 1.4501 | 64.17 | 2 | 162.2 | 2.3 | 60.2 | 7.0 |
| 2 2 19 | 1.4501 | 64.18 | 2 | 164.3 | 2.4 | 61.0 | 7.2 |
| 2 2 −17 | 1.4317 | 65.10 | 2 | 288.6 | 7.1 | 85.8 | 14.0 |
| 0 2 19 | 1.4317 | 65.10 | 2 | 285.3 | 6.9 | 84.9 | 13.7 |
| 2 0 19 | 1.4317 | 65.10 | 2 | 285.6 | 7.0 | 84.9 | 13.8 |
| 1 1 −28 | 1.4132 | 66.06 | 2 | 93.2 | 0.7 | 31.0 | 1.8 |
| 1 0 29 | 1.4132 | 66.06 | 2 | 94.1 | 0.7 | 31.3 | 1.8 |
| 0 1 29 | 1.4132 | 66.06 | 2 | 93.3 | 0.7 | 31.0 | 1.8 |
| 1 1 −29 | 1.3727 | 68.27 | 2 | 115.6 | 1.0 | 34.8 | 2.2 |
| 1 0 30 | 1.3727 | 68.27 | 2 | 115.8 | 1.0 | 34.8 | 2.2 |
| 0 1 30 | 1.3727 | 68.27 | 2 | 116.4 | 1.0 | 35.0 | 2.2 |
| 1 2 −23 | 1.3708 | 68.38 | 2 | 175.2 | 2.4 | 67.7 | 8.2 |
| 1 −1 24 | 1.3708 | 68.38 | 2 | 176.2 | 2.4 | 68.1 | 8.3 |
| −1 1 24 | 1.3708 | 68.38 | 2 | 176.3 | 2.4 | 68.2 | 8.3 |
| 2 1 −23 | 1.3708 | 68.38 | 2 | 175.2 | 2.4 | 67.8 | 8.2 |
| 1 2 25 | 1.3707 | 68.38 | 2 | 177.5 | 2.4 | 68.6 | 8.4 |
| 2 1 25 | 1.3707 | 68.38 | 2 | 177.5 | 2.4 | 68.6 | 8.4 |
| 0 1 −30 | 1.3469 | 69.76 | 2 | 283.3 | 5.9 | 103.2 | 18.5 |
| 1 0 −30 | 1.3469 | 69.77 | 2 | 283.0 | 5.9 | 103.1 | 18.4 |
| 1 1 31 | 1.3469 | 69.77 | 2 | 281.8 | 5.9 | 102.7 | 18.3 |
| 1 −2 0 | 1.3462 | 69.81 | 2 | 129.0 | 1.2 | 35.9 | 2.2 |
| 1 3 1 | 1.3462 | 69.81 | 2 | 129.7 | 1.2 | 36.1 | 2.3 |
| 2 −1 0 | 1.3461 | 69.81 | 2 | 128.3 | 1.2 | 35.8 | 2.2 |
| 2 3 2 | 1.3461 | 69.81 | 2 | 127.3 | 1.2 | 35.4 | 2.2 |
| 3 1 1 | 1.3461 | 69.81 | 2 | 129.2 | 1.2 | 36.0 | 2.2 |
| 3 2 2 | 1.3461 | 69.82 | 2 | 127.6 | 1.2 | 35.5 | 2.2 |

### Ordering F2-37

DFT's static cell, in Cm, has a = 7.093, b = 4.096 and c = 43.722 Å, with α = 90.0°, β = 93.1° and γ = 90.0°. The thermal strain comes from the learned potential's phonons in twelve strained cells. To first order it is the elastic compliance times Σ E·γ/V, where E is a mode's energy with its zero-point part, γ its Grüneisen tensor and V the volume. At 300 K that gives 0.40%, 0.40% and 0.79% along a, b and c. The cell then has a = 7.121, b = 4.112 and c = 44.068 Å, with α = 90.0°, β = 93.1° and γ = 90.0°, which is 1.6% larger in volume. The fractional coordinates are left as DFT's.

#### Thermal motion

An atom of mass m has U = Σ E·e·e*/(m·ω²), averaged over the mesh's wave vectors and summed over the branches, where E is a mode's energy with its zero-point part and e the atom's part of its eigenvector. These come from the learned potential's harmonic phonons, on a mesh of 20×20×2. A finite mesh misses a little of the longest waves' motion. At 300 K the distinct sites have the following, in Å², with B = 8π²U for the mean.

| Element and Wyckoff letter | x | y | z | Least U | Middle | Greatest | Mean U | B |
| --- | --- | --- | --- | --- | --- | --- | --- | --- |
| Se a | 0.0324 | 0.0000 | 0.1018 | 0.0099 | 0.0101 | 0.0134 | 0.0111 | 0.88 |
| Na a | 0.0755 | 0.0000 | 0.2272 | 0.0173 | 0.0210 | 0.0211 | 0.0198 | 1.56 |
| As a | 0.8931 | 0.5000 | 0.1810 | 0.0081 | 0.0082 | 0.0142 | 0.0102 | 0.80 |
| Zn a | 0.8734 | 0.5000 | 0.1243 | 0.0128 | 0.0154 | 0.0156 | 0.0146 | 1.15 |
| Zn a | 0.2254 | 0.5000 | 0.1778 | 0.0097 | 0.0099 | 0.0213 | 0.0136 | 1.08 |
| As a | 0.2573 | 0.5000 | 0.2712 | 0.0083 | 0.0085 | 0.0135 | 0.0101 | 0.80 |
| Na a | 0.1331 | 0.0000 | 0.3930 | 0.0198 | 0.0232 | 0.0233 | 0.0221 | 1.75 |
| Se a | 0.9512 | 0.5000 | 0.3498 | 0.0099 | 0.0101 | 0.0147 | 0.0115 | 0.91 |
| Zn a | 0.9270 | 0.5000 | 0.2801 | 0.0099 | 0.0101 | 0.0395 | 0.0198 | 1.57 |
| Zn a | 0.2770 | 0.5000 | 0.3276 | 0.0136 | 0.0162 | 0.0164 | 0.0154 | 1.22 |
| As a | 0.4235 | 0.5000 | 0.7687 | 0.0083 | 0.0085 | 0.0138 | 0.0102 | 0.81 |
| Na a | 0.2950 | 0.0000 | 0.8903 | 0.0188 | 0.0228 | 0.0230 | 0.0215 | 1.70 |
| Se a | 0.6146 | 0.0000 | 0.8473 | 0.0099 | 0.0101 | 0.0151 | 0.0117 | 0.93 |
| Zn a | 0.5930 | 0.0000 | 0.7775 | 0.0100 | 0.0101 | 0.0427 | 0.0209 | 1.65 |
| Zn a | 0.4406 | 0.5000 | 0.8250 | 0.0139 | 0.0163 | 0.0164 | 0.0155 | 1.23 |
| As a | 0.4760 | 0.5000 | 0.9343 | 0.0085 | 0.0086 | 0.0138 | 0.0103 | 0.81 |
| Na a | 0.8484 | 0.5000 | 0.0557 | 0.0173 | 0.0304 | 0.0305 | 0.0261 | 2.06 |
| Se a | 0.1680 | 0.5000 | 0.0129 | 0.0103 | 0.0104 | 0.0153 | 0.0120 | 0.95 |
| Zn a | 0.6456 | 0.0000 | 0.9432 | 0.0101 | 0.0103 | 0.0391 | 0.0198 | 1.57 |
| Zn a | 0.4939 | 0.5000 | 0.9906 | 0.0139 | 0.0166 | 0.0167 | 0.0157 | 1.24 |
| Se a | 0.3137 | 0.5000 | 0.4354 | 0.0098 | 0.0100 | 0.0144 | 0.0114 | 0.90 |
| Na a | 0.1891 | 0.0000 | 0.5589 | 0.0187 | 0.0225 | 0.0227 | 0.0213 | 1.68 |
| As a | 0.5069 | 0.0000 | 0.5141 | 0.0084 | 0.0086 | 0.0139 | 0.0103 | 0.81 |
| Zn a | 0.9878 | 0.5000 | 0.4579 | 0.0138 | 0.0158 | 0.0159 | 0.0152 | 1.20 |
| Zn a | 0.3376 | 0.5000 | 0.5060 | 0.0101 | 0.0103 | 0.0339 | 0.0181 | 1.43 |
| Se a | 0.3692 | 0.5000 | 0.6014 | 0.0099 | 0.0101 | 0.0148 | 0.0116 | 0.91 |
| Na a | 0.2433 | 0.0000 | 0.7247 | 0.0179 | 0.0222 | 0.0224 | 0.0208 | 1.65 |
| As a | 0.5616 | 0.0000 | 0.6801 | 0.0083 | 0.0085 | 0.0140 | 0.0103 | 0.81 |
| Zn a | 0.5433 | 0.0000 | 0.6238 | 0.0139 | 0.0160 | 0.0162 | 0.0154 | 1.21 |
| Zn a | 0.3923 | 0.5000 | 0.6720 | 0.0100 | 0.0101 | 0.0392 | 0.0198 | 1.56 |

| T (K) | Mean U of Se | Mean U of Na | Mean U of As | Mean U of Zn |
| --- | --- | --- | --- | --- |
| 0 | 0.0021 | 0.0056 | 0.0018 | 0.0027 |
| 100 | 0.0043 | 0.0088 | 0.0038 | 0.0062 |
| 200 | 0.0078 | 0.0151 | 0.0070 | 0.0115 |
| 300 | 0.0116 | 0.0219 | 0.0102 | 0.0170 |
| 400 | 0.0153 | 0.0289 | 0.0135 | 0.0225 |
| 600 | 0.0229 | 0.0430 | 0.0202 | 0.0337 |
| 900 | 0.0342 | 0.0643 | 0.0302 | 0.0504 |

#### The strongest X-ray line, worked through

For 3 1 −1, d = 2.0558 Å, so 2θ = 44.01° and sin θ/λ = 0.2432 per Å. Each element's sum is over its atoms in the calculated cell of 30, and holds their phases and thermal factors.

| Element | f (electrons) | Sum, real part | Imaginary part |
| --- | --- | --- | --- |
| Se | 25.25 | 5.723 | −0.008 |
| Na | 7.72 | 5.366 | 0.020 |
| As | 24.62 | 5.768 | 0.035 |
| Zn | 22.72 | 11.286 | 0.030 |

Adding f times each sum gives |F| = 584.4 electrons. The line's strength is |F|² times the number of equivalent reflections, 4, times the Lorentz and polarisation factor (1 + cos²2θ)/(sin²θ·cos θ) = 11.7. Neutrons have the same form without the factor 1 + cos²2θ.

#### Lines

From 2θ = 3.1° to 70°, 117 distinct reflections reach 1% of the strongest for X-rays or for neutrons. Reflections that overlap are listed apart.

| h k l | d (Å) | 2θ (°) | Equivalents | X-ray F (electrons) | X-ray strength (strongest = 100) | Neutron F (fm) | Neutron strength (strongest = 100) |
| --- | --- | --- | --- | --- | --- | --- | --- |
| 0 0 2 | 22.0023 | 4.01 | 2 | 13.5 | 3.7 | 1.1 | 0.2 |
| 0 0 3 | 14.6682 | 6.02 | 2 | 13.7 | 1.7 | 1.1 | 0.1 |
| 0 0 4 | 11.0012 | 8.03 | 2 | 24.0 | 2.9 | 1.2 | 0.1 |
| 0 0 6 | 7.3341 | 12.06 | 2 | 173.8 | 67.7 | 25.4 | 13.7 |
| 0 0 12 | 3.6671 | 24.25 | 2 | 350.8 | 65.6 | 76.9 | 31.9 |
| 1 1 0 | 3.5597 | 24.99 | 4 | 195.2 | 38.1 | 38.6 | 15.2 |
| 2 0 −1 | 3.5594 | 25.00 | 2 | 193.3 | 18.7 | 38.4 | 7.5 |
| 1 1 −1 | 3.5558 | 25.02 | 4 | 146.8 | 21.5 | 29.3 | 8.7 |
| 2 0 0 | 3.5556 | 25.02 | 2 | 149.9 | 11.2 | 29.9 | 4.6 |
| 1 1 −2 | 3.5290 | 25.22 | 4 | 79.0 | 6.1 | 17.8 | 3.2 |
| 2 0 1 | 3.5288 | 25.22 | 2 | 79.3 | 3.1 | 17.7 | 1.6 |
| 1 1 −3 | 3.4808 | 25.57 | 4 | 67.2 | 4.3 | 13.4 | 1.7 |
| 2 0 2 | 3.4807 | 25.57 | 2 | 66.7 | 2.1 | 13.3 | 0.9 |
| 1 1 −4 | 3.4138 | 26.08 | 4 | 65.8 | 4.0 | 13.0 | 1.6 |
| 2 0 3 | 3.4137 | 26.08 | 2 | 64.9 | 1.9 | 12.8 | 0.8 |
| 1 1 4 | 3.3604 | 26.50 | 4 | 45.2 | 1.8 | 12.9 | 1.5 |
| 1 1 5 | 3.2695 | 27.25 | 4 | 108.9 | 9.9 | 31.7 | 8.7 |
| 2 0 −6 | 3.2692 | 27.26 | 2 | 113.4 | 5.4 | 33.1 | 4.7 |
| 1 1 −6 | 3.2368 | 27.53 | 4 | 48.0 | 1.9 | 11.2 | 1.1 |
| 1 1 6 | 3.1691 | 28.14 | 4 | 198.0 | 30.5 | 61.2 | 30.4 |
| 2 0 −7 | 3.1687 | 28.14 | 2 | 193.5 | 14.6 | 59.8 | 14.6 |
| 1 1 −7 | 3.1340 | 28.46 | 4 | 86.1 | 5.6 | 19.4 | 3.0 |
| 2 0 6 | 3.1340 | 28.46 | 2 | 85.2 | 2.8 | 19.2 | 1.5 |
| 1 1 7 | 3.0624 | 29.14 | 4 | 74.9 | 4.1 | 23.2 | 4.1 |
| 2 0 −8 | 3.0621 | 29.14 | 2 | 79.2 | 2.3 | 24.5 | 2.3 |
| 2 0 7 | 3.0259 | 29.50 | 2 | 97.0 | 3.3 | 22.1 | 1.8 |
| 1 1 −8 | 3.0259 | 29.50 | 4 | 95.2 | 6.4 | 21.7 | 3.5 |
| 2 0 8 | 2.9154 | 30.64 | 2 | 65.4 | 1.4 | 16.5 | 0.9 |
| 1 1 −9 | 2.9154 | 30.64 | 4 | 66.6 | 2.9 | 16.7 | 1.9 |
| 2 0 9 | 2.8048 | 31.88 | 2 | 65.3 | 1.3 | 17.5 | 1.0 |
| 1 1 −10 | 2.8047 | 31.88 | 4 | 66.4 | 2.6 | 17.7 | 2.0 |
| 0 0 16 | 2.7503 | 32.53 | 2 | 67.3 | 1.3 | 12.4 | 0.5 |
| 1 1 10 | 2.7318 | 32.76 | 4 | 93.4 | 4.9 | 27.8 | 4.7 |
| 2 0 −11 | 2.7315 | 32.76 | 2 | 92.2 | 2.4 | 27.5 | 2.3 |
| 1 1 11 | 2.6245 | 34.14 | 4 | 113.2 | 6.6 | 30.2 | 5.2 |
| 2 0 −12 | 2.6242 | 34.14 | 2 | 118.8 | 3.6 | 31.8 | 2.9 |
| 2 0 11 | 2.5893 | 34.61 | 2 | 64.8 | 1.0 | 27.7 | 2.1 |
| 1 1 −12 | 2.5893 | 34.61 | 4 | 64.9 | 2.1 | 27.9 | 4.3 |
| 1 1 12 | 2.5205 | 35.59 | 4 | 349.4 | 57.3 | 93.5 | 45.8 |
| 2 0 −13 | 2.5203 | 35.59 | 2 | 349.1 | 28.6 | 93.4 | 22.9 |
| 0 0 18 | 2.4447 | 36.73 | 2 | 288.9 | 18.3 | 80.2 | 15.9 |
| 1 1 13 | 2.4207 | 37.11 | 4 | 71.3 | 2.2 | 18.1 | 1.6 |
| 2 0 13 | 2.3883 | 37.63 | 2 | 78.2 | 1.3 | 26.0 | 1.6 |
| 1 1 −14 | 2.3883 | 37.63 | 4 | 78.0 | 2.5 | 26.1 | 3.2 |
| 0 0 19 | 2.3160 | 38.85 | 2 | 80.2 | 1.2 | 18.3 | 0.8 |
| 0 0 20 | 2.2002 | 40.99 | 2 | 113.8 | 2.2 | 23.6 | 1.1 |
| 1 1 16 | 2.1486 | 42.02 | 4 | 94.0 | 2.9 | 24.1 | 2.3 |
| 2 0 −17 | 2.1484 | 42.02 | 2 | 92.4 | 1.4 | 23.7 | 1.1 |
| 2 0 16 | 2.1209 | 42.59 | 2 | 87.2 | 1.2 | 28.9 | 1.6 |
| 1 1 −17 | 2.1209 | 42.59 | 4 | 84.6 | 2.3 | 28.0 | 3.0 |
| 1 1 17 | 2.0672 | 43.76 | 4 | 82.5 | 2.0 | 21.4 | 1.7 |
| 2 0 −18 | 2.0670 | 43.76 | 2 | 88.8 | 1.2 | 23.1 | 1.0 |
| 0 2 0 | 2.0560 | 44.01 | 2 | 584.4 | 50.0 | 167.1 | 50.0 |
| 3 1 −1 | 2.0558 | 44.01 | 4 | 584.4 | 100.0 | 167.1 | 100.0 |
| 2 0 17 | 2.0411 | 44.34 | 2 | 207.6 | 6.2 | 65.1 | 7.5 |
| 1 1 −18 | 2.0410 | 44.35 | 4 | 210.7 | 12.8 | 66.3 | 15.5 |
| 0 0 22 | 2.0002 | 45.30 | 2 | 110.8 | 1.7 | 26.5 | 1.2 |
| 1 1 18 | 1.9904 | 45.54 | 4 | 350.0 | 33.2 | 89.8 | 27.2 |
| 2 0 −19 | 1.9902 | 45.54 | 2 | 348.8 | 16.5 | 89.4 | 13.5 |
| 0 2 6 | 1.9797 | 45.80 | 4 | 130.0 | 4.5 | 24.8 | 2.1 |
| 3 1 5 | 1.9796 | 45.80 | 4 | 129.9 | 4.5 | 24.9 | 2.1 |
| 3 1 −7 | 1.9795 | 45.80 | 4 | 130.1 | 4.5 | 24.7 | 2.0 |
| 2 0 18 | 1.9657 | 46.14 | 2 | 75.7 | 0.8 | 29.0 | 1.4 |
| 1 1 −19 | 1.9657 | 46.14 | 4 | 69.9 | 1.3 | 27.2 | 2.4 |
| 0 0 24 | 1.8335 | 49.68 | 2 | 182.8 | 3.7 | 67.3 | 6.6 |
| 0 2 12 | 1.7934 | 50.88 | 4 | 275.8 | 16.0 | 75.1 | 15.8 |
| 3 1 11 | 1.7933 | 50.88 | 4 | 275.2 | 16.0 | 74.9 | 15.7 |
| 3 1 −13 | 1.7932 | 50.88 | 4 | 276.6 | 16.1 | 75.3 | 15.8 |
| 2 2 −1 | 1.7803 | 51.27 | 4 | 151.9 | 4.8 | 37.5 | 3.9 |
| 4 0 −1 | 1.7802 | 51.28 | 2 | 154.9 | 2.5 | 38.0 | 2.0 |
| 2 2 0 | 1.7799 | 51.29 | 4 | 116.2 | 2.8 | 28.7 | 2.3 |
| 4 0 −2 | 1.7797 | 51.29 | 2 | 111.4 | 1.3 | 27.4 | 1.0 |
| 2 2 −6 | 1.7404 | 52.54 | 4 | 86.3 | 1.5 | 30.9 | 2.5 |
| 4 0 4 | 1.7403 | 52.54 | 2 | 79.4 | 0.6 | 28.2 | 1.1 |
| 2 2 −7 | 1.7248 | 53.05 | 4 | 151.2 | 4.4 | 56.6 | 8.4 |
| 4 0 5 | 1.7247 | 53.06 | 2 | 157.9 | 2.4 | 59.1 | 4.6 |
| 2 2 −8 | 1.7069 | 53.65 | 4 | 59.8 | 0.7 | 22.7 | 1.3 |
| 2 2 7 | 1.7006 | 53.87 | 4 | 75.2 | 1.0 | 20.9 | 1.1 |
| 1 1 −24 | 1.6482 | 55.73 | 4 | 96.8 | 1.6 | 26.6 | 1.7 |
| 2 2 −11 | 1.6427 | 55.93 | 4 | 70.9 | 0.9 | 25.6 | 1.6 |
| 2 2 −12 | 1.6184 | 56.84 | 4 | 94.1 | 1.5 | 30.1 | 2.1 |
| 2 2 11 | 1.6102 | 57.16 | 4 | 52.9 | 0.5 | 26.3 | 1.6 |
| 2 2 −13 | 1.5931 | 57.83 | 4 | 272.4 | 11.7 | 87.4 | 17.4 |
| 4 0 11 | 1.5931 | 57.83 | 2 | 273.0 | 5.9 | 87.6 | 8.7 |
| 0 2 18 | 1.5735 | 58.62 | 4 | 226.6 | 7.8 | 75.1 | 12.6 |
| 3 1 17 | 1.5735 | 58.62 | 4 | 224.5 | 7.7 | 74.5 | 12.4 |
| 3 1 −19 | 1.5734 | 58.63 | 4 | 228.8 | 8.0 | 75.6 | 12.8 |
| 2 2 13 | 1.5582 | 59.26 | 4 | 62.4 | 0.6 | 24.6 | 1.3 |
| 2 0 25 | 1.5448 | 59.82 | 2 | 113.7 | 0.9 | 36.9 | 1.5 |
| 1 1 −26 | 1.5447 | 59.82 | 4 | 112.7 | 1.9 | 36.5 | 2.9 |
| 0 2 20 | 1.5022 | 61.70 | 4 | 90.8 | 1.1 | 22.4 | 1.0 |
| 3 1 19 | 1.5022 | 61.70 | 4 | 93.5 | 1.2 | 23.1 | 1.1 |
| 3 1 −21 | 1.5021 | 61.70 | 4 | 88.4 | 1.1 | 21.8 | 1.0 |
| 2 2 −17 | 1.4854 | 62.47 | 4 | 74.7 | 0.7 | 22.6 | 1.0 |
| 2 2 16 | 1.4762 | 62.91 | 4 | 70.5 | 0.6 | 27.2 | 1.5 |
| 2 2 17 | 1.4485 | 64.25 | 4 | 167.5 | 3.5 | 60.9 | 7.2 |
| 4 0 −19 | 1.4484 | 64.26 | 2 | 172.5 | 1.9 | 63.1 | 3.9 |
| 3 1 21 | 1.4337 | 65.00 | 4 | 88.0 | 0.9 | 24.9 | 1.2 |
| 0 2 22 | 1.4337 | 65.00 | 4 | 89.3 | 1.0 | 25.1 | 1.2 |
| 3 1 −23 | 1.4336 | 65.00 | 4 | 90.7 | 1.0 | 25.4 | 1.2 |
| 4 0 17 | 1.4300 | 65.19 | 2 | 291.2 | 5.1 | 86.6 | 7.1 |
| 2 2 −19 | 1.4300 | 65.19 | 4 | 289.0 | 10.1 | 85.8 | 14.0 |
| 2 2 18 | 1.4208 | 65.66 | 4 | 61.3 | 0.4 | 27.1 | 1.4 |
| 2 0 28 | 1.4097 | 66.25 | 2 | 105.5 | 0.6 | 34.8 | 1.1 |
| 1 1 −29 | 1.4096 | 66.25 | 4 | 103.3 | 1.2 | 34.2 | 2.2 |
| 1 1 −30 | 1.3692 | 68.47 | 4 | 90.2 | 0.9 | 25.8 | 1.2 |
| 3 1 23 | 1.3684 | 68.51 | 4 | 156.3 | 2.7 | 64.5 | 7.4 |
| 0 2 24 | 1.3684 | 68.51 | 4 | 154.5 | 2.6 | 64.0 | 7.3 |
| 3 1 −25 | 1.3683 | 68.52 | 4 | 152.8 | 2.5 | 63.6 | 7.2 |
| 1 3 0 | 1.3459 | 69.83 | 4 | 129.9 | 1.8 | 36.8 | 2.4 |
| 4 2 −1 | 1.3458 | 69.83 | 4 | 131.2 | 1.8 | 37.1 | 2.4 |
| 5 1 −2 | 1.3458 | 69.83 | 4 | 127.5 | 1.7 | 36.4 | 2.3 |
| 1 3 −1 | 1.3457 | 69.84 | 4 | 94.8 | 0.9 | 26.8 | 1.2 |
| 4 2 −2 | 1.3456 | 69.84 | 4 | 92.8 | 0.9 | 26.2 | 1.2 |
| 5 1 −1 | 1.3456 | 69.85 | 4 | 99.2 | 1.0 | 28.2 | 1.4 |
| 1 1 30 | 1.3435 | 69.97 | 4 | 279.9 | 8.2 | 102.7 | 18.3 |
| 2 0 −31 | 1.3434 | 69.97 | 2 | 279.8 | 4.1 | 102.5 | 9.1 |

### Ordering F2-32

DFT's static cell, in R3m, has a = 4.097, b = 4.097 and c = 131.111 Å, with α = 90.0°, β = 90.0° and γ = 120.0°. The thermal strain comes from the learned potential's phonons in twelve strained cells. To first order it is the elastic compliance times Σ E·γ/V, where E is a mode's energy with its zero-point part, γ its Grüneisen tensor and V the volume. At 300 K that gives 0.38%, 0.38% and 0.86% along a, b and c. The cell then has a = 4.112, b = 4.112 and c = 132.242 Å, with α = 90.0°, β = 90.0° and γ = 120.0°, which is 1.6% larger in volume. The fractional coordinates are left as DFT's.

#### Thermal motion

An atom of mass m has U = Σ E·e·e*/(m·ω²), averaged over the mesh's wave vectors and summed over the branches, where E is a mode's energy with its zero-point part and e the atom's part of its eigenvector. These come from the learned potential's harmonic phonons, on a mesh of 20×20×2. A finite mesh misses a little of the longest waves' motion. At 300 K the distinct sites have the following, in Å², with B = 8π²U for the mean.

| Element and Wyckoff letter | x | y | z | Least U | Middle | Greatest | Mean U | B |
| --- | --- | --- | --- | --- | --- | --- | --- | --- |
| Na a | 0.3333 | 0.6667 | 0.7417 | 0.0177 | 0.0219 | 0.0219 | 0.0205 | 1.62 |
| Na a | 0.3333 | 0.6667 | 0.7969 | 0.0177 | 0.0220 | 0.0220 | 0.0206 | 1.62 |
| Na a | 0.3333 | 0.6667 | 0.9626 | 0.0187 | 0.0229 | 0.0229 | 0.0215 | 1.70 |
| Na a | 0.6667 | 0.3333 | 0.6846 | 0.0170 | 0.0295 | 0.0295 | 0.0253 | 2.00 |
| Na a | 0.3333 | 0.6667 | 0.8521 | 0.0198 | 0.0233 | 0.0233 | 0.0222 | 1.75 |
| Na a | 0.3333 | 0.6667 | 0.9074 | 0.0185 | 0.0225 | 0.0225 | 0.0212 | 1.67 |
| Zn a | 0.6667 | 0.3333 | 0.7074 | 0.0127 | 0.0154 | 0.0154 | 0.0145 | 1.15 |
| Zn a | 0.0000 | 0.0000 | 0.7250 | 0.0099 | 0.0099 | 0.0215 | 0.0138 | 1.09 |
| Zn a | 0.6667 | 0.3333 | 0.7633 | 0.0136 | 0.0164 | 0.0164 | 0.0154 | 1.22 |
| Zn a | 0.0000 | 0.0000 | 0.7794 | 0.0100 | 0.0100 | 0.0453 | 0.0217 | 1.72 |
| Zn a | 0.6667 | 0.3333 | 0.9290 | 0.0138 | 0.0161 | 0.0161 | 0.0153 | 1.21 |
| Zn a | 0.0000 | 0.0000 | 0.9450 | 0.0101 | 0.0101 | 0.0377 | 0.0193 | 1.53 |
| Zn a | 0.6667 | 0.3333 | 0.9843 | 0.0139 | 0.0164 | 0.0164 | 0.0156 | 1.23 |
| Zn a | 0.3333 | 0.6667 | 0.6670 | 0.0104 | 0.0104 | 0.0410 | 0.0206 | 1.62 |
| Zn a | 0.6667 | 0.3333 | 0.8146 | 0.0100 | 0.0100 | 0.0348 | 0.0183 | 1.44 |
| Zn a | 0.0000 | 0.0000 | 0.8303 | 0.0139 | 0.0158 | 0.0158 | 0.0152 | 1.20 |
| Zn a | 0.6667 | 0.3333 | 0.8737 | 0.0137 | 0.0160 | 0.0160 | 0.0153 | 1.21 |
| Zn a | 0.0000 | 0.0000 | 0.8898 | 0.0101 | 0.0101 | 0.0358 | 0.0187 | 1.47 |
| As a | 0.6667 | 0.3333 | 0.7263 | 0.0082 | 0.0082 | 0.0140 | 0.0102 | 0.80 |
| As a | 0.6667 | 0.3333 | 0.7820 | 0.0084 | 0.0084 | 0.0136 | 0.0101 | 0.80 |
| As a | 0.6667 | 0.3333 | 0.9477 | 0.0085 | 0.0085 | 0.0139 | 0.0103 | 0.81 |
| As a | 0.0000 | 0.0000 | 0.6697 | 0.0087 | 0.0087 | 0.0138 | 0.0104 | 0.82 |
| As a | 0.0000 | 0.0000 | 0.8116 | 0.0084 | 0.0084 | 0.0139 | 0.0102 | 0.81 |
| As a | 0.6667 | 0.3333 | 0.8925 | 0.0085 | 0.0085 | 0.0137 | 0.0102 | 0.81 |
| Se a | 0.3333 | 0.6667 | 0.6999 | 0.0101 | 0.0101 | 0.0132 | 0.0111 | 0.88 |
| Se a | 0.0000 | 0.0000 | 0.7558 | 0.0099 | 0.0099 | 0.0148 | 0.0115 | 0.91 |
| Se a | 0.0000 | 0.0000 | 0.9215 | 0.0099 | 0.0099 | 0.0150 | 0.0116 | 0.91 |
| Se a | 0.0000 | 0.0000 | 0.9768 | 0.0100 | 0.0100 | 0.0150 | 0.0117 | 0.92 |
| Se a | 0.6667 | 0.3333 | 0.8377 | 0.0100 | 0.0100 | 0.0144 | 0.0114 | 0.90 |
| Se a | 0.0000 | 0.0000 | 0.8662 | 0.0099 | 0.0099 | 0.0146 | 0.0115 | 0.91 |

| T (K) | Mean U of Na | Mean U of Zn | Mean U of As | Mean U of Se |
| --- | --- | --- | --- | --- |
| 0 | 0.0056 | 0.0027 | 0.0018 | 0.0020 |
| 100 | 0.0087 | 0.0062 | 0.0038 | 0.0043 |
| 200 | 0.0151 | 0.0115 | 0.0070 | 0.0078 |
| 300 | 0.0219 | 0.0170 | 0.0102 | 0.0115 |
| 400 | 0.0288 | 0.0225 | 0.0135 | 0.0152 |
| 600 | 0.0429 | 0.0336 | 0.0202 | 0.0227 |
| 900 | 0.0641 | 0.0504 | 0.0302 | 0.0340 |

#### The strongest X-ray line, worked through

For 1 1 0, d = 2.0560 Å, so 2θ = 44.01° and sin θ/λ = 0.2432 per Å. Each element's sum is over its atoms in the calculated cell of 30, and holds their phases and thermal factors.

| Element | f (electrons) | Sum, real part | Imaginary part |
| --- | --- | --- | --- |
| Na | 7.72 | 5.372 | 0.000 |
| Zn | 22.72 | 11.291 | 0.000 |
| As | 24.62 | 5.768 | 0.000 |
| Se | 25.25 | 5.727 | 0.000 |

Adding f times each sum gives |F| = 584.7 electrons. The line's strength is |F|² times the number of equivalent reflections, 6, times the Lorentz and polarisation factor (1 + cos²2θ)/(sin²θ·cos θ) = 11.7. Neutrons have the same form without the factor 1 + cos²2θ.

#### Lines

From 2θ = 3.1° to 70°, 65 distinct reflections reach 1% of the strongest for X-rays or for neutrons. Reflections that overlap are listed apart.

| h k l | d (Å) | 2θ (°) | Equivalents | X-ray F (electrons) | X-ray strength (strongest = 100) | Neutron F (fm) | Neutron strength (strongest = 100) |
| --- | --- | --- | --- | --- | --- | --- | --- |
| 0 0 6 | 22.0403 | 4.01 | 2 | 11.2 | 1.7 | 1.1 | 0.1 |
| 0 0 18 | 7.3468 | 12.04 | 2 | 176.8 | 46.8 | 25.3 | 9.1 |
| 0 0 36 | 3.6734 | 24.21 | 2 | 353.1 | 44.4 | 77.4 | 21.6 |
| 1 0 1 | 3.5599 | 24.99 | 6 | 192.7 | 37.1 | 36.7 | 13.7 |
| 0 1 2 | 3.5560 | 25.02 | 6 | 148.6 | 22.0 | 32.6 | 10.8 |
| 0 1 5 | 3.5293 | 25.21 | 6 | 81.7 | 6.6 | 15.6 | 2.4 |
| 0 1 8 | 3.4813 | 25.57 | 6 | 57.2 | 3.1 | 14.6 | 2.1 |
| 0 1 11 | 3.4145 | 26.08 | 6 | 60.2 | 3.3 | 12.6 | 1.5 |
| 1 0 13 | 3.3611 | 26.50 | 6 | 53.7 | 2.6 | 15.1 | 2.1 |
| 0 1 14 | 3.3322 | 26.73 | 6 | 69.2 | 4.1 | 13.7 | 1.7 |
| 1 0 16 | 3.2705 | 27.25 | 6 | 98.6 | 8.1 | 28.6 | 7.1 |
| 0 1 17 | 3.2380 | 27.52 | 6 | 84.8 | 5.9 | 17.0 | 2.4 |
| 1 0 19 | 3.1703 | 28.12 | 6 | 203.7 | 32.3 | 63.1 | 32.3 |
| 0 1 20 | 3.1353 | 28.44 | 6 | 49.1 | 1.8 | 12.4 | 1.2 |
| 0 1 23 | 3.0275 | 29.48 | 6 | 74.2 | 3.9 | 17.5 | 2.3 |
| 1 0 25 | 2.9541 | 30.23 | 6 | 46.4 | 1.4 | 14.7 | 1.5 |
| 1 0 28 | 2.8434 | 31.44 | 6 | 74.5 | 3.4 | 21.2 | 3.0 |
| 0 1 29 | 2.8067 | 31.86 | 6 | 71.1 | 3.0 | 17.9 | 2.1 |
| 0 1 32 | 2.6977 | 33.18 | 6 | 78.1 | 3.3 | 22.7 | 3.1 |
| 1 0 34 | 2.6265 | 34.11 | 6 | 164.5 | 13.9 | 45.3 | 11.6 |
| 0 1 35 | 2.5915 | 34.58 | 6 | 79.8 | 3.2 | 27.8 | 4.3 |
| 1 0 37 | 2.5227 | 35.56 | 6 | 329.8 | 51.1 | 88.3 | 40.9 |
| 0 1 38 | 2.4889 | 36.06 | 6 | 62.4 | 1.8 | 24.9 | 3.2 |
| 0 0 54 | 2.4489 | 36.67 | 2 | 320.1 | 15.0 | 85.1 | 12.0 |
| 1 0 40 | 2.4229 | 37.07 | 6 | 92.4 | 3.7 | 25.1 | 3.0 |
| 0 1 44 | 2.2968 | 39.19 | 6 | 51.3 | 1.0 | 16.9 | 1.2 |
| 1 0 46 | 2.2369 | 40.29 | 6 | 63.1 | 1.4 | 15.1 | 1.0 |
| 0 1 47 | 2.2077 | 40.84 | 6 | 61.1 | 1.3 | 20.1 | 1.6 |
| 0 1 50 | 2.1233 | 42.54 | 6 | 80.5 | 2.0 | 22.9 | 2.0 |
| 1 0 52 | 2.0696 | 43.70 | 6 | 132.5 | 5.2 | 33.2 | 4.0 |
| 1 1 0 | 2.0560 | 44.01 | 6 | 584.7 | 100.0 | 167.2 | 100.0 |
| 0 1 53 | 2.0435 | 44.29 | 6 | 200.7 | 11.6 | 64.8 | 14.9 |
| 1 0 55 | 1.9927 | 45.48 | 6 | 336.5 | 30.7 | 86.6 | 25.4 |
| 1 1 18 | 1.9800 | 45.79 | 12 | 132.8 | 9.4 | 24.8 | 4.1 |
| 0 1 56 | 1.9681 | 46.08 | 6 | 90.9 | 2.2 | 31.5 | 3.3 |
| 1 0 58 | 1.9202 | 47.30 | 6 | 85.7 | 1.8 | 20.8 | 1.4 |
| 0 0 72 | 1.8367 | 49.59 | 2 | 203.5 | 3.1 | 69.7 | 4.7 |
| 1 1 36 | 1.7941 | 50.85 | 12 | 277.3 | 32.4 | 75.5 | 31.9 |
| 0 2 1 | 1.7804 | 51.27 | 6 | 151.2 | 4.7 | 35.8 | 3.5 |
| 2 0 2 | 1.7799 | 51.29 | 6 | 115.7 | 2.8 | 31.4 | 2.7 |
| 0 2 16 | 1.7406 | 52.53 | 6 | 76.3 | 1.1 | 27.0 | 1.9 |
| 0 2 19 | 1.7250 | 53.04 | 6 | 158.4 | 4.8 | 59.5 | 9.2 |
| 0 1 68 | 1.7068 | 53.66 | 6 | 107.8 | 2.2 | 30.7 | 2.4 |
| 0 1 71 | 1.6505 | 55.64 | 6 | 96.5 | 1.6 | 28.8 | 2.0 |
| 2 0 32 | 1.6352 | 56.21 | 6 | 61.3 | 0.6 | 21.5 | 1.1 |
| 0 2 34 | 1.6190 | 56.82 | 6 | 128.8 | 2.7 | 42.6 | 4.2 |
| 2 0 35 | 1.6107 | 57.14 | 6 | 63.5 | 0.7 | 26.4 | 1.6 |
| 0 2 37 | 1.5937 | 57.81 | 6 | 257.7 | 10.5 | 82.6 | 15.5 |
| 2 0 38 | 1.5851 | 58.15 | 6 | 51.0 | 0.4 | 23.7 | 1.3 |
| 1 1 54 | 1.5746 | 58.57 | 12 | 251.2 | 19.3 | 79.7 | 28.3 |
| 0 2 40 | 1.5677 | 58.86 | 6 | 71.1 | 0.8 | 23.2 | 1.2 |
| 0 1 77 | 1.5469 | 59.73 | 6 | 69.3 | 0.7 | 22.4 | 1.1 |
| 1 1 60 | 1.5034 | 61.64 | 12 | 63.4 | 1.1 | 16.8 | 1.2 |
| 0 2 52 | 1.4586 | 63.76 | 6 | 108.8 | 1.5 | 31.8 | 2.0 |
| 0 1 83 | 1.4544 | 63.96 | 6 | 75.5 | 0.7 | 25.0 | 1.2 |
| 2 0 53 | 1.4494 | 64.21 | 6 | 162.3 | 3.3 | 60.8 | 7.2 |
| 0 2 55 | 1.4309 | 65.14 | 6 | 279.2 | 9.4 | 83.3 | 13.2 |
| 2 0 56 | 1.4217 | 65.61 | 6 | 73.3 | 0.6 | 29.3 | 1.6 |
| 1 1 69 | 1.4019 | 66.66 | 12 | 82.2 | 1.6 | 25.4 | 2.4 |
| 1 0 88 | 1.3845 | 67.61 | 6 | 73.3 | 0.6 | 26.2 | 1.2 |
| 0 1 89 | 1.3713 | 68.35 | 6 | 141.2 | 2.2 | 43.4 | 3.4 |
| 1 1 72 | 1.3697 | 68.44 | 12 | 170.4 | 6.3 | 66.3 | 15.7 |
| 2 1 1 | 1.3459 | 69.82 | 12 | 127.7 | 3.4 | 34.9 | 4.2 |
| 1 2 2 | 1.3457 | 69.84 | 12 | 97.3 | 2.0 | 30.3 | 3.2 |
| 1 0 91 | 1.3455 | 69.85 | 6 | 277.1 | 8.0 | 101.5 | 17.8 |

### Limits

As a test, six supercells were drawn from the harmonic phonons' own distribution of displacements, with zero-point motion. This is the rms force that the harmonic constants miss in them, as a share of the whole, at the first of 100, 300 and 600 K where it passes 40%. A large share need not shift an element's mean frequency much.

| T (K) | All atoms of ordering F2-56 | Se | Na | As | Zn |
| --- | --- | --- | --- | --- | --- |
| 600 | 45% | 51% | 44% | 38% | 46% |

| T (K) | All atoms of ordering F2-17 | Na | Zn | As | Se |
| --- | --- | --- | --- | --- | --- |
| 600 | 43% | 44% | 44% | 33% | 49% |

| T (K) | All atoms of ordering F2-37 | Se | Na | As | Zn |
| --- | --- | --- | --- | --- | --- |
| 600 | 48% | 57% | 46% | 34% | 50% |

| T (K) | All atoms of ordering F2-32 | Na | Zn | As | Se |
| --- | --- | --- | --- | --- | --- |
| 600 | 44% | 45% | 46% | 35% | 52% |

Texture, absorption, anomalous scattering and diffuse scattering are left out. Each ordering is periodic, so lines that come only from its order would be weaker, broader or absent in a disordered sample. In ordering F2-56 45% of the rms force at 600 K isn't harmonic, so its values at that temperature and above are rough. In ordering F2-17 43% of the rms force at 600 K isn't harmonic, so its values at that temperature and above are rough. In ordering F2-37 48% of the rms force at 600 K isn't harmonic, so its values at that temperature and above are rough. In ordering F2-32 44% of the rms force at 600 K isn't harmonic, so its values at that temperature and above are rough. No separate long-range electric term is added to the phonons, so the splitting of longitudinal from transverse optical modes is missing at Γ and rough near it.

## Local structure and the atoms' vibrations of polymorph F2

The phonons here are calculated in the learned interatomic potential that was used for the structure search.

Total scattering and X-ray absorption fine structure see distances between atoms, blurred by vibration. Neighbours tend to move together, so the blur is less than their separate motions would give. For two atoms joined by the unit vector d, the mean square relative displacement is σ² = d·U₁·d + d·U₂·d − 2⟨(d·u₁)(d·u₂)⟩, where U is an atom's own mean square displacement and the last term is summed over all the phonons with their phases.

Polymorph F2 is an ensemble of orderings. This covers ordering F2-56 (Cm, 30 atoms), ordering F2-17 (P1, 30 atoms), ordering F2-37 (Cm, 30 atoms) and ordering F2-32 (R3m, 30 atoms), which stand for 45%, 23%, 18% and 14% of its weight at 300 K, each for itself and for any uncalculated orderings that are assigned to it.

### Ordering F2-56

The phonons are the learned potential's, from a supercell of 630 atoms and a mesh of 20×20×2 wave vectors. Distances are those of its static structure, with no thermal expansion.

#### Near contacts

Each row is a set of contacts that symmetry makes equal, in the first shell of its two elements. Two elements are listed if their shortest distance is within 1.25 times the larger of their nearest-neighbour distances. A shell ends at the widest gap in their distances that begins within 1.35 times the shortest. σ² is in Å². The last column is the share of the two atoms' separate motion at 300 K that their moving together removes.

| Pair | Length (Å) | In the primitive cell | σ² at 20 K | σ² at 100 K | σ² at 200 K | σ² at 300 K | σ² at 450 K | σ² at 600 K | Correlation |
| --- | --- | --- | --- | --- | --- | --- | --- | --- | --- |
| Na–Zn | 3.011 | 1 | 0.0056 | 0.0070 | 0.0109 | 0.0154 | 0.0224 | 0.0295 | 49% |
| Na–Zn | 3.252 | 3 | 0.0070 | 0.0101 | 0.0169 | 0.0244 | 0.0359 | 0.0476 | 32% |
| Na–Zn | 3.313 | 3 | 0.0076 | 0.0124 | 0.0215 | 0.0314 | 0.0464 | 0.0615 | 31% |
| Na–Zn | 3.313 | 3 | 0.0078 | 0.0130 | 0.0228 | 0.0332 | 0.0491 | 0.0652 | 33% |
| Na–Zn | 3.319 | 3 | 0.0076 | 0.0123 | 0.0214 | 0.0312 | 0.0461 | 0.0612 | 31% |
| Na–Zn | 3.326 | 3 | 0.0077 | 0.0121 | 0.0210 | 0.0306 | 0.0452 | 0.0600 | 29% |
| Na–Zn | 3.329 | 3 | 0.0077 | 0.0124 | 0.0215 | 0.0313 | 0.0463 | 0.0614 | 30% |
| Na–Zn | 3.707 | 3 | 0.0072 | 0.0106 | 0.0180 | 0.0260 | 0.0383 | 0.0508 | 25% |
| Na–Zn | 3.719 | 3 | 0.0073 | 0.0109 | 0.0186 | 0.0269 | 0.0398 | 0.0527 | 24% |
| Na–Zn | 3.724 | 3 | 0.0073 | 0.0109 | 0.0185 | 0.0268 | 0.0395 | 0.0524 | 25% |
| Na–Zn | 3.730 | 3 | 0.0073 | 0.0109 | 0.0185 | 0.0267 | 0.0394 | 0.0523 | 24% |
| Na–Zn | 3.735 | 3 | 0.0075 | 0.0115 | 0.0197 | 0.0286 | 0.0422 | 0.0560 | 24% |
| Na–As | 3.068 | 3 | 0.0065 | 0.0091 | 0.0151 | 0.0218 | 0.0321 | 0.0425 | 30% |
| Na–As | 3.068 | 3 | 0.0066 | 0.0091 | 0.0151 | 0.0218 | 0.0321 | 0.0425 | 32% |
| Na–As | 3.084 | 3 | 0.0065 | 0.0093 | 0.0155 | 0.0223 | 0.0329 | 0.0435 | 29% |
| Na–As | 3.093 | 3 | 0.0067 | 0.0097 | 0.0162 | 0.0234 | 0.0345 | 0.0457 | 28% |
| Na–As | 3.094 | 3 | 0.0067 | 0.0094 | 0.0158 | 0.0227 | 0.0334 | 0.0443 | 29% |
| Na–As | 3.127 | 3 | 0.0067 | 0.0095 | 0.0159 | 0.0229 | 0.0338 | 0.0448 | 27% |
| Na–Se | 3.017 | 3 | 0.0066 | 0.0089 | 0.0148 | 0.0213 | 0.0313 | 0.0414 | 35% |
| Na–Se | 3.032 | 3 | 0.0067 | 0.0094 | 0.0157 | 0.0226 | 0.0332 | 0.0440 | 33% |
| Na–Se | 3.036 | 3 | 0.0067 | 0.0094 | 0.0157 | 0.0226 | 0.0333 | 0.0442 | 33% |
| Na–Se | 3.047 | 3 | 0.0068 | 0.0095 | 0.0159 | 0.0229 | 0.0337 | 0.0446 | 31% |
| Na–Se | 3.048 | 3 | 0.0072 | 0.0104 | 0.0177 | 0.0256 | 0.0378 | 0.0501 | 32% |
| Na–Se | 3.117 | 3 | 0.0075 | 0.0113 | 0.0195 | 0.0283 | 0.0418 | 0.0555 | 22% |
| Zn–As | 2.375 | 3 | 0.0019 | 0.0021 | 0.0029 | 0.0038 | 0.0055 | 0.0071 | 79% |
| Zn–As | 2.390 | 3 | 0.0020 | 0.0023 | 0.0032 | 0.0043 | 0.0062 | 0.0081 | 78% |
| Zn–As | 2.393 | 3 | 0.0020 | 0.0023 | 0.0031 | 0.0043 | 0.0061 | 0.0080 | 78% |
| Zn–As | 2.393 | 3 | 0.0020 | 0.0023 | 0.0032 | 0.0043 | 0.0061 | 0.0080 | 78% |
| Zn–As | 2.396 | 3 | 0.0020 | 0.0023 | 0.0032 | 0.0044 | 0.0063 | 0.0082 | 77% |
| Zn–As | 2.399 | 3 | 0.0020 | 0.0023 | 0.0032 | 0.0044 | 0.0063 | 0.0083 | 78% |
| Zn–As | 2.481 | 1 | 0.0025 | 0.0029 | 0.0042 | 0.0059 | 0.0085 | 0.0112 | 79% |
| Zn–As | 2.482 | 1 | 0.0025 | 0.0029 | 0.0042 | 0.0059 | 0.0085 | 0.0112 | 79% |
| Zn–As | 2.484 | 1 | 0.0025 | 0.0029 | 0.0043 | 0.0059 | 0.0086 | 0.0113 | 79% |
| Zn–As | 2.487 | 1 | 0.0025 | 0.0029 | 0.0043 | 0.0060 | 0.0087 | 0.0115 | 79% |
| Zn–As | 2.489 | 1 | 0.0025 | 0.0029 | 0.0044 | 0.0061 | 0.0088 | 0.0116 | 78% |
| Zn–As | 2.494 | 1 | 0.0026 | 0.0030 | 0.0045 | 0.0062 | 0.0091 | 0.0119 | 77% |
| Zn–Se | 2.557 | 3 | 0.0031 | 0.0041 | 0.0066 | 0.0094 | 0.0139 | 0.0183 | 65% |
| Zn–Se | 2.558 | 3 | 0.0031 | 0.0041 | 0.0067 | 0.0096 | 0.0141 | 0.0186 | 65% |
| Zn–Se | 2.560 | 3 | 0.0031 | 0.0041 | 0.0067 | 0.0097 | 0.0142 | 0.0187 | 65% |
| Zn–Se | 2.560 | 3 | 0.0031 | 0.0041 | 0.0067 | 0.0096 | 0.0140 | 0.0186 | 64% |
| Zn–Se | 2.563 | 3 | 0.0031 | 0.0041 | 0.0067 | 0.0097 | 0.0142 | 0.0187 | 63% |
| Zn–Se | 2.564 | 3 | 0.0031 | 0.0041 | 0.0066 | 0.0094 | 0.0138 | 0.0183 | 63% |
| Zn–Se | 3.064 | 1 | 0.0076 | 0.0193 | 0.0370 | 0.0550 | 0.0822 | 0.1095 | −5% |
| Zn–Se | 3.087 | 1 | 0.0081 | 0.0213 | 0.0409 | 0.0609 | 0.0910 | 0.1212 | −8% |
| Zn–Se | 3.107 | 1 | 0.0079 | 0.0205 | 0.0393 | 0.0585 | 0.0875 | 0.1165 | −6% |
| Zn–Se | 3.119 | 1 | 0.0074 | 0.0186 | 0.0355 | 0.0528 | 0.0789 | 0.1051 | −5% |
| Zn–Se | 3.133 | 1 | 0.0091 | 0.0259 | 0.0502 | 0.0749 | 0.1120 | 0.1491 | −18% |

Where a shell is narrow, a measurement sees its thermal σ² and the static variance of its lengths added together. By kind, and split at any gap of over 0.2 Å, these are:

| Pair | Contacts in the primitive cell | Mean length (Å) | Static variance (Å²) | Thermal σ² at 20 K (Å²) | At 300 K | Range of lengths (Å) | Range of σ² at 300 K |
| --- | --- | --- | --- | --- | --- | --- | --- |
| Na–Zn from 3.01 Å | 1 | 3.011 | 0.0000 | 0.0056 | 0.0154 | 3.011 to 3.011 | 0.0154 to 0.0154 |
| Na–Zn from 3.25 Å | 18 | 3.309 | 0.0007 | 0.0076 | 0.0303 | 3.252 to 3.329 | 0.0244 to 0.0332 |
| Na–Zn from 3.71 Å | 15 | 3.723 | 0.0001 | 0.0073 | 0.0270 | 3.707 to 3.735 | 0.0260 to 0.0286 |
| Na–As | 18 | 3.089 | 0.0004 | 0.0066 | 0.0225 | 3.068 to 3.127 | 0.0218 to 0.0234 |
| Na–Se | 18 | 3.050 | 0.0010 | 0.0069 | 0.0239 | 3.017 to 3.117 | 0.0213 to 0.0283 |
| Zn–As | 24 | 2.415 | 0.0017 | 0.0021 | 0.0047 | 2.375 to 2.494 | 0.0038 to 0.0062 |
| Zn–Se from 2.56 Å | 18 | 2.560 | 0.0000 | 0.0031 | 0.0096 | 2.557 to 2.564 | 0.0094 to 0.0097 |
| Zn–Se from 3.06 Å | 5 | 3.102 | 0.0006 | 0.0080 | 0.0604 | 3.064 to 3.133 | 0.0528 to 0.0749 |

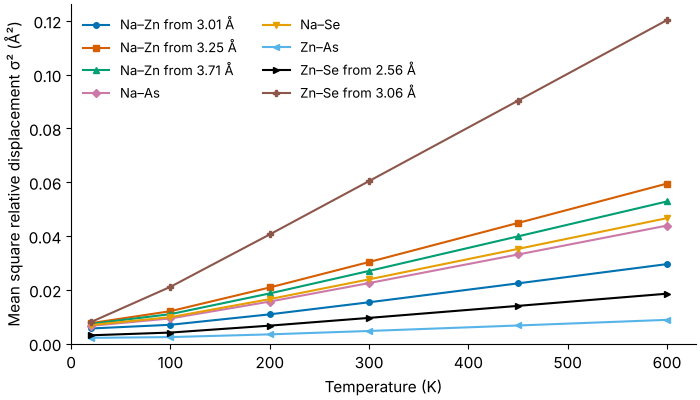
The mean σ² of each kind of near contact in ordering F2-56. A stiff bond has a small value that rises slowly.

#### Pair distribution

Every pair within 13.5 Å adds a Gaussian of variance σ² at its distance. With ρᵢⱼ(r) the pairs of two elements per Å and per atom, each counted from both of its atoms, ρ the atoms per Å³ and w an element's weight, G(r) = Σ wᵢ·wⱼ·ρᵢⱼ(r)/(⟨w⟩²·r) − 4πr·ρ. Here ρ = 1/21.457. For X-rays w is taken as the atomic number, and for neutrons it is the natural element's scattering length in pymatgen's table. At 300 K, in 1/Å²:

| r (Å) | X-rays | neutrons |
| --- | --- | --- |
| 1.20 | −0.70 | −0.70 |
| 1.30 | −0.76 | −0.76 |
| 1.40 | −0.82 | −0.82 |
| 1.50 | −0.88 | −0.88 |
| 1.60 | −0.94 | −0.94 |
| 1.70 | −1.00 | −1.00 |
| 1.80 | −1.05 | −1.05 |
| 1.90 | −1.11 | −1.11 |
| 2.00 | −1.17 | −1.17 |
| 2.10 | −1.23 | −1.23 |
| 2.20 | −1.22 | −1.23 |
| 2.30 | 0.38 | 0.09 |
| 2.40 | 3.82 | 3.00 |
| 2.50 | 2.73 | 2.30 |
| 2.60 | 1.22 | 1.09 |
| 2.70 | −0.53 | −0.53 |
| 2.80 | −1.09 | −0.97 |
| 2.90 | −0.69 | −0.39 |
| 3.00 | 0.01 | 0.45 |
| 3.10 | 0.48 | 0.88 |
| 3.20 | 0.39 | 0.61 |
| 3.30 | −0.22 | −0.12 |
| 3.40 | −0.95 | −0.89 |
| 3.50 | −1.48 | −1.40 |
| 3.60 | −1.71 | −1.60 |
| 3.70 | −1.74 | −1.62 |
| 3.80 | −1.56 | −1.46 |
| 3.90 | −0.54 | −0.52 |
| 4.00 | 2.19 | 2.06 |
| 4.10 | 4.42 | 4.19 |
| 4.20 | 2.90 | 2.77 |
| 4.30 | 0.09 | 0.07 |
| 4.40 | −1.16 | −1.16 |
| 4.50 | −0.97 | −1.02 |
| 4.60 | 0.03 | −0.18 |
| 4.70 | 1.26 | 0.84 |
| 4.80 | 1.72 | 1.26 |
| 4.90 | 1.15 | 0.95 |
| 5.00 | 0.55 | 0.65 |
| 5.10 | 0.34 | 0.59 |
| 5.20 | −0.02 | 0.22 |
| 5.30 | −0.77 | −0.59 |
| 5.40 | −1.52 | −1.39 |
| 5.50 | −1.89 | −1.77 |
| 5.60 | −1.76 | −1.66 |
| 5.70 | −1.19 | −1.09 |
| 5.80 | −0.59 | −0.46 |
| 5.90 | −0.49 | −0.36 |
| 6.00 | −0.76 | −0.68 |
| 6.10 | −0.50 | −0.56 |
| 6.20 | 0.69 | 0.41 |
| 6.30 | 1.51 | 1.19 |
| 6.40 | 1.04 | 0.98 |
| 6.50 | 0.22 | 0.45 |
| 6.60 | −0.28 | 0.07 |
| 6.70 | −0.65 | −0.33 |
| 6.80 | −0.97 | −0.71 |
| 6.90 | −0.71 | −0.52 |
| 7.00 | 0.52 | 0.65 |
| 7.10 | 1.70 | 1.79 |
| 7.20 | 1.39 | 1.49 |
| 7.30 | 0.33 | 0.38 |
| 7.40 | −0.37 | −0.44 |
| 7.50 | −0.89 | −1.03 |
| 7.60 | −1.35 | −1.47 |
| 7.70 | −1.58 | −1.64 |
| 7.80 | −1.62 | −1.66 |
| 7.90 | −1.51 | −1.57 |
| 8.00 | −0.90 | −0.98 |

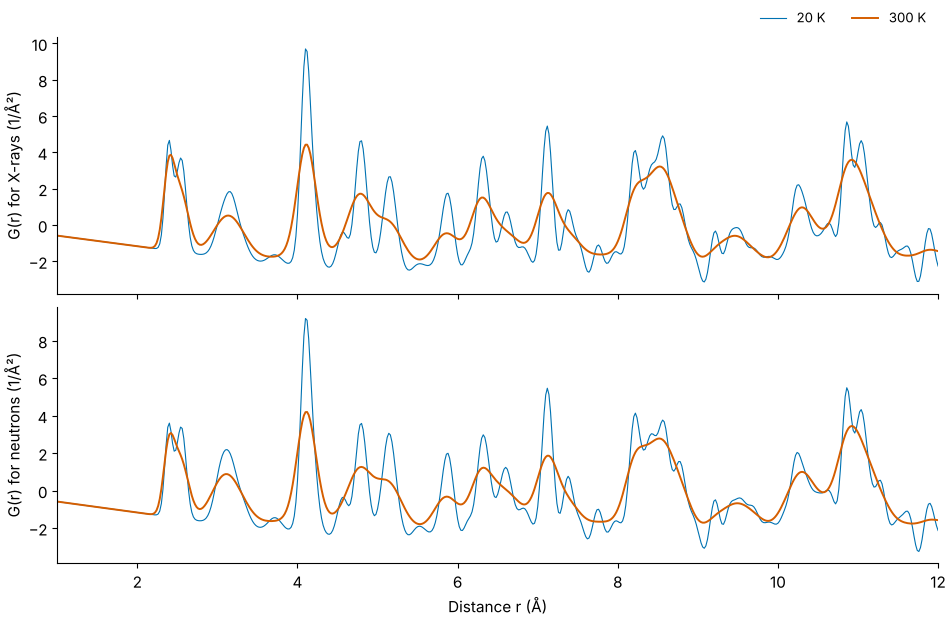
The reduced pair distribution function of ordering F2-56 at 20 and 300 K, weighted for X-rays and for neutrons. The peaks' widths come from harmonic vibration alone, with no instrument's blur.

#### Kinetic energies and isotopes

An atom's kinetic energy K is half of its share of every mode's energy, and its mean force constant is its mass times its mean square angular frequency. K exceeds the classical 3kT/2 by an amount that, when hot, goes as the force constant over the mass, so among one element's sites the stiffest draws the heavy isotopes most. Modes too soft to count elsewhere are given their classical energy here. For a nominal isotope one unit heavier than the element's mean mass m, whether or not it has one, ln β = (K/kT − 3/2)/(m + 1), to first order in the mass. For the first site below at 300 K that is (40.346/25.852 − 1.5)/(22.99 + 1) = 2.53×10⁻³. Between two phases at equilibrium the difference of their 1000 ln β is the vibrational part of the fractionation, per thousand. In the heaviest elements the nucleus's size matters more.

| Element | Atoms | Nearest neighbour (Å) | K at 20 K (meV) | K at 300 K | K at 600 K | Force constant (N/m) | 1000 ln β at 300 K | At 600 K |
| --- | --- | --- | --- | --- | --- | --- | --- | --- |
| Na | 1 | 3.017 | 13.290 | 40.346 | 78.346 | 29 | 2.53 | 0.64 |
| Na | 1 | 3.036 | 13.126 | 40.308 | 78.326 | 28 | 2.47 | 0.62 |
| Na | 1 | 3.047 | 13.165 | 40.317 | 78.331 | 28 | 2.48 | 0.62 |
| Na | 1 | 3.011 | 12.233 | 40.160 | 78.252 | 25 | 2.23 | 0.56 |
| Na | 1 | 3.032 | 13.139 | 40.313 | 78.329 | 28 | 2.47 | 0.62 |
| Na | 1 | 3.068 | 13.576 | 40.413 | 78.380 | 30 | 2.64 | 0.66 |
| Zn | 1 | 2.494 | 12.047 | 40.239 | 78.293 | 77 | 0.85 | 0.21 |
| Zn | 1 | 2.375 | 14.372 | 41.075 | 78.725 | 122 | 1.34 | 0.34 |
| Zn | 1 | 2.481 | 11.971 | 40.225 | 78.286 | 76 | 0.84 | 0.21 |
| Zn | 1 | 2.393 | 13.574 | 40.892 | 78.630 | 112 | 1.23 | 0.31 |
| Zn | 1 | 2.396 | 13.414 | 40.855 | 78.611 | 110 | 1.21 | 0.31 |
| Zn | 1 | 2.489 | 12.035 | 40.236 | 78.292 | 76 | 0.85 | 0.21 |
| Zn | 1 | 2.399 | 13.435 | 40.844 | 78.605 | 109 | 1.20 | 0.31 |
| Zn | 1 | 2.484 | 12.020 | 40.238 | 78.293 | 77 | 0.85 | 0.21 |
| Zn | 1 | 2.487 | 11.992 | 40.228 | 78.287 | 76 | 0.84 | 0.21 |
| Zn | 1 | 2.390 | 13.445 | 40.889 | 78.629 | 112 | 1.23 | 0.31 |
| Zn | 1 | 2.482 | 12.028 | 40.237 | 78.292 | 77 | 0.85 | 0.21 |
| Zn | 1 | 2.393 | 13.464 | 40.876 | 78.622 | 111 | 1.22 | 0.31 |
| As | 1 | 2.375 | 16.402 | 41.565 | 78.974 | 169 | 1.42 | 0.36 |
| As | 1 | 2.393 | 16.306 | 41.506 | 78.943 | 166 | 1.39 | 0.35 |
| As | 1 | 2.396 | 16.248 | 41.479 | 78.928 | 164 | 1.38 | 0.35 |
| As | 1 | 2.399 | 16.264 | 41.477 | 78.927 | 164 | 1.38 | 0.35 |
| As | 1 | 2.390 | 16.308 | 41.510 | 78.945 | 166 | 1.39 | 0.35 |
| As | 1 | 2.393 | 16.302 | 41.502 | 78.940 | 165 | 1.39 | 0.35 |
| Se | 1 | 2.564 | 11.933 | 40.124 | 78.234 | 85 | 0.65 | 0.16 |
| Se | 1 | 2.563 | 11.913 | 40.134 | 78.239 | 86 | 0.66 | 0.17 |
| Se | 1 | 2.557 | 11.909 | 40.136 | 78.240 | 86 | 0.66 | 0.17 |
| Se | 1 | 2.558 | 11.903 | 40.135 | 78.239 | 86 | 0.66 | 0.17 |
| Se | 1 | 2.560 | 11.847 | 40.124 | 78.234 | 85 | 0.65 | 0.16 |
| Se | 1 | 2.560 | 11.904 | 40.132 | 78.238 | 86 | 0.65 | 0.16 |

### Ordering F2-17

The phonons are the learned potential's, from a supercell of 630 atoms and a mesh of 20×20×2 wave vectors. Distances are those of its static structure, with no thermal expansion.

#### Near contacts

Each row is a set of contacts that symmetry makes equal, in the first shell of its two elements. Two elements are listed if their shortest distance is within 1.25 times the larger of their nearest-neighbour distances. A shell ends at the widest gap in their distances that begins within 1.35 times the shortest. σ² is in Å². The last column is the share of the two atoms' separate motion at 300 K that their moving together removes.

| Pair | Length (Å) | In the primitive cell | σ² at 20 K | σ² at 100 K | σ² at 200 K | σ² at 300 K | σ² at 450 K | σ² at 600 K | Correlation |
| --- | --- | --- | --- | --- | --- | --- | --- | --- | --- |
| Na–Zn | 3.016 | 1 | 0.0056 | 0.0071 | 0.0110 | 0.0156 | 0.0228 | 0.0301 | 47% |
| Na–Zn | 3.254 | 3 | 0.0071 | 0.0101 | 0.0169 | 0.0244 | 0.0360 | 0.0477 | 31% |
| Na–Zn | 3.322 | 3 | 0.0076 | 0.0123 | 0.0213 | 0.0310 | 0.0458 | 0.0608 | 31% |
| Na–Zn | 3.323 | 3 | 0.0075 | 0.0120 | 0.0207 | 0.0301 | 0.0446 | 0.0591 | 30% |
| Na–Zn | 3.334 | 3 | 0.0077 | 0.0123 | 0.0213 | 0.0310 | 0.0459 | 0.0609 | 31% |
| Na–Zn | 3.336 | 3 | 0.0078 | 0.0126 | 0.0219 | 0.0319 | 0.0472 | 0.0626 | 32% |
| Na–Zn | 3.339 | 3 | 0.0077 | 0.0122 | 0.0212 | 0.0308 | 0.0456 | 0.0605 | 30% |
| Na–Zn | 3.700 | 3 | 0.0072 | 0.0107 | 0.0182 | 0.0264 | 0.0389 | 0.0515 | 24% |
| Na–Zn | 3.702 | 3 | 0.0073 | 0.0108 | 0.0183 | 0.0265 | 0.0392 | 0.0519 | 24% |
| Na–Zn | 3.706 | 3 | 0.0074 | 0.0110 | 0.0187 | 0.0271 | 0.0401 | 0.0531 | 24% |
| Na–Zn | 3.709 | 3 | 0.0072 | 0.0107 | 0.0181 | 0.0262 | 0.0386 | 0.0512 | 24% |
| Na–Zn | 3.721 | 3 | 0.0074 | 0.0111 | 0.0189 | 0.0274 | 0.0405 | 0.0536 | 24% |
| Na–As | 3.059 | 3 | 0.0064 | 0.0089 | 0.0147 | 0.0211 | 0.0310 | 0.0411 | 31% |
| Na–As | 3.073 | 3 | 0.0065 | 0.0091 | 0.0150 | 0.0216 | 0.0318 | 0.0421 | 30% |
| Na–As | 3.084 | 3 | 0.0069 | 0.0100 | 0.0168 | 0.0243 | 0.0359 | 0.0475 | 30% |
| Na–As | 3.085 | 3 | 0.0066 | 0.0093 | 0.0156 | 0.0225 | 0.0331 | 0.0438 | 29% |
| Na–As | 3.085 | 3 | 0.0066 | 0.0093 | 0.0154 | 0.0222 | 0.0327 | 0.0433 | 29% |
| Na–As | 3.124 | 3 | 0.0067 | 0.0095 | 0.0160 | 0.0230 | 0.0339 | 0.0450 | 26% |
| Na–Se | 3.014 | 3 | 0.0066 | 0.0090 | 0.0149 | 0.0214 | 0.0314 | 0.0416 | 35% |
| Na–Se | 3.017 | 3 | 0.0066 | 0.0091 | 0.0150 | 0.0216 | 0.0318 | 0.0422 | 34% |
| Na–Se | 3.018 | 3 | 0.0068 | 0.0093 | 0.0154 | 0.0222 | 0.0327 | 0.0433 | 34% |
| Na–Se | 3.021 | 3 | 0.0066 | 0.0090 | 0.0149 | 0.0215 | 0.0316 | 0.0419 | 34% |
| Na–Se | 3.037 | 3 | 0.0068 | 0.0095 | 0.0160 | 0.0230 | 0.0339 | 0.0449 | 32% |
| Na–Se | 3.125 | 3 | 0.0074 | 0.0112 | 0.0193 | 0.0280 | 0.0413 | 0.0548 | 21% |
| Zn–As | 2.377 | 3 | 0.0019 | 0.0021 | 0.0029 | 0.0039 | 0.0055 | 0.0072 | 79% |
| Zn–As | 2.398 | 3 | 0.0020 | 0.0023 | 0.0032 | 0.0044 | 0.0062 | 0.0081 | 77% |
| Zn–As | 2.398 | 3 | 0.0020 | 0.0023 | 0.0032 | 0.0044 | 0.0062 | 0.0082 | 78% |
| Zn–As | 2.398 | 3 | 0.0020 | 0.0023 | 0.0032 | 0.0044 | 0.0062 | 0.0082 | 77% |
| Zn–As | 2.399 | 3 | 0.0020 | 0.0023 | 0.0032 | 0.0044 | 0.0062 | 0.0082 | 77% |
| Zn–As | 2.402 | 3 | 0.0020 | 0.0023 | 0.0032 | 0.0044 | 0.0063 | 0.0083 | 77% |
| Zn–As | 2.472 | 1 | 0.0024 | 0.0028 | 0.0040 | 0.0056 | 0.0081 | 0.0107 | 79% |
| Zn–As | 2.474 | 1 | 0.0024 | 0.0028 | 0.0041 | 0.0057 | 0.0082 | 0.0108 | 79% |
| Zn–As | 2.475 | 1 | 0.0024 | 0.0028 | 0.0041 | 0.0057 | 0.0082 | 0.0108 | 79% |
| Zn–As | 2.475 | 1 | 0.0024 | 0.0028 | 0.0041 | 0.0057 | 0.0082 | 0.0108 | 79% |
| Zn–As | 2.479 | 1 | 0.0025 | 0.0028 | 0.0042 | 0.0058 | 0.0084 | 0.0111 | 79% |
| Zn–As | 2.499 | 1 | 0.0026 | 0.0030 | 0.0046 | 0.0064 | 0.0093 | 0.0122 | 76% |
| Zn–Se | 2.560 | 3 | 0.0031 | 0.0041 | 0.0067 | 0.0096 | 0.0141 | 0.0186 | 64% |
| Zn–Se | 2.563 | 3 | 0.0031 | 0.0040 | 0.0065 | 0.0093 | 0.0136 | 0.0180 | 64% |
| Zn–Se | 2.563 | 3 | 0.0031 | 0.0041 | 0.0068 | 0.0097 | 0.0142 | 0.0188 | 63% |
| Zn–Se | 2.563 | 3 | 0.0031 | 0.0042 | 0.0068 | 0.0097 | 0.0142 | 0.0189 | 63% |
| Zn–Se | 2.563 | 3 | 0.0031 | 0.0042 | 0.0068 | 0.0097 | 0.0143 | 0.0189 | 63% |
| Zn–Se | 2.564 | 3 | 0.0031 | 0.0042 | 0.0068 | 0.0098 | 0.0144 | 0.0190 | 63% |
| Zn–Se | 3.054 | 1 | 0.0073 | 0.0182 | 0.0347 | 0.0516 | 0.0771 | 0.1026 | −1% |
| Zn–Se | 3.075 | 1 | 0.0074 | 0.0184 | 0.0352 | 0.0523 | 0.0782 | 0.1041 | −1% |
| Zn–Se | 3.079 | 1 | 0.0075 | 0.0190 | 0.0363 | 0.0540 | 0.0806 | 0.1074 | −3% |
| Zn–Se | 3.080 | 1 | 0.0078 | 0.0200 | 0.0385 | 0.0572 | 0.0855 | 0.1139 | −4% |
| Zn–Se | 3.084 | 1 | 0.0076 | 0.0192 | 0.0367 | 0.0547 | 0.0817 | 0.1088 | −4% |

Where a shell is narrow, a measurement sees its thermal σ² and the static variance of its lengths added together. By kind, and split at any gap of over 0.2 Å, these are:

| Pair | Contacts in the primitive cell | Mean length (Å) | Static variance (Å²) | Thermal σ² at 20 K (Å²) | At 300 K | Range of lengths (Å) | Range of σ² at 300 K |
| --- | --- | --- | --- | --- | --- | --- | --- |
| Na–Zn from 3.02 Å | 1 | 3.016 | 0.0000 | 0.0056 | 0.0156 | 3.016 to 3.016 | 0.0156 to 0.0156 |
| Na–Zn from 3.25 Å | 18 | 3.318 | 0.0009 | 0.0076 | 0.0299 | 3.254 to 3.339 | 0.0244 to 0.0319 |
| Na–Zn from 3.70 Å | 15 | 3.708 | 0.0001 | 0.0073 | 0.0267 | 3.700 to 3.721 | 0.0262 to 0.0274 |
| Na–As | 18 | 3.085 | 0.0004 | 0.0066 | 0.0225 | 3.059 to 3.124 | 0.0211 to 0.0243 |
| Na–Se | 18 | 3.039 | 0.0015 | 0.0068 | 0.0230 | 3.014 to 3.125 | 0.0214 to 0.0280 |
| Zn–As | 24 | 2.416 | 0.0014 | 0.0021 | 0.0047 | 2.377 to 2.499 | 0.0039 to 0.0064 |
| Zn–Se from 2.56 Å | 18 | 2.563 | 0.0000 | 0.0031 | 0.0096 | 2.560 to 2.564 | 0.0093 to 0.0098 |
| Zn–Se from 3.05 Å | 5 | 3.074 | 0.0001 | 0.0075 | 0.0539 | 3.054 to 3.084 | 0.0516 to 0.0572 |

#### Pair distribution

Every pair within 13.5 Å adds a Gaussian of variance σ² at its distance. With ρᵢⱼ(r) the pairs of two elements per Å and per atom, each counted from both of its atoms, ρ the atoms per Å³ and w an element's weight, G(r) = Σ wᵢ·wⱼ·ρᵢⱼ(r)/(⟨w⟩²·r) − 4πr·ρ. Here ρ = 1/21.388. For X-rays w is taken as the atomic number, and for neutrons it is the natural element's scattering length in pymatgen's table. At 300 K, in 1/Å²:

| r (Å) | X-rays | neutrons |
| --- | --- | --- |
| 1.20 | −0.71 | −0.71 |
| 1.30 | −0.76 | −0.76 |
| 1.40 | −0.82 | −0.82 |
| 1.50 | −0.88 | −0.88 |
| 1.60 | −0.94 | −0.94 |
| 1.70 | −1.00 | −1.00 |
| 1.80 | −1.06 | −1.06 |
| 1.90 | −1.12 | −1.12 |
| 2.00 | −1.18 | −1.18 |
| 2.10 | −1.23 | −1.23 |
| 2.20 | −1.24 | −1.25 |
| 2.30 | 0.25 | −0.02 |
| 2.40 | 3.86 | 3.04 |
| 2.50 | 2.79 | 2.35 |
| 2.60 | 1.19 | 1.06 |
| 2.70 | −0.50 | −0.49 |
| 2.80 | −1.05 | −0.91 |
| 2.90 | −0.60 | −0.29 |
| 3.00 | 0.11 | 0.54 |
| 3.10 | 0.54 | 0.91 |
| 3.20 | 0.34 | 0.55 |
| 3.30 | −0.32 | −0.22 |
| 3.40 | −1.03 | −0.95 |
| 3.50 | −1.51 | −1.41 |
| 3.60 | −1.71 | −1.60 |
| 3.70 | −1.76 | −1.63 |
| 3.80 | −1.60 | −1.51 |
| 3.90 | −0.61 | −0.59 |
| 4.00 | 2.11 | 1.98 |
| 4.10 | 4.45 | 4.22 |
| 4.20 | 3.02 | 2.89 |
| 4.30 | 0.20 | 0.19 |
| 4.40 | −1.08 | −1.06 |
| 4.50 | −0.97 | −1.02 |
| 4.60 | −0.05 | −0.27 |
| 4.70 | 1.22 | 0.78 |
| 4.80 | 1.75 | 1.29 |
| 4.90 | 1.20 | 1.00 |
| 5.00 | 0.59 | 0.70 |
| 5.10 | 0.36 | 0.61 |
| 5.20 | −0.08 | 0.16 |
| 5.30 | −0.90 | −0.71 |
| 5.40 | −1.64 | −1.50 |
| 5.50 | −1.96 | −1.85 |
| 5.60 | −1.81 | −1.71 |
| 5.70 | −1.23 | −1.13 |
| 5.80 | −0.58 | −0.46 |
| 5.90 | −0.41 | −0.28 |
| 6.00 | −0.60 | −0.54 |
| 6.10 | −0.30 | −0.39 |
| 6.20 | 0.85 | 0.56 |
| 6.30 | 1.56 | 1.25 |
| 6.40 | 0.92 | 0.89 |
| 6.50 | 0.03 | 0.29 |
| 6.60 | −0.41 | −0.04 |
| 6.70 | −0.73 | −0.40 |
| 6.80 | −1.03 | −0.77 |
| 6.90 | −0.76 | −0.56 |
| 7.00 | 0.56 | 0.70 |
| 7.10 | 1.89 | 1.99 |
| 7.20 | 1.64 | 1.74 |
| 7.30 | 0.41 | 0.46 |
| 7.40 | −0.52 | −0.59 |
| 7.50 | −1.10 | −1.25 |
| 7.60 | −1.48 | −1.61 |
| 7.70 | −1.60 | −1.68 |
| 7.80 | −1.58 | −1.65 |
| 7.90 | −1.46 | −1.56 |
| 8.00 | −0.87 | −0.97 |

#### Kinetic energies and isotopes

An atom's kinetic energy K is half of its share of every mode's energy, and its mean force constant is its mass times its mean square angular frequency. K exceeds the classical 3kT/2 by an amount that, when hot, goes as the force constant over the mass, so among one element's sites the stiffest draws the heavy isotopes most. Modes too soft to count elsewhere are given their classical energy here. For a nominal isotope one unit heavier than the element's mean mass m, whether or not it has one, ln β = (K/kT − 3/2)/(m + 1), to first order in the mass. For the first site below at 300 K that is (40.332/25.852 − 1.5)/(22.99 + 1) = 2.51×10⁻³. Between two phases at equilibrium the difference of their 1000 ln β is the vibrational part of the fractionation, per thousand. In the heaviest elements the nucleus's size matters more.

| Element | Atoms | Nearest neighbour (Å) | K at 20 K (meV) | K at 300 K | K at 600 K | Force constant (N/m) | 1000 ln β at 300 K | At 600 K |
| --- | --- | --- | --- | --- | --- | --- | --- | --- |
| Na | 1 | 3.021 | 13.227 | 40.332 | 78.338 | 29 | 2.51 | 0.63 |
| Na | 1 | 3.017 | 13.247 | 40.338 | 78.341 | 29 | 2.52 | 0.63 |
| Na | 1 | 3.014 | 13.291 | 40.348 | 78.346 | 29 | 2.53 | 0.64 |
| Na | 1 | 3.016 | 12.604 | 40.235 | 78.290 | 27 | 2.35 | 0.59 |
| Na | 1 | 3.059 | 13.700 | 40.443 | 78.395 | 31 | 2.68 | 0.68 |
| Na | 1 | 3.018 | 12.805 | 40.235 | 78.289 | 27 | 2.35 | 0.59 |
| Zn | 1 | 2.499 | 12.052 | 40.235 | 78.291 | 76 | 0.85 | 0.21 |
| Zn | 1 | 2.377 | 14.307 | 41.054 | 78.714 | 121 | 1.33 | 0.34 |
| Zn | 1 | 2.475 | 12.035 | 40.242 | 78.295 | 77 | 0.85 | 0.22 |
| Zn | 1 | 2.398 | 13.458 | 40.859 | 78.613 | 110 | 1.21 | 0.31 |
| Zn | 1 | 2.472 | 12.025 | 40.242 | 78.295 | 77 | 0.85 | 0.22 |
| Zn | 1 | 2.399 | 13.464 | 40.854 | 78.611 | 110 | 1.21 | 0.31 |
| Zn | 1 | 2.474 | 12.041 | 40.243 | 78.295 | 77 | 0.85 | 0.22 |
| Zn | 1 | 2.398 | 13.473 | 40.860 | 78.614 | 110 | 1.21 | 0.31 |
| Zn | 1 | 2.475 | 12.026 | 40.240 | 78.294 | 77 | 0.85 | 0.21 |
| Zn | 1 | 2.398 | 13.412 | 40.852 | 78.610 | 110 | 1.21 | 0.31 |
| Zn | 1 | 2.402 | 13.416 | 40.833 | 78.600 | 109 | 1.20 | 0.30 |
| Zn | 1 | 2.479 | 12.038 | 40.241 | 78.294 | 77 | 0.85 | 0.22 |
| As | 1 | 2.377 | 16.329 | 41.540 | 78.961 | 168 | 1.41 | 0.36 |
| As | 1 | 2.398 | 16.321 | 41.498 | 78.938 | 165 | 1.39 | 0.35 |
| As | 1 | 2.399 | 16.341 | 41.500 | 78.939 | 165 | 1.39 | 0.35 |
| As | 1 | 2.398 | 16.329 | 41.500 | 78.939 | 165 | 1.39 | 0.35 |
| As | 1 | 2.398 | 16.332 | 41.501 | 78.940 | 165 | 1.39 | 0.35 |
| As | 1 | 2.402 | 16.265 | 41.473 | 78.925 | 164 | 1.37 | 0.35 |
| Se | 1 | 2.563 | 11.916 | 40.121 | 78.232 | 85 | 0.65 | 0.16 |
| Se | 1 | 2.563 | 11.926 | 40.135 | 78.239 | 86 | 0.66 | 0.17 |
| Se | 1 | 2.564 | 11.942 | 40.136 | 78.240 | 86 | 0.66 | 0.17 |
| Se | 1 | 2.563 | 11.956 | 40.141 | 78.242 | 86 | 0.66 | 0.17 |
| Se | 1 | 2.563 | 11.922 | 40.134 | 78.239 | 86 | 0.66 | 0.17 |
| Se | 1 | 2.560 | 11.942 | 40.139 | 78.241 | 86 | 0.66 | 0.17 |

### Ordering F2-37

The phonons are the learned potential's, from a supercell of 630 atoms and a mesh of 20×20×2 wave vectors. Distances are those of its static structure, with no thermal expansion.

#### Near contacts

Each row is a set of contacts that symmetry makes equal, in the first shell of its two elements. Two elements are listed if their shortest distance is within 1.25 times the larger of their nearest-neighbour distances. A shell ends at the widest gap in their distances that begins within 1.35 times the shortest. σ² is in Å². The last column is the share of the two atoms' separate motion at 300 K that their moving together removes.

| Pair | Length (Å) | In the primitive cell | σ² at 20 K | σ² at 100 K | σ² at 200 K | σ² at 300 K | σ² at 450 K | σ² at 600 K | Correlation |
| --- | --- | --- | --- | --- | --- | --- | --- | --- | --- |
| Na–Zn | 3.011 | 1 | 0.0056 | 0.0070 | 0.0108 | 0.0153 | 0.0223 | 0.0295 | 49% |
| Na–Zn | 3.232 | 3 | 0.0069 | 0.0098 | 0.0164 | 0.0236 | 0.0348 | 0.0461 | 31% |
| Na–Zn | 3.318 | 3 | 0.0077 | 0.0126 | 0.0219 | 0.0319 | 0.0472 | 0.0626 | 31% |
| Na–Zn | 3.318 | 3 | 0.0076 | 0.0122 | 0.0213 | 0.0309 | 0.0458 | 0.0607 | 30% |
| Na–Zn | 3.327 | 3 | 0.0077 | 0.0125 | 0.0217 | 0.0315 | 0.0467 | 0.0619 | 30% |
| Na–Zn | 3.329 | 3 | 0.0076 | 0.0120 | 0.0207 | 0.0301 | 0.0445 | 0.0590 | 29% |
| Na–Zn | 3.333 | 3 | 0.0075 | 0.0121 | 0.0210 | 0.0306 | 0.0453 | 0.0601 | 30% |
| Na–Zn | 3.712 | 3 | 0.0073 | 0.0108 | 0.0183 | 0.0265 | 0.0392 | 0.0519 | 24% |
| Na–Zn | 3.717 | 3 | 0.0074 | 0.0110 | 0.0187 | 0.0272 | 0.0401 | 0.0531 | 24% |
| Na–Zn | 3.718 | 3 | 0.0075 | 0.0111 | 0.0190 | 0.0275 | 0.0406 | 0.0538 | 24% |
| Na–Zn | 3.726 | 3 | 0.0073 | 0.0109 | 0.0186 | 0.0269 | 0.0397 | 0.0526 | 24% |
| Na–Zn | 3.736 | 3 | 0.0075 | 0.0114 | 0.0197 | 0.0285 | 0.0421 | 0.0559 | 24% |
| Na–As | 3.055 | 3 | 0.0063 | 0.0087 | 0.0143 | 0.0206 | 0.0302 | 0.0400 | 31% |
| Na–As | 3.063 | 3 | 0.0065 | 0.0091 | 0.0150 | 0.0216 | 0.0318 | 0.0422 | 31% |
| Na–As | 3.071 | 3 | 0.0066 | 0.0092 | 0.0153 | 0.0221 | 0.0325 | 0.0431 | 31% |
| Na–As | 3.082 | 3 | 0.0065 | 0.0092 | 0.0154 | 0.0221 | 0.0326 | 0.0431 | 29% |
| Na–As | 3.091 | 3 | 0.0066 | 0.0094 | 0.0156 | 0.0225 | 0.0331 | 0.0438 | 29% |
| Na–As | 3.109 | 3 | 0.0065 | 0.0091 | 0.0152 | 0.0219 | 0.0322 | 0.0426 | 27% |
| Na–Se | 3.025 | 3 | 0.0067 | 0.0092 | 0.0153 | 0.0220 | 0.0323 | 0.0428 | 33% |
| Na–Se | 3.029 | 3 | 0.0068 | 0.0094 | 0.0157 | 0.0226 | 0.0333 | 0.0441 | 33% |
| Na–Se | 3.032 | 3 | 0.0068 | 0.0095 | 0.0158 | 0.0228 | 0.0335 | 0.0444 | 32% |
| Na–Se | 3.042 | 3 | 0.0068 | 0.0095 | 0.0158 | 0.0228 | 0.0336 | 0.0445 | 32% |
| Na–Se | 3.050 | 3 | 0.0072 | 0.0104 | 0.0178 | 0.0257 | 0.0380 | 0.0503 | 31% |
| Na–Se | 3.118 | 3 | 0.0075 | 0.0113 | 0.0195 | 0.0283 | 0.0419 | 0.0556 | 22% |
| Zn–As | 2.376 | 3 | 0.0019 | 0.0021 | 0.0029 | 0.0038 | 0.0055 | 0.0071 | 79% |
| Zn–As | 2.395 | 3 | 0.0020 | 0.0023 | 0.0032 | 0.0043 | 0.0061 | 0.0080 | 78% |
| Zn–As | 2.395 | 3 | 0.0020 | 0.0023 | 0.0032 | 0.0043 | 0.0062 | 0.0081 | 78% |
| Zn–As | 2.399 | 3 | 0.0020 | 0.0023 | 0.0033 | 0.0044 | 0.0064 | 0.0083 | 77% |
| Zn–As | 2.399 | 3 | 0.0020 | 0.0023 | 0.0032 | 0.0044 | 0.0063 | 0.0083 | 78% |
| Zn–As | 2.405 | 3 | 0.0021 | 0.0023 | 0.0033 | 0.0045 | 0.0064 | 0.0084 | 77% |
| Zn–As | 2.474 | 1 | 0.0024 | 0.0028 | 0.0041 | 0.0057 | 0.0082 | 0.0108 | 79% |
| Zn–As | 2.479 | 1 | 0.0025 | 0.0028 | 0.0042 | 0.0058 | 0.0084 | 0.0111 | 79% |
| Zn–As | 2.480 | 1 | 0.0025 | 0.0028 | 0.0042 | 0.0058 | 0.0084 | 0.0111 | 79% |
| Zn–As | 2.484 | 1 | 0.0025 | 0.0029 | 0.0043 | 0.0059 | 0.0086 | 0.0113 | 79% |
| Zn–As | 2.484 | 1 | 0.0025 | 0.0029 | 0.0043 | 0.0059 | 0.0086 | 0.0113 | 79% |
| Zn–As | 2.496 | 1 | 0.0026 | 0.0030 | 0.0045 | 0.0063 | 0.0091 | 0.0120 | 77% |
| Zn–Se | 2.558 | 3 | 0.0031 | 0.0041 | 0.0067 | 0.0096 | 0.0141 | 0.0186 | 64% |
| Zn–Se | 2.559 | 3 | 0.0031 | 0.0041 | 0.0067 | 0.0096 | 0.0141 | 0.0186 | 65% |
| Zn–Se | 2.561 | 3 | 0.0031 | 0.0042 | 0.0068 | 0.0098 | 0.0143 | 0.0190 | 63% |
| Zn–Se | 2.562 | 3 | 0.0031 | 0.0041 | 0.0067 | 0.0096 | 0.0141 | 0.0186 | 63% |
| Zn–Se | 2.562 | 3 | 0.0031 | 0.0041 | 0.0067 | 0.0097 | 0.0142 | 0.0188 | 63% |
| Zn–Se | 2.564 | 3 | 0.0031 | 0.0041 | 0.0066 | 0.0094 | 0.0138 | 0.0183 | 63% |
| Zn–Se | 3.031 | 1 | 0.0076 | 0.0196 | 0.0375 | 0.0558 | 0.0835 | 0.1111 | −3% |
| Zn–Se | 3.070 | 1 | 0.0082 | 0.0218 | 0.0421 | 0.0626 | 0.0936 | 0.1247 | −8% |
| Zn–Se | 3.071 | 1 | 0.0078 | 0.0204 | 0.0391 | 0.0582 | 0.0869 | 0.1158 | −7% |
| Zn–Se | 3.102 | 1 | 0.0071 | 0.0172 | 0.0327 | 0.0486 | 0.0726 | 0.0966 | 0% |
| Zn–Se | 3.103 | 1 | 0.0077 | 0.0199 | 0.0381 | 0.0567 | 0.0847 | 0.1128 | −5% |

Where a shell is narrow, a measurement sees its thermal σ² and the static variance of its lengths added together. By kind, and split at any gap of over 0.2 Å, these are:

| Pair | Contacts in the primitive cell | Mean length (Å) | Static variance (Å²) | Thermal σ² at 20 K (Å²) | At 300 K | Range of lengths (Å) | Range of σ² at 300 K |
| --- | --- | --- | --- | --- | --- | --- | --- |
| Na–Zn from 3.01 Å | 1 | 3.011 | 0.0000 | 0.0056 | 0.0153 | 3.011 to 3.011 | 0.0153 to 0.0153 |
| Na–Zn from 3.23 Å | 18 | 3.310 | 0.0012 | 0.0075 | 0.0298 | 3.232 to 3.333 | 0.0236 to 0.0319 |
| Na–Zn from 3.71 Å | 15 | 3.722 | 0.0001 | 0.0074 | 0.0273 | 3.712 to 3.736 | 0.0265 to 0.0285 |
| Na–As | 18 | 3.079 | 0.0003 | 0.0065 | 0.0218 | 3.055 to 3.109 | 0.0206 to 0.0225 |
| Na–Se | 18 | 3.049 | 0.0010 | 0.0070 | 0.0240 | 3.025 to 3.118 | 0.0220 to 0.0283 |
| Zn–As | 24 | 2.417 | 0.0015 | 0.0021 | 0.0047 | 2.376 to 2.496 | 0.0038 to 0.0063 |
| Zn–Se from 2.56 Å | 18 | 2.561 | 0.0000 | 0.0031 | 0.0096 | 2.558 to 2.564 | 0.0094 to 0.0098 |
| Zn–Se from 3.03 Å | 5 | 3.075 | 0.0007 | 0.0077 | 0.0564 | 3.031 to 3.103 | 0.0486 to 0.0626 |

#### Pair distribution

Every pair within 13.5 Å adds a Gaussian of variance σ² at its distance. With ρᵢⱼ(r) the pairs of two elements per Å and per atom, each counted from both of its atoms, ρ the atoms per Å³ and w an element's weight, G(r) = Σ wᵢ·wⱼ·ρᵢⱼ(r)/(⟨w⟩²·r) − 4πr·ρ. Here ρ = 1/21.406. For X-rays w is taken as the atomic number, and for neutrons it is the natural element's scattering length in pymatgen's table. At 300 K, in 1/Å²:

| r (Å) | X-rays | neutrons |
| --- | --- | --- |
| 1.20 | −0.70 | −0.70 |
| 1.30 | −0.76 | −0.76 |
| 1.40 | −0.82 | −0.82 |
| 1.50 | −0.88 | −0.88 |
| 1.60 | −0.94 | −0.94 |
| 1.70 | −1.00 | −1.00 |
| 1.80 | −1.06 | −1.06 |
| 1.90 | −1.12 | −1.12 |
| 2.00 | −1.17 | −1.17 |
| 2.10 | −1.23 | −1.23 |
| 2.20 | −1.23 | −1.24 |
| 2.30 | 0.28 | 0.00 |
| 2.40 | 3.84 | 3.02 |
| 2.50 | 2.81 | 2.37 |
| 2.60 | 1.21 | 1.08 |
| 2.70 | −0.52 | −0.51 |
| 2.80 | −1.06 | −0.93 |
| 2.90 | −0.62 | −0.32 |
| 3.00 | 0.10 | 0.53 |
| 3.10 | 0.54 | 0.92 |
| 3.20 | 0.36 | 0.58 |
| 3.30 | −0.30 | −0.20 |
| 3.40 | −1.03 | −0.96 |
| 3.50 | −1.52 | −1.43 |
| 3.60 | −1.73 | −1.62 |
| 3.70 | −1.76 | −1.64 |
| 3.80 | −1.59 | −1.49 |
| 3.90 | −0.59 | −0.57 |
| 4.00 | 2.14 | 2.00 |
| 4.10 | 4.44 | 4.20 |
| 4.20 | 2.98 | 2.84 |
| 4.30 | 0.16 | 0.14 |
| 4.40 | −1.10 | −1.09 |
| 4.50 | −0.96 | −1.00 |
| 4.60 | 0.01 | −0.21 |
| 4.70 | 1.27 | 0.83 |
| 4.80 | 1.79 | 1.33 |
| 4.90 | 1.26 | 1.06 |
| 5.00 | 0.68 | 0.77 |
| 5.10 | 0.44 | 0.67 |
| 5.20 | −0.01 | 0.22 |
| 5.30 | −0.85 | −0.67 |
| 5.40 | −1.65 | −1.50 |
| 5.50 | −2.07 | −1.93 |
| 5.60 | −1.99 | −1.87 |
| 5.70 | −1.42 | −1.31 |
| 5.80 | −0.72 | −0.62 |
| 5.90 | −0.50 | −0.40 |
| 6.00 | −0.66 | −0.61 |
| 6.10 | −0.30 | −0.40 |
| 6.20 | 0.92 | 0.62 |
| 6.30 | 1.69 | 1.38 |
| 6.40 | 1.09 | 1.06 |
| 6.50 | 0.21 | 0.47 |
| 6.60 | −0.27 | 0.08 |
| 6.70 | −0.66 | −0.35 |
| 6.80 | −1.03 | −0.78 |
| 6.90 | −0.82 | −0.63 |
| 7.00 | 0.43 | 0.58 |
| 7.10 | 1.70 | 1.84 |
| 7.20 | 1.46 | 1.60 |
| 7.30 | 0.33 | 0.41 |
| 7.40 | −0.44 | −0.49 |
| 7.50 | −0.90 | −1.06 |
| 7.60 | −1.21 | −1.38 |
| 7.70 | −1.32 | −1.46 |
| 7.80 | −1.38 | −1.50 |
| 7.90 | −1.42 | −1.52 |
| 8.00 | −0.99 | −1.07 |

#### Kinetic energies and isotopes

An atom's kinetic energy K is half of its share of every mode's energy, and its mean force constant is its mass times its mean square angular frequency. K exceeds the classical 3kT/2 by an amount that, when hot, goes as the force constant over the mass, so among one element's sites the stiffest draws the heavy isotopes most. Modes too soft to count elsewhere are given their classical energy here. For a nominal isotope one unit heavier than the element's mean mass m, whether or not it has one, ln β = (K/kT − 3/2)/(m + 1), to first order in the mass. For the first site below at 300 K that is (40.467/25.852 − 1.5)/(22.99 + 1) = 2.72×10⁻³. Between two phases at equilibrium the difference of their 1000 ln β is the vibrational part of the fractionation, per thousand. In the heaviest elements the nucleus's size matters more.

| Element | Atoms | Nearest neighbour (Å) | K at 20 K (meV) | K at 300 K | K at 600 K | Force constant (N/m) | 1000 ln β at 300 K | At 600 K |
| --- | --- | --- | --- | --- | --- | --- | --- | --- |
| Na | 1 | 3.055 | 13.805 | 40.467 | 78.407 | 31 | 2.72 | 0.69 |
| Na | 1 | 3.029 | 12.792 | 40.232 | 78.288 | 27 | 2.34 | 0.59 |
| Na | 1 | 3.042 | 13.153 | 40.315 | 78.330 | 28 | 2.48 | 0.62 |
| Na | 1 | 3.011 | 12.232 | 40.160 | 78.252 | 25 | 2.23 | 0.56 |
| Na | 1 | 3.025 | 13.173 | 40.319 | 78.332 | 28 | 2.49 | 0.63 |
| Na | 1 | 3.063 | 13.609 | 40.421 | 78.384 | 30 | 2.65 | 0.67 |
| Zn | 1 | 2.496 | 12.033 | 40.234 | 78.290 | 76 | 0.85 | 0.21 |
| Zn | 1 | 2.376 | 14.373 | 41.076 | 78.725 | 122 | 1.34 | 0.34 |
| Zn | 1 | 2.405 | 13.334 | 40.811 | 78.588 | 108 | 1.18 | 0.30 |
| Zn | 1 | 2.474 | 12.029 | 40.242 | 78.295 | 77 | 0.85 | 0.22 |
| Zn | 1 | 2.399 | 13.343 | 40.835 | 78.601 | 109 | 1.20 | 0.30 |
| Zn | 1 | 2.484 | 12.034 | 40.238 | 78.293 | 77 | 0.85 | 0.21 |
| Zn | 1 | 2.399 | 13.424 | 40.847 | 78.607 | 110 | 1.21 | 0.31 |
| Zn | 1 | 2.484 | 12.032 | 40.240 | 78.294 | 77 | 0.85 | 0.21 |
| Zn | 1 | 2.479 | 12.017 | 40.237 | 78.292 | 77 | 0.85 | 0.21 |
| Zn | 1 | 2.395 | 13.557 | 40.878 | 78.623 | 111 | 1.22 | 0.31 |
| Zn | 1 | 2.480 | 12.003 | 40.233 | 78.290 | 76 | 0.85 | 0.21 |
| Zn | 1 | 2.395 | 13.462 | 40.869 | 78.619 | 111 | 1.22 | 0.31 |
| As | 1 | 2.376 | 16.402 | 41.565 | 78.974 | 169 | 1.42 | 0.36 |
| As | 1 | 2.405 | 16.268 | 41.467 | 78.922 | 163 | 1.37 | 0.35 |
| As | 1 | 2.399 | 16.262 | 41.477 | 78.927 | 164 | 1.38 | 0.35 |
| As | 1 | 2.399 | 16.276 | 41.481 | 78.929 | 164 | 1.38 | 0.35 |
| As | 1 | 2.395 | 16.285 | 41.494 | 78.936 | 165 | 1.38 | 0.35 |
| As | 1 | 2.395 | 16.295 | 41.497 | 78.938 | 165 | 1.39 | 0.35 |
| Se | 1 | 2.564 | 11.908 | 40.118 | 78.231 | 85 | 0.65 | 0.16 |
| Se | 1 | 2.561 | 11.928 | 40.136 | 78.240 | 86 | 0.66 | 0.17 |
| Se | 1 | 2.558 | 11.900 | 40.133 | 78.238 | 86 | 0.66 | 0.17 |
| Se | 1 | 2.559 | 11.892 | 40.132 | 78.238 | 86 | 0.66 | 0.16 |
| Se | 1 | 2.562 | 11.955 | 40.140 | 78.242 | 86 | 0.66 | 0.17 |
| Se | 1 | 2.562 | 11.895 | 40.129 | 78.236 | 85 | 0.65 | 0.16 |

### Ordering F2-32

The phonons are the learned potential's, from a supercell of 630 atoms and a mesh of 20×20×2 wave vectors. Distances are those of its static structure, with no thermal expansion.

#### Near contacts

Each row is a set of contacts that symmetry makes equal, in the first shell of its two elements. Two elements are listed if their shortest distance is within 1.25 times the larger of their nearest-neighbour distances. A shell ends at the widest gap in their distances that begins within 1.35 times the shortest. σ² is in Å². The last column is the share of the two atoms' separate motion at 300 K that their moving together removes.

| Pair | Length (Å) | In the primitive cell | σ² at 20 K | σ² at 100 K | σ² at 200 K | σ² at 300 K | σ² at 450 K | σ² at 600 K | Correlation |
| --- | --- | --- | --- | --- | --- | --- | --- | --- | --- |
| Na–Zn | 3.019 | 1 | 0.0057 | 0.0071 | 0.0111 | 0.0157 | 0.0229 | 0.0303 | 47% |
| Na–Zn | 3.245 | 3 | 0.0070 | 0.0099 | 0.0166 | 0.0239 | 0.0352 | 0.0466 | 32% |
| Na–Zn | 3.324 | 3 | 0.0075 | 0.0119 | 0.0206 | 0.0299 | 0.0442 | 0.0586 | 29% |
| Na–Zn | 3.326 | 3 | 0.0077 | 0.0123 | 0.0213 | 0.0310 | 0.0458 | 0.0608 | 31% |
| Na–Zn | 3.328 | 3 | 0.0077 | 0.0127 | 0.0222 | 0.0324 | 0.0479 | 0.0636 | 31% |
| Na–Zn | 3.334 | 3 | 0.0079 | 0.0129 | 0.0225 | 0.0328 | 0.0485 | 0.0644 | 33% |
| Na–Zn | 3.341 | 3 | 0.0077 | 0.0122 | 0.0212 | 0.0309 | 0.0456 | 0.0605 | 29% |
| Na–Zn | 3.695 | 3 | 0.0072 | 0.0105 | 0.0178 | 0.0258 | 0.0381 | 0.0505 | 24% |
| Na–Zn | 3.705 | 3 | 0.0073 | 0.0107 | 0.0182 | 0.0263 | 0.0388 | 0.0514 | 25% |
| Na–Zn | 3.707 | 3 | 0.0074 | 0.0110 | 0.0187 | 0.0271 | 0.0401 | 0.0531 | 24% |
| Na–Zn | 3.714 | 3 | 0.0073 | 0.0109 | 0.0185 | 0.0267 | 0.0395 | 0.0523 | 24% |
| Na–Zn | 3.724 | 3 | 0.0075 | 0.0111 | 0.0190 | 0.0275 | 0.0406 | 0.0539 | 23% |
| Na–As | 3.055 | 3 | 0.0064 | 0.0088 | 0.0146 | 0.0209 | 0.0308 | 0.0408 | 32% |
| Na–As | 3.072 | 3 | 0.0065 | 0.0091 | 0.0152 | 0.0218 | 0.0321 | 0.0425 | 29% |
| Na–As | 3.086 | 3 | 0.0069 | 0.0101 | 0.0171 | 0.0248 | 0.0365 | 0.0484 | 30% |
| Na–As | 3.090 | 3 | 0.0066 | 0.0094 | 0.0157 | 0.0226 | 0.0333 | 0.0441 | 29% |
| Na–As | 3.093 | 3 | 0.0066 | 0.0093 | 0.0156 | 0.0224 | 0.0330 | 0.0437 | 29% |
| Na–As | 3.120 | 3 | 0.0067 | 0.0094 | 0.0157 | 0.0226 | 0.0333 | 0.0441 | 27% |
| Na–Se | 3.011 | 3 | 0.0065 | 0.0088 | 0.0145 | 0.0208 | 0.0306 | 0.0406 | 35% |
| Na–Se | 3.017 | 3 | 0.0066 | 0.0090 | 0.0149 | 0.0215 | 0.0316 | 0.0419 | 35% |
| Na–Se | 3.018 | 3 | 0.0068 | 0.0093 | 0.0154 | 0.0222 | 0.0327 | 0.0433 | 34% |
| Na–Se | 3.026 | 3 | 0.0067 | 0.0092 | 0.0154 | 0.0221 | 0.0325 | 0.0431 | 33% |
| Na–Se | 3.041 | 3 | 0.0069 | 0.0096 | 0.0160 | 0.0231 | 0.0341 | 0.0452 | 31% |
| Na–Se | 3.128 | 3 | 0.0074 | 0.0113 | 0.0195 | 0.0284 | 0.0420 | 0.0557 | 20% |
| Zn–As | 2.376 | 3 | 0.0019 | 0.0021 | 0.0029 | 0.0039 | 0.0055 | 0.0071 | 79% |
| Zn–As | 2.395 | 3 | 0.0020 | 0.0023 | 0.0032 | 0.0043 | 0.0061 | 0.0080 | 78% |
| Zn–As | 2.397 | 3 | 0.0020 | 0.0023 | 0.0032 | 0.0043 | 0.0062 | 0.0081 | 78% |
| Zn–As | 2.398 | 3 | 0.0020 | 0.0023 | 0.0032 | 0.0044 | 0.0063 | 0.0082 | 78% |
| Zn–As | 2.400 | 3 | 0.0020 | 0.0023 | 0.0033 | 0.0044 | 0.0063 | 0.0083 | 77% |
| Zn–As | 2.403 | 3 | 0.0021 | 0.0023 | 0.0033 | 0.0044 | 0.0064 | 0.0083 | 77% |
| Zn–As | 2.472 | 1 | 0.0024 | 0.0028 | 0.0040 | 0.0056 | 0.0081 | 0.0106 | 79% |
| Zn–As | 2.473 | 1 | 0.0024 | 0.0028 | 0.0041 | 0.0057 | 0.0082 | 0.0108 | 79% |
| Zn–As | 2.478 | 1 | 0.0025 | 0.0028 | 0.0042 | 0.0058 | 0.0084 | 0.0110 | 79% |
| Zn–As | 2.479 | 1 | 0.0025 | 0.0028 | 0.0042 | 0.0058 | 0.0084 | 0.0110 | 79% |
| Zn–As | 2.481 | 1 | 0.0025 | 0.0029 | 0.0042 | 0.0059 | 0.0085 | 0.0112 | 79% |
| Zn–As | 2.499 | 1 | 0.0026 | 0.0030 | 0.0045 | 0.0063 | 0.0092 | 0.0121 | 76% |
| Zn–Se | 2.559 | 3 | 0.0031 | 0.0041 | 0.0067 | 0.0095 | 0.0140 | 0.0185 | 64% |
| Zn–Se | 2.562 | 3 | 0.0031 | 0.0042 | 0.0069 | 0.0098 | 0.0144 | 0.0191 | 63% |
| Zn–Se | 2.562 | 3 | 0.0031 | 0.0042 | 0.0068 | 0.0097 | 0.0143 | 0.0189 | 64% |
| Zn–Se | 2.563 | 3 | 0.0031 | 0.0040 | 0.0065 | 0.0093 | 0.0136 | 0.0180 | 64% |
| Zn–Se | 2.564 | 3 | 0.0031 | 0.0041 | 0.0068 | 0.0097 | 0.0142 | 0.0188 | 63% |
| Zn–Se | 2.564 | 3 | 0.0031 | 0.0042 | 0.0068 | 0.0098 | 0.0144 | 0.0190 | 63% |
| Zn–Se | 3.044 | 1 | 0.0071 | 0.0173 | 0.0330 | 0.0490 | 0.0732 | 0.0975 | 0% |
| Zn–Se | 3.066 | 1 | 0.0083 | 0.0223 | 0.0430 | 0.0641 | 0.0958 | 0.1276 | −7% |
| Zn–Se | 3.086 | 1 | 0.0080 | 0.0210 | 0.0404 | 0.0602 | 0.0900 | 0.1198 | −8% |
| Zn–Se | 3.087 | 1 | 0.0073 | 0.0181 | 0.0345 | 0.0513 | 0.0766 | 0.1020 | −2% |
| Zn–Se | 3.107 | 1 | 0.0077 | 0.0196 | 0.0375 | 0.0558 | 0.0834 | 0.1111 | −6% |

Where a shell is narrow, a measurement sees its thermal σ² and the static variance of its lengths added together. By kind, and split at any gap of over 0.2 Å, these are:

| Pair | Contacts in the primitive cell | Mean length (Å) | Static variance (Å²) | Thermal σ² at 20 K (Å²) | At 300 K | Range of lengths (Å) | Range of σ² at 300 K |
| --- | --- | --- | --- | --- | --- | --- | --- |
| Na–Zn from 3.02 Å | 1 | 3.019 | 0.0000 | 0.0057 | 0.0157 | 3.019 to 3.019 | 0.0157 to 0.0157 |
| Na–Zn from 3.25 Å | 18 | 3.316 | 0.0010 | 0.0076 | 0.0301 | 3.245 to 3.341 | 0.0239 to 0.0328 |
| Na–Zn from 3.69 Å | 15 | 3.709 | 0.0001 | 0.0073 | 0.0267 | 3.695 to 3.724 | 0.0258 to 0.0275 |
| Na–As | 18 | 3.086 | 0.0004 | 0.0066 | 0.0225 | 3.055 to 3.120 | 0.0209 to 0.0248 |
| Na–Se | 18 | 3.040 | 0.0016 | 0.0068 | 0.0230 | 3.011 to 3.128 | 0.0208 to 0.0284 |
| Zn–As | 24 | 2.416 | 0.0014 | 0.0021 | 0.0047 | 2.376 to 2.499 | 0.0039 to 0.0063 |
| Zn–Se from 2.56 Å | 18 | 2.562 | 0.0000 | 0.0031 | 0.0096 | 2.559 to 2.564 | 0.0093 to 0.0098 |
| Zn–Se from 3.04 Å | 5 | 3.078 | 0.0005 | 0.0077 | 0.0561 | 3.044 to 3.107 | 0.0490 to 0.0641 |

#### Pair distribution

Every pair within 13.5 Å adds a Gaussian of variance σ² at its distance. With ρᵢⱼ(r) the pairs of two elements per Å and per atom, each counted from both of its atoms, ρ the atoms per Å³ and w an element's weight, G(r) = Σ wᵢ·wⱼ·ρᵢⱼ(r)/(⟨w⟩²·r) − 4πr·ρ. Here ρ = 1/21.402. For X-rays w is taken as the atomic number, and for neutrons it is the natural element's scattering length in pymatgen's table. At 300 K, in 1/Å²:

| r (Å) | X-rays | neutrons |
| --- | --- | --- |
| 1.20 | −0.70 | −0.70 |
| 1.30 | −0.76 | −0.76 |
| 1.40 | −0.82 | −0.82 |
| 1.50 | −0.88 | −0.88 |
| 1.60 | −0.94 | −0.94 |
| 1.70 | −1.00 | −1.00 |
| 1.80 | −1.06 | −1.06 |
| 1.90 | −1.12 | −1.12 |
| 2.00 | −1.17 | −1.17 |
| 2.10 | −1.23 | −1.23 |
| 2.20 | −1.23 | −1.24 |
| 2.30 | 0.27 | 0.00 |
| 2.40 | 3.85 | 3.03 |
| 2.50 | 2.79 | 2.35 |
| 2.60 | 1.20 | 1.07 |
| 2.70 | −0.50 | −0.49 |
| 2.80 | −1.05 | −0.92 |
| 2.90 | −0.62 | −0.31 |
| 3.00 | 0.09 | 0.52 |
| 3.10 | 0.52 | 0.90 |
| 3.20 | 0.34 | 0.55 |
| 3.30 | −0.30 | −0.20 |
| 3.40 | −1.02 | −0.94 |
| 3.50 | −1.50 | −1.40 |
| 3.60 | −1.71 | −1.59 |
| 3.70 | −1.75 | −1.63 |
| 3.80 | −1.59 | −1.50 |
| 3.90 | −0.60 | −0.59 |
| 4.00 | 2.11 | 1.98 |
| 4.10 | 4.44 | 4.21 |
| 4.20 | 3.00 | 2.87 |
| 4.30 | 0.19 | 0.18 |
| 4.40 | −1.08 | −1.07 |
| 4.50 | −0.97 | −1.01 |
| 4.60 | −0.04 | −0.26 |
| 4.70 | 1.23 | 0.79 |
| 4.80 | 1.75 | 1.29 |
| 4.90 | 1.20 | 1.00 |
| 5.00 | 0.58 | 0.69 |
| 5.10 | 0.34 | 0.59 |
| 5.20 | −0.08 | 0.16 |
| 5.30 | −0.88 | −0.70 |
| 5.40 | −1.61 | −1.48 |
| 5.50 | −1.93 | −1.83 |
| 5.60 | −1.79 | −1.69 |
| 5.70 | −1.23 | −1.13 |
| 5.80 | −0.60 | −0.48 |
| 5.90 | −0.44 | −0.32 |
| 6.00 | −0.63 | −0.56 |
| 6.10 | −0.31 | −0.40 |
| 6.20 | 0.86 | 0.56 |
| 6.30 | 1.58 | 1.27 |
| 6.40 | 0.93 | 0.91 |
| 6.50 | 0.04 | 0.30 |
| 6.60 | −0.41 | −0.04 |
| 6.70 | −0.72 | −0.40 |
| 6.80 | −1.02 | −0.76 |
| 6.90 | −0.76 | −0.56 |
| 7.00 | 0.54 | 0.68 |
| 7.10 | 1.85 | 1.96 |
| 7.20 | 1.61 | 1.71 |
| 7.30 | 0.41 | 0.46 |
| 7.40 | −0.49 | −0.56 |
| 7.50 | −1.06 | −1.21 |
| 7.60 | −1.45 | −1.58 |
| 7.70 | −1.59 | −1.67 |
| 7.80 | −1.57 | −1.65 |
| 7.90 | −1.46 | −1.56 |
| 8.00 | −0.87 | −0.98 |

#### Kinetic energies and isotopes

An atom's kinetic energy K is half of its share of every mode's energy, and its mean force constant is its mass times its mean square angular frequency. K exceeds the classical 3kT/2 by an amount that, when hot, goes as the force constant over the mass, so among one element's sites the stiffest draws the heavy isotopes most. Modes too soft to count elsewhere are given their classical energy here. For a nominal isotope one unit heavier than the element's mean mass m, whether or not it has one, ln β = (K/kT − 3/2)/(m + 1), to first order in the mass. For the first site below at 300 K that is (40.383/25.852 − 1.5)/(22.99 + 1) = 2.59×10⁻³. Between two phases at equilibrium the difference of their 1000 ln β is the vibrational part of the fractionation, per thousand. In the heaviest elements the nucleus's size matters more.

| Element | Atoms | Nearest neighbour (Å) | K at 20 K (meV) | K at 300 K | K at 600 K | Force constant (N/m) | 1000 ln β at 300 K | At 600 K |
| --- | --- | --- | --- | --- | --- | --- | --- | --- |
| Na | 1 | 3.011 | 13.444 | 40.383 | 78.364 | 30 | 2.59 | 0.65 |
| Na | 1 | 3.055 | 13.713 | 40.446 | 78.396 | 31 | 2.69 | 0.68 |
| Na | 1 | 3.026 | 13.168 | 40.319 | 78.332 | 28 | 2.48 | 0.63 |
| Na | 1 | 3.019 | 12.541 | 40.221 | 78.283 | 27 | 2.33 | 0.59 |
| Na | 1 | 3.018 | 12.785 | 40.231 | 78.287 | 27 | 2.34 | 0.59 |
| Na | 1 | 3.017 | 13.240 | 40.335 | 78.340 | 29 | 2.51 | 0.63 |
| Zn | 1 | 2.499 | 12.077 | 40.241 | 78.294 | 77 | 0.85 | 0.21 |
| Zn | 1 | 2.376 | 14.348 | 41.069 | 78.721 | 121 | 1.33 | 0.34 |
| Zn | 1 | 2.472 | 12.060 | 40.249 | 78.298 | 77 | 0.86 | 0.22 |
| Zn | 1 | 2.400 | 13.321 | 40.835 | 78.601 | 109 | 1.20 | 0.30 |
| Zn | 1 | 2.478 | 12.008 | 40.234 | 78.291 | 76 | 0.85 | 0.21 |
| Zn | 1 | 2.395 | 13.510 | 40.877 | 78.623 | 111 | 1.22 | 0.31 |
| Zn | 1 | 2.479 | 12.022 | 40.238 | 78.293 | 77 | 0.85 | 0.21 |
| Zn | 1 | 2.398 | 13.440 | 40.860 | 78.614 | 110 | 1.21 | 0.31 |
| Zn | 1 | 2.403 | 13.422 | 40.825 | 78.596 | 108 | 1.19 | 0.30 |
| Zn | 1 | 2.481 | 12.029 | 40.238 | 78.293 | 77 | 0.85 | 0.21 |
| Zn | 1 | 2.473 | 11.999 | 40.235 | 78.291 | 76 | 0.85 | 0.21 |
| Zn | 1 | 2.397 | 13.496 | 40.862 | 78.615 | 110 | 1.21 | 0.31 |
| As | 1 | 2.376 | 16.385 | 41.557 | 78.970 | 169 | 1.42 | 0.36 |
| As | 1 | 2.400 | 16.330 | 41.497 | 78.938 | 165 | 1.39 | 0.35 |
| As | 1 | 2.395 | 16.332 | 41.507 | 78.943 | 166 | 1.39 | 0.35 |
| As | 1 | 2.398 | 16.300 | 41.493 | 78.936 | 165 | 1.38 | 0.35 |
| As | 1 | 2.403 | 16.228 | 41.459 | 78.918 | 163 | 1.37 | 0.35 |
| As | 1 | 2.397 | 16.324 | 41.499 | 78.938 | 165 | 1.39 | 0.35 |
| Se | 1 | 2.563 | 11.903 | 40.118 | 78.231 | 85 | 0.65 | 0.16 |
| Se | 1 | 2.562 | 11.931 | 40.137 | 78.240 | 86 | 0.66 | 0.17 |
| Se | 1 | 2.564 | 11.925 | 40.135 | 78.240 | 86 | 0.66 | 0.17 |
| Se | 1 | 2.562 | 11.905 | 40.132 | 78.238 | 86 | 0.65 | 0.16 |
| Se | 1 | 2.559 | 11.948 | 40.140 | 78.242 | 86 | 0.66 | 0.17 |
| Se | 1 | 2.564 | 11.941 | 40.136 | 78.240 | 86 | 0.66 | 0.17 |

### Limits

As a test, six supercells were drawn from the harmonic phonons' own distribution of displacements, with zero-point motion. This is the rms force that the harmonic constants miss in them, as a share of the whole, at the first of 100, 300 and 600 K where it passes 40%. A large share need not shift an element's mean frequency much.

| T (K) | All atoms of ordering F2-56 | Se | Na | As | Zn |
| --- | --- | --- | --- | --- | --- |
| 600 | 45% | 51% | 44% | 38% | 46% |

| T (K) | All atoms of ordering F2-17 | Na | Zn | As | Se |
| --- | --- | --- | --- | --- | --- |
| 600 | 43% | 44% | 44% | 33% | 49% |

| T (K) | All atoms of ordering F2-37 | Se | Na | As | Zn |
| --- | --- | --- | --- | --- | --- |
| 600 | 48% | 57% | 46% | 34% | 50% |

| T (K) | All atoms of ordering F2-32 | Na | Zn | As | Se |
| --- | --- | --- | --- | --- | --- |
| 600 | 44% | 45% | 46% | 35% | 52% |

The motion is harmonic, so the peaks are symmetric. These values have no error bar of their own. In ordering F2-56 45% of the rms force at 600 K isn't harmonic, so its values at that temperature and above are rough. In ordering F2-17 43% of the rms force at 600 K isn't harmonic, so its values at that temperature and above are rough. In ordering F2-37 48% of the rms force at 600 K isn't harmonic, so its values at that temperature and above are rough. In ordering F2-32 44% of the rms force at 600 K isn't harmonic, so its values at that temperature and above are rough. No separate long-range electric term is added to the phonons, so the splitting of longitudinal from transverse optical modes is missing at Γ and rough near it.
